# Simulated properties of Mg5Sb4S2O9, polymorph S1 (part 1 of 2)

The nominal charges in Mg5Sb4S2O9 are Mg +2, Sb +3, S -2 and O -2. A structure search gave the polymorphs and their orderings their names. “The learned potential” is the interatomic potential of that search. PET-MAD and PET-OMat are open learned potentials, and are named wherever they're used. Our DFT code, like VASP, is a plane-wave DFT code. These logs supplement a report on the compound, whose other calculations supply the inputs that aren't derived here.

S1, an ordered state, as relaxed in r²SCAN+rVV10 with no U, in fractional coordinates:
P-1; a 7.973, b 8.091, c 10.856, α 98.3, β 106.7, γ 100.0
Mg 1c 0.000 0.500 0.000
Mg 2i 0.787 0.486 0.708
Mg 2i 0.455 0.615 0.614
Mg 2i 0.221 0.460 0.804
Mg 2i 0.593 0.423 0.901
Mg 1g 0.000 0.500 0.500
Sb 2i 0.675 0.787 0.948
Sb 2i 0.346 0.186 0.584
Sb 2i 0.845 0.122 0.789
Sb 2i 0.102 0.772 0.734
S 2i 0.931 0.231 0.616
S 2i 0.530 0.972 0.676
O 2i 0.047 0.610 0.842
O 2i 0.878 0.640 0.596
O 2i 0.450 0.636 0.939
O 2i 0.225 0.606 0.658
O 2i 0.653 0.642 0.780
O 2i 0.788 0.339 0.851
O 2i 0.373 0.308 0.759
O 2i 0.189 0.369 0.964
O 2i 0.532 0.375 0.568
Mg has 5 or 6 S/O at 1.94–2.78 Å (uncounted ones from 2.42); Sb has 3 S/O at 1.94–2.59 Å.
By those neighbours, the Mg polyhedra share corners and edges with one another and form sheets; the Sb polyhedra share corners with one another and form isolated groups. All the bonds between cations and anions together form a three-dimensional network.

A calculation below may use another cell or other axes, or relax the structure again.

## Elastic constants of Mg5Sb4S2O9, polymorph S1

The elastic tensor says how hard the crystal is to deform in each way, and so whether it is mechanically stable, how stiff a polycrystal or a film of it would be, and how fast sound travels in it. It is found here by straining the cell a little, relaxing the atoms and reading the stress.

### The set-up

The calculations are in VASP, with the projector augmented-wave method, plane waves up to 600 eV and r²SCAN+rVV10. The cell has 40 atoms, and its k-mesh is 3×2×2, centred on Γ. There is no spin polarisation or spin–orbit coupling. Every distorted cell keeps that mesh and the same Fourier grids, of which the finer is 160×162×240, so that the errors of the grids cancel between cells. VASP calculates one fixed geometry at a time, which is called a point, and a quasi-Newton optimiser outside it moves the atoms between points, with a first guess at the curvatures that it corrects as it goes. The first point of a run starts from rough orbitals in PBE.

These settings move the minimum a little, so the cell was relaxed again, from where an earlier relaxation had ended, and then the atoms alone. The points' volumes were 646.20, 633.34, 643.51, 644.49, 644.49, 644.49 and 644.49 Å³. The second is a deliberate change, which tests the stress against the energy. A soft crystal's stress depends strongly on where its atoms sit, so the limit on forces is 3 meV/Å, or 6 after eight points. A relaxation that never meets its limits ends by calculating its best geometry again. VASP's input for the last of these points was:

```
ENCUT = 600
PREC = Normal
LASPH = True
GGA_COMPAT = False
LMAXMIX = 6
LREAL = False
ISIF = 2
ALGO = Normal
EDIFF = 2e-06
NELM = 100
NELMIN = 5
NBANDS = 172
ISMEAR = 0
SIGMA = 0.03
NGXF = 160
NGYF = 162
NGZF = 240
NGX = 50
NGY = 50
NGZ = 72
AMIX = 0.4
AMIX_MAG = 0.6
BMIX_MAG = 0.3
AMIN = 0.1
METAGGA = R2SCAN
LUSE_VDW = True
IVDW_NL = 2
BPARAM = 11.95
CPARAM = 0.0093
```

At the first point the electrons settled in these cycles, whose columns are the step, the energy in eV, its change, the change of the band energy, the number of evaluations, and the residuals of the orbitals and of the density:

```
DAV:   1    -0.458535685462E+03   -0.45854E+03   -0.12573E+01  5208   0.335E+01    0.466E+00
DAV:   2    -0.458058527280E+03    0.47716E+00   -0.11759E+00  5080   0.168E+01    0.215E+00
DAV:   3    -0.458066297512E+03   -0.77702E-02   -0.52434E-01  5464   0.474E+00    0.139E+00
DAV:   4    -0.458058070751E+03    0.82268E-02   -0.11990E-01  5392   0.403E+00    0.729E-01
DAV:   5    -0.458050772798E+03    0.72980E-02   -0.28113E-02  5392   0.218E+00    0.158E-01
DAV:   6    -0.458051007891E+03   -0.23509E-03   -0.62305E-03  5280   0.744E-01    0.839E-02
DAV:   7    -0.458051046158E+03   -0.38267E-04   -0.13980E-03  5392   0.296E-01    0.489E-02
DAV:   8    -0.458051012205E+03    0.33953E-04   -0.15169E-04  5208   0.122E-01    0.276E-02
DAV:   9    -0.458051015511E+03   -0.33067E-05   -0.12773E-04  4200   0.954E-02    0.155E-02
DAV:  10    -0.458051011584E+03    0.39270E-05   -0.14838E-05  2960   0.490E-02    0.955E-03
DAV:  11    -0.458051011674E+03   -0.89331E-07   -0.30380E-05  3808   0.454E-02    0.536E-03
DAV:  12    -0.458051012927E+03   -0.12537E-05   -0.13280E-06  2048   0.278E-02
```

For each point the next listing has VASP's last cycle, its energy in eV and its stress, and then the largest force. The stress is in kbar, in the order xx, yy, zz, xy, yz, zx, and is positive in compression. Below, stresses are multiplied by −0.1, to be in GPa and positive in tension, and are put in the order xx, yy, zz, yz, xz, xy.

```
point 1
DAV:  12    -0.458051012927E+03   -0.12537E-05   -0.13280E-06  2048   0.278E-02
   1 F= -.45805101E+03 E0= -.45805101E+03  d E =-.796647E-21
  in kB      -2.64689    -2.51006    -2.42967    -0.01063     0.15112    -0.08015
  largest force 20.7 meV/Å
point 2
DAV:  14    -0.458017307493E+03    0.36653E-06   -0.94833E-07  1952   0.198E-02
   1 F= -.45801731E+03 E0= -.45801731E+03  d E =-.249428E-12
  in kB       3.48101     4.21001     5.26050     0.36175     0.87959    -0.03312
  largest force 118.1 meV/Å
point 3
DAV:  13    -0.458050857186E+03    0.70863E-06   -0.18769E-06  2024   0.251E-02
   1 F= -.45805086E+03 E0= -.45805086E+03  d E =-.215980E-29
  in kB      -0.41253    -0.57447    -0.71104    -0.04488    -0.15234     0.03226
  largest force 15.5 meV/Å
point 4
DAV:   9    -0.458051577993E+03    0.70471E-07   -0.53174E-06  2312   0.337E-02
   1 F= -.45805158E+03 E0= -.45805158E+03  d E =-.292954E-25
  in kB      -1.37654    -1.42984    -1.36514     0.00670    -0.00266     0.03683
  largest force 7.4 meV/Å
point 5
DAV:   5    -0.458051577919E+03    0.64629E-07   -0.82781E-07  1760   0.160E-02
   1 F= -.45805158E+03 E0= -.45805158E+03  d E =-.395041E-25
  in kB      -1.25816    -1.32062    -1.25088     0.00550     0.00115     0.03436
  largest force 4.8 meV/Å
point 6
DAV:   6    -0.458051578369E+03    0.18645E-05   -0.62776E-06  2096   0.351E-02
   1 F= -.45805158E+03 E0= -.45805158E+03  d E =-.218365E-25
  in kB      -1.34494    -1.34739    -1.24692     0.05310     0.10572     0.01162
  largest force 2.3 meV/Å
point 7
DAV:   5    -0.458051578076E+03   -0.10334E-06   -0.82877E-07  1664   0.126E-02
   1 F= -.45805158E+03 E0= -.45805158E+03  d E =-.256061E-25
  in kB      -1.34152    -1.33556    -1.23486     0.05446     0.11126     0.00845
  largest force 8.0 meV/Å
```

The last point's cell, and its atoms' positions in Å and forces in eV/Å, follow. The atoms are in the order 18 O, 10 Mg, 4 S and 8 Sb.

```
  volume of cell :      644.49
      direct lattice vectors                 reciprocal lattice vectors
     7.968877267 -0.000715324 -0.001040258     0.125495829  0.022248132  0.043203926
    -1.410769842  7.954022065  0.001934906     0.000014746  0.125718724  0.026513015
    -3.120421022 -2.143989215 10.168047690     0.000012836 -0.000021647  0.098346671

 POSITION                                       TOTAL-FORCE (eV/Angst)
 -----------------------------------------------------------------------------------
     -3.10989      3.04806      8.56090         0.000597     -0.000966      0.002740
      4.23095      3.81998      6.06168         0.001814      0.001238      0.001710
     -0.24172      3.04430      9.55615        -0.000184      0.000823      0.001154
     -1.11262      3.41417      6.69189        -0.000156     -0.001274      0.002030
      1.85949      3.43112      7.94020        -0.000552      0.001999      0.001096
      3.14192      0.87517      8.65062        -0.001989      0.000235     -0.002214
      0.16454      0.81490      7.72066        -0.001543     -0.002874     -0.000382
     -2.02786      0.86398      9.80357        -0.000728     -0.000059     -0.000748
      1.93715      1.76612      5.77781        -0.000931      0.001358      0.000261
      5.46555      4.94533      0.36537         0.000728      0.000059      0.000748
      1.50054      4.04320      4.39113         0.000931     -0.001358     -0.000261
      0.29576      4.93415      1.51832         0.001989     -0.000235      0.002214
      3.27314      4.99441      2.44828         0.001543      0.002874      0.000382
      6.54757      2.76125      1.60804        -0.000597      0.000966     -0.002740
      4.55031      2.39515      3.47705         0.000156      0.001274     -0.002030
      1.57820      2.37819      2.22874         0.000552     -0.001999     -0.001096
     -0.79326      1.98934      4.10726        -0.001814     -0.001238     -0.001710
      3.67941      2.76501      0.61279         0.000184     -0.000823     -0.001154
     -0.70538      3.97701      0.00097         0.000000     -0.000000      0.000000
      3.37828      2.34446      7.19974         0.000014      0.000101     -0.000147
      0.84299      3.57859      6.24073         0.000158      0.000187     -0.000032
     -1.39621      1.93241      8.18013         0.000034      0.000066      0.000240
      1.31852      1.43549      9.15779        -0.000109      0.000179      0.000049
     -2.26560      2.90502      5.08499         0.000000     -0.000000      0.000000
      4.83389      3.87690      1.98881        -0.000034     -0.000066     -0.000240
      2.11916      4.37383      1.01116         0.000109     -0.000179     -0.000049
      0.05941      3.46486      2.96921        -0.000014     -0.000101      0.000147
      2.59469      2.23073      3.92821        -0.000158     -0.000187      0.000032
      5.17009      0.51364      6.26889        -0.003087     -0.000441     -0.002439
      0.74588      6.27838      6.87727        -0.000900     -0.000866     -0.002339
     -1.73240      5.29568      3.90006         0.003087      0.000441      0.002439
      2.69181     -0.46906      3.29168         0.000900      0.000866      0.002339
      1.30864      4.23341      9.63632         0.000728      0.000127      0.004875
      0.66876      0.22478      5.94332         0.000216     -0.000639     -0.003967
      4.10270     -0.71910      8.02212        -0.004691     -0.000519     -0.000171
     -2.56396      4.57551      7.46124         0.006398     -0.002273      0.004186
      2.76893      5.58454      4.22562        -0.000216      0.000639      0.003967
      2.12905      1.57591      0.53262        -0.000728     -0.000127     -0.004875
      6.00165      1.23381      2.70771        -0.006398      0.002273     -0.004186
     -0.66501      6.52841      2.14683         0.004691      0.000519      0.000171
 -----------------------------------------------------------------------------------
    total drift:                                0.000000      0.000000     -0.000000
```

This is the unstrained structure of polymorph S1. Reduced by its symmetry, with the conventional cell in Å and degrees and one atom of each site, it is:

```
P-1; a 7.969, b 8.078, c 10.850, α 98.3, β 106.7, γ 100.1
Mg 1c 0.000 0.500 0.000
Mg 2i 0.787 0.486 0.708
Mg 2i 0.455 0.615 0.614
Mg 2i 0.221 0.460 0.804
Mg 2i 0.593 0.423 0.901
Mg 1g 0.000 0.500 0.500
Sb 2i 0.675 0.788 0.948
Sb 2i 0.346 0.186 0.585
Sb 2i 0.845 0.122 0.789
Sb 2i 0.102 0.773 0.734
S 2i 0.931 0.231 0.617
S 2i 0.530 0.972 0.676
O 2i 0.047 0.610 0.842
O 2i 0.878 0.641 0.596
O 2i 0.450 0.636 0.940
O 2i 0.225 0.607 0.658
O 2i 0.653 0.642 0.781
O 2i 0.788 0.339 0.851
O 2i 0.372 0.307 0.759
O 2i 0.188 0.369 0.964
O 2i 0.532 0.375 0.568
Mg has 5 or 6 S/O at 1.94–2.78 Å; Sb has 3 S/O at 1.94–2.59 Å.
```

Tensors and directions refer to the frame that has x along a and y in the plane of a and b. In it the conventional cell's vectors, in Å, are:

```
a = 7.9689 -0.0007 -0.0010
b = -1.4108 7.9540 0.0019
c = -3.1204 -2.1440 10.1680
```

### The strained cells

Hooke's law in Voigt's notation is σ = C ε, where the indices 1 to 6 stand for xx, yy, zz, yz, xz and xy, and a shear is the engineering strain, twice the tensor's entry. The symmetry of this cell leaves 21 independent constants. Each strain gives six stresses, and 6 strains fix them all. Each is taken with both signs, and half the difference of the two stresses is used, which cancels the stress at rest and the term of second order. In each run the first point has the atoms carried along by the strain, and the later ones relax them at a fixed cell. The last geometry is calculated again, from its own orbitals, since the stress settles later than the energy. The forces' change between such repeats is their noise, and can take them a little over the limit.

Strain 1 is ε₁ = 1%.

```
point 1
DAV:  12    -0.458014368823E+03   -0.38946E-06   -0.10967E-06  2048   0.227E-02
   1 F= -.45801437E+03 E0= -.45801437E+03  d E =-.969656E-17
  in kB     -19.95911    -7.98415    -7.23438    -0.48891     0.08224    -0.08561
  largest force 203.2 meV/Å
point 2
DAV:  11    -0.458028355131E+03   -0.19320E-06   -0.89813E-06  2776   0.303E-02
   1 F= -.45802836E+03 E0= -.45802836E+03  d E =-.552512E-27
  in kB     -12.26596    -2.73471    -4.36040    -0.12453     0.45467     0.61307
  largest force 33.7 meV/Å
point 3
DAV:   9    -0.458028732378E+03   -0.93678E-07   -0.70057E-06  2392   0.219E-02
   1 F= -.45802873E+03 E0= -.45802873E+03  d E =-.270198E-26
  in kB     -12.53035    -2.54528    -4.38692    -0.14094     0.40267     0.47527
  largest force 13.4 meV/Å
point 4
DAV:   8    -0.458028778994E+03   -0.17012E-06   -0.89806E-06  2376   0.288E-02
   1 F= -.45802878E+03 E0= -.45802878E+03  d E =-.686708E-26
  in kB     -12.89140    -2.83629    -4.50107    -0.01192     0.54192     0.45496
  largest force 12.1 meV/Å
point 5
DAV:  14    -0.458028789453E+03   -0.60903E-07   -0.52852E-07  1664   0.132E-02
   1 F= -.45802879E+03 E0= -.45802879E+03  d E =-.201648E-25
  in kB     -12.81631    -2.85136    -4.55427    -0.05956     0.43294     0.46014
  largest force 12.0 meV/Å
point 6
DAV:  14    -0.458028784223E+03   -0.11504E-06   -0.82732E-07  1664   0.150E-02
   1 F= -.45802878E+03 E0= -.45802878E+03  d E =-.227399E-25
  in kB     -12.79218    -2.81547    -4.54944    -0.02466     0.45578     0.44852
  largest force 16.5 meV/Å
point 7
DAV:  14    -0.458028737685E+03   -0.15479E-06   -0.68498E-07  1616   0.149E-02
   1 F= -.45802874E+03 E0= -.45802874E+03  d E =-.267530E-25
  in kB     -12.77898    -2.82986    -4.57928     0.02349     0.49388     0.47182
  largest force 12.5 meV/Å
point 8
DAV:  14    -0.458028790091E+03   -0.63028E-07   -0.56496E-07  1592   0.136E-02
   1 F= -.45802879E+03 E0= -.45802879E+03  d E =-.438773E-25
  in kB     -12.83832    -2.88241    -4.52230    -0.03457     0.48798     0.48887
  largest force 5.4 meV/Å
point 9
DAV:  14    -0.458028780770E+03   -0.36973E-07   -0.31657E-07  1544   0.120E-02
   1 F= -.45802878E+03 E0= -.45802878E+03  d E =-.612660E-25
  in kB     -12.80469    -2.84669    -4.58092    -0.02511     0.44545     0.46557
  largest force 5.5 meV/Å
point 10
DAV:  14    -0.458028780996E+03   -0.71523E-08   -0.66965E-08  1472   0.618E-03
   1 F= -.45802878E+03 E0= -.45802878E+03  d E =-.787440E-25
  in kB     -12.80227    -2.84422    -4.57944    -0.02534     0.44468     0.46545
  largest force 5.5 meV/Å
```

The last point's cell, positions and forces are:

```
  volume of cell :      650.94
      direct lattice vectors                 reciprocal lattice vectors
     8.048566100 -0.000715300 -0.001040300     0.124253295  0.022248131  0.043203925
    -1.424877500  7.954022100  0.001934900     0.000014600  0.125718723  0.026513015
    -3.151625200 -2.143989200 10.168047700     0.000012710 -0.000021647  0.098346671

 POSITION                                       TOTAL-FORCE (eV/Angst)
 -----------------------------------------------------------------------------------
     -3.13497      3.04528      8.56294         0.000918     -0.001223     -0.000321
      4.28670      3.81757      6.06454         0.000912     -0.000266      0.000666
     -0.23560      3.04578      9.55788         0.000513     -0.000860     -0.001613
     -1.12752      3.41502      6.69354         0.000512     -0.000821     -0.000542
      1.87618      3.43328      7.93534         0.000480      0.000886     -0.000221
      3.17214      0.88156      8.64960         0.000135      0.000016      0.000028
      0.17410      0.83241      7.71052         0.000247     -0.002938      0.001888
     -2.04225      0.87171      9.80885        -0.000493     -0.000976      0.000464
      1.96589      1.76759      5.77317        -0.001449      0.000047      0.001549
      5.51431      4.93761      0.36010         0.000493      0.000976     -0.000464
      1.50618      4.04173      4.39577         0.001449     -0.000047     -0.001549
      0.29992      4.92775      1.51934        -0.000135     -0.000016     -0.000028
      3.29796      4.97691      2.45842        -0.000247      0.002938     -0.001888
      6.60704      2.76404      1.60601        -0.000918      0.001223      0.000321
      4.59958      2.39430      3.47541        -0.000512      0.000821      0.000542
      1.59589      2.37604      2.23360        -0.000480     -0.000886      0.000221
     -0.81464      1.99175      4.10440        -0.000912      0.000266     -0.000666
      3.70766      2.76354      0.61106        -0.000513      0.000860      0.001613
     -0.71244      3.97701      0.00097         0.000000     -0.000000      0.000000
      3.41122      2.35575      7.20149        -0.000043      0.000064     -0.000150
      0.83956      3.56948      6.24475        -0.000111      0.000071      0.000065
     -1.40441      1.93060      8.18203         0.000135     -0.000009     -0.000151
      1.33603      1.42669      9.15782         0.000165     -0.000195     -0.000123
     -2.28825      2.90502      5.08499         0.000000     -0.000000      0.000000
      4.87647      3.87872      1.98692        -0.000135      0.000009      0.000151
      2.13603      4.38262      1.01112        -0.000165      0.000195      0.000123
      0.06085      3.45356      2.96745         0.000043     -0.000064      0.000150
      2.63251      2.23984      3.92420         0.000111     -0.000071     -0.000065
      5.22127      0.51381      6.27687         0.000463     -0.000665     -0.000156
      0.75387      6.28691      6.87954        -0.000208      0.000073     -0.000106
     -1.74921      5.29551      3.89207        -0.000463      0.000665      0.000156
      2.71820     -0.47760      3.28940         0.000208     -0.000073      0.000106
      1.32247      4.22754      9.63614         0.000598     -0.000504      0.000361
      0.69441      0.22878      5.94055        -0.002737     -0.000856      0.004720
      4.13326     -0.71429      8.01853         0.000225     -0.000263      0.000332
     -2.58542      4.57161      7.46269        -0.000653     -0.000135     -0.000714
      2.77765      5.58054      4.22839         0.002737      0.000856     -0.004720
      2.14960      1.58178      0.53280        -0.000598      0.000504     -0.000361
      6.05749      1.23770      2.70625         0.000653      0.000135      0.000714
     -0.66120      6.52361      2.15041        -0.000225      0.000263     -0.000332
 -----------------------------------------------------------------------------------
    total drift:                               -0.000000     -0.000000      0.000000
```

Strain 1 reversed is ε₁ = −1%.

```
point 1
DAV:  12    -0.458012015973E+03   -0.12232E-05   -0.15255E-06  2048   0.271E-02
   1 F= -.45801202E+03 E0= -.45801202E+03  d E =-.668524E-18
  in kB      18.24050     5.66389     5.05757     0.52767     0.22337     0.16408
  largest force 218.6 meV/Å
point 2
DAV:  10    -0.458026364640E+03   -0.58750E-07   -0.43220E-06  2360   0.265E-02
   1 F= -.45802636E+03 E0= -.45802636E+03  d E =-.686651E-11
  in kB      10.48306     0.20801     1.82376    -0.04519    -0.61690    -0.36380
  largest force 24.3 meV/Å
point 3
DAV:  10    -0.458026804311E+03    0.53092E-06   -0.15343E-06  2000   0.254E-02
   1 F= -.45802680E+03 E0= -.45802680E+03  d E =-.479427E-31
  in kB      10.56068     0.22908     2.09876     0.13030    -0.31232    -0.27937
  largest force 15.7 meV/Å
point 4
DAV:   8    -0.458027092530E+03   -0.17985E-06   -0.18250E-05  3288   0.267E-02
   1 F= -.45802709E+03 E0= -.45802709E+03  d E =-.107625E-28
  in kB      10.76602     0.43126     2.11831     0.01787    -0.44006    -0.33720
  largest force 6.6 meV/Å
point 5
DAV:  14    -0.458027072242E+03   -0.76896E-07   -0.64870E-07  1664   0.137E-02
   1 F= -.45802707E+03 E0= -.45802707E+03  d E =-.528136E-28
  in kB      10.69676     0.28477     2.06091     0.08181    -0.40484    -0.29773
  largest force 14.6 meV/Å
point 6
DAV:  14    -0.458027088355E+03   -0.52412E-07   -0.66269E-07  1664   0.140E-02
   1 F= -.45802709E+03 E0= -.45802709E+03  d E =-.156703E-27
  in kB      10.72098     0.32123     2.05813     0.06690    -0.42347    -0.32248
  largest force 11.0 meV/Å
point 7
DAV:  14    -0.458027081345E+03   -0.74648E-07   -0.40974E-07  1664   0.109E-02
   1 F= -.45802708E+03 E0= -.45802708E+03  d E =-.277213E-27
  in kB      10.70097     0.35944     2.10126     0.03143    -0.45354    -0.34104
  largest force 4.2 meV/Å
point 8
DAV:  14    -0.458027091276E+03   -0.27405E-07   -0.41732E-07  1544   0.125E-02
   1 F= -.45802709E+03 E0= -.45802709E+03  d E =-.402071E-27
  in kB      10.71705     0.36127     2.06194     0.04696    -0.44850    -0.33818
  largest force 5.4 meV/Å
point 9
DAV:  14    -0.458027092620E+03   -0.33921E-07   -0.49750E-07  1472   0.141E-02
   1 F= -.45802709E+03 E0= -.45802709E+03  d E =-.789534E-27
  in kB      10.76911     0.38109     2.07580     0.03214    -0.47728    -0.31734
  largest force 4.8 meV/Å
point 10
DAV:  14    -0.458027092858E+03   -0.87821E-08   -0.84360E-08  1472   0.604E-03
   1 F= -.45802709E+03 E0= -.45802709E+03  d E =-.931326E-27
  in kB      10.76794     0.37878     2.07391     0.03129    -0.47787    -0.31627
  largest force 4.2 meV/Å
```

The last point's cell, positions and forces are:

```
  volume of cell :      638.05
      direct lattice vectors                 reciprocal lattice vectors
     7.889188500 -0.000715300 -0.001040300     0.126763464  0.022248132  0.043203925
    -1.396662100  7.954022100  0.001934900     0.000014895  0.125718723  0.026513015
    -3.089216800 -2.143989200 10.168047700     0.000012966 -0.000021647  0.098346671

 POSITION                                       TOTAL-FORCE (eV/Angst)
 -----------------------------------------------------------------------------------
     -3.08507      3.05098      8.56002         0.000500     -0.000444     -0.000118
      4.17586      3.82336      6.06000         0.000280      0.000048      0.000664
     -0.24875      3.04348      9.55595        -0.000276     -0.000345     -0.000529
     -1.09797      3.41248      6.69093         0.000436     -0.000606     -0.000080
      1.84193      3.42911      7.94657         0.000390      0.000513     -0.000126
      3.11162      0.86954      8.65105        -0.000198     -0.000179     -0.000331
      0.15603      0.79881      7.72760         0.000577     -0.001092      0.000299
     -2.01251      0.85611      9.79707        -0.000100     -0.000089      0.000193
      1.91031      1.76557      5.78176         0.000696      0.000323      0.000196
      5.41582      4.95321      0.37187         0.000100      0.000089     -0.000193
      1.49300      4.04375      4.38719        -0.000696     -0.000323     -0.000196
      0.29169      4.93978      1.51789         0.000198      0.000179      0.000331
      3.24728      5.01051      2.44134        -0.000577      0.001092     -0.000299
      6.48838      2.75834      1.60892        -0.000500      0.000444      0.000118
      4.50128      2.39683      3.47802        -0.000436      0.000606      0.000080
      1.56138      2.38021      2.22238        -0.000390     -0.000513      0.000126
     -0.77255      1.98595      4.10894        -0.000280     -0.000048     -0.000664
      3.65206      2.76584      0.61299         0.000276      0.000345      0.000529
     -0.69833      3.97701      0.00097        -0.000000      0.000000      0.000000
      3.34517      2.33437      7.19829         0.000149      0.000000     -0.000088
      0.84652      3.58753      6.23799         0.000126      0.000088     -0.000073
     -1.38748      1.93383      8.17756        -0.000234      0.000152     -0.000049
      1.30084      1.44490      9.15640         0.000014      0.000017      0.000146
     -2.24294      2.90502      5.08499        -0.000000      0.000000      0.000000
      4.79079      3.87548      1.99139         0.000234     -0.000152      0.000049
      2.10247      4.36442      1.01255        -0.000014     -0.000017     -0.000146
      0.05814      3.47494      2.97065        -0.000149     -0.000000      0.000088
      2.55679      2.22178      3.93095        -0.000126     -0.000088      0.000073
      5.11765      0.51306      6.25938         0.000061      0.000114      0.000216
      0.73730      6.26951      6.87467         0.000261      0.000374      0.000733
     -1.71434      5.29626      3.90956        -0.000061     -0.000114     -0.000216
      2.66601     -0.46020      3.29427        -0.000261     -0.000374     -0.000733
      1.29413      4.23951      9.63824        -0.000566      0.000774     -0.000805
      0.64543      0.22151      5.94308        -0.003884      0.001188     -0.000952
      4.07160     -0.72334      8.02504         0.001245      0.000902      0.000475
     -2.54137      4.57931      7.46135        -0.003405      0.001280     -0.000660
      2.75788      5.58781      4.22587         0.003884     -0.001188      0.000952
      2.10918      1.56981      0.53071         0.000566     -0.000774      0.000805
      5.94468      1.23001      2.70759         0.003405     -0.001280      0.000660
     -0.66829      6.53266      2.14391        -0.001245     -0.000902     -0.000475
 -----------------------------------------------------------------------------------
    total drift:                               -0.000000      0.000000      0.000000
```

Strain 2 is ε₂ = 1%.

```
point 1
DAV:  12    -0.458013964446E+03   -0.96006E-06   -0.13148E-06  2048   0.237E-02
   1 F= -.45801396E+03 E0= -.45801396E+03  d E =-.603397E-18
  in kB      -7.93565   -20.01540    -7.49173     0.13793     0.10405     0.52785
  largest force 443.1 meV/Å
point 2
DAV:  10    -0.458042688897E+03    0.19494E-05   -0.19313E-06  2064   0.337E-02
   1 F= -.45804269E+03 E0= -.45804269E+03  d E =-.844651E-31
  in kB      -2.63417    -5.49073    -2.92938    -0.22034     0.36104    -0.11256
  largest force 12.0 meV/Å
point 3
DAV:   9    -0.458042807752E+03    0.74683E-06   -0.19380E-05  2584   0.318E-02
   1 F= -.45804281E+03 E0= -.45804281E+03  d E =-.347888E-28
  in kB      -2.76022    -5.42554    -3.11639    -0.27359     0.15691    -0.24059
  largest force 11.5 meV/Å
point 4
DAV:   8    -0.458042889639E+03    0.12570E-05   -0.77598E-06  2376   0.331E-02
   1 F= -.45804289E+03 E0= -.45804289E+03  d E =-.123553E-27
  in kB      -2.76106    -5.62276    -3.02950    -0.19700     0.27235    -0.13724
  largest force 10.0 meV/Å
point 5
DAV:  14    -0.458042910755E+03   -0.29195E-07   -0.40508E-07  1664   0.100E-02
   1 F= -.45804291E+03 E0= -.45804291E+03  d E =-.244499E-26
  in kB      -2.83618    -5.69796    -3.10185    -0.24928     0.23844    -0.17141
  largest force 5.5 meV/Å
point 6
DAV:  14    -0.458042907422E+03   -0.75430E-07   -0.68137E-07  1664   0.174E-02
   1 F= -.45804291E+03 E0= -.45804291E+03  d E =-.112031E-25
  in kB      -2.86487    -5.69415    -3.09228    -0.24093     0.24173    -0.18846
  largest force 14.3 meV/Å
point 7
DAV:  14    -0.458042906410E+03   -0.10206E-06   -0.69556E-07  1640   0.186E-02
   1 F= -.45804291E+03 E0= -.45804291E+03  d E =-.498559E-25
  in kB      -2.82292    -5.66919    -3.08397    -0.24735     0.23733    -0.17245
  largest force 4.6 meV/Å
point 8
DAV:  14    -0.458042761706E+03   -0.18856E-06   -0.87374E-07  1664   0.116E-02
   1 F= -.45804276E+03 E0= -.45804276E+03  d E =-.390025E-24
  in kB      -2.68168    -5.61772    -3.16283    -0.23717     0.20383    -0.18041
  largest force 11.0 meV/Å
point 9
DAV:  14    -0.458042902626E+03   -0.78991E-07   -0.74723E-07  1640   0.148E-02
   1 F= -.45804290E+03 E0= -.45804290E+03  d E =-.379753E-24
  in kB      -2.81131    -5.69918    -3.12953    -0.24250     0.22650    -0.17949
  largest force 3.9 meV/Å
point 10
DAV:  14    -0.458042735172E+03    0.71705E-08   -0.57212E-07  1664   0.120E-02
   1 F= -.45804274E+03 E0= -.45804274E+03  d E =-.186239E-23
  in kB      -2.72404    -5.71836    -3.25985    -0.22273     0.18941    -0.20829
  largest force 13.9 meV/Å
point 11
DAV:  14    -0.458042888312E+03   -0.68234E-07   -0.68605E-07  1616   0.155E-02
   1 F= -.45804289E+03 E0= -.45804289E+03  d E =-.155696E-23
  in kB      -2.79465    -5.68775    -3.15155    -0.24418     0.21474    -0.18934
  largest force 5.6 meV/Å
point 12
DAV:  14    -0.458042757449E+03   -0.18759E-06   -0.86265E-07  1616   0.144E-02
   1 F= -.45804276E+03 E0= -.45804276E+03  d E =-.510155E-23
  in kB      -2.77253    -5.69813    -3.28830    -0.21258     0.19157    -0.22610
  largest force 12.8 meV/Å
point 13
DAV:  14    -0.458042867418E+03    0.22534E-07   -0.69844E-07  1496   0.144E-02
   1 F= -.45804287E+03 E0= -.45804287E+03  d E =-.438329E-23
  in kB      -2.79834    -5.69718    -3.18768    -0.23265     0.22358    -0.19463
  largest force 8.7 meV/Å
point 14
DAV:  14    -0.458042734393E+03   -0.14867E-06   -0.82189E-07  1568   0.149E-02
   1 F= -.45804273E+03 E0= -.45804273E+03  d E =-.770966E-23
  in kB      -2.78173    -5.68262    -3.32244    -0.19085     0.17882    -0.22631
  largest force 14.0 meV/Å
point 15
DAV:  14    -0.458042850821E+03    0.69278E-07   -0.63725E-07  1472   0.133E-02
   1 F= -.45804285E+03 E0= -.45804285E+03  d E =-.772411E-23
  in kB      -2.79381    -5.67849    -3.22268    -0.22749     0.20209    -0.20895
  largest force 3.6 meV/Å
point 16
DAV:  14    -0.458042730081E+03   -0.20632E-06   -0.79279E-07  1616   0.164E-02
   1 F= -.45804273E+03 E0= -.45804273E+03  d E =-.949361E-23
  in kB      -2.79592    -5.65137    -3.36207    -0.17475     0.16222    -0.23335
  largest force 14.8 meV/Å
point 17
DAV:  14    -0.458042841052E+03   -0.49738E-07   -0.72286E-07  1484   0.146E-02
   1 F= -.45804284E+03 E0= -.45804284E+03  d E =-.108145E-22
  in kB      -2.79595    -5.66780    -3.24943    -0.22025     0.19651    -0.21366
  largest force 5.5 meV/Å
point 18
DAV:  14    -0.458042693633E+03   -0.10274E-06   -0.73884E-07  1640   0.146E-02
   1 F= -.45804269E+03 E0= -.45804269E+03  d E =-.878336E-23
  in kB      -2.78959    -5.59315    -3.37167    -0.16211     0.15310    -0.24638
  largest force 22.2 meV/Å
point 19
DAV:  14    -0.458042851022E+03   -0.11697E-06   -0.73064E-07  1664   0.153E-02
   1 F= -.45804285E+03 E0= -.45804285E+03  d E =-.136388E-22
  in kB      -2.79330    -5.67962    -3.22197    -0.22687     0.20400    -0.20772
  largest force 10.2 meV/Å
point 20
DAV:  14    -0.458042851328E+03   -0.10059E-07   -0.10057E-07  1460   0.641E-03
   1 F= -.45804285E+03 E0= -.45804285E+03  d E =-.147498E-22
  in kB      -2.78891    -5.67627    -3.22015    -0.22681     0.20334    -0.20740
  largest force 5.4 meV/Å
```

The last point's cell, positions and forces are:

```
  volume of cell :      650.94
      direct lattice vectors                 reciprocal lattice vectors
     7.968877300 -0.000722500 -0.001040300     0.125495829  0.022027853  0.043203925
    -1.410769800  8.033562300  0.001934900     0.000014747  0.124473984  0.026513015
    -3.120421000 -2.165429100 10.168047700     0.000012837 -0.000021433  0.098346671

 POSITION                                       TOTAL-FORCE (eV/Angst)
 -----------------------------------------------------------------------------------
     -3.11229      3.06674      8.56009         0.001362     -0.003503     -0.000733
      4.22916      3.84219      6.05992         0.000773     -0.001627      0.001529
     -0.23629      3.06447      9.55207        -0.000093     -0.000649     -0.000501
     -1.11508      3.44545      6.69450         0.000889     -0.004038      0.000588
      1.86381      3.47044      7.92969         0.000157     -0.005355      0.000612
      3.13710      0.89349      8.64669         0.001852     -0.002706      0.002286
      0.16584      0.84063      7.71300         0.000716     -0.002152     -0.000314
     -2.02505      0.88800      9.81001        -0.000061     -0.002152     -0.000971
      1.93668      1.78608      5.77156         0.000138     -0.000185     -0.001059
      5.46273      4.97941      0.35894         0.000061      0.002152      0.000971
      1.50101      4.08133      4.39738        -0.000138      0.000185      0.001059
      0.30058      4.97393      1.52225        -0.001852      0.002706     -0.002286
      3.27185      5.02678      2.45594        -0.000716      0.002152      0.000314
      6.54998      2.80067      1.60885        -0.001362      0.003503      0.000733
      4.55277      2.42196      3.47444        -0.000889      0.004038     -0.000588
      1.57388      2.39697      2.23925        -0.000157      0.005355     -0.000612
     -0.79147      2.02522      4.10902        -0.000773      0.001627     -0.001529
      3.67398      2.80294      0.61688         0.000093      0.000649      0.000501
     -0.70538      4.01678      0.00097        -0.000000      0.000000     -0.000000
      3.37532      2.36443      7.19762        -0.000011      0.000193     -0.000069
      0.83881      3.60304      6.23867        -0.000169     -0.000077      0.000018
     -1.39806      1.95299      8.17839        -0.000107      0.000359      0.000005
      1.31442      1.44902      9.16164        -0.000084      0.000086     -0.000085
     -2.26560      2.93407      5.08499        -0.000000      0.000000     -0.000000
      4.83575      3.91442      1.99055         0.000107     -0.000359     -0.000005
      2.12326      4.41839      1.00731         0.000084     -0.000086      0.000085
      0.06237      3.50298      2.97132         0.000011     -0.000193      0.000069
      2.59888      2.26437      3.93027         0.000169      0.000077     -0.000018
      5.16385      0.52915      6.26590         0.000014     -0.000392     -0.000419
      0.73591      6.35941      6.87762         0.000317     -0.000514     -0.000473
     -1.72617      5.33827      3.90304        -0.000014      0.000392      0.000419
      2.70178     -0.49200      3.29132        -0.000317      0.000514      0.000473
      1.31476      4.25426      9.63351        -0.000999     -0.001204      0.000752
      0.67213      0.24045      5.93912        -0.000926     -0.001573      0.002388
      4.09027     -0.70693      8.01638        -0.000622      0.000382      0.000044
     -2.57253      4.59910      7.46366         0.000384      0.000193     -0.000305
      2.76555      5.62696      4.22982         0.000926      0.001573     -0.002388
      2.12293      1.61315      0.53543         0.000999      0.001204     -0.000752
      6.01021      1.26832      2.70529        -0.000384     -0.000193      0.000305
     -0.65258      6.57434      2.15256         0.000622     -0.000382     -0.000044
 -----------------------------------------------------------------------------------
    total drift:                               -0.000000     -0.000000      0.000000
```

Strain 2 reversed is ε₂ = −1%.

```
point 1
DAV:  10    -0.458012016445E+03    0.16916E-05   -0.35069E-06  2256   0.250E-02
   1 F= -.45801202E+03 E0= -.45801202E+03  d E =-.206014E-24
  in kB       5.82696    18.34541     5.48476    -0.07637     0.00466    -0.54997
  largest force 468.7 meV/Å
point 2
DAV:  10    -0.458040986320E+03   -0.75561E-08   -0.19591E-05  3296   0.393E-02
   1 F= -.45804099E+03 E0= -.45804099E+03  d E =-.303213E-15
  in kB       0.21667     3.54272     0.50829     0.33200    -0.34617     0.11251
  largest force 22.0 meV/Å
point 3
DAV:   9    -0.458041231505E+03   -0.10997E-06   -0.16795E-06  1904   0.272E-02
   1 F= -.45804123E+03 E0= -.45804123E+03  d E =-.860441E-12
  in kB       0.48909     3.80512     0.67189     0.37400    -0.11981     0.19619
  largest force 9.4 meV/Å
point 4
DAV:   7    -0.458041253624E+03    0.14727E-05   -0.12993E-05  2736   0.309E-02
   1 F= -.45804125E+03 E0= -.45804125E+03  d E =-.131462E-33
  in kB       0.40147     3.73584     0.62943     0.31845    -0.18286     0.15175
  largest force 6.8 meV/Å
point 5
DAV:  14    -0.458041254759E+03   -0.69733E-07   -0.67515E-07  1664   0.130E-02
   1 F= -.45804125E+03 E0= -.45804125E+03  d E =-.504254E-32
  in kB       0.36317     3.65856     0.65832     0.37448    -0.15195     0.18188
  largest force 10.6 meV/Å
point 6
DAV:  14    -0.458041252080E+03   -0.41298E-07   -0.45737E-07  1664   0.141E-02
   1 F= -.45804125E+03 E0= -.45804125E+03  d E =-.714944E-31
  in kB       0.38207     3.67272     0.67789     0.36339    -0.15098     0.19093
  largest force 8.8 meV/Å
point 7
DAV:  14    -0.458041208037E+03   -0.68070E-07   -0.60446E-07  1640   0.119E-02
   1 F= -.45804121E+03 E0= -.45804121E+03  d E =-.340579E-30
  in kB       0.35923     3.67632     0.64602     0.35355    -0.13486     0.16731
  largest force 16.3 meV/Å
point 8
DAV:  14    -0.458041253703E+03   -0.55970E-07   -0.47271E-07  1616   0.151E-02
   1 F= -.45804125E+03 E0= -.45804125E+03  d E =-.243670E-29
  in kB       0.36811     3.69105     0.64718     0.34068    -0.15094     0.16227
  largest force 8.1 meV/Å
point 9
DAV:  14    -0.458041254713E+03   -0.58044E-07   -0.41122E-07  1520   0.157E-02
   1 F= -.45804125E+03 E0= -.45804125E+03  d E =-.980168E-29
  in kB       0.42600     3.67780     0.64190     0.33774    -0.16922     0.19985
  largest force 7.2 meV/Å
point 10
DAV:  14    -0.458041253344E+03   -0.47661E-07   -0.49418E-07  1496   0.149E-02
   1 F= -.45804125E+03 E0= -.45804125E+03  d E =-.256302E-28
  in kB       0.40715     3.66647     0.65228     0.34624    -0.14690     0.18113
  largest force 6.5 meV/Å
point 11
DAV:  14    -0.457955609921E+03    0.48341E-07   -0.10152E-06  2024   0.182E-02
   1 F= -.45795561E+03 E0= -.45795561E+03  d E =-.194239E-26
  in kB      -3.55541     0.51758    -0.51976     1.58729     3.12919    -2.64636
  largest force 347.9 meV/Å
point 12
DAV:  14    -0.458041200490E+03    0.19639E-06   -0.14937E-06  2000   0.226E-02
   1 F= -.45804120E+03 E0= -.45804120E+03  d E =-.759660E-28
  in kB       0.33400     3.63931     0.60756     0.37305    -0.06545     0.10225
  largest force 4.8 meV/Å
point 13
DAV:  14    -0.458041201043E+03   -0.18565E-07   -0.18619E-07  1664   0.891E-03
   1 F= -.45804120E+03 E0= -.45804120E+03  d E =-.139393E-27
  in kB       0.33045     3.63836     0.60567     0.37372    -0.06750     0.10099
  largest force 6.4 meV/Å
```

The last point's cell, positions and forces are:

```
  volume of cell :      638.05
      direct lattice vectors                 reciprocal lattice vectors
     7.968877300 -0.000708100 -0.001040300     0.125495828  0.022472860  0.043203925
    -1.410769800  7.874481900  0.001934900     0.000014745  0.126988609  0.026513014
    -3.120421000 -2.122549300 10.168047700     0.000012837 -0.000021866  0.098346671

 POSITION                                       TOTAL-FORCE (eV/Angst)
 -----------------------------------------------------------------------------------
     -3.10943      3.03269      8.56160         0.000328     -0.001962      0.001396
      4.23109      3.79805      6.06137        -0.000320      0.000336      0.000888
     -0.24743      3.02597      9.56210         0.000382     -0.002018     -0.000957
     -1.11234      3.38570      6.68963         0.001854     -0.001391     -0.000252
      1.85458      3.39454      7.95071         0.000902      0.000287      0.000935
      3.14624      0.85887      8.65395        -0.000394     -0.000941      0.000208
      0.16142      0.79512      7.72456         0.001885     -0.002444      0.001317
     -2.03072      0.84164      9.79685        -0.000035     -0.001322     -0.000084
      1.93735      1.74693      5.78290         0.001357     -0.000303      0.000701
      5.46841      4.90958      0.37209         0.000035      0.001322      0.000084
      1.50034      4.00430      4.38605        -0.001357      0.000303     -0.000701
      0.29144      4.89235      1.51499         0.000394      0.000941     -0.000208
      3.27627      4.95611      2.44438        -0.001885      0.002444     -0.001317
      6.54712      2.71854      1.60734        -0.000328      0.001962     -0.001396
      4.55002      2.36553      3.47932        -0.001854      0.001391      0.000252
      1.58311      2.35669      2.21823        -0.000902     -0.000287     -0.000935
     -0.79340      1.95318      4.10757         0.000320     -0.000336     -0.000888
      3.68512      2.72526      0.60684        -0.000382      0.002018      0.000957
     -0.70538      3.93724      0.00097        -0.000000     -0.000000     -0.000000
      3.37992      2.32579      7.20154         0.000156     -0.000037     -0.000170
      0.84536      3.55208      6.24284        -0.000165     -0.000255      0.000262
     -1.39571      1.91559      8.18255        -0.000136     -0.000271      0.000410
      1.32155      1.42164      9.15253        -0.000236      0.000161      0.000128
     -2.26560      2.87597      5.08499        -0.000000     -0.000000     -0.000000
      4.83340      3.83564      1.98639         0.000136      0.000271     -0.000410
      2.11613      4.32958      1.01641         0.000236     -0.000161     -0.000128
      0.05777      3.42543      2.96740        -0.000156      0.000037      0.000170
      2.59232      2.19915      3.92610         0.000165      0.000255     -0.000262
      5.17518      0.50003      6.27137        -0.000600     -0.000562     -0.000386
      0.75329      6.20185      6.87726         0.000743     -0.000495     -0.000548
     -1.73750      5.25119      3.89757         0.000600      0.000562      0.000386
      2.68439     -0.45063      3.29168        -0.000743      0.000495      0.000548
      1.30353      4.21258      9.64079         0.000807     -0.000403      0.001239
      0.66321      0.21157      5.94457         0.006402      0.000238     -0.000382
      4.11386     -0.72967      8.02699        -0.002516      0.002577     -0.003032
     -2.55839      4.55446      7.45695         0.004055      0.000736      0.002712
      2.77448      5.53966      4.22438        -0.006402     -0.000238      0.000382
      2.13415      1.53864      0.52815        -0.000807      0.000403     -0.001239
      5.99608      1.19677      2.71199        -0.004055     -0.000736     -0.002712
     -0.67617      6.48090      2.14195         0.002516     -0.002577      0.003032
 -----------------------------------------------------------------------------------
    total drift:                               -0.000000     -0.000000     -0.000000
```

Strain 3 is ε₃ = 1%.

```
point 1
DAV:  12    -0.458011475766E+03   -0.67897E-06   -0.12026E-06  2048   0.264E-02
   1 F= -.45801148E+03 E0= -.45801148E+03  d E =-.944240E-32
  in kB      -7.37737    -7.61994   -21.42455     0.16838    -1.26004     1.35165
  largest force 319.5 meV/Å
point 2
DAV:  11    -0.458032982517E+03    0.56749E-07   -0.11171E-05  2856   0.349E-02
   1 F= -.45803298E+03 E0= -.45803298E+03  d E =-.109422E-11
  in kB      -4.37318    -3.11521   -10.30557     0.04024     0.68920     0.95743
  largest force 15.4 meV/Å
point 3
DAV:   7    -0.458033148773E+03    0.76884E-06   -0.80807E-06  2448   0.292E-02
   1 F= -.45803315E+03 E0= -.45803315E+03  d E =-.185228E-28
  in kB      -4.47851    -3.04546   -10.63049     0.03710     0.53633     0.95072
  largest force 6.9 meV/Å
point 4
DAV:   7    -0.458033146657E+03    0.93115E-06   -0.13732E-05  2352   0.297E-02
   1 F= -.45803315E+03 E0= -.45803315E+03  d E =-.137472E-27
  in kB      -4.50582    -3.11906   -10.57946     0.04462     0.60637     0.96194
  largest force 8.7 meV/Å
point 5
DAV:  14    -0.458033150732E+03   -0.86886E-07   -0.82355E-07  1664   0.157E-02
   1 F= -.45803315E+03 E0= -.45803315E+03  d E =-.807770E-27
  in kB      -4.49982    -3.12272   -10.62019     0.05019     0.57360     0.93757
  largest force 13.0 meV/Å
point 6
DAV:  14    -0.458033154904E+03   -0.11062E-06   -0.66611E-07  1664   0.160E-02
   1 F= -.45803315E+03 E0= -.45803315E+03  d E =-.135589E-26
  in kB      -4.45731    -3.08817   -10.63640     0.07858     0.53045     0.96355
  largest force 8.1 meV/Å
point 7
DAV:  14    -0.458033154885E+03   -0.67703E-07   -0.51670E-07  1664   0.141E-02
   1 F= -.45803315E+03 E0= -.45803315E+03  d E =-.394925E-26
  in kB      -4.47081    -3.06918   -10.62553     0.04414     0.54833     0.95831
  largest force 6.1 meV/Å
point 8
DAV:  14    -0.458033159215E+03   -0.41990E-07   -0.46209E-07  1592   0.148E-02
   1 F= -.45803316E+03 E0= -.45803316E+03  d E =-.568308E-26
  in kB      -4.44128    -3.07414   -10.59584     0.06052     0.53799     0.97404
  largest force 6.0 meV/Å
point 9
DAV:  14    -0.458033121614E+03   -0.64538E-07   -0.51730E-07  1664   0.135E-02
   1 F= -.45803312E+03 E0= -.45803312E+03  d E =-.631682E-26
  in kB      -4.44001    -3.12432   -10.60054     0.06166     0.52648     0.98771
  largest force 12.0 meV/Å
point 10
DAV:  14    -0.458033156416E+03   -0.50364E-07   -0.49607E-07  1520   0.130E-02
   1 F= -.45803316E+03 E0= -.45803316E+03  d E =-.840242E-26
  in kB      -4.45140    -3.09715   -10.64482     0.07216     0.52564     0.97372
  largest force 6.3 meV/Å
point 11
DAV:  14    -0.458033147937E+03   -0.30999E-07   -0.52828E-07  1496   0.145E-02
   1 F= -.45803315E+03 E0= -.45803315E+03  d E =-.150540E-25
  in kB      -4.47543    -3.07786   -10.57653     0.09269     0.57874     0.95310
  largest force 10.1 meV/Å
point 12
DAV:  14    -0.458033153933E+03   -0.43463E-07   -0.40338E-07  1472   0.110E-02
   1 F= -.45803315E+03 E0= -.45803315E+03  d E =-.153840E-25
  in kB      -4.43561    -3.07072   -10.60331     0.10478     0.54921     0.96591
  largest force 12.7 meV/Å
point 13
DAV:  14    -0.458033153896E+03   -0.63432E-07   -0.55858E-07  1472   0.148E-02
   1 F= -.45803315E+03 E0= -.45803315E+03  d E =-.179833E-25
  in kB      -4.46672    -3.09786   -10.60538     0.05127     0.53476     0.97482
  largest force 9.9 meV/Å
point 14
DAV:  14    -0.458033142660E+03   -0.45500E-07   -0.43448E-07  1472   0.133E-02
   1 F= -.45803314E+03 E0= -.45803314E+03  d E =-.299439E-25
  in kB      -4.48596    -3.11019   -10.65122     0.02407     0.50529     0.96035
  largest force 7.7 meV/Å
point 15
DAV:  14    -0.458033152593E+03   -0.23556E-07   -0.24831E-07  1472   0.102E-02
   1 F= -.45803315E+03 E0= -.45803315E+03  d E =-.293312E-25
  in kB      -4.47299    -3.09459   -10.63491     0.04359     0.53674     0.95965
  largest force 5.2 meV/Å
point 16
DAV:  14    -0.458033152729E+03   -0.26193E-08   -0.48617E-08  1472   0.489E-03
   1 F= -.45803315E+03 E0= -.45803315E+03  d E =-.345810E-25
  in kB      -4.47370    -3.09503   -10.63585     0.04324     0.53685     0.95852
  largest force 3.4 meV/Å
```

The last point's cell, positions and forces are:

```
  volume of cell :      650.94
      direct lattice vectors                 reciprocal lattice vectors
     7.968877300 -0.000715300 -0.001050700     0.125495829  0.022248132  0.042776164
    -1.410769800  7.954022100  0.001954200     0.000014746  0.125718723  0.026250510
    -3.120421000 -2.143989200 10.269728200     0.000012837 -0.000021646  0.097372942

 POSITION                                       TOTAL-FORCE (eV/Angst)
 -----------------------------------------------------------------------------------
     -3.10150      3.04167      8.64011         0.000761      0.000303      0.000376
      4.23926      3.81166      6.13404         0.000321      0.000423     -0.000928
     -0.23768      3.04048      9.64392        -0.000262     -0.001419     -0.000541
     -1.10307      3.40262      6.75376         0.000432      0.000626      0.000163
      1.86230      3.43212      8.01273         0.000859      0.000647     -0.001358
      3.14576      0.87128      8.74086         0.000195     -0.000242     -0.000987
      0.17612      0.80668      7.81230         0.000659      0.000480     -0.002808
     -2.02414      0.87063      9.91643         0.000189     -0.000899      0.000806
      1.93709      1.76901      5.84065         0.000988      0.001347      0.000085
      5.46183      4.93869      0.35420        -0.000189      0.000899     -0.000806
      1.50059      4.04030      4.42998        -0.000988     -0.001347     -0.000085
      0.29193      4.93804      1.52977        -0.000195      0.000242      0.000987
      3.26157      5.00264      2.45833        -0.000659     -0.000480      0.002808
      6.53919      2.76764      1.63052        -0.000761     -0.000303     -0.000376
      4.54075      2.40669      3.51687        -0.000432     -0.000626     -0.000163
      1.57539      2.37720      2.25791        -0.000859     -0.000647      0.001358
     -0.80157      1.99766      4.13659        -0.000321     -0.000423      0.000928
      3.67537      2.76884      0.62671         0.000262      0.001419      0.000541
     -0.70538      3.97701      0.00098         0.000000      0.000000     -0.000000
      3.38093      2.34075      7.27808        -0.000015     -0.000052      0.000040
      0.85524      3.58277      6.29902        -0.000013      0.000023      0.000005
     -1.38878      1.92528      8.26859        -0.000044      0.000025      0.000003
      1.32032      1.41918      9.26288         0.000074      0.000063     -0.000019
     -2.26560      2.90502      5.13584         0.000000      0.000000     -0.000000
      4.82646      3.88404      2.00205         0.000044     -0.000025     -0.000003
      2.11736      4.39014      1.00775        -0.000074     -0.000063      0.000019
      0.05676      3.46857      2.99255         0.000015      0.000052     -0.000040
      2.58244      2.22655      3.97161         0.000013     -0.000023     -0.000005
      5.17531      0.51404      6.34942        -0.000337      0.000669      0.000183
      0.75744      6.28051      6.93479        -0.000023      0.000483     -0.000257
     -1.73763      5.29527      3.92121         0.000337     -0.000669     -0.000183
      2.68024     -0.47119      3.33584         0.000023     -0.000483      0.000257
      1.31583      4.22719      9.71253         0.001248      0.000667      0.001722
      0.67058      0.22665      6.02724        -0.000688      0.000387      0.002768
      4.10608     -0.72044      8.09882         0.000222     -0.002197     -0.001152
     -2.55278      4.56316      7.53033        -0.002895     -0.001721      0.000003
      2.76711      5.58267      4.24339         0.000688     -0.000387     -0.002768
      2.12186      1.58213      0.55810        -0.001248     -0.000667     -0.001722
      5.99046      1.24616      2.74030         0.002895      0.001721     -0.000003
     -0.66840      6.52976      2.17181        -0.000222      0.002197      0.001152
 -----------------------------------------------------------------------------------
    total drift:                               -0.000000     -0.000000      0.000000
```

Strain 3 reversed is ε₃ = −1%.

```
point 1
DAV:  12    -0.458008103751E+03   -0.53064E-06   -0.17098E-06  2048   0.291E-02
   1 F= -.45800810E+03 E0= -.45800810E+03  d E =-.523831E-11
  in kB       4.91999     5.24431    20.03382     0.00768     1.56747    -1.35245
  largest force 358.8 meV/Å
point 2
DAV:  11    -0.458031084062E+03    0.32965E-06   -0.17569E-06  2048   0.253E-02
   1 F= -.45803108E+03 E0= -.45803108E+03  d E =-.105542E-19
  in kB       1.97796     0.48809     8.49476    -0.06461    -0.71163    -0.98509
  largest force 32.4 meV/Å
point 3
DAV:   9    -0.458031405030E+03    0.30519E-06   -0.11143E-06  1880   0.222E-02
   1 F= -.45803141E+03 E0= -.45803141E+03  d E =-.192256E-11
  in kB       2.02243     0.68783     8.72262     0.00701    -0.37601    -0.96839
  largest force 13.5 meV/Å
point 4
DAV:   8    -0.458031474226E+03   -0.20619E-06   -0.14497E-05  2512   0.289E-02
   1 F= -.45803147E+03 E0= -.45803147E+03  d E =-.102863E-29
  in kB       2.07772     0.73880     8.57705     0.00118    -0.50938    -0.97894
  largest force 9.3 meV/Å
point 5
DAV:  14    -0.458031484805E+03   -0.58946E-07   -0.50108E-07  1664   0.129E-02
   1 F= -.45803148E+03 E0= -.45803148E+03  d E =-.541421E-26
  in kB       2.08936     0.66803     8.50476     0.02077    -0.55173    -0.95188
  largest force 7.3 meV/Å
point 6
DAV:  14    -0.458031485785E+03   -0.45609E-07   -0.50813E-07  1664   0.132E-02
   1 F= -.45803149E+03 E0= -.45803149E+03  d E =-.485374E-25
  in kB       2.04073     0.66708     8.51756     0.03006    -0.48447    -0.99275
  largest force 9.8 meV/Å
point 7
DAV:  14    -0.458031489106E+03    0.29202E-07   -0.44243E-07  1664   0.143E-02
   1 F= -.45803149E+03 E0= -.45803149E+03  d E =-.115717E-24
  in kB       2.10163     0.71459     8.49728     0.04643    -0.51217    -0.97659
  largest force 9.6 meV/Å
point 8
DAV:  14    -0.458031491220E+03   -0.23821E-07   -0.34065E-07  1616   0.118E-02
   1 F= -.45803149E+03 E0= -.45803149E+03  d E =-.231219E-24
  in kB       2.06628     0.66295     8.50805     0.02002    -0.52649    -0.95561
  largest force 7.3 meV/Å
point 9
DAV:  14    -0.458031488301E+03   -0.29802E-07   -0.32507E-07  1520   0.112E-02
   1 F= -.45803149E+03 E0= -.45803149E+03  d E =-.242733E-24
  in kB       2.08574     0.64654     8.52338     0.02199    -0.50466    -0.94956
  largest force 5.4 meV/Å
point 10
DAV:  14    -0.458031488499E+03   -0.40127E-08   -0.65545E-08  1472   0.554E-03
   1 F= -.45803149E+03 E0= -.45803149E+03  d E =-.265973E-24
  in kB       2.08753     0.64838     8.52518     0.02135    -0.50540    -0.94988
  largest force 5.9 meV/Å
```

The last point's cell, positions and forces are:

```
  volume of cell :      638.05
      direct lattice vectors                 reciprocal lattice vectors
     7.968877300 -0.000715300 -0.001029900     0.125495829  0.022248131  0.043640329
    -1.410769800  7.954022100  0.001915600     0.000014746  0.125718723  0.026780823
    -3.120421000 -2.143989200 10.066367200     0.000012837 -0.000021648  0.099340072

 POSITION                                       TOTAL-FORCE (eV/Angst)
 -----------------------------------------------------------------------------------
     -3.11774      3.05530      8.48169        -0.000284     -0.000177     -0.000385
      4.22338      3.82859      5.98948        -0.000502      0.000498     -0.000418
     -0.24527      3.04788      9.46828         0.000953     -0.000855     -0.000465
     -1.12179      3.42589      6.62999         0.000278     -0.001064     -0.000650
      1.85717      3.43279      7.86760         0.000991      0.001378     -0.000835
      3.13727      0.87997      8.56038        -0.001438     -0.000532     -0.001155
      0.15225      0.82306      7.62889        -0.000805     -0.002534      0.000505
     -2.03241      0.85732      9.69072         0.000070      0.000424      0.000863
      1.93653      1.76349      5.71550        -0.000856      0.001002      0.000700
      5.47010      4.95200      0.37653        -0.000070     -0.000424     -0.000863
      1.50116      4.04583      4.35175         0.000856     -0.001002     -0.000700
      0.30042      4.92935      1.50687         0.001438      0.000532      0.001155
      3.28544      4.98626      2.43836         0.000805      0.002534     -0.000505
      6.55543      2.75401      1.58556         0.000284      0.000177      0.000385
      4.55947      2.38343      3.43726        -0.000278      0.001064      0.000650
      1.58051      2.37653      2.19966        -0.000991     -0.001378      0.000835
     -0.78569      1.98073      4.07777         0.000502     -0.000498      0.000418
      3.68295      2.76143      0.59897        -0.000953      0.000855      0.000465
     -0.70538      3.97701      0.00096        -0.000000     -0.000000      0.000000
      3.37557      2.34979      7.12215         0.000109     -0.000056     -0.000181
      0.83068      3.57446      6.18235        -0.000115      0.000188     -0.000031
     -1.40409      1.93966      8.09175        -0.000040      0.000048      0.000073
      1.31593      1.45173      9.05293         0.000057     -0.000001     -0.000028
     -2.26560      2.90502      5.03414        -0.000000     -0.000000      0.000000
      4.84178      3.86966      1.97551         0.000040     -0.000048     -0.000073
      2.12175      4.35759      1.01432        -0.000057      0.000001      0.000028
      0.06211      3.45953      2.94510        -0.000109      0.000056      0.000181
      2.60700      2.23485      3.88490         0.000115     -0.000188      0.000031
      5.16338      0.51351      6.18815        -0.000094      0.000069     -0.000507
      0.73207      6.27643      6.81935        -0.000075      0.000416     -0.000680
     -1.72569      5.29581      3.87910         0.000094     -0.000069      0.000507
      2.70562     -0.46711      3.24790         0.000075     -0.000416      0.000680
      1.30161      4.23965      9.56110         0.000715     -0.000330      0.000857
      0.66625      0.22343      5.85891        -0.000551      0.004259     -0.003991
      4.09691     -0.71740      7.94463         0.001887      0.000142      0.002496
     -2.57401      4.58863      7.39191        -0.000665     -0.000370      0.000604
      2.77144      5.58588      4.20835         0.000551     -0.004259      0.003991
      2.13608      1.56967      0.50615        -0.000715      0.000330     -0.000857
      6.01170      1.22069      2.67535         0.000665      0.000370     -0.000604
     -0.65922      6.52672      2.12263        -0.001887     -0.000142     -0.002496
 -----------------------------------------------------------------------------------
    total drift:                                0.000000      0.000000     -0.000000
```

Strain 4 is ε₄ = 1.5%.

```
point 1
DAV:  10    -0.458020940792E+03    0.18996E-05   -0.10645E-05  2952   0.452E-02
   1 F= -.45802094E+03 E0= -.45802094E+03  d E =-.131863E-21
  in kB      -1.36271    -1.05746    -3.09020     0.86131   -10.29546     0.04182
  largest force 301.6 meV/Å
point 2
DAV:  12    -0.458041504262E+03    0.23392E-08   -0.17937E-06  1952   0.280E-02
   1 F= -.45804150E+03 E0= -.45804150E+03  d E =-.300256E-30
  in kB      -0.63870    -0.83803    -0.25353     0.30938    -3.30531    -0.33199
  largest force 27.6 meV/Å
point 3
DAV:   8    -0.458041798610E+03   -0.87942E-06   -0.15992E-05  3208   0.311E-02
   1 F= -.45804180E+03 E0= -.45804180E+03  d E =-.923422E-28
  in kB      -0.55772    -0.85675    -0.44650     0.17632    -3.25538    -0.26230
  largest force 15.0 meV/Å
point 4
DAV:   7    -0.458041794464E+03    0.79310E-06   -0.99337E-06  2128   0.316E-02
   1 F= -.45804179E+03 E0= -.45804179E+03  d E =-.412374E-27
  in kB      -0.64535    -0.90374    -0.38898     0.21593    -3.22386    -0.26787
  largest force 14.4 meV/Å
point 5
DAV:  14    -0.458041814857E+03   -0.65131E-07   -0.76634E-07  1664   0.156E-02
   1 F= -.45804181E+03 E0= -.45804181E+03  d E =-.115258E-26
  in kB      -0.59927    -0.90238    -0.37076     0.19425    -3.26759    -0.24529
  largest force 8.2 meV/Å
point 6
DAV:  14    -0.458041811084E+03   -0.95104E-07   -0.71650E-07  1664   0.174E-02
   1 F= -.45804181E+03 E0= -.45804181E+03  d E =-.155641E-26
  in kB      -0.61502    -0.88214    -0.42190     0.15783    -3.26209    -0.27704
  largest force 13.7 meV/Å
point 7
DAV:  14    -0.458041805419E+03   -0.21446E-07   -0.66948E-07  1664   0.150E-02
   1 F= -.45804181E+03 E0= -.45804181E+03  d E =-.155611E-26
  in kB      -0.60924    -0.88366    -0.38783     0.19112    -3.23809    -0.25636
  largest force 9.4 meV/Å
point 8
DAV:  14    -0.458041808180E+03   -0.20576E-07   -0.78302E-07  1544   0.176E-02
   1 F= -.45804181E+03 E0= -.45804181E+03  d E =-.183791E-26
  in kB      -0.63184    -0.91335    -0.35228     0.20999    -3.24450    -0.23815
  largest force 13.8 meV/Å
point 9
DAV:  14    -0.458041793894E+03   -0.42190E-07   -0.36853E-07  1496   0.123E-02
   1 F= -.45804179E+03 E0= -.45804179E+03  d E =-.137379E-26
  in kB      -0.65373    -0.95424    -0.37135     0.21446    -3.25915    -0.21272
  largest force 7.5 meV/Å
point 10
DAV:  14    -0.458041810313E+03   -0.43849E-07   -0.41540E-07  1472   0.116E-02
   1 F= -.45804181E+03 E0= -.45804181E+03  d E =-.157367E-26
  in kB      -0.59199    -0.90138    -0.40222     0.19905    -3.25513    -0.23296
  largest force 6.3 meV/Å
point 11
DAV:  14    -0.458041803403E+03   -0.28249E-07   -0.39314E-07  1472   0.117E-02
   1 F= -.45804180E+03 E0= -.45804180E+03  d E =-.173948E-26
  in kB      -0.63933    -0.93989    -0.41640     0.20277    -3.22827    -0.24814
  largest force 6.2 meV/Å
point 12
DAV:  14    -0.458041804465E+03   -0.55079E-07   -0.48201E-07  1472   0.153E-02
   1 F= -.45804180E+03 E0= -.45804180E+03  d E =-.217996E-26
  in kB      -0.63170    -0.91504    -0.35983     0.19759    -3.23017    -0.23174
  largest force 10.3 meV/Å
point 13
DAV:  14    -0.458041807537E+03   -0.39126E-07   -0.36821E-07  1472   0.121E-02
   1 F= -.45804181E+03 E0= -.45804181E+03  d E =-.229678E-26
  in kB      -0.62807    -0.91378    -0.32932     0.19895    -3.23770    -0.21540
  largest force 4.0 meV/Å
point 14
DAV:  14    -0.458041807805E+03   -0.81527E-08   -0.69125E-08  1472   0.568E-03
   1 F= -.45804181E+03 E0= -.45804181E+03  d E =-.232913E-26
  in kB      -0.62771    -0.91534    -0.33029     0.19857    -3.23715    -0.21440
  largest force 3.6 meV/Å
```

The last point's cell, positions and forces are:

```
  volume of cell :      644.46
      direct lattice vectors                 reciprocal lattice vectors
     7.968877300 -0.000723100 -0.001045700     0.125495829  0.021925335  0.043039485
    -1.410769800  7.954036600  0.061590100     0.000014746  0.125526937  0.025571562
    -3.120421000 -2.067728800 10.151967800     0.000012837 -0.000759290  0.098352366

 POSITION                                       TOTAL-FORCE (eV/Angst)
 -----------------------------------------------------------------------------------
     -3.11468      3.10985      8.57111        -0.002130     -0.002088     -0.002060
      4.22659      3.86548      6.07075        -0.000234      0.001335     -0.000954
     -0.24664      3.11545      9.56836        -0.000150     -0.000631     -0.000615
     -1.11626      3.46863      6.70861        -0.001580      0.000698      0.000217
      1.85554      3.47570      7.95706        -0.001246      0.001614     -0.000694
      3.14185      0.93289      8.66835        -0.002333      0.000359      0.000186
      0.16178      0.86928      7.73917        -0.001209      0.000055     -0.002223
     -2.03030      0.93982      9.81915         0.000306      0.001125      0.001191
      1.93558      1.80315      5.79552        -0.000134      0.000370      0.000790
      5.46799      4.94577      0.39336        -0.000306     -0.001125     -0.001191
      1.50211      4.08244      4.41699         0.000134     -0.000370     -0.000790
      0.29584      4.95270      1.54416         0.002333     -0.000359     -0.000186
      3.27590      5.01631      2.47335         0.001209     -0.000055      0.002223
      6.55237      2.77574      1.64141         0.002130      0.002088      0.002060
      4.55394      2.41695      3.50390         0.001580     -0.000698     -0.000217
      1.58215      2.40989      2.25545         0.001246     -0.001614      0.000694
     -0.78890      2.02010      4.14176         0.000234     -0.001335      0.000954
      3.68432      2.77014      0.64416         0.000150      0.000631      0.000615
     -0.70538      3.97702      0.03080        -0.000000      0.000000     -0.000000
      3.37699      2.39471      7.21391        -0.000007      0.000194     -0.000107
      0.83902      3.62143      6.26042        -0.000058      0.000045     -0.000100
     -1.39684      1.99484      8.19721        -0.000064     -0.000052     -0.000056
      1.32042      1.50801      9.16741        -0.000097      0.000142     -0.000227
     -2.26560      2.94315      5.10678        -0.000000      0.000000     -0.000000
      4.83452      3.89075      2.01530         0.000064      0.000052      0.000056
      2.11726      4.37758      1.04510         0.000097     -0.000142      0.000227
      0.06070      3.49088      2.99860         0.000007     -0.000194      0.000107
      2.59867      2.26416      3.95209         0.000058     -0.000045      0.000100
      5.17100      0.56183      6.28429        -0.001397      0.000166     -0.000291
      0.75793      6.32809      6.93613         0.000683      0.000180     -0.000933
     -1.73331      5.32375      3.92822         0.001397     -0.000166      0.000291
      2.67975     -0.44250      3.27639        -0.000683     -0.000180      0.000933
      1.30467      4.30242      9.64518         0.002033      0.002558      0.001199
      0.66265      0.26679      5.96407         0.003051      0.001398     -0.000380
      4.10308     -0.66108      8.04101         0.001533      0.000270     -0.000640
     -2.57063      4.63313      7.46716         0.002579      0.000721      0.000622
      2.77504      5.61880      4.24844        -0.003051     -0.001398      0.000380
      2.13302      1.58317      0.56733        -0.002033     -0.002558     -0.001199
      6.00832      1.25246      2.74535        -0.002579     -0.000721     -0.000622
     -0.66539      6.54667      2.17150        -0.001533     -0.000270      0.000640
 -----------------------------------------------------------------------------------
    total drift:                               -0.000000      0.000000     -0.000000
```

Strain 4 reversed is ε₄ = −1.5%.

```
point 1
DAV:  10    -0.458019730356E+03    0.84409E-06   -0.10743E-05  2736   0.435E-02
   1 F= -.45801973E+03 E0= -.45801973E+03  d E =-.201063E-22
  in kB      -1.21576    -1.26788     1.09254    -0.74254    10.46452    -0.14088
  largest force 302.6 meV/Å
point 2
DAV:  10    -0.458040216910E+03    0.12675E-05   -0.14806E-05  2952   0.378E-02
   1 F= -.45804022E+03 E0= -.45804022E+03  d E =-.319978E-31
  in kB      -1.98446    -1.54587    -2.29847    -0.39233     2.68006     0.21440
  largest force 27.3 meV/Å
point 3
DAV:   9    -0.458041046052E+03    0.15862E-05   -0.18148E-05  3136   0.322E-02
   1 F= -.45804105E+03 E0= -.45804105E+03  d E =-.128134E-29
  in kB      -1.96065    -1.51132    -1.87794     0.06609     3.44324     0.20226
  largest force 20.8 meV/Å
point 4
DAV:   9    -0.458041398041E+03    0.13272E-05   -0.13650E-05  2592   0.321E-02
   1 F= -.45804140E+03 E0= -.45804140E+03  d E =-.107552E-26
  in kB      -2.05541    -1.44247    -1.92812    -0.16526     3.47932     0.14028
  largest force 17.2 meV/Å
point 5
DAV:  14    -0.458041390608E+03   -0.92637E-07   -0.52199E-07  1664   0.104E-02
   1 F= -.45804139E+03 E0= -.45804139E+03  d E =-.461216E-25
  in kB      -1.98503    -1.51645    -2.03354    -0.06462     3.39808     0.22985
  largest force 8.0 meV/Å
point 6
DAV:  14    -0.458041412564E+03   -0.56152E-07   -0.66420E-07  1664   0.143E-02
   1 F= -.45804141E+03 E0= -.45804141E+03  d E =-.120025E-23
  in kB      -2.05393    -1.49465    -1.99447    -0.08988     3.44405     0.17801
  largest force 8.5 meV/Å
point 7
DAV:  14    -0.458041416301E+03   -0.37704E-07   -0.49878E-07  1664   0.137E-02
   1 F= -.45804142E+03 E0= -.45804142E+03  d E =-.745560E-23
  in kB      -1.99136    -1.46177    -2.00372    -0.09845     3.38823     0.19445
  largest force 8.6 meV/Å
point 8
DAV:  14    -0.458041408191E+03    0.10827E-07   -0.69638E-07  1568   0.146E-02
   1 F= -.45804141E+03 E0= -.45804141E+03  d E =-.301730E-22
  in kB      -1.99067    -1.51471    -1.95543    -0.12593     3.38207     0.23344
  largest force 13.6 meV/Å
point 9
DAV:  14    -0.458041419074E+03   -0.17310E-06   -0.71318E-07  1544   0.149E-02
   1 F= -.45804142E+03 E0= -.45804142E+03  d E =-.633284E-22
  in kB      -2.00148    -1.51134    -1.99205    -0.10824     3.40771     0.20988
  largest force 8.6 meV/Å
point 10
DAV:  14    -0.458041416616E+03   -0.75488E-07   -0.77824E-07  1568   0.153E-02
   1 F= -.45804142E+03 E0= -.45804142E+03  d E =-.366596E-25
  in kB      -2.00893    -1.46106    -1.99445    -0.07423     3.40445     0.19556
  largest force 10.8 meV/Å
point 11
DAV:  14    -0.458041422597E+03   -0.94689E-07   -0.74435E-07  1496   0.152E-02
   1 F= -.45804142E+03 E0= -.45804142E+03  d E =-.426375E-25
  in kB      -1.99390    -1.46472    -1.98821    -0.11297     3.38517     0.20939
  largest force 9.0 meV/Å
point 12
DAV:  14    -0.458041426200E+03   -0.73625E-07   -0.93221E-07  1496   0.203E-02
   1 F= -.45804143E+03 E0= -.45804143E+03  d E =-.546957E-25
  in kB      -1.98808    -1.45146    -1.98564    -0.09859     3.40443     0.19912
  largest force 12.8 meV/Å
point 13
DAV:  14    -0.458041421494E+03   -0.29337E-07   -0.31187E-07  1472   0.110E-02
   1 F= -.45804142E+03 E0= -.45804142E+03  d E =-.928086E-25
  in kB      -2.00446    -1.45920    -1.96837    -0.10801     3.40466     0.17847
  largest force 3.9 meV/Å
point 14
DAV:  14    -0.458041421683E+03   -0.77962E-08   -0.62400E-08  1472   0.556E-03
   1 F= -.45804142E+03 E0= -.45804142E+03  d E =-.104282E-24
  in kB      -2.00676    -1.46049    -1.97151    -0.10832     3.40391     0.17858
  largest force 3.8 meV/Å
```

The last point's cell, positions and forces are:

```
  volume of cell :      644.46
      direct lattice vectors                 reciprocal lattice vectors
     7.968877300 -0.000707500 -0.001034900     0.125495828  0.022573431  0.043373226
    -1.410769800  7.954007600 -0.057720300     0.000014746  0.125924654  0.027457450
    -3.120421000 -2.220249600 10.184127600     0.000012836  0.000715994  0.098352041

 POSITION                                       TOTAL-FORCE (eV/Angst)
 -----------------------------------------------------------------------------------
     -3.10466      2.98697      8.55134         0.000778      0.001772      0.000184
      4.23567      3.77407      6.05300         0.000930      0.001634      0.000283
     -0.23651      2.97286      9.54364        -0.000645      0.001544      0.001364
     -1.10862      3.35935      6.67523         0.000738     -0.000695      0.000090
      1.86399      3.38871      7.92348        -0.000557     -0.002242      0.001505
      3.14211      0.81795      8.63280         0.000982      0.000740     -0.001900
      0.16723      0.75979      7.70297        -0.001061     -0.000775      0.000342
     -2.02590      0.78833      9.78772         0.000229      0.001243     -0.000149
      1.93800      1.72943      5.76059         0.000113      0.000479     -0.000425
      5.46358      4.94472      0.33766        -0.000229     -0.001243      0.000149
      1.49969      4.00362      4.36478        -0.000113     -0.000479      0.000425
      0.29558      4.91510      1.49258        -0.000982     -0.000740      0.001900
      3.27046      4.97327      2.42240         0.001061      0.000775     -0.000342
      6.54234      2.74608      1.57403        -0.000778     -0.001772     -0.000184
      4.54631      2.37370      3.45014        -0.000738      0.000695     -0.000090
      1.57370      2.34434      2.20189         0.000557      0.002242     -0.001505
     -0.79799      1.95898      4.07237        -0.000930     -0.001634     -0.000283
      3.67420      2.76019      0.58174         0.000645     -0.001544     -0.001364
     -0.70538      3.97700     -0.02886        -0.000000     -0.000000     -0.000000
      3.37932      2.29514      7.18605         0.000101      0.000084     -0.000030
      0.84717      3.53598      6.22088         0.000094      0.000094      0.000039
     -1.39533      1.87034      8.16306         0.000133      0.000102      0.000045
      1.31678      1.36236      9.14864        -0.000240     -0.000143      0.000106
     -2.26560      2.86688      5.06320        -0.000000     -0.000000      0.000000
      4.83302      3.86271      1.96231        -0.000133     -0.000102     -0.000045
      2.12091      4.37069      0.97673         0.000240      0.000143     -0.000106
      0.05837      3.43791      2.93933        -0.000101     -0.000084      0.000030
      2.59051      2.19707      3.90449        -0.000094     -0.000094     -0.000039
      5.16905      0.46625      6.25276        -0.000192     -0.000171     -0.000638
      0.73381      6.22957      6.81722        -0.000378     -0.000349     -0.000094
     -1.73136      5.26680      3.87261         0.000192      0.000171      0.000638
      2.70388     -0.49652      3.30815         0.000378      0.000349      0.000094
      1.31261      4.16423      9.62834         0.000911      0.000082     -0.000732
      0.67412      0.18300      5.92285        -0.000656      0.002091      0.000069
      4.10248     -0.77629      8.00241        -0.002544     -0.002079      0.001819
     -2.55667      4.51803      7.45500        -0.001698     -0.001323      0.000736
      2.76356      5.55005      4.20253         0.000656     -0.002091     -0.000069
      2.12508      1.56882      0.49703        -0.000911     -0.000082      0.000732
      5.99436      1.21502      2.67037         0.001698      0.001323     -0.000736
     -0.66479      6.50934      2.12296         0.002544      0.002079     -0.001819
 -----------------------------------------------------------------------------------
    total drift:                               -0.000000     -0.000000      0.000000
```

Strain 5 is ε₅ = 1.5%.

```
point 1
DAV:  12    -0.458017538301E+03   -0.91836E-06   -0.12593E-06  2032   0.271E-02
   1 F= -.45801754E+03 E0= -.45801754E+03  d E =-.452134E-22
  in kB      -1.27388    -0.43228     1.01802    -0.17014     0.23425   -11.26346
  largest force 214.6 meV/Å
point 2
DAV:  10    -0.458034755172E+03   -0.29989E-06   -0.41433E-06  2248   0.310E-02
   1 F= -.45803476E+03 E0= -.45803476E+03  d E =-.484011E-15
  in kB      -0.43584    -1.57360     0.29899     0.85059    -0.27833    -5.44916
  largest force 26.1 meV/Å
point 3
DAV:  10    -0.458034811379E+03    0.75850E-06   -0.19328E-06  1856   0.277E-02
   1 F= -.45803481E+03 E0= -.45803481E+03  d E =-.111019E-10
  in kB      -0.70939    -1.53318     0.14892     0.90998    -0.08695    -5.61908
  largest force 14.0 meV/Å
point 4
DAV:   8    -0.458034882870E+03   -0.79268E-07   -0.11812E-05  2584   0.306E-02
   1 F= -.45803488E+03 E0= -.45803488E+03  d E =-.620034E-31
  in kB      -0.64257    -1.58393     0.17000     0.90797    -0.15917    -5.57214
  largest force 14.6 meV/Å
point 5
DAV:  14    -0.458034881953E+03   -0.57680E-07   -0.60063E-07  1664   0.127E-02
   1 F= -.45803488E+03 E0= -.45803488E+03  d E =-.218469E-30
  in kB      -0.56199    -1.55056     0.16794     0.87926    -0.24707    -5.54837
  largest force 13.8 meV/Å
point 6
DAV:  14    -0.458034897148E+03   -0.54722E-07   -0.51890E-07  1664   0.139E-02
   1 F= -.45803490E+03 E0= -.45803490E+03  d E =-.315211E-30
  in kB      -0.58878    -1.56396     0.21598     0.91172    -0.15820    -5.53555
  largest force 4.7 meV/Å
point 7
DAV:  14    -0.458034900127E+03   -0.12487E-06   -0.51810E-07  1640   0.146E-02
   1 F= -.45803490E+03 E0= -.45803490E+03  d E =-.482011E-30
  in kB      -0.57448    -1.54575     0.18820     0.88699    -0.19399    -5.55778
  largest force 8.5 meV/Å
point 8
DAV:  14    -0.458034902312E+03   -0.36951E-07   -0.46423E-07  1520   0.143E-02
   1 F= -.45803490E+03 E0= -.45803490E+03  d E =-.598057E-30
  in kB      -0.58686    -1.52163     0.17408     0.90523    -0.21950    -5.55497
  largest force 3.5 meV/Å
point 9
DAV:  14    -0.458028782829E+03   -0.60107E-07   -0.12582E-06  1856   0.158E-02
   1 F= -.45802878E+03 E0= -.45802878E+03  d E =-.933372E-31
  in kB      -0.94918    -0.97295    -0.16976     1.42790    -1.12014    -5.48615
  largest force 65.2 meV/Å
point 10
DAV:  14    -0.458034873754E+03   -0.85096E-07   -0.71829E-07  1856   0.179E-02
   1 F= -.45803487E+03 E0= -.45803487E+03  d E =-.634815E-30
  in kB      -0.61160    -1.50824     0.17916     0.94672    -0.22700    -5.54614
  largest force 5.3 meV/Å
point 11
DAV:  14    -0.458034874088E+03   -0.13351E-07   -0.11798E-07  1664   0.768E-03
   1 F= -.45803487E+03 E0= -.45803487E+03  d E =-.728902E-30
  in kB      -0.60625    -1.50433     0.18238     0.94389    -0.22692    -5.54548
  largest force 5.3 meV/Å
```

The last point's cell, positions and forces are:

```
  volume of cell :      644.46
      direct lattice vectors                 reciprocal lattice vectors
     7.968869500 -0.000715300  0.058726300     0.125178840  0.022248132  0.042265084
    -1.410755300  7.954022100 -0.008645900    -0.000184112  0.125718723  0.026514396
    -3.044160600 -2.143989200 10.144644500    -0.000724804 -0.000021647  0.098352108

 POSITION                                       TOTAL-FORCE (eV/Angst)
 -----------------------------------------------------------------------------------
     -3.04588      3.04243      8.54220         0.000714      0.001983      0.000456
      4.28655      3.82875      6.11027         0.000549      0.000637     -0.000498
     -0.17268      3.04564      9.55953         0.000365      0.000480     -0.000263
     -1.05627      3.40774      6.67816         0.000434      0.000881     -0.000521
      1.92173      3.42541      7.95866         0.001088      0.002298     -0.000965
      3.21159      0.87436      8.67461         0.000722      0.001661     -0.000400
      0.22834      0.81132      7.73146        -0.000094      0.002400      0.000056
     -1.95108      0.85946      9.78984         0.000200      0.000729     -0.000118
      1.99364      1.76644      5.79313        -0.000219      0.000571      0.000517
      5.46503      4.94986      0.40489        -0.000200     -0.000729      0.000118
      1.52032      4.04288      4.40160         0.000219     -0.000571     -0.000517
      0.30236      4.93496      1.52012        -0.000722     -0.001661      0.000400
      3.28561      4.99800      2.46326         0.000094     -0.002400     -0.000056
      6.55983      2.76689      1.65253        -0.000714     -0.001983     -0.000456
      4.57022      2.40158      3.51657        -0.000434     -0.000881      0.000521
      1.59223      2.38391      2.23607        -0.001088     -0.002298      0.000965
     -0.77259      1.98057      4.08445        -0.000549     -0.000637      0.000498
      3.68663      2.76368      0.63519        -0.000365     -0.000480      0.000263
     -0.70538      3.97701     -0.00432         0.000000     -0.000000      0.000000
      3.44299      2.34158      7.22400        -0.000042     -0.000049      0.000075
      0.90160      3.57479      6.26028        -0.000022      0.000207     -0.000075
     -1.32904      1.93633      8.17488        -0.000001     -0.000020      0.000079
      1.38802      1.44570      9.16011         0.000034      0.000133     -0.000002
     -2.22746      2.90502      5.06800         0.000000     -0.000000      0.000000
      4.84300      3.87299      2.01984         0.000001      0.000020     -0.000079
      2.12593      4.36362      1.03461        -0.000034     -0.000133      0.000002
      0.07096      3.46774      2.97073         0.000042      0.000049     -0.000075
      2.61235      2.23453      3.93444         0.000022     -0.000207      0.000075
      5.23894      0.50634      6.29948         0.000141      0.000329     -0.000216
      0.80240      6.27650      6.89135        -0.000111     -0.000015     -0.000542
     -1.72499      5.30298      3.89525        -0.000141     -0.000329      0.000216
      2.71156     -0.46718      3.30338         0.000111      0.000015      0.000542
      1.37793      4.23359      9.65630        -0.000326      0.000301     -0.000792
      0.73023      0.21876      5.95527         0.000499     -0.000251      0.001690
      4.16425     -0.72337      8.04740         0.001435      0.001450      0.001682
     -2.50334      4.57458      7.44786         0.002574      0.004030     -0.002251
      2.78372      5.59056      4.23945        -0.000499      0.000251     -0.001690
      2.13603      1.57573      0.53842         0.000326     -0.000301      0.000792
      6.01729      1.23474      2.74686        -0.002574     -0.004030      0.002251
     -0.65030      6.53269      2.14733        -0.001435     -0.001450     -0.001682
 -----------------------------------------------------------------------------------
    total drift:                               -0.000000      0.000000      0.000000
```

Strain 5 reversed is ε₅ = −1.5%.

```
point 1
DAV:  12    -0.458017588416E+03   -0.60469E-06   -0.14594E-06  2048   0.276E-02
   1 F= -.45801759E+03 E0= -.45801759E+03  d E =-.632592E-22
  in kB      -0.95677    -2.08911    -3.09026     0.39289     0.04901    11.28163
  largest force 224.9 meV/Å
point 2
DAV:  10    -0.458035002152E+03    0.13011E-06   -0.96495E-06  2472   0.366E-02
   1 F= -.45803500E+03 E0= -.45803500E+03  d E =-.128788E-19
  in kB      -1.61681    -1.15317    -2.50806    -0.74154     0.30419     5.64177
  largest force 33.8 meV/Å
point 3
DAV:  10    -0.458034775267E+03   -0.28223E-06   -0.42306E-06  1936   0.368E-02
   1 F= -.45803478E+03 E0= -.45803478E+03  d E =-.407527E-27
  in kB      -1.74747    -1.18453    -2.52177    -0.79959     0.06566     5.68285
  largest force 17.1 meV/Å
point 4
DAV:   9    -0.458035108518E+03    0.76829E-06   -0.10085E-05  2304   0.249E-02
   1 F= -.45803511E+03 E0= -.45803511E+03  d E =-.708506E-25
  in kB      -1.73302    -1.08465    -2.63605    -0.78334     0.19361     5.57240
  largest force 4.7 meV/Å
point 5
DAV:  14    -0.458035123490E+03    0.10772E-06   -0.72206E-07  1664   0.158E-02
   1 F= -.45803512E+03 E0= -.45803512E+03  d E =-.207654E-22
  in kB      -1.78772    -1.06178    -2.65070    -0.81455     0.20360     5.49027
  largest force 8.7 meV/Å
point 6
DAV:  14    -0.458035129301E+03   -0.10171E-06   -0.60604E-07  1664   0.143E-02
   1 F= -.45803513E+03 E0= -.45803513E+03  d E =-.178316E-24
  in kB      -1.77723    -1.07381    -2.66506    -0.79603     0.20564     5.49706
  largest force 9.5 meV/Å
point 7
DAV:  14    -0.458035130884E+03   -0.14175E-06   -0.13554E-06  1640   0.248E-02
   1 F= -.45803513E+03 E0= -.45803513E+03  d E =-.423883E-23
  in kB      -1.73373    -0.99745    -2.66305    -0.84716     0.16916     5.48191
  largest force 14.6 meV/Å
point 8
DAV:  14    -0.458035127703E+03   -0.87832E-07   -0.65689E-07  1544   0.174E-02
   1 F= -.45803513E+03 E0= -.45803513E+03  d E =-.465341E-22
  in kB      -1.72222    -0.97458    -2.64239    -0.84035     0.20434     5.48705
  largest force 13.4 meV/Å
point 9
DAV:  14    -0.458035130151E+03   -0.59354E-07   -0.49542E-07  1592   0.133E-02
   1 F= -.45803513E+03 E0= -.45803513E+03  d E =-.981338E-22
  in kB      -1.76848    -0.99205    -2.65075    -0.82515     0.21712     5.46807
  largest force 8.3 meV/Å
point 10
DAV:  14    -0.458035141261E+03   -0.50059E-07   -0.42229E-07  1496   0.125E-02
   1 F= -.45803514E+03 E0= -.45803514E+03  d E =-.104293E-21
  in kB      -1.79321    -1.03211    -2.65167    -0.80566     0.23000     5.45989
  largest force 4.5 meV/Å
point 11
DAV:  14    -0.458035141506E+03   -0.84583E-08   -0.86756E-08  1472   0.653E-03
   1 F= -.45803514E+03 E0= -.45803514E+03  d E =-.134402E-21
  in kB      -1.79986    -1.03875    -2.65840    -0.80441     0.23048     5.45923
  largest force 3.2 meV/Å
```

The last point's cell, positions and forces are:

```
  volume of cell :      644.46
      direct lattice vectors                 reciprocal lattice vectors
     7.968885100 -0.000715300 -0.060806900     0.125826936  0.022248131  0.044147628
    -1.410784300  7.954022100  0.012515700     0.000213606  0.125718723  0.026514617
    -3.196681400 -2.143989200 10.191450900     0.000750479 -0.000021647  0.098352300

 POSITION                                       TOTAL-FORCE (eV/Angst)
 -----------------------------------------------------------------------------------
     -3.17407      3.05151      8.58010        -0.000129      0.002191     -0.000461
      4.17610      3.81052      6.01436        -0.000262      0.001008     -0.001129
     -0.31147      3.04252      9.55299         0.000329      0.000150      0.000687
     -1.16879      3.41859      6.70665        -0.000398      0.001827     -0.000521
      1.79654      3.43615      7.92209         0.000376      0.001306     -0.000146
      3.07137      0.87459      8.62639         0.000416      0.000608     -0.001421
      0.09996      0.81590      7.70951        -0.000773      0.000415      0.000448
     -2.10491      0.86822      9.81768         0.000032      0.000488     -0.000187
      1.87976      1.76585      5.76218        -0.000508      0.000693      0.000944
      5.46633      4.94109      0.32548        -0.000032     -0.000488      0.000187
      1.48165      4.04346      4.38098         0.000508     -0.000693     -0.000944
      0.29005      4.93473      1.51676        -0.000416     -0.000608      0.001421
      3.26146      4.99342      2.43365         0.000773     -0.000415     -0.000448
      6.53549      2.75781      1.56306         0.000129     -0.002191      0.000461
      4.53021      2.39072      3.43651         0.000398     -0.001827      0.000521
      1.56488      2.37317      2.22107        -0.000376     -0.001306      0.000146
     -0.81468      1.99880      4.12880         0.000262     -0.001008      0.001129
      3.67289      2.76680      0.59017        -0.000329     -0.000150     -0.000687
     -0.70539      3.97701      0.00626         0.000000      0.000000     -0.000000
      3.31293      2.34667      7.17589        -0.000400     -0.000197      0.000262
      0.78421      3.58263      6.22090        -0.000249     -0.000297     -0.000029
     -1.46343      1.92681      8.18559        -0.000089      0.000020      0.000053
      1.24864      1.42480      9.15460        -0.000381     -0.000268     -0.000239
     -2.30373      2.90502      5.10198         0.000000      0.000000     -0.000000
      4.82485      3.88251      1.95757         0.000089     -0.000020     -0.000053
      2.11278      4.38452      0.98856         0.000381      0.000268      0.000239
      0.04849      3.46265      2.96727         0.000400      0.000197     -0.000262
      2.57721      2.22669      3.92226         0.000249      0.000297      0.000029
      5.09869      0.52042      6.23593        -0.000677      0.000508      0.000100
      0.68737      6.27905      6.86155        -0.000513      0.001021      0.000214
     -1.73727      5.28890      3.90723         0.000677     -0.000508     -0.000100
      2.67405     -0.46973      3.28161         0.000513     -0.001021     -0.000214
      1.23855      4.23275      9.61690         0.000758     -0.000756     -0.001296
      0.60633      0.23108      5.92969        -0.000326     -0.002707     -0.001635
      4.03940     -0.71601      7.99464        -0.002501     -0.001078      0.001071
     -2.62379      4.57464      7.47645         0.000155     -0.001989      0.001487
      2.75509      5.57824      4.21347         0.000326      0.002707      0.001635
      2.12287      1.57656      0.52626        -0.000758      0.000756      0.001296
      5.98521      1.23468      2.66671        -0.000155      0.001989     -0.001487
     -0.67798      6.52533      2.14851         0.002501      0.001078     -0.001071
 -----------------------------------------------------------------------------------
    total drift:                                0.000000      0.000000     -0.000000
```

Strain 6 is ε₆ = 1.5%.

```
point 1
DAV:  11    -0.458016883092E+03    0.82928E-06   -0.19335E-05  3640   0.353E-02
   1 F= -.45801688E+03 E0= -.45801688E+03  d E =-.142108E-24
  in kB      -1.68965    -0.71290    -0.87179   -11.55794     0.94312    -0.31085
  largest force 295.4 meV/Å
point 2
DAV:  11    -0.458039811257E+03    0.82251E-07   -0.37432E-06  2176   0.321E-02
   1 F= -.45803981E+03 E0= -.45803981E+03  d E =-.529116E-11
  in kB      -1.15043    -1.54096    -1.21732    -3.79631     0.33279     0.79336
  largest force 19.6 meV/Å
point 3
DAV:   9    -0.458040017005E+03    0.11169E-06   -0.83462E-06  2488   0.278E-02
   1 F= -.45804002E+03 E0= -.45804002E+03  d E =-.150708E-25
  in kB      -1.34470    -1.63465    -1.22069    -3.86743     0.08727     0.83244
  largest force 14.8 meV/Å
point 4
DAV:   8    -0.458040082370E+03    0.13216E-05   -0.58868E-06  2224   0.341E-02
   1 F= -.45804008E+03 E0= -.45804008E+03  d E =-.681975E-22
  in kB      -1.31077    -1.61697    -1.17999    -3.79763     0.22841     0.85017
  largest force 4.7 meV/Å
point 5
DAV:  14    -0.458040094051E+03   -0.60791E-07   -0.46475E-07  1664   0.127E-02
   1 F= -.45804009E+03 E0= -.45804009E+03  d E =-.396731E-24
  in kB      -1.32498    -1.60684    -1.24136    -3.82373     0.19132     0.80823
  largest force 3.4 meV/Å
point 6
DAV:  14    -0.458040097263E+03   -0.43186E-07   -0.45164E-07  1664   0.132E-02
   1 F= -.45804010E+03 E0= -.45804010E+03  d E =-.676845E-24
  in kB      -1.31896    -1.62264    -1.20562    -3.83388     0.18797     0.83324
  largest force 4.7 meV/Å
point 7
DAV:  14    -0.458040096896E+03   -0.59463E-07   -0.46034E-07  1640   0.138E-02
   1 F= -.45804010E+03 E0= -.45804010E+03  d E =-.123000E-23
  in kB      -1.27741    -1.60010    -1.17437    -3.82219     0.19450     0.85285
  largest force 4.2 meV/Å
point 8
DAV:  14    -0.458022322209E+03   -0.60252E-07   -0.11782E-06  1856   0.216E-02
   1 F= -.45802232E+03 E0= -.45802232E+03  d E =-.107164E-17
  in kB       0.23379    -0.99130    -0.86717    -3.03891     0.64921     1.60797
  largest force 125.3 meV/Å
point 9
DAV:  14    -0.458040029203E+03    0.12933E-07   -0.14353E-06  1856   0.261E-02
   1 F= -.45804003E+03 E0= -.45804003E+03  d E =-.518370E-23
  in kB      -1.15650    -1.49099    -1.14770    -3.78031     0.21649     0.85109
  largest force 14.5 meV/Å
point 10
DAV:  14    -0.458040090986E+03   -0.90717E-07   -0.58410E-07  1664   0.138E-02
   1 F= -.45804009E+03 E0= -.45804009E+03  d E =-.287623E-23
  in kB      -1.28316    -1.60176    -1.21024    -3.80063     0.19340     0.82767
  largest force 4.3 meV/Å
point 11
DAV:  14    -0.458040091311E+03   -0.14748E-07   -0.12012E-07  1568   0.646E-03
   1 F= -.45804009E+03 E0= -.45804009E+03  d E =-.309226E-23
  in kB      -1.28621    -1.60417    -1.21352    -3.79963     0.19426     0.82959
  largest force 2.3 meV/Å
```

The last point's cell, positions and forces are:

```
  volume of cell :      644.46
      direct lattice vectors                 reciprocal lattice vectors
     7.968871900  0.059051300 -0.001040300     0.125336018  0.021308111  0.043203925
    -1.351114600  7.943441300  0.001934900    -0.000928197  0.125725685  0.026513015
    -3.136500900 -2.167392400 10.168047700     0.000013000 -0.000021745  0.098346671

 POSITION                                       TOTAL-FORCE (eV/Angst)
 -----------------------------------------------------------------------------------
     -3.09929      3.02509      8.55917        -0.000064     -0.000284     -0.000048
      4.24489      3.85035      6.06131         0.000452      0.000615     -0.000192
     -0.23471      3.04569      9.55940         0.000172     -0.000520      0.000305
     -1.09634      3.40513      6.69132         0.000155      0.000148     -0.000740
      1.86646      3.43745      7.94399         0.000956      0.000742     -0.000320
      3.16017      0.90002      8.65188        -0.000136      0.000041     -0.000737
      0.18401      0.82067      7.71814        -0.000330     -0.000584     -0.000356
     -2.00933      0.84775      9.80126        -0.000269     -0.000158     -0.000110
      1.95684      1.77985      5.77713        -0.000342      0.000082     -0.000174
      5.49058      4.98735      0.36768         0.000269      0.000158      0.000110
      1.52442      4.05525      4.39181         0.000342     -0.000082      0.000174
      0.32109      4.93509      1.51706         0.000136     -0.000041      0.000737
      3.29725      5.01443      2.45080         0.000330      0.000584      0.000356
      6.58054      2.81001      1.60978         0.000064      0.000284      0.000048
      4.57760      2.42997      3.47762        -0.000155     -0.000148      0.000740
      1.61480      2.39765      2.22495        -0.000956     -0.000742      0.000320
     -0.76364      1.98475      4.10763        -0.000452     -0.000615      0.000192
      3.71596      2.78941      0.60954        -0.000172      0.000520     -0.000305
     -0.67556      3.97172      0.00097         0.000000      0.000000     -0.000000
      3.39481      2.36820      7.19953         0.000037     -0.000080     -0.000003
      0.86000      3.58548      6.23894         0.000014      0.000041     -0.000019
     -1.38169      1.92023      8.18259        -0.000012     -0.000036     -0.000096
      1.33321      1.44861      9.15526         0.000116     -0.000099      0.000003
     -2.24381      2.88802      5.08499         0.000000      0.000000     -0.000000
      4.86294      3.91487      1.98635         0.000012      0.000036      0.000096
      2.14805      4.38649      1.01368        -0.000116      0.000099     -0.000003
      0.08644      3.46690      2.96942        -0.000037      0.000080      0.000003
      2.62126      2.24962      3.93001        -0.000014     -0.000041      0.000019
      5.18500      0.54194      6.26941        -0.000081      0.000090     -0.000007
      0.81778      6.28655      6.87908        -0.000844      0.000021      0.000918
     -1.70375      5.29316      3.89953         0.000081     -0.000090      0.000007
      2.66348     -0.45145      3.28986         0.000844     -0.000021     -0.000918
      1.30999      4.24408      9.63637        -0.000753      0.000016      0.000633
      0.68681      0.23691      5.93763        -0.001224     -0.000411      0.000754
      4.11661     -0.69426      8.02194        -0.000222      0.000605      0.000588
     -2.55538      4.55481      7.46162        -0.001473      0.001059     -0.001459
      2.79445      5.59819      4.23131         0.001224      0.000411     -0.000754
      2.17127      1.59102      0.53257         0.000753     -0.000016     -0.000633
      6.03663      1.28029      2.70732         0.001473     -0.001059      0.001459
     -0.63536      6.52936      2.14700         0.000222     -0.000605     -0.000588
 -----------------------------------------------------------------------------------
    total drift:                               -0.000000      0.000000      0.000000
```

Strain 6 reversed is ε₆ = −1.5%.

```
point 1
DAV:  12    -0.458016240179E+03   -0.21298E-06   -0.16883E-06  2048   0.273E-02
   1 F= -.45801624E+03 E0= -.45801624E+03  d E =-.183192E-23
  in kB      -0.30568    -1.19288    -1.26700    11.69200    -0.67694     0.26705
  largest force 309.2 meV/Å
point 2
DAV:  10    -0.458039498582E+03    0.16699E-05   -0.40389E-06  2096   0.404E-02
   1 F= -.45803950E+03 E0= -.45803950E+03  d E =-.293952E-13
  in kB      -1.03698    -0.78994    -1.39051     3.78697    -0.35342    -0.84545
  largest force 28.2 meV/Å
point 3
DAV:  10    -0.458039683812E+03    0.41830E-06   -0.23645E-06  1952   0.310E-02
   1 F= -.45803968E+03 E0= -.45803968E+03  d E =-.616412E-11
  in kB      -1.02829    -0.64086    -1.18880     4.05591     0.01221    -0.83218
  largest force 11.2 meV/Å
point 4
DAV:   9    -0.458039878277E+03   -0.20497E-06   -0.15372E-06  1856   0.268E-02
   1 F= -.45803988E+03 E0= -.45803988E+03  d E =-.629841E-32
  in kB      -1.18154    -0.72481    -1.31757     3.97614    -0.14827    -0.88788
  largest force 3.6 meV/Å
point 5
DAV:  14    -0.458039886022E+03   -0.99124E-07   -0.97441E-07  1664   0.214E-02
   1 F= -.45803989E+03 E0= -.45803989E+03  d E =-.503628E-30
  in kB      -1.14640    -0.72030    -1.22587     3.90332    -0.11869    -0.85852
  largest force 10.6 meV/Å
point 6
DAV:  14    -0.458039879727E+03    0.84405E-07   -0.72988E-07  1664   0.153E-02
   1 F= -.45803988E+03 E0= -.45803988E+03  d E =-.701130E-29
  in kB      -1.14938    -0.70339    -1.26516     3.91542    -0.12893    -0.87868
  largest force 14.8 meV/Å
point 7
DAV:  14    -0.458039875876E+03   -0.12864E-06   -0.50922E-07  1664   0.150E-02
   1 F= -.45803988E+03 E0= -.45803988E+03  d E =-.698849E-28
  in kB      -1.19871    -0.73229    -1.30476     3.96216    -0.16059    -0.89190
  largest force 8.6 meV/Å
point 8
DAV:  14    -0.458039879560E+03   -0.42699E-07   -0.44920E-07  1568   0.130E-02
   1 F= -.45803988E+03 E0= -.45803988E+03  d E =-.199330E-27
  in kB      -1.17476    -0.71765    -1.30161     3.90432    -0.14506    -0.90372
  largest force 7.2 meV/Å
point 9
DAV:  14    -0.458039883502E+03   -0.59554E-07   -0.63137E-07  1520   0.157E-02
   1 F= -.45803988E+03 E0= -.45803988E+03  d E =-.760003E-27
  in kB      -1.19845    -0.70841    -1.22385     3.85634    -0.10093    -0.90562
  largest force 10.6 meV/Å
point 10
DAV:  14    -0.458039885805E+03   -0.75433E-07   -0.50993E-07  1472   0.131E-02
   1 F= -.45803989E+03 E0= -.45803989E+03  d E =-.278023E-26
  in kB      -1.13316    -0.68431    -1.26209     3.90446    -0.15813    -0.88101
  largest force 6.5 meV/Å
point 11
DAV:  14    -0.458039884325E+03   -0.65196E-07   -0.52283E-07  1472   0.158E-02
   1 F= -.45803988E+03 E0= -.45803988E+03  d E =-.495006E-26
  in kB      -1.13510    -0.67775    -1.24893     3.87078    -0.15564    -0.88945
  largest force 4.5 meV/Å
point 12
DAV:  14    -0.458033476528E+03    0.57480E-09   -0.13506E-06  1856   0.231E-02
   1 F= -.45803348E+03 E0= -.45803348E+03  d E =-.578299E-28
  in kB      -1.42244    -0.74270    -0.93570     3.05764    -0.08447    -1.11237
  largest force 60.7 meV/Å
point 13
DAV:  14    -0.458039849949E+03   -0.15221E-07   -0.12118E-06  1856   0.179E-02
   1 F= -.45803985E+03 E0= -.45803985E+03  d E =-.146759E-25
  in kB      -1.15770    -0.68080    -1.18968     3.78905    -0.13245    -0.91437
  largest force 14.9 meV/Å
point 14
DAV:  14    -0.458039879416E+03   -0.66029E-07   -0.54159E-07  1664   0.160E-02
   1 F= -.45803988E+03 E0= -.45803988E+03  d E =-.249124E-25
  in kB      -1.19328    -0.72658    -1.25351     3.84135    -0.11991    -0.90464
  largest force 3.5 meV/Å
point 15
DAV:  14    -0.458039879711E+03   -0.76870E-08   -0.92079E-08  1592   0.678E-03
   1 F= -.45803988E+03 E0= -.45803988E+03  d E =-.359829E-25
  in kB      -1.19486    -0.72984    -1.25556     3.84256    -0.11989    -0.90472
  largest force 2.2 meV/Å
```

The last point's cell, positions and forces are:

```
  volume of cell :      644.46
      direct lattice vectors                 reciprocal lattice vectors
     7.968882700 -0.060481900 -0.001040300     0.125669758  0.023190655  0.043203925
    -1.470425000  7.964602900  0.001934900     0.000957690  0.125725906  0.026513014
    -3.104341100 -2.120586000 10.168047700     0.000012675 -0.000021552  0.098346671

 POSITION                                       TOTAL-FORCE (eV/Angst)
 -----------------------------------------------------------------------------------
     -3.12094      3.07157      8.56332         0.000488     -0.001804      0.000317
      4.21765      3.79021      6.06270        -0.000864     -0.001331     -0.000610
     -0.24879      3.04342      9.55364        -0.000623     -0.000874     -0.000454
     -1.12893      3.42240      6.69276        -0.000814     -0.000415      0.000567
      1.85178      3.42551      7.93669        -0.000805      0.001362      0.001337
      3.12294      0.85132      8.64885        -0.000760      0.000178      0.000452
      0.14406      0.80903      7.72274         0.000892     -0.000390     -0.000246
     -2.04652      0.88122      9.80599         0.000443     -0.002012      0.000023
      1.91642      1.75265      5.77831         0.001465      0.000823     -0.000134
      5.44064      4.90231      0.36295        -0.000443      0.002012     -0.000023
      1.47770      4.03088      4.39063        -0.001465     -0.000823      0.000134
      0.27118      4.93221      1.52009         0.000760     -0.000178     -0.000452
      3.25006      4.97450      2.44621        -0.000892      0.000390      0.000246
      6.51506      2.71197      1.60562        -0.000488      0.001804     -0.000317
      4.52305      2.36113      3.47618         0.000814      0.000415     -0.000567
      1.54234      2.35802      2.23225         0.000805     -0.001362     -0.001337
     -0.82354      1.99333      4.10624         0.000864      0.001331      0.000610
      3.64290      2.74012      0.61530         0.000623      0.000874      0.000454
     -0.73521      3.98230      0.00097        -0.000000      0.000000      0.000000
      3.36117      2.32191      7.20011         0.000044     -0.000042     -0.000059
      0.82561      3.57200      6.24248         0.000004     -0.000074      0.000000
     -1.41108      1.94486      8.17806         0.000049      0.000015     -0.000005
      1.30324      1.42258      9.15964        -0.000059     -0.000031     -0.000006
     -2.28738      2.92201      5.08499        -0.000000      0.000000      0.000000
      4.80520      3.83867      1.99088        -0.000049     -0.000015      0.000005
      2.09088      4.36095      1.00930         0.000059      0.000031      0.000006
      0.03295      3.46162      2.96883        -0.000044      0.000042      0.000059
      2.56851      2.21154      3.92647        -0.000004      0.000074     -0.000000
      5.15370      0.48565      6.26717        -0.000332      0.000095     -0.000065
      0.67360      6.27059      6.87340         0.000045     -0.000203     -0.000332
     -1.75958      5.29788      3.90177         0.000332     -0.000095      0.000065
      2.72052     -0.48705      3.29554        -0.000045      0.000203      0.000332
      1.30775      4.22241      9.63755         0.001072      0.000014      0.000125
      0.64929      0.21316      5.94803         0.001598     -0.000831      0.000765
      4.08704     -0.74310      8.02110         0.000512     -0.000100     -0.001202
     -2.57149      4.59628      7.46153        -0.002086     -0.000334     -0.000752
      2.74483      5.57038      4.22091        -0.001598      0.000831     -0.000765
      2.08637      1.56113      0.53139        -0.001072     -0.000014     -0.000125
      5.96561      1.18725      2.70742         0.002086      0.000334      0.000752
     -0.69293      6.52663      2.14785        -0.000512      0.000100      0.001202
 -----------------------------------------------------------------------------------
    total drift:                               -0.000000      0.000000      0.000000
```

### From the stresses to their changes

With a finite basis, VASP's normal stresses carry an offset, which its energies don't, and which falls as one over the volume. It can be read from any strain that changes the volume, provided that both its cells settled and stayed in the same state. Between the two signs, Simpson's rule gives the work per volume as (σ₊ + 4σ₀ + σ₋)·ε/3, and the excess of that over the rise in energy per volume, divided by the change in relative volume, is the offset.

| strain | work (MPa) | rise in energy (MPa) | change in relative volume | offset (GPa) |
| --- | --- | --- | --- | --- |
| 1 | 2.47 | -0.42 | 0.020 | 0.144 |
| 2 | 2.46 | -0.41 | 0.020 | 0.144 |
| 3 | 2.35 | -0.41 | 0.020 | 0.138 |

Their median, 0.144 GPa, times the unstrained volume over the cell's own, is taken off every normal stress from here on. The values span 0.006 GPa. That leaves the unstrained cell with a stress of -0.009 -0.010 -0.020 -0.011 -0.001 -0.005 GPa.

Strain 1. Less the offset, the relaxed stress is 1.138 0.142 0.316 -0.044 -0.047 0.003 GPa, and the opposite strain's -1.222 -0.183 -0.352 0.048 0.032 -0.003. Half their difference is 1.180 0.163 0.334 -0.046 -0.039 0.003 GPa. From the first points, with the atoms clamped, it is 1.911 0.684 0.616 0.007 0.012 0.051 GPa. The atoms relaxed away from where the strain put them. Taking half the difference between the two signs, the root mean square and the largest shift of each element are, in mÅ: O 10.7 and 20.2; Mg 9.9 and 15.3; S 8.9 and 9.1; Sb 11.5 and 18.2.

Strain 2. Less the offset, the relaxed stress is 0.137 0.426 0.180 -0.020 0.021 0.023 GPa, and the opposite strain's -0.178 -0.509 -0.206 0.007 -0.010 -0.037. Half their difference is 0.157 0.467 0.193 -0.014 0.015 0.030 GPa. From the first points, with the atoms clamped, it is 0.690 1.919 0.650 -0.005 -0.054 -0.011 GPa. The atoms relaxed away from where the strain put them. Taking half the difference between the two signs, the root mean square and the largest shift of each element are, in mÅ: O 12.7 and 16.2; Mg 6.1 and 11.0; S 15.2 and 18.2; Sb 21.2 and 24.7.

Strain 3. Less the offset, the relaxed stress is 0.305 0.167 0.921 -0.054 -0.096 -0.004 GPa, and the opposite strain's -0.354 -0.210 -0.997 0.051 0.095 -0.002. Half their difference is 0.329 0.189 0.959 -0.052 -0.095 -0.001 GPa. From the first points, with the atoms clamped, it is 0.616 0.645 2.074 0.141 -0.135 -0.008 GPa. The atoms relaxed away from where the strain put them. Taking half the difference between the two signs, the root mean square and the largest shift of each element are, in mÅ: O 13.3 and 20.5; Mg 13.0 and 21.2; S 18.0 and 18.9; Sb 19.2 and 24.9.

Strain 4. Less the offset, the relaxed stress is -0.081 -0.052 -0.110 0.324 0.021 -0.020 GPa, and the opposite strain's 0.057 0.003 0.054 -0.340 -0.018 0.011. Half their difference is -0.069 -0.027 -0.082 0.332 0.020 -0.015 GPa. From the first points, with the atoms clamped, it is 0.007 -0.011 0.209 1.038 -0.009 -0.080 GPa. The atoms relaxed away from where the strain put them. Taking half the difference between the two signs, the root mean square and the largest shift of each element are, in mÅ: O 13.8 and 20.3; Mg 5.4 and 9.1; S 15.0 and 17.4; Sb 24.7 and 29.1.

Strain 5. Less the offset, the relaxed stress is -0.083 0.007 -0.162 0.023 0.555 -0.094 GPa, and the opposite strain's 0.036 -0.040 0.122 -0.023 -0.546 0.080. Half their difference is -0.060 0.023 -0.142 0.023 0.550 -0.087 GPa. From the first points, with the atoms clamped, it is 0.016 -0.083 -0.205 -0.009 1.127 0.028 GPa. The atoms relaxed away from where the strain put them. Taking half the difference between the two signs, the root mean square and the largest shift of each element are, in mÅ: O 10.8 and 21.0; Mg 11.9 and 18.3; S 19.4 and 25.2; Sb 12.1 and 20.0.

Strain 6. Less the offset, the relaxed stress is -0.015 0.017 -0.022 -0.019 -0.083 0.380 GPa, and the opposite strain's -0.024 -0.071 -0.018 0.012 0.090 -0.384. Half their difference is 0.005 0.044 -0.002 -0.016 -0.087 0.382 GPa. From the first points, with the atoms clamped, it is 0.069 -0.024 -0.020 -0.081 0.029 1.162 GPa. The atoms relaxed away from where the strain put them. Taking half the difference between the two signs, the root mean square and the largest shift of each element are, in mÅ: O 13.8 and 20.4; Mg 5.3 and 9.8; S 21.1 and 25.3; Sb 24.7 and 30.7.

### Checks

The energies give a second estimate of each strain's stiffness, ε·Cε/|ε|², which owes nothing to the stresses. It can be much noisier, since the number of plane waves changes in steps with the cell, and so is only a check against gross errors. The sag is the work done on a cell, by the trapezoid rule, less its rise in energy, as a mean over the two signs. It is near zero if the response is linear, and large if the atoms or electrons fell into another state.

| strain | stiffness from the stresses (GPa) | from the energies (GPa) | mean sag (meV/atom) | largest shift of an atom (mÅ) | largest stress that the fit misses (GPa) |
| --- | --- | --- | --- | --- | --- |
| 1 | 118.0 | 117.5 | 0.002 | 21.7 | 0.003 |
| 2 | 46.7 | 47.5 | -0.004 | 25.7 | 0.003 |
| 3 | 95.9 | 95.7 | 0.001 | 25.1 | 0.002 |
| 4 | 22.1 | 22.0 | 0.001 | 29.2 | 0.002 |
| 5 | 36.7 | 36.6 | 0.001 | 26.0 | 0.002 |
| 6 | 25.5 | 25.6 | -0.002 | 30.9 | 0.000 |

To test the k-mesh, strain 1's relaxed cells were calculated again on a 3×3×3 mesh, without relaxing further. Less the offset, the stress came out, in GPa, as:

```
strain 1          1.1360 0.1411 0.3150 -0.0443 -0.0465 0.0026
strain 1 reversed -1.2243 -0.1847 -0.3535 0.0482 0.0312 -0.0034
```

Divided by the strain's smallest component, 1%, the change in half their difference moves a constant by at most 0.04 GPa.

To test the strain's size, strain 6 was repeated at half of it.

For ε₆ = 0.75%, the points were:

```
point 1
DAV:  10    -0.458042980765E+03    0.13722E-05   -0.86193E-06  2672   0.450E-02
   1 F= -.45804298E+03 E0= -.45804298E+03  d E =-.296096E-28
  in kB      -1.77092    -1.27753    -1.25208    -5.75691     0.51911    -0.14305
  largest force 149.0 meV/Å
point 2
DAV:  11    -0.458048632849E+03    0.14382E-05   -0.31266E-06  1928   0.403E-02
   1 F= -.45804863E+03 E0= -.45804863E+03  d E =-.243024E-20
  in kB      -1.40752    -1.72328    -1.41675    -1.87049     0.10104     0.40696
  largest force 15.3 meV/Å
point 3
DAV:   8    -0.458048522603E+03    0.10472E-05   -0.12824E-05  2976   0.286E-02
   1 F= -.45804852E+03 E0= -.45804852E+03  d E =-.352112E-16
  in kB      -1.38154    -1.50461    -1.27107    -2.00331     0.01659     0.43583
  largest force 10.0 meV/Å
point 4
DAV:   7    -0.458048708563E+03    0.28173E-06   -0.13387E-05  2248   0.320E-02
   1 F= -.45804871E+03 E0= -.45804871E+03  d E =-.441054E-13
  in kB      -1.35986    -1.50357    -1.27418    -2.01452     0.09376     0.43410
  largest force 6.8 meV/Å
point 5
DAV:  14    -0.458048698442E+03   -0.11435E-06   -0.90058E-07  1664   0.170E-02
   1 F= -.45804870E+03 E0= -.45804870E+03  d E =-.134972E-27
  in kB      -1.34890    -1.49680    -1.24947    -2.02945     0.04793     0.40645
  largest force 13.8 meV/Å
point 6
DAV:  14    -0.458048711548E+03   -0.19518E-07   -0.71767E-07  1664   0.140E-02
   1 F= -.45804871E+03 E0= -.45804871E+03  d E =-.754035E-25
  in kB      -1.35549    -1.49573    -1.24248    -2.01343     0.09046     0.40662
  largest force 12.4 meV/Å
point 7
DAV:  14    -0.458048723930E+03   -0.13383E-06   -0.72429E-07  1640   0.130E-02
   1 F= -.45804872E+03 E0= -.45804872E+03  d E =-.309672E-24
  in kB      -1.37672    -1.47699    -1.29522    -1.95860     0.11488     0.36604
  largest force 9.9 meV/Å
point 8
DAV:  14    -0.458048729265E+03   -0.49386E-07   -0.48123E-07  1616   0.135E-02
   1 F= -.45804873E+03 E0= -.45804873E+03  d E =-.395179E-24
  in kB      -1.38051    -1.53390    -1.28580    -1.95455     0.07229     0.40710
  largest force 5.1 meV/Å
point 9
DAV:  14    -0.458048735319E+03   -0.55476E-07   -0.58288E-07  1544   0.165E-02
   1 F= -.45804874E+03 E0= -.45804874E+03  d E =-.106663E-23
  in kB      -1.33370    -1.48637    -1.28511    -1.96888     0.06673     0.41235
  largest force 6.5 meV/Å
point 10
DAV:  14    -0.458048735579E+03   -0.30606E-07   -0.69035E-07  1472   0.171E-02
   1 F= -.45804874E+03 E0= -.45804874E+03  d E =-.198588E-23
  in kB      -1.32563    -1.48261    -1.26256    -1.93801     0.08157     0.42791
  largest force 11.9 meV/Å
point 11
DAV:  14    -0.458048723573E+03   -0.66539E-08   -0.64769E-07  1544   0.128E-02
   1 F= -.45804872E+03 E0= -.45804872E+03  d E =-.241846E-23
  in kB      -1.32276    -1.47406    -1.20135    -1.88146     0.12860     0.44579
  largest force 11.4 meV/Å
point 12
DAV:  14    -0.458048743982E+03   -0.77223E-07   -0.64454E-07  1496   0.132E-02
   1 F= -.45804874E+03 E0= -.45804874E+03  d E =-.234510E-23
  in kB      -1.31206    -1.46578    -1.25249    -1.93829     0.07948     0.41256
  largest force 10.3 meV/Å
point 13
DAV:  14    -0.458048744833E+03   -0.50721E-07   -0.59979E-07  1472   0.165E-02
   1 F= -.45804874E+03 E0= -.45804874E+03  d E =-.286450E-23
  in kB      -1.35744    -1.49464    -1.28323    -1.88954     0.10962     0.42912
  largest force 10.8 meV/Å
point 14
DAV:  14    -0.458048742021E+03   -0.46763E-07   -0.47291E-07  1472   0.150E-02
   1 F= -.45804874E+03 E0= -.45804874E+03  d E =-.324843E-23
  in kB      -1.35682    -1.51443    -1.26247    -1.91864     0.10201     0.43408
  largest force 5.0 meV/Å
point 15
DAV:  14    -0.458048742233E+03   -0.71195E-08   -0.73026E-08  1472   0.614E-03
   1 F= -.45804874E+03 E0= -.45804874E+03  d E =-.357423E-23
  in kB      -1.35314    -1.51025    -1.25907    -1.92007     0.10197     0.43354
  largest force 2.8 meV/Å
```

For ε₆ = −0.75%, the points were:

```
point 1
DAV:  12    -0.458042668809E+03   -0.18476E-06   -0.14784E-06  2072   0.273E-02
   1 F= -.45804267E+03 E0= -.45804267E+03  d E =-.459209E-23
  in kB      -0.93416    -1.38786    -1.32180     5.87173    -0.28849     0.14398
  largest force 153.3 meV/Å
point 2
DAV:  12    -0.458048522314E+03    0.55252E-06   -0.95585E-06  2320   0.252E-02
   1 F= -.45804852E+03 E0= -.45804852E+03  d E =-.588688E-14
  in kB      -1.22115    -1.15790    -1.36370     1.90676    -0.21712    -0.39563
  largest force 12.2 meV/Å
point 3
DAV:   8    -0.458048636184E+03    0.35861E-06   -0.69407E-06  2216   0.264E-02
   1 F= -.45804864E+03 E0= -.45804864E+03  d E =-.641194E-13
  in kB      -1.25354    -1.02276    -1.26121     1.80745    -0.02404    -0.44985
  largest force 10.8 meV/Å
point 4
DAV:   8    -0.458048612877E+03    0.23701E-06   -0.35538E-06  1888   0.230E-02
   1 F= -.45804861E+03 E0= -.45804861E+03  d E =-.286153E-12
  in kB      -1.30721    -1.00229    -1.34800     1.83461    -0.07522    -0.49446
  largest force 15.6 meV/Å
point 5
DAV:  14    -0.458048637035E+03   -0.82971E-07   -0.82255E-07  1664   0.154E-02
   1 F= -.45804864E+03 E0= -.45804864E+03  d E =-.240422E-11
  in kB      -1.30391    -1.09328    -1.33828     1.90478    -0.12182    -0.43547
  largest force 11.7 meV/Å
point 6
DAV:  14    -0.458048640857E+03   -0.36409E-07   -0.54089E-07  1664   0.122E-02
   1 F= -.45804864E+03 E0= -.45804864E+03  d E =-.831090E-11
  in kB      -1.27811    -1.03986    -1.33067     1.93047    -0.03072    -0.47015
  largest force 6.5 meV/Å
point 7
DAV:  14    -0.458048641858E+03   -0.48549E-07   -0.48043E-07  1640   0.130E-02
   1 F= -.45804864E+03 E0= -.45804864E+03  d E =-.229171E-33
  in kB      -1.30918    -1.04296    -1.32748     1.93974    -0.04594    -0.46575
  largest force 8.8 meV/Å
point 8
DAV:  14    -0.458048642089E+03   -0.38570E-07   -0.38240E-07  1544   0.127E-02
   1 F= -.45804864E+03 E0= -.45804864E+03  d E =-.883218E-33
  in kB      -1.27888    -1.06253    -1.36328     1.96871    -0.09330    -0.43085
  largest force 4.5 meV/Å
point 9
DAV:  14    -0.458048648311E+03   -0.55530E-07   -0.42597E-07  1496   0.142E-02
   1 F= -.45804865E+03 E0= -.45804865E+03  d E =-.362480E-32
  in kB      -1.28096    -1.05467    -1.34466     1.95519    -0.07826    -0.44485
  largest force 3.0 meV/Å
point 10
DAV:  14    -0.458048200552E+03   -0.38839E-07   -0.54170E-07  1664   0.104E-02
   1 F= -.45804820E+03 E0= -.45804820E+03  d E =-.121478E-31
  in kB      -1.37070    -0.98820    -1.20431     1.92102     0.20837    -0.59354
  largest force 20.1 meV/Å
point 11
DAV:  14    -0.458048639490E+03   -0.49175E-07   -0.55260E-07  1664   0.137E-02
   1 F= -.45804864E+03 E0= -.45804864E+03  d E =-.714719E-31
  in kB      -1.30372    -1.04411    -1.32166     1.95307    -0.02449    -0.46758
  largest force 6.7 meV/Å
point 12
DAV:  14    -0.458048411616E+03   -0.99601E-07   -0.79267E-07  1664   0.119E-02
   1 F= -.45804841E+03 E0= -.45804841E+03  d E =-.199669E-30
  in kB      -1.38692    -0.96963    -1.17603     1.96244     0.22344    -0.54758
  largest force 12.2 meV/Å
point 13
DAV:  14    -0.458048632376E+03   -0.66313E-07   -0.64591E-07  1664   0.128E-02
   1 F= -.45804863E+03 E0= -.45804863E+03  d E =-.117645E-29
  in kB      -1.31064    -1.03096    -1.29632     1.95734     0.01201    -0.47338
  largest force 5.0 meV/Å
point 14
DAV:  14    -0.458048632775E+03   -0.15407E-07   -0.13978E-07  1496   0.818E-03
   1 F= -.45804863E+03 E0= -.45804863E+03  d E =-.425297E-29
  in kB      -1.31489    -1.03580    -1.30056     1.95628     0.01159    -0.47261
  largest force 2.7 meV/Å
```

Less the offset, the relaxed stress is -0.008 0.008 -0.018 -0.010 -0.043 0.192 GPa, and the opposite strain's -0.012 -0.040 -0.013 -0.001 0.047 -0.196. Half their difference is 0.002 0.024 -0.002 -0.005 -0.045 0.194 GPa. Doubled, that is 0.004 0.047 -0.004 -0.009 -0.091 0.388 GPa, against the whole strain's 0.005 0.044 -0.002 -0.016 -0.087 0.382. The difference has a part of 0.0003 GPa that is common to the three normal stresses, and at most 0.0067 GPa besides. The first is read as noise in the pressure, which any strain would have, and over a normal strain of 1% it is 0.03 GPa in a constant. The second holds noise as well as any curvature, and over the whole strain's smallest component, 1.5%, it is 0.44 GPa.

### The tensor

A least-squares fit of a tensor with the crystal's symmetry to all these stresses has 15 to spare. It leaves at most 0.32 GPa unexplained in a constant, and a standard deviation of 0.19 GPa. With the atoms relaxed it is, in GPa:

```
   118.0     16.0     33.2     -4.6     -4.0      0.3
    16.0     46.7     19.1     -1.7      1.5      2.9
    33.2     19.1     95.9     -5.4     -9.5     -0.1
    -4.6     -1.7     -5.4     22.1      1.4     -1.0
    -4.0      1.5     -9.5      1.4     36.7     -5.8
     0.3      2.9     -0.1     -1.0     -5.8     25.5
```

With the atoms clamped it is:

```
   191.1     68.7     61.6      0.6      1.1      4.8
    68.7    191.9     64.7     -0.6     -5.5     -1.4
    61.6     64.7    207.4     14.0    -13.6     -1.2
     0.6     -0.6     14.0     69.2     -0.6     -5.4
     1.1     -5.5    -13.6     -0.6     75.2      1.9
     4.8     -1.4     -1.2     -5.4      1.9     77.5
```

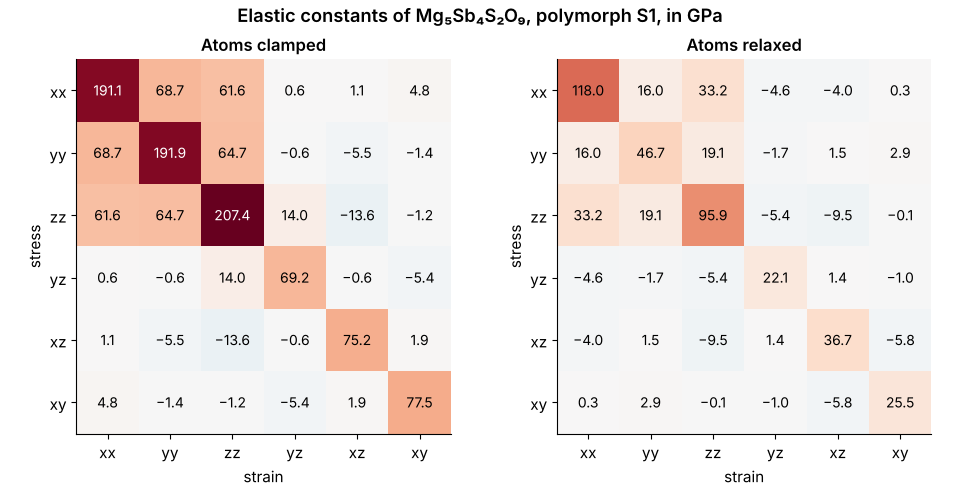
The elastic constants of polymorph S1 in GPa, with the atoms carried along by the strain (left) and after they relax (right). The atoms' own relaxation lowers the six diagonal constants by 38 to 76%.

The error bar of a constant is taken as the root of the summed squares of the fit's scatter, the change with the mesh and the change with the size of the strain, which is √(0.19² + 0.04² + 0.44²) = 0.48 GPa. A constant with an index of 1, 2 or 3 also has the noise in the pressure, which makes √(0.48² + 0.03²) = 0.48 GPa. It covers those alone, as far as the runs here test them. It leaves out the cutoff, the Fourier grids, the limit on forces, the stress left in the unstrained cell, the functional's error and the effect of temperature.

A crystal is mechanically stable if every strain costs energy, which needs all six eigenvalues to be positive in Kelvin's form, where each shear's row and column is multiplied by √2. They are 35.5, 43.0, 49.7, 69.0, 81.4 and 150.7 GPa. It is mechanically stable, since the tensor's least eigenvalue is 35.5 GPa, for a strain in the proportions ε₁ = −0.08, ε₂ = 1, ε₃ = −0.37, ε₄ = −0.18, ε₅ = −0.52, ε₆ = −0.8. This tests uniform strains only. The atoms relax within each strained cell's own size and symmetry, so an unstable vibration need not show.

### A polycrystal's moduli

The compliance is the tensor's inverse. In 1/TPa it is:

```
    9.61    -2.14    -2.79     1.14     0.40     0.26
   -2.14    24.24    -4.35     0.36    -2.94    -3.45
   -2.79    -4.35    12.70     2.04     3.32     1.44
    1.14     0.36     2.04    46.07    -0.89     1.63
    0.40    -2.94     3.32    -0.89    29.43     7.02
    0.26    -3.45     1.44     1.63     7.02    41.32
```

Voigt's bound gives every grain the same strain. With A = C₁₁ + C₂₂ + C₃₃ = 260.7, B = C₁₂ + C₁₃ + C₂₃ = 68.2 and D = C₄₄ + C₅₅ + C₆₆ = 84.3 GPa, the bulk modulus is (A + 2B)/9 = 44.1 GPa and the shear modulus (A − B + 3D)/15 = 29.7 GPa. Reuss's bound gives every grain the same stress. The same sums of the compliance are A′ = 46.55, B′ = -9.29 and D′ = 116.82 per TPa, so the bulk modulus is 1/(A′ + 2B′) = 35.7 GPa and the shear modulus 15/(4A′ − 4B′ + 3D′) = 26.1 GPa.

Hill's means of the two bounds are K = 39.9 GPa and G = 27.9 GPa. Young's modulus is then 9KG/(3K + G) = 67.9 GPa, and Poisson's ratio (3K − 2G)/(6K + 2G) = 0.217. The universal index of anisotropy comes from the ratios of the bounds, as 5 × 29.686/26.141 + 44.128/35.744 − 6 = 0.91, where an isotropic solid has 0.

Pugh's ratio K/G is 1.43. The larger it is, the more easily the crystal shears for its resistance to compression.

### How it depends on direction

Written with four indices, C_ijkl is the entry of Voigt's matrix, and S_ijkl is that of the compliance above, halved for each of its two pairs of indices that is a shear. Along a unit vector n, Young's modulus is 1/(S_ijkl n_i n_j n_k n_l), and the linear compressibility, by which a pressure shortens that direction, is S_ijkk n_i n_j. The shear modulus and Poisson's ratio also depend on a second direction at right angles, so the table has their ranges. The squares of the three sound speeds are the eigenvalues of C_ijkl n_j n_l over the density. The directions are those of the conventional cell.

| direction | Young's modulus (GPa) | linear compressibility (1/TPa) | shear modulus (GPa) | Poisson's ratio | sound speeds (km/s) |
| --- | --- | --- | --- | --- | --- |
| [1 0 0] | 104.1 | 4.68 | 22.4 to 38.2 | 0.19 to 0.33 | 2.34, 3.04, 5.30 |
| [0 1 0] | 39.9 | 17.65 | 21.8 to 25.9 | 0.06 to 0.23 | 2.28, 2.54, 3.31 |
| [0 0 1] | 94.4 | 4.99 | 22.2 to 33.7 | 0.22 to 0.31 | 2.31, 2.85, 5.14 |
| [1 1 0] | 58.2 | 11.60 | 23.3 to 28.4 | 0.14 to 0.18 | 2.51, 2.62, 4.31 |
| [1 −1 0] | 56.2 | 11.01 | 24.2 to 28.2 | 0.10 to 0.28 | 2.34, 2.70, 4.52 |
| [1 0 1] | 73.0 | 5.67 | 20.1 to 40.3 | 0.19 to 0.40 | 2.20, 3.10, 4.60 |
| [1 0 −1] | 109.6 | 4.43 | 23.9 to 36.4 | 0.18 to 0.34 | 2.40, 2.97, 5.41 |
| [0 1 1] | 63.0 | 9.44 | 22.2 to 29.4 | 0.17 to 0.24 | 2.33, 2.69, 4.60 |
| [0 1 −1] | 59.7 | 9.56 | 22.8 to 34.1 | 0.16 to 0.27 | 2.34, 2.86, 4.46 |
| [1 1 1] | 56.1 | 9.59 | 21.7 to 30.9 | 0.15 to 0.31 | 2.33, 2.78, 4.14 |
| [1 1 −1] | 78.3 | 7.39 | 26.0 to 30.9 | 0.13 to 0.29 | 2.46, 2.78, 5.01 |
| [1 −1 1] | 60.4 | 9.67 | 19.4 to 34.8 | 0.17 to 0.25 | 2.15, 2.93, 4.33 |
| [1 −1 −1] | 71.9 | 7.30 | 25.4 to 34.0 | 0.15 to 0.32 | 2.44, 2.93, 5.00 |

Over all directions, given as Cartesian unit vectors, Young's modulus runs from 39.7 GPa along (-0.24, 0.97, 0.08) to 109.8 GPa along (0.74, 0.17, -0.66), and the linear compressibility runs from 4.35 per TPa along (0.88, 0.12, -0.46) to 18.05 per TPa along (-0.06, 0.99, 0.14). The shear modulus runs from 18.6 to 40.8 GPa, and Poisson's ratio from 0.06 to 0.42.

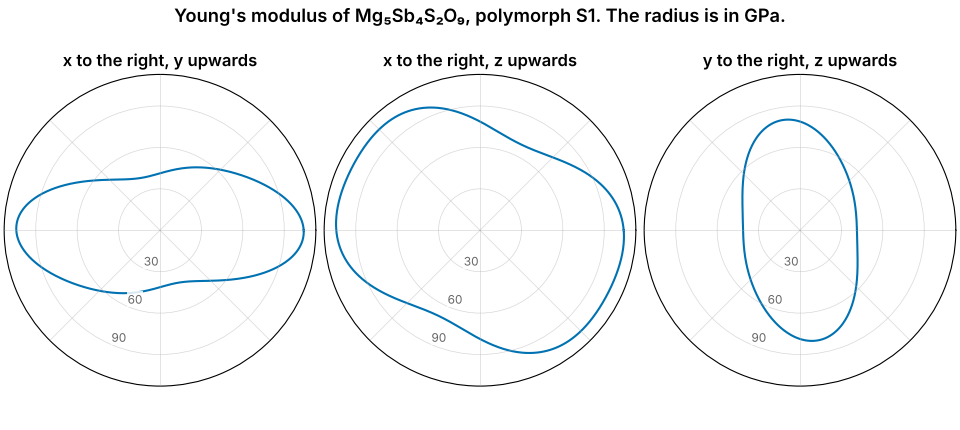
Young's modulus of polymorph S1 along each direction in the three Cartesian planes. An isotropic solid would give three equal circles. Over all directions, in these planes or not, it runs from 39.7 to 109.8 GPa.

### Sound and the Debye temperature

With the standard atomic masses, the cell's 1633.35 u in 644.49 Å³ make a density ρ of 4.208 g/cm³. In a polycrystal the longitudinal speed is √((K + 4G/3)/ρ) = 4.282 km/s and the transverse √(G/ρ) = 2.575 km/s. With these as v_l and v_t, Debye's mean speed is v = [(2/v_t³ + 1/v_l³)/3]^(−1/3) = 2.848 km/s. Averaging the single crystal's own 1/v³ over directions gives 2.785 km/s instead. With 40 atoms in the cell, Debye's wave number is k_D = (6π² N/V)^(1/3) = 1.5432 per Å, and the Debye temperature is ħ k_D v/k_B = 336 K. It governs the lattice's heat capacity at low temperatures, and ignores the optical branches.

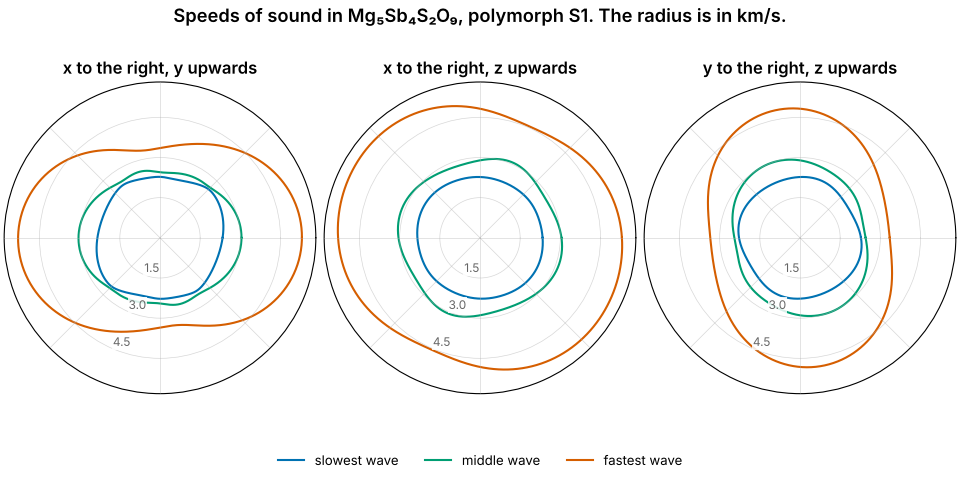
The phase speeds of the three sound waves of polymorph S1 along each direction in the three Cartesian planes. In these planes the slowest falls to 2.12 km/s, and the fastest reaches 5.39 km/s.

For error bars, the working above was repeated on 1,000 tensors. In each, every independent constant was shifted by a Gaussian draw with a standard deviation of 0.48 GPa. The noise in the pressure, 0.03 GPa, was drawn once for all the constants whose indices are both at most 3, and separately for each that has one such index. Half the range that holds the middle 68% of the results gives K = 39.9 ± 0.2 GPa, G = 27.9 ± 0.2 GPa, a Young's modulus of 67.9 ± 0.4 GPa, a Poisson's ratio of 0.217 ± 0.002, a longitudinal speed of 4.28 ± 0.01 km/s, a transverse speed of 2.58 ± 0.01 km/s and a Debye temperature of 336 ± 1 K. These leave out the uncertainty of Hill's mean itself, which the bounds put within ±4.2 GPa for K and ±1.8 GPa for G.

### Films

A film that is held to a substrate has an equal strain e in its plane and no stress on its faces. Its energy per volume is M e², where M is the plane's biaxial modulus, and its strain along the normal is proportional to e. The tensor gives these for the low-index planes:

| plane | biaxial modulus (GPa) | normal strain over e | energy at a misfit of 2% (meV/atom) |
| --- | --- | --- | --- |
| (1 0 0) | 83.1 | -0.48 | 3.3 |
| (0 1 0) | 129.9 | -0.72 | 5.2 |
| (0 0 1) | 83.8 | -0.54 | 3.4 |
| (1 1 0) | 94.9 | -0.61 | 3.8 |
| (1 0 1) | 83.0 | -0.63 | 3.3 |
| (1 0 −1) | 76.5 | -0.41 | 3.1 |
| (1 −1 0) | 93.1 | -0.54 | 3.7 |
| (0 1 1) | 105.4 | -0.61 | 4.2 |
| (0 1 −1) | 97.7 | -0.68 | 3.9 |
| (1 1 1) | 91.0 | -0.67 | 3.7 |
| (1 1 −1) | 91.7 | -0.50 | 3.7 |
| (1 −1 1) | 94.1 | -0.49 | 3.8 |
| (1 −1 −1) | 79.8 | -0.65 | 3.2 |

### How far to trust it

These are the constants of a perfect crystal at 0 K without vibrations. Warming usually softens a crystal, and pores soften a polycrystal much more. No error bar here covers the functional's own error.

## Ideal strength of Mg5Sb4S2O9, polymorph S1

The ideal strength is the highest stress that a perfect crystal bears before it gives way. A real one fails at its flaws far sooner, but the ideal strength sets the limit, and shows which bonds go first and whether shear or tension is the easier way to fail.

The settings and the unstrained structure are those of the elastic constants: VASP with plane waves up to 600 eV and r²SCAN+rVV10, in a cell of 40 atoms with a 3×2×2 k-mesh. There is no spin polarisation or spin–orbit coupling. A load is applied in steps, each to the last one's relaxed cell. One strain is imposed, and the other five and the atoms relax until those stresses match the unstrained cell's, to forces under 10 meV/Å, or 20 after eight points. A relaxation starts from a guess in the open learned potential PET-OMat, where that stays near the start. That guess could break a bond too soon, so where the stress falls by over 3% straight after its highest, the step is done again without it. A load ends once its stress has fallen by about 2% from its highest, or after twelve steps, or at a step that doesn't settle. So only the first peak is found, which may be a slip or a change of structure rather than a fracture. The first pull is across the most widely spaced planes. The shear slides the most widely spaced planes along their shortest repeat, in one sense only. The cell keeps whatever symmetry the load leaves it, so a weaker way of failing that breaks that symmetry, or needs a larger cell, would be missed. The numbers of k-points and of points in the Fourier grids stay as they were, so along a stretch the k-mesh gets finer and the grids coarser.

For each point the listings have VASP's last cycle, its energy in eV and its stress, and then the largest force. The stress is in kbar, in the order xx, yy, zz, xy, yz, zx, and is positive in compression. In the tables it is multiplied by −0.1 and resolved on the load. It is the true stress, and the strain is the engineering one. Normal stresses first have the finite basis's offset taken off, which is 0.144 GPa, with tension positive, times the unstrained volume over the cell's own. The unstrained cell keeps a stress of -0.009 -0.010 -0.020 -0.011 -0.001 -0.005 GPa, with tension positive and in the order xx, yy, zz, yz, xz, xy. Indices are the conventional cell's, and Cartesian directions refer to the frame that has x along a and y in the plane of a and b. The unstrained cell's last point was:

```
DAV:   5    -0.458051578076E+03   -0.10334E-06   -0.82877E-07  1664   0.126E-02
   1 F= -.45805158E+03 E0= -.45805158E+03  d E =-.256061E-25
  in kB      -1.34152    -1.33556    -1.23486     0.05446     0.11126     0.00845
```

Gaps are followed on the k-mesh alone, whose points are in the calculated cell's reciprocal vectors, so the true one may be smaller.

The levels, in eV, are:

```
on the mesh  k = 0.3333 0.5000 0.0000  highest filled 2.9439  lowest empty 5.8579
on the mesh  k = 0.3333 0.5000 0.5000  highest filled 2.9253  lowest empty 5.6930
```

The gap is 5.6930 − 2.9439 = 2.7491 eV.

### The pull across (0 0 1)

In Cartesian axes the pull is along (0.00, 0.00, 1.00). Each step adds a strain of 4% to the last cell. Step 5, where the stress falls, started without a guess.

Step 1:

```
point 1
DAV:  10    -0.457787909157E+03    0.14713E-05   -0.24437E-06  2256   0.281E-02
   1 F= -.45778791E+03 E0= -.45778791E+03  d E =-.947449E-13
  in kB       1.09180    -0.51075   -27.19607    -0.53081    -1.15433    -0.47713
  largest force 115.7 meV/Å
point 2
DAV:  12    -0.457806462851E+03    0.74260E-06   -0.29857E-06  2168   0.248E-02
   1 F= -.45780646E+03 E0= -.45780646E+03  d E =-.111645E-18
  in kB      -1.88442    -0.81193   -32.88579     0.10165     0.27284     0.15630
  largest force 127.5 meV/Å
point 3
DAV:  10    -0.457810781406E+03    0.52731E-06   -0.74898E-06  2624   0.408E-02
   1 F= -.45781078E+03 E0= -.45781078E+03  d E =-.442850E-13
  in kB      -1.40834    -1.54152   -31.41200    -0.01186     0.03719     0.08762
  largest force 20.8 meV/Å
point 4
DAV:   7    -0.457811063374E+03   -0.18640E-05   -0.13430E-05  2880   0.398E-02
   1 F= -.45781106E+03 E0= -.45781106E+03  d E =-.744486E-13
  in kB      -1.09160    -1.13406   -31.07042     0.05981     0.25464     0.00927
  largest force 11.7 meV/Å
point 5
DAV:   7    -0.457811023002E+03    0.52929E-06   -0.15180E-06  1856   0.189E-02
   1 F= -.45781102E+03 E0= -.45781102E+03  d E =-.222559E-12
  in kB      -1.51513    -1.51024   -31.34475     0.05750     0.26220     0.00653
  largest force 3.4 meV/Å
```

The last point's cell, positions and forces are:

```
  volume of cell :      657.85
      direct lattice vectors                 reciprocal lattice vectors
     7.904935418  0.018406868  0.041032138     0.126239962  0.022065213  0.040824085
    -1.379868682  7.867365452  0.014684444    -0.000426447  0.126985540  0.025190678
    -3.044661399 -2.103447978 10.551883067    -0.000490304 -0.000262521  0.094576009

 POSITION                                       TOTAL-FORCE (eV/Angst)
 -----------------------------------------------------------------------------------
     -3.00967      3.02355      8.86154         0.001590      0.000815     -0.001111
      4.25786      3.79538      6.37689         0.001316      0.001787     -0.001060
     -0.18398      3.03470      9.92161         0.000965     -0.001197      0.000121
     -1.02041      3.35830      6.93091         0.001221     -0.001250     -0.001659
      1.89887      3.40756      8.26252         0.000669      0.001448     -0.001138
      3.19552      0.86400      9.03883        -0.001011      0.002334     -0.000031
      0.25291      0.78185      8.10223        -0.001689      0.000939      0.001766
     -1.94177      0.88069     10.24016         0.000152      0.001605     -0.000299
      1.96764      1.77230      6.05093         0.000282      0.001741     -0.000385
      5.42218      4.90163      0.36744        -0.000152     -0.001605      0.000299
      1.51277      4.01003      4.55667        -0.000282     -0.001741      0.000385
      0.28488      4.91832      1.56877         0.001011     -0.002334      0.000031
      3.22749      5.00047      2.50537         0.001689     -0.000939     -0.001766
      6.49007      2.75878      1.74606        -0.001590     -0.000815      0.001111
      4.50081      2.42402      3.67669        -0.001221      0.001250      0.001659
      1.58153      2.37476      2.34508        -0.000669     -0.001448      0.001138
     -0.77745      1.98694      4.23071        -0.001316     -0.001787      0.001060
      3.66439      2.74763      0.68599        -0.000965      0.001197     -0.000121
     -0.68993      3.93368      0.00734        -0.000000     -0.000000      0.000000
      3.41655      2.32320      7.53409        -0.000184      0.000256     -0.000127
      0.93936      3.58507      6.49381         0.000331      0.000374     -0.000133
     -1.30707      1.91365      8.53991         0.000114      0.000154      0.000196
      1.37109      1.39879      9.57421         0.000264      0.000386     -0.000020
     -2.21227      2.88196      5.28328        -0.000000     -0.000000      0.000000
      4.78748      3.86867      2.06769        -0.000114     -0.000154     -0.000196
      2.10931      4.38353      1.03339        -0.000264     -0.000386      0.000020
      0.06386      3.45913      3.07351         0.000184     -0.000256      0.000127
      2.54104      2.19725      4.11379        -0.000331     -0.000374      0.000133
      5.21296      0.52412      6.61821         0.000338     -0.001607     -0.000173
      0.85857      6.22132      7.14416         0.000340     -0.000943     -0.001575
     -1.73256      5.25821      3.98939        -0.000338      0.001607      0.000173
      2.62184     -0.43900      3.46344        -0.000340      0.000943      0.001575
      1.37325      4.21752      9.96079        -0.000185      0.001528      0.000499
      0.70264      0.23333      6.29319        -0.001671      0.001416     -0.002650
      4.15246     -0.71599      8.36095         0.000017     -0.002985     -0.001420
     -2.45942      4.52445      7.71707        -0.001280      0.001066      0.001247
      2.77777      5.54899      4.31441         0.001671     -0.001416      0.002650
      2.10716      1.56481      0.64680         0.000185     -0.001528     -0.000499
      5.93982      1.25787      2.89053         0.001280     -0.001066     -0.001247
     -0.67205      6.49832      2.24665        -0.000017      0.002985      0.001420
 -----------------------------------------------------------------------------------
    total drift:                               -0.000000     -0.000000      0.000000
```

The levels, in eV, are:

```
on the mesh  k = 0.3333 0.5000 0.0000  highest filled 2.7125  lowest empty 5.6560
on the mesh  k = 0.3333 0.5000 0.5000  highest filled 2.6940  lowest empty 5.4996
```

The gap is 5.4996 − 2.7125 = 2.7871 eV.

Step 2:

```
point 1
DAV:  10    -0.457081217104E+03    0.79886E-06   -0.21075E-06  2256   0.212E-02
   1 F= -.45708122E+03 E0= -.45708122E+03  d E =-.666432E-29
  in kB       0.44468     0.41080   -54.74642    -0.45425    -0.54743    -0.06787
  largest force 116.5 meV/Å
point 2
DAV:  12    -0.457102381104E+03    0.10214E-05   -0.26841E-06  2136   0.332E-02
   1 F= -.45710238E+03 E0= -.45710238E+03  d E =-.587695E-21
  in kB      -1.08281    -0.81796   -56.11387    -0.33736    -0.44349     0.01888
  largest force 57.7 meV/Å
point 3
DAV:   9    -0.457105771331E+03    0.15753E-05   -0.11403E-05  2840   0.344E-02
   1 F= -.45710577E+03 E0= -.45710577E+03  d E =-.240938E-21
  in kB      -1.46689    -1.44358   -56.36590    -0.19673    -0.00062     0.01081
  largest force 36.1 meV/Å
point 4
DAV:   8    -0.457106329784E+03    0.27704E-06   -0.36011E-06  2160   0.387E-02
   1 F= -.45710633E+03 E0= -.45710633E+03  d E =-.362542E-21
  in kB      -1.15306    -1.39717   -56.45484     0.00954     0.05235    -0.00414
  largest force 27.6 meV/Å
point 5
DAV:   8    -0.457106659951E+03    0.27374E-06   -0.29746E-06  2152   0.350E-02
   1 F= -.45710666E+03 E0= -.45710666E+03  d E =-.569383E-21
  in kB      -1.18109    -1.47249   -56.79976     0.15101     0.10035     0.01301
  largest force 14.6 meV/Å
point 6
DAV:   8    -0.457106783937E+03   -0.13879E-05   -0.76154E-06  2632   0.380E-02
   1 F= -.45710678E+03 E0= -.45710678E+03  d E =-.501538E-21
  in kB      -1.20516    -1.32723   -57.20151     0.15987     0.27470     0.04925
  largest force 5.0 meV/Å
```

The last point's cell, positions and forces are:

```
  volume of cell :      673.96
      direct lattice vectors                 reciprocal lattice vectors
     7.843026826  0.042358201  0.083254615     0.126975242  0.021729016  0.038548860
    -1.345028179  7.808145166  0.029105112    -0.000943967  0.127819714  0.023894696
    -2.970880641 -2.069342844 10.952154500    -0.000962715 -0.000504855  0.090949701

 POSITION                                       TOTAL-FORCE (eV/Angst)
 -----------------------------------------------------------------------------------
     -2.90729      3.02188      9.16414         0.000655      0.000266     -0.001951
      4.28326      3.78262      6.69052        -0.000012      0.003667      0.000157
     -0.11861      3.03252     10.30325        -0.000379      0.002355     -0.001170
     -0.92684      3.33421      7.17265        -0.000209      0.002222     -0.000419
      1.94468      3.41555      8.58970        -0.000619     -0.000367      0.002009
      3.24825      0.86865      9.44320         0.000999     -0.000983      0.001121
      0.33965      0.77976      8.49020         0.001143      0.000673      0.002850
     -1.85805      0.91129     10.70350        -0.000254      0.001205      0.001014
      2.00074      1.79096      6.33518         0.000456      0.002848      0.004031
      5.38517      4.86988      0.36102         0.000254     -0.001205     -0.001014
      1.52638      3.99020      4.72933        -0.000456     -0.002848     -0.004031
      0.27887      4.91251      1.62131        -0.000999      0.000983     -0.001121
      3.18747      5.00140      2.57431        -0.001143     -0.000673     -0.002850
      6.43441      2.75928      1.90038        -0.000655     -0.000266      0.001951
      4.45396      2.44695      3.89186         0.000209     -0.002222      0.000419
      1.58244      2.36561      2.47481         0.000619      0.000367     -0.002009
     -0.75615      1.99854      4.37399         0.000012     -0.003667     -0.000157
      3.64572      2.74864      0.76127         0.000379     -0.002355      0.001170
     -0.67251      3.90407      0.01455        -0.000000     -0.000000      0.000000
      3.45738      2.32278      7.88476         0.000331     -0.001167     -0.001096
      1.03264      3.60664      6.75581         0.000412     -0.000864     -0.000137
     -1.22172      1.91186      8.92172         0.000540     -0.001549     -0.000489
      1.42048      1.36762     10.00991        -0.000698     -0.000502     -0.001681
     -2.15795      2.86940      5.49063        -0.000000     -0.000000      0.000000
      4.74884      3.86930      2.14280        -0.000540      0.001549      0.000489
      2.10664      4.41354      1.05460         0.000698      0.000502      0.001681
      0.06974      3.45838      3.17975        -0.000331      0.001167      0.001096
      2.49448      2.17452      4.30870        -0.000412      0.000864      0.000137
      5.25625      0.55470      6.99498        -0.000034     -0.000742      0.003304
      0.96505      6.20605      7.43604        -0.001991     -0.000635     -0.001646
     -1.72913      5.22646      4.06953         0.000034      0.000742     -0.003304
      2.56207     -0.42489      3.62847         0.001991      0.000635      0.001646
      1.44371      4.21113     10.29836         0.002109      0.000189     -0.001754
      0.73864      0.26325      6.65506         0.001612     -0.002339     -0.000241
      4.19244     -0.70263      8.71603         0.001579      0.000734     -0.000867
     -2.36022      4.49401      7.96895        -0.002294     -0.002816     -0.000586
      2.78847      5.51791      4.40945        -0.001612      0.002339      0.000241
      2.08341      1.57003      0.76615        -0.002109     -0.000189      0.001754
      5.88734      1.28715      3.09556         0.002294      0.002816      0.000586
     -0.66533      6.48379      2.34849        -0.001579     -0.000734      0.000867
 -----------------------------------------------------------------------------------
    total drift:                                0.000000      0.000000     -0.000000
```

The levels, in eV, are:

```
on the mesh  k = 0.3333 0.5000 0.0000  highest filled 2.4943  lowest empty 5.4171
on the mesh  k = 0.3333 0.5000 0.5000  highest filled 2.4829  lowest empty 5.2764
```

The gap is 5.2764 − 2.4943 = 2.7821 eV.

Step 3:

```
point 1
DAV:  11    -0.455989981694E+03   -0.69776E-08   -0.18676E-05  3680   0.309E-02
   1 F= -.45598998E+03 E0= -.45598998E+03  d E =-.579787E-13
  in kB       0.13270     1.00800   -75.26781    -0.19826     0.18021    -0.41342
  largest force 84.1 meV/Å
point 2
DAV:  12    -0.456002020424E+03    0.34269E-06   -0.90772E-06  2824   0.325E-02
   1 F= -.45600202E+03 E0= -.45600202E+03  d E =-.814747E-25
  in kB      -1.39936    -1.14983   -76.13975    -0.17335     0.20396    -0.01015
  largest force 39.6 meV/Å
point 3
DAV:   9    -0.456003843420E+03    0.49348E-06   -0.11869E-05  2944   0.305E-02
   1 F= -.45600384E+03 E0= -.45600384E+03  d E =-.460298E-20
  in kB      -1.38377    -1.23263   -75.44793    -0.10926     0.16945     0.01928
  largest force 17.5 meV/Å
point 4
DAV:   8    -0.456004162475E+03   -0.74366E-06   -0.20192E-06  2048   0.295E-02
   1 F= -.45600416E+03 E0= -.45600416E+03  d E =-.168954E-19
  in kB      -1.16869    -1.12982   -75.58723    -0.04934     0.14862     0.01307
  largest force 8.7 meV/Å
```

The last point's cell, positions and forces are:

```
  volume of cell :      692.19
      direct lattice vectors                 reciprocal lattice vectors
     7.789812307  0.092974941  0.123800256     0.127543998  0.020946334  0.036419242
    -1.285486328  7.756179449  0.040982177    -0.001894457  0.128495518  0.022702702
    -2.910069071 -2.052046909 11.371590407    -0.001381719 -0.000691125  0.087460139

 POSITION                                       TOTAL-FORCE (eV/Angst)
 -----------------------------------------------------------------------------------
     -2.79409      3.01549      9.46510         0.001085     -0.001109      0.000344
      4.31401      3.78705      7.01115         0.007674     -0.001865     -0.003604
     -0.05424      3.02302     10.70876        -0.000017     -0.002066     -0.000997
     -0.82657      3.33837      7.37745         0.000582      0.000176     -0.000552
      1.98913      3.42745      8.93633         0.001113      0.003632      0.000539
      3.31030      0.88738      9.87284        -0.001064      0.001239     -0.001160
      0.43067      0.79091      8.89239         0.000364      0.002256     -0.000049
     -1.77575      0.92433     11.18979         0.001241     -0.002699      0.000124
      2.04366      1.82014      6.63956         0.000176      0.002009     -0.000065
      5.37000      4.87277      0.34658        -0.001241      0.002699     -0.000124
      1.55059      3.97697      4.89681        -0.000176     -0.002009      0.000065
      0.28396      4.90973      1.66353         0.001064     -0.001239      0.001160
      3.16358      5.00619      2.64398        -0.000364     -0.002256      0.000049
      6.38834      2.78162      2.07127        -0.001085      0.001109     -0.000344
      4.42083      2.45874      4.15892        -0.000582     -0.000176      0.000552
      1.60513      2.36966      2.60004        -0.001113     -0.003632     -0.000539
     -0.71975      2.01006      4.52522        -0.007674      0.001865      0.003604
      3.64849      2.77408      0.82761         0.000017      0.002066      0.000997
     -0.64274      3.87809      0.02049         0.000000     -0.000000      0.000000
      3.51207      2.34414      8.25221        -0.000358     -0.000842     -0.000094
      1.13199      3.63677      7.02535        -0.000189     -0.001095     -0.000364
     -1.14913      1.87773      9.35341        -0.001841      0.000798     -0.001002
      1.47612      1.35101     10.45491         0.000860     -0.000261      0.000491
     -2.09778      2.85207      5.70629         0.000000     -0.000000      0.000000
      4.74339      3.91938      2.18296         0.001841     -0.000798      0.001002
      2.11814      4.44609      1.08146        -0.000860      0.000261     -0.000491
      0.08219      3.45296      3.28417         0.000358      0.000842      0.000094
      2.46227      2.16034      4.51103         0.000189      0.001095      0.000364
      5.31503      0.60318      7.41962         0.000988      0.000908      0.001471
      1.09983      6.21006      7.74822        -0.002116      0.006671     -0.005034
     -1.72077      5.19392      4.11675        -0.000988     -0.000908     -0.001471
      2.49442     -0.41295      3.78815         0.002116     -0.006671      0.005034
      1.50198      4.21234     10.64932        -0.000470      0.000066      0.003329
      0.78453      0.30962      7.03217         0.003385     -0.004966     -0.001334
      4.23170     -0.68227      9.09984        -0.001249      0.000028      0.001945
     -2.25256      4.45795      8.21908         0.000556      0.005054     -0.000943
      2.80972      5.48749      4.50420        -0.003385      0.004966      0.001334
      2.09228      1.58477      0.88706         0.000470     -0.000066     -0.003329
      5.84682      1.33916      3.31730        -0.000556     -0.005054      0.000943
     -0.63745      6.47938      2.43653         0.001249     -0.000028     -0.001945
 -----------------------------------------------------------------------------------
    total drift:                                0.000000     -0.000000      0.000000
```

The levels, in eV, are:

```
on the mesh  k = 0.3333 0.5000 0.0000  highest filled 2.2928  lowest empty 5.1669
on the mesh  k = 0.3333 0.5000 0.5000  highest filled 2.2869  lowest empty 5.0559
```

The gap is 5.0559 − 2.2928 = 2.7631 eV.

Step 4:

```
point 1
DAV:  11    -0.454642556796E+03   -0.12079E-05   -0.22400E-06  2240   0.265E-02
   1 F= -.45464256E+03 E0= -.45464256E+03  d E =-.213809E-12
  in kB      -0.28116     0.55380   -82.40991    -0.12989     0.47094    -0.06991
  largest force 107.2 meV/Å
point 2
DAV:  12    -0.454651347702E+03   -0.19219E-06   -0.19667E-05  3368   0.397E-02
   1 F= -.45465135E+03 E0= -.45465135E+03  d E =-.282491E-17
  in kB      -1.39356    -1.35333   -84.17896     0.23386    -0.16706    -0.02818
  largest force 51.2 meV/Å
point 3
DAV:  12    -0.454653389147E+03    0.11868E-05   -0.12672E-06  1904   0.260E-02
   1 F= -.45465339E+03 E0= -.45465339E+03  d E =-.159112E-31
  in kB      -1.26884    -1.23785   -83.35729     0.00520     0.00177     0.09231
  largest force 6.5 meV/Å
```

The last point's cell, positions and forces are:

```
  volume of cell :      711.13
      direct lattice vectors                 reciprocal lattice vectors
     7.742962849  0.165129022  0.143968380     0.128076504  0.019956741  0.034819827
    -1.205060036  7.698254921  0.020327306    -0.003170539  0.129344742  0.022163161
    -2.888232337 -2.097112644 11.825625625    -0.001553788 -0.000465292  0.084100120

 POSITION                                       TOTAL-FORCE (eV/Angst)
 -----------------------------------------------------------------------------------
     -2.68134      2.95241      9.75527         0.001116      0.000462     -0.000591
      4.32902      3.76617      7.32409        -0.001174      0.000487     -0.000794
     -0.01916      2.94919     11.14432        -0.000041      0.001174      0.001332
     -0.74389      3.35107      7.48937        -0.003057     -0.002188     -0.001820
      2.00441      3.40692      9.30362        -0.002148      0.001954     -0.001009
      3.35108      0.87855     10.31845         0.003670     -0.001863     -0.000415
      0.48779      0.78013      9.29816         0.001514     -0.001781      0.000587
     -1.72859      0.84988     11.68721        -0.000700      0.001317     -0.001636
      2.07244      1.83121      6.96785         0.001825     -0.000083      0.000245
      5.37826      4.91640      0.30271         0.000700     -0.001317      0.001636
      1.57723      3.93506      5.02207        -0.001825      0.000083     -0.000245
      0.29859      4.88772      1.67147        -0.003670      0.001863      0.000415
      3.16188      4.98615      2.69176        -0.001514      0.001781     -0.000587
      6.33101      2.81386      2.23466        -0.001116     -0.000462      0.000591
      4.39357      2.41520      4.50055         0.003057      0.002188      0.001820
      1.64526      2.35935      2.68630         0.002148     -0.001954      0.001009
     -0.67935      2.00010      4.66583         0.001174     -0.000487      0.000794
      3.66883      2.81708      0.84560         0.000041     -0.001174     -0.001332
     -0.60253      3.84913      0.01016         0.000000     -0.000000      0.000000
      3.55012      2.35132      8.61363        -0.002373     -0.001412      0.001469
      1.21324      3.64886      7.28476         0.002984     -0.000839      0.002563
     -1.13213      1.73720      9.86291         0.000111      0.001924      0.001645
      1.50957      1.31198     10.89012         0.000463      0.000330     -0.000112
     -2.04665      2.80057      5.92298        -0.000000     -0.000000      0.000000
      4.78180      4.02907      2.12702        -0.000111     -0.001924     -0.001645
      2.14011      4.45429      1.09980        -0.000463     -0.000330      0.000112
      0.09955      3.41495      3.37629         0.002373      0.001412     -0.001469
      2.43643      2.11741      4.70517        -0.002984      0.000839     -0.002563
      5.34880      0.60541      7.86943        -0.000959      0.003452      0.002550
      1.20989      6.18736      8.04835        -0.000207      0.001996      0.006222
     -1.69913      5.16086      4.12049         0.000959     -0.003452     -0.002550
      2.43978     -0.42109      3.94157         0.000207     -0.001996     -0.006222
      1.50651      4.17835     11.01368         0.004224     -0.000685      0.000643
      0.80328      0.35001      7.41190         0.000561     -0.005645      0.000351
      4.23107     -0.70132      9.50033        -0.000581      0.001417     -0.001968
     -2.14610      4.37001      8.46519         0.002883     -0.001310      0.003296
      2.84639      5.41626      4.57802        -0.000561      0.005645     -0.000351
      2.14316      1.58792      0.97625        -0.004224      0.000685     -0.000643
      5.79578      1.39626      3.52474        -0.002883      0.001310     -0.003296
     -0.58140      6.46759      2.48959         0.000581     -0.001417      0.001968
 -----------------------------------------------------------------------------------
    total drift:                               -0.000000      0.000000      0.000000
```

The levels, in eV, are:

```
on the mesh  k = 0.3333 0.0000 0.0000  highest filled 2.1174  lowest empty 5.1438
on the mesh  k = 0.3333 0.5000 0.5000  highest filled 2.1095  lowest empty 4.8614
```

The gap is 4.8614 − 2.1174 = 2.7440 eV.

Step 5:

```
point 1
DAV:  12    -0.452702591697E+03   -0.27207E-06   -0.14716E-06  2048   0.278E-02
   1 F= -.45270259E+03 E0= -.45270259E+03  d E =-.411144E-21
  in kB     -20.74199   -18.96007  -135.98894     2.36317    -7.86350     6.31515
  largest force 1125.4 meV/Å
point 2
DAV:  13    -0.453184404889E+03   -0.43887E-06   -0.37328E-06  2304   0.304E-02
   1 F= -.45318440E+03 E0= -.45318440E+03  d E =-.529214E-16
  in kB      -1.49529    -0.00249   -80.55099     0.36417     1.33837    -0.38525
  largest force 231.5 meV/Å
point 3
DAV:  11    -0.453262493576E+03   -0.47799E-06   -0.19372E-05  3496   0.309E-02
   1 F= -.45326249E+03 E0= -.45326249E+03  d E =-.160087E-17
  in kB       1.29935     1.76457   -76.73965     0.05612     0.84122    -0.44473
  largest force 189.6 meV/Å
point 4
DAV:  13    -0.453337975239E+03    0.57812E-06   -0.15465E-06  2064   0.235E-02
   1 F= -.45333798E+03 E0= -.45333798E+03  d E =-.114527E-19
  in kB       2.04313     0.32932   -73.14302    -0.53173    -0.50646     0.88840
  largest force 455.7 meV/Å
point 5
DAV:  15    -0.453409180648E+03   -0.99087E-06   -0.26239E-06  2048   0.349E-02
   1 F= -.45340918E+03 E0= -.45340918E+03  d E =-.105272E-31
  in kB       0.79101    -5.69322   -75.37390    -0.88225    -3.12064     0.37888
  largest force 682.8 meV/Å
point 6
DAV:  12    -0.453489007860E+03   -0.16496E-05   -0.28161E-06  2120   0.294E-02
   1 F= -.45348901E+03 E0= -.45348901E+03  d E =-.249335E-32
  in kB       2.95475    -0.88163   -58.92874     0.66091    -0.65730     0.53456
  largest force 302.4 meV/Å
point 7
DAV:  12    -0.453515959724E+03   -0.25186E-07   -0.35705E-06  2168   0.324E-02
   1 F= -.45351596E+03 E0= -.45351596E+03  d E =-.880496E-30
  in kB      -0.72504     1.02310   -57.15856     0.13553    -0.15699    -0.77712
  largest force 217.2 meV/Å
point 8
DAV:  13    -0.453494745031E+03   -0.47177E-06   -0.45436E-06  2320   0.281E-02
   1 F= -.45349475E+03 E0= -.45349475E+03  d E =-.331030E-20
  in kB      -1.48511    -0.36384   -56.45797     0.28277     0.52692     0.65583
  largest force 288.7 meV/Å
point 9
DAV:  12    -0.453529199651E+03    0.19668E-05   -0.69211E-06  2792   0.368E-02
   1 F= -.45352920E+03 E0= -.45352920E+03  d E =-.129032E-10
  in kB      -1.48804    -1.56261   -58.49227    -0.16756     0.03709    -0.26351
  largest force 41.3 meV/Å
point 10
DAV:  12    -0.453530731834E+03   -0.18220E-06   -0.22262E-06  2048   0.310E-02
   1 F= -.45353073E+03 E0= -.45353073E+03  d E =-.673419E-13
  in kB      -0.97446    -1.05105   -57.53163     0.37496     0.29172     0.19114
  largest force 102.3 meV/Å
point 11
DAV:   9    -0.453532930850E+03    0.10375E-05   -0.13688E-05  2968   0.491E-02
   1 F= -.45353293E+03 E0= -.45353293E+03  d E =-.496955E-12
  in kB      -0.67578    -0.09180   -57.10032     0.37274     0.88044    -0.02342
  largest force 74.1 meV/Å
point 12
DAV:  11    -0.453533668984E+03   -0.18335E-05   -0.13407E-05  3000   0.300E-02
   1 F= -.45353367E+03 E0= -.45353367E+03  d E =-.318015E-11
  in kB      -1.05399    -0.58981   -57.22203    -0.04933     1.08060    -0.22974
  largest force 71.8 meV/Å
point 13
DAV:   9    -0.453535064335E+03   -0.19908E-05   -0.15262E-05  3104   0.371E-02
   1 F= -.45353506E+03 E0= -.45353506E+03  d E =-.181750E-11
  in kB      -1.42955    -1.58215   -57.70625     0.01430     0.87882     0.04415
  largest force 31.4 meV/Å
point 14
DAV:   8    -0.453535176058E+03    0.41049E-06   -0.37601E-06  2288   0.352E-02
   1 F= -.45353518E+03 E0= -.45353518E+03  d E =-.160311E-11
  in kB      -1.16682    -1.16670   -57.40580    -0.05932     0.76689     0.11619
  largest force 28.7 meV/Å
point 15
DAV:   7    -0.453535393228E+03    0.11260E-05   -0.13861E-05  3008   0.340E-02
   1 F= -.45353539E+03 E0= -.45353539E+03  d E =-.318145E-11
  in kB      -1.24455    -1.19649   -57.27345     0.09752     0.96165     0.07660
  largest force 10.1 meV/Å
```

The last point's cell, positions and forces are:

```
  volume of cell :      738.10
      direct lattice vectors                 reciprocal lattice vectors
     7.831208614  0.173502422  0.135748268     0.126636473  0.020957864  0.034233404
    -1.204166904  7.599972069 -0.198277975    -0.003352743  0.131702671  0.025085405
    -2.939762475 -2.429448710 12.362112915    -0.001444369  0.001882263  0.080918753

 POSITION                                       TOTAL-FORCE (eV/Angst)
 -----------------------------------------------------------------------------------
     -2.67035      2.63264     10.12240        -0.000842      0.003978     -0.002089
      4.44276      3.37435      7.64100        -0.002575     -0.001506      0.000847
     -0.01396      2.59991     11.62143         0.002952     -0.002083     -0.001986
     -0.73319      2.98075      7.81759        -0.000062      0.001056     -0.003541
      2.09199      3.09534      9.94780         0.000293      0.002815      0.004680
      3.39097      0.56160     10.78517        -0.001422      0.001760     -0.003003
      0.44978      0.40531      9.80046         0.000088     -0.000987     -0.010012
     -1.78011      0.46352     12.01977        -0.002522     -0.000563      0.001170
      2.10513      1.53541      7.76259         0.004774      0.000946     -0.003687
      5.46739      4.88050      0.27982         0.002522      0.000563     -0.001170
      1.58215      3.80862      4.53699        -0.004774     -0.000946      0.003687
      0.29631      4.78243      1.51441         0.001422     -0.001760      0.003003
      3.23750      4.93871      2.49912        -0.000088      0.000987      0.010012
      6.35763      2.71138      2.17719         0.000842     -0.003978      0.002089
      4.42047      2.36327      4.48199         0.000062     -0.001056      0.003541
      1.59529      2.24868      2.35178        -0.000293     -0.002815     -0.004680
     -0.75548      1.96968      4.65858         0.002575      0.001506     -0.000847
      3.70124      2.74412      0.67815        -0.002952      0.002083      0.001986
     -0.60208      3.79999     -0.09914         0.000000      0.000000      0.000000
      3.63726      2.00896      9.06439        -0.000739      0.000176      0.001382
      1.17761      3.23107      8.16407        -0.004461      0.002909      0.000386
     -1.17180      1.37157     10.29569         0.000427      0.001345      0.000607
      1.53399      1.01062     11.30588         0.002191      0.001198      0.002455
     -2.07196      2.58526      6.08192         0.000000      0.000000      0.000000
      4.85908      3.97246      2.00389        -0.000427     -0.001345     -0.000607
      2.15329      4.33340      0.99370        -0.002191     -0.001198     -0.002455
      0.05002      3.33506      3.23519         0.000739     -0.000176     -0.001382
      2.50967      2.11296      4.13552         0.004461     -0.002909     -0.000386
      5.42396      0.21519      8.37402         0.000830      0.000262     -0.001433
      1.26582      5.75884      8.34314         0.001530      0.001041      0.002053
     -1.73668      5.12883      3.92557        -0.000830     -0.000262      0.001433
      2.42146     -0.41482      3.95644        -0.001530     -0.001041     -0.002053
      1.50480      3.84678     11.64098         0.000390     -0.001900     -0.002633
      0.86694      0.03806      7.92279         0.001526      0.000444      0.002511
      4.28661     -1.04084     10.01845        -0.000625     -0.000305     -0.002992
     -2.14634      4.00093      8.78359        -0.003172     -0.002782      0.001974
      2.82034      5.30596      4.37679        -0.001526     -0.000444     -0.002511
      2.18248      1.49725      0.65860        -0.000390      0.001900      0.002633
      5.83362      1.34310      3.51600         0.003172      0.002782     -0.001974
     -0.59933      6.38487      2.28114         0.000625      0.000305      0.002992
 -----------------------------------------------------------------------------------
    total drift:                               -0.000000     -0.000000      0.000000
```

The levels, in eV, are:

```
on the mesh  k = 0.0000 0.5000 0.5000  highest filled 1.7767  lowest empty 4.5644
```

The gap is 4.5644 − 1.7767 = 2.7877 eV.

The table follows the longest of each kind of bond that the unstrained crystal has, which are the contacts within 1.2 times an atom's nearest distance and under 1 Å longer than the sum of the covalent radii, or else under 1.1 times that sum, counting only a cation's distances to anions. Together, the steps are:

| strain (%) | stress (GPa) | energy (meV/atom) | volume (Å³/atom) | space group | gap on the mesh (eV) | longest Mg–O (Å) | longest Sb–O (Å) | longest Sb–S (Å) |
| --- | --- | --- | --- | --- | --- | --- | --- | --- |
| 0.00 | -0.020 | 0.00 | 16.112 | P-1 | 2.749 | 2.276 | 2.012 | 2.587 |
| 3.99 | 2.994 | 6.01 | 16.446 | P-1 | 2.787 | 2.284 | 2.012 | 2.567 |
| 8.15 | 5.583 | 23.62 | 16.849 | P-1 | 2.782 | 2.286 | 2.008 | 2.552 |
| 12.48 | 7.425 | 51.19 | 17.305 | P-1 | 2.763 | 2.478 | 2.005 | 2.542 |
| 16.98 | 8.206 | 84.95 | 17.778 | P-1 | 2.744 | 2.896 | 2.014 | 2.538 |
| 21.64 | 5.602 | 112.90 | 18.452 | P-1 | 2.788 | 3.695 | 1.999 | 2.546 |

In the relaxed steps the other five stresses stay within 0.084 GPa of the unstrained cell's. The first step's rise in stress over its strain is 75.5 GPa, where the elastic tensor, calculated separately, gives 78.8 for a very small one. The work of a step is the mean of stress times volume at its two ends, times its logarithmic strain, summed over the components. Up to step 4 that comes to 84.2 meV per atom, against a rise in energy of 85.0.

The highest stress is 8.21 GPa, at step 4, so the peak lies at a strain between 12.5 and 21.6%. If the curve bends downwards, no step rises by more than the one before it, so the peak is at most 2 × 7.425 − 5.583 = 9.27 GPa. The strength is then 8.21 to 9.27 GPa. At step 5 the bond that has stretched most in proportion, which need not be the longest, is Mg–O, from 2.02 Å at rest to 3.69.

### The shear on (0 0 −1) along [1 0 0]

In Cartesian axes the plane's normal is (0.00, 0.00, -1.00), and the side that it faces slides along (1.00, 0.00, 0.00). Each step adds a strain of 5.3% to the last cell.

Step 1:

```
point 1
DAV:   9    -0.457853575473E+03   -0.11296E-05   -0.34898E-06  2312   0.374E-02
   1 F= -.45785358E+03 E0= -.45785358E+03  d E =-.870352E-12
  in kB      -1.73564    -0.33364    -1.54597    -0.37313    -0.40282    17.73198
  largest force 51.6 meV/Å
point 2
DAV:  11    -0.457858414816E+03    0.19397E-05   -0.81702E-06  2464   0.334E-02
   1 F= -.45785841E+03 E0= -.45785841E+03  d E =-.498870E-29
  in kB      -1.41397    -1.41674    -1.58275    -0.04532     0.15038    17.79285
  largest force 32.9 meV/Å
point 3
DAV:  11    -0.457860346943E+03    0.15729E-06   -0.23141E-06  1856   0.274E-02
   1 F= -.45786035E+03 E0= -.45786035E+03  d E =-.337856E-23
  in kB      -1.39220    -1.40379    -1.28139     0.05712     0.12661    17.55247
  largest force 11.6 meV/Å
point 4
DAV:   7    -0.457860463707E+03   -0.15900E-05   -0.16456E-05  3400   0.328E-02
   1 F= -.45786046E+03 E0= -.45786046E+03  d E =-.363149E-23
  in kB      -1.32846    -1.30765    -1.20057     0.01919     0.09081    17.54606
  largest force 6.0 meV/Å
```

The last point's cell, positions and forces are:

```
  volume of cell :      644.48
      direct lattice vectors                 reciprocal lattice vectors
     7.968840853 -0.056198905 -0.000914429     0.125656462  0.022962785  0.050159138
    -1.465992938  8.008105418  0.006441220     0.000884691  0.125014054  0.026583561
    -3.647871564 -2.124224633 10.110954247     0.000010801 -0.000077564  0.098890234

 POSITION                                       TOTAL-FORCE (eV/Angst)
 -----------------------------------------------------------------------------------
     -3.58049      3.10676      8.50433        -0.000522     -0.000994     -0.001794
      3.85908      3.77932      5.96454        -0.000661     -0.000709     -0.002576
     -0.74946      3.06121      9.48597        -0.000031     -0.000721     -0.000975
     -1.51119      3.46835      6.68373        -0.000796     -0.000062     -0.000491
      1.41972      3.47412      7.87135         0.000317     -0.000715     -0.001217
      2.63837      0.87074      8.59581        -0.000374     -0.000683     -0.000349
     -0.29520      0.83896      7.63767         0.000274      0.001543      0.000983
     -2.58123      0.91727      9.74952         0.000062      0.001022      0.001449
      1.55895      1.76533      5.73641        -0.000080     -0.001520      0.000407
      5.43620      4.91041      0.36696        -0.000062     -0.001022     -0.001449
      1.29603      4.06235      4.38007         0.000080      0.001520     -0.000407
      0.21660      4.95694      1.52068         0.000374      0.000683      0.000349
      3.15018      4.98872      2.47881        -0.000274     -0.001543     -0.000983
      6.43546      2.72092      1.61216         0.000522      0.000994      0.001794
      4.36617      2.35933      3.43276         0.000796      0.000062      0.000491
      1.43526      2.35356      2.24513        -0.000317      0.000715      0.001217
     -1.00410      2.04836      4.15195         0.000661      0.000709      0.002576
      3.60443      2.76647      0.63051         0.000031      0.000721      0.000975
     -0.73300      4.00405      0.00322         0.000000     -0.000000     -0.000000
      2.93454      2.35062      7.16343        -0.000267     -0.000108     -0.000156
      0.44300      3.60481      6.15590         0.000154      0.000382      0.000299
     -1.87037      1.94912      8.11487         0.000072     -0.000102      0.000327
      0.80787      1.40408      9.13183         0.000027      0.000609     -0.000018
     -2.55693      2.94194      5.05870         0.000000     -0.000000     -0.000000
      4.72534      3.87856      2.00161        -0.000072      0.000102     -0.000327
      2.04710      4.42360      0.98465        -0.000027     -0.000609      0.000018
     -0.07956      3.47706      2.95305         0.000267      0.000108      0.000156
      2.41198      2.22288      3.96058        -0.000154     -0.000382     -0.000299
      4.72493      0.52916      6.24287        -0.000387      0.000074     -0.000045
      0.27356      6.32436      6.81245        -0.001527      0.001714      0.000357
     -1.86995      5.29853      3.87361         0.000387     -0.000074      0.000045
      2.58141     -0.49668      3.30403         0.001527     -0.001714     -0.000357
      0.80488      4.24376      9.55426        -0.000888      0.001970      0.005603
      0.26802      0.25100      5.87398        -0.001619     -0.000473     -0.002269
      3.63804     -0.71624      7.98683         0.001421     -0.000717     -0.000037
     -2.99165      4.61876      7.40736         0.002653      0.001706      0.003243
      2.58696      5.57669      4.24250         0.001619      0.000473      0.002269
      2.05009      1.58392      0.56222         0.000888     -0.001970     -0.005603
      5.84663      1.20893      2.70912        -0.002653     -0.001706     -0.003243
     -0.78306      6.54392      2.12965        -0.001421      0.000717      0.000037
 -----------------------------------------------------------------------------------
    total drift:                               -0.000000     -0.000000      0.000000
```

The levels, in eV, are:

```
on the mesh  k = 0.3333 0.5000 0.0000  highest filled 3.0349  lowest empty 5.9259
on the mesh  k = 0.3333 0.5000 0.5000  highest filled 3.0257  lowest empty 5.7267
```

The gap is 5.7267 − 3.0349 = 2.6918 eV.

Step 2:

```
point 1
DAV:  12    -0.457303052886E+03   -0.10684E-05   -0.18744E-06  2080   0.280E-02
   1 F= -.45730305E+03 E0= -.45730305E+03  d E =-.635226E-11
  in kB      -1.57662    -0.40236    -1.42545    -0.54732    -0.19780    33.01658
  largest force 61.1 meV/Å
point 2
DAV:  10    -0.457306297004E+03    0.41017E-06   -0.13011E-05  2512   0.400E-02
   1 F= -.45730630E+03 E0= -.45730630E+03  d E =-.170156E-30
  in kB      -1.21090    -1.40967    -1.18928     0.13912     0.08515    33.74807
  largest force 15.9 meV/Å
point 3
DAV:   7    -0.457306430841E+03    0.54013E-06   -0.96713E-06  2768   0.391E-02
   1 F= -.45730643E+03 E0= -.45730643E+03  d E =-.269984E-25
  in kB      -1.47536    -1.52858    -1.35504     0.05024     0.13963    33.59733
  largest force 8.2 meV/Å
```

The last point's cell, positions and forces are:

```
  volume of cell :      646.84
      direct lattice vectors                 reciprocal lattice vectors
     7.983503986 -0.127350225 -0.000983520     0.125646183  0.023876580  0.057057517
    -1.539930904  8.068193435  0.014819748     0.001985649  0.124273609  0.026602955
    -4.175726357 -2.088824145 10.069454248     0.000009350 -0.000180568  0.099276668

 POSITION                                       TOTAL-FORCE (eV/Angst)
 -----------------------------------------------------------------------------------
     -4.05061      3.18372      8.46033         0.001378      0.002212     -0.003213
      3.50490      3.73191      5.87627         0.004066     -0.002296     -0.001930
     -1.25994      3.09942      9.43432         0.002371     -0.000751     -0.000773
     -1.91093      3.53081      6.68536         0.001434      0.000378      0.000526
      0.98917      3.53401      7.80071         0.002619      0.004094     -0.002099
      2.14050      0.86922      8.55575        -0.003699      0.000060     -0.003162
     -0.74885      0.88559      7.57261        -0.002717      0.000964     -0.000200
     -3.14074      0.99679      9.72837         0.001457      0.003852      0.002708
      1.18997      1.76175      5.70118         0.000354      0.000063      0.000549
      5.40859      4.85523      0.35492        -0.001457     -0.003852     -0.002708
      1.07788      4.09027      4.38212        -0.000354     -0.000063     -0.000549
      0.12734      4.98280      1.52754         0.003699     -0.000060      0.003162
      3.01670      4.96643      2.51068         0.002717     -0.000964      0.000200
      6.31846      2.66830      1.62296        -0.001378     -0.002212      0.003213
      4.17878      2.32121      3.39793        -0.001434     -0.000378     -0.000526
      1.27868      2.31800      2.28258        -0.002619     -0.004094      0.002099
     -1.23705      2.12011      4.20702        -0.004066      0.002296      0.001930
      3.52778      2.75260      0.64897        -0.002371      0.000751      0.000773
     -0.76997      4.03410      0.00741        -0.000000     -0.000000     -0.000000
      2.49282      2.35984      7.14469        -0.000419      0.000514      0.000564
      0.04299      3.63326      6.06993        -0.000739      0.000859     -0.002356
     -2.34244      1.98271      8.07220        -0.000936     -0.000686      0.000600
      0.30036      1.35434      9.13131         0.000776     -0.000507      0.000395
     -2.85783      2.98968      5.04214        -0.000000     -0.000000     -0.000000
      4.61028      3.86931      2.01109         0.000936      0.000686     -0.000600
      1.96748      4.49768      0.95198        -0.000776      0.000507     -0.000395
     -0.22497      3.49218      2.93860         0.000419     -0.000514     -0.000564
      2.22486      2.21876      4.01336         0.000739     -0.000859      0.002356
      4.28836      0.54374      6.23128        -0.001304     -0.001794     -0.001801
     -0.22435      6.38704      6.76800         0.000627     -0.000804      0.000378
     -2.02051      5.30828      3.85201         0.001304      0.001794      0.001801
      2.49219     -0.53502      3.31529        -0.000627      0.000804     -0.000378
      0.31403      4.25608      9.47692        -0.007344      0.000549      0.003564
     -0.13604      0.28786      5.82524         0.003933     -0.001358     -0.005256
      3.17414     -0.71220      7.95961         0.004331     -0.001560      0.001198
     -3.41471      4.67304      7.36055        -0.004484     -0.001019      0.003249
      2.40389      5.56416      4.25805        -0.003933      0.001358      0.005256
      1.95382      1.59594      0.60638         0.007344     -0.000549     -0.003564
      5.68255      1.17898      2.72274         0.004484      0.001019     -0.003249
     -0.90630      6.56422      2.12368        -0.004331      0.001560     -0.001198
 -----------------------------------------------------------------------------------
    total drift:                                0.000000      0.000000     -0.000000
```

The levels, in eV, are:

```
on the mesh  k = 0.3333 0.5000 0.5000  highest filled 3.0806  lowest empty 5.7102
```

The gap is 5.7102 − 3.0806 = 2.6296 eV.

Step 3:

```
point 1
DAV:  10    -0.456417473914E+03    0.15615E-05   -0.41653E-06  2512   0.374E-02
   1 F= -.45641747E+03 E0= -.45641747E+03  d E =-.521804E-16
  in kB      -1.13426    -0.36266    -0.04744    -0.39325    -0.34967    44.76599
  largest force 93.5 meV/Å
point 2
DAV:  11    -0.456425600637E+03    0.17861E-05   -0.11796E-05  2680   0.325E-02
   1 F= -.45642560E+03 E0= -.45642560E+03  d E =-.105644E-23
  in kB      -1.87975    -1.21669    -1.74668     0.22464     0.58941    45.75872
  largest force 41.7 meV/Å
point 3
DAV:   9    -0.456427792645E+03   -0.12845E-05   -0.15392E-05  3048   0.349E-02
   1 F= -.45642779E+03 E0= -.45642779E+03  d E =-.622661E-19
  in kB      -1.36891    -1.39515    -1.11218     0.18809     0.13614    45.81025
  largest force 25.1 meV/Å
point 4
DAV:  10    -0.456428147133E+03    0.57222E-06   -0.12424E-06  1904   0.240E-02
   1 F= -.45642815E+03 E0= -.45642815E+03  d E =-.791379E-16
  in kB      -1.29725    -1.33843    -1.03576     0.09609     0.04402    45.78835
  largest force 15.9 meV/Å
point 5
DAV:   7    -0.456428347144E+03   -0.98509E-06   -0.24419E-06  2080   0.346E-02
   1 F= -.45642835E+03 E0= -.45642835E+03  d E =-.584506E-15
  in kB      -1.24264    -1.21374    -1.05589     0.05315     0.09250    45.93487
  largest force 8.7 meV/Å
```

The last point's cell, positions and forces are:

```
  volume of cell :      655.36
      direct lattice vectors                 reciprocal lattice vectors
     8.019293076 -0.227600600 -0.000974967     0.125416092  0.024982912  0.063875091
    -1.647137122  8.182568420  0.033708244     0.003488602  0.122804143  0.026489178
    -4.706994176 -2.031166853 10.036420582     0.000000466 -0.000410022  0.099554354

 POSITION                                       TOTAL-FORCE (eV/Angst)
 -----------------------------------------------------------------------------------
     -4.53423      3.29701      8.43113        -0.001704      0.000970     -0.000087
      3.15813      3.65802      5.79452        -0.001102      0.001571     -0.002331
     -1.80523      3.21942      9.40312        -0.001663     -0.000085     -0.000141
     -2.32340      3.62472      6.69622        -0.001224      0.000223     -0.000831
      0.55933      3.62319      7.70881        -0.000214      0.000013      0.001014
      1.66122      0.87366      8.52789         0.000100     -0.001538     -0.001134
     -1.18284      0.97275      7.53192         0.001826     -0.001391     -0.000683
     -3.70688      1.14345      9.75469        -0.001402     -0.002354     -0.000536
      0.83980      1.76046      5.67197        -0.001525      0.001588      0.001222
      5.37205      4.78035      0.31447         0.001402      0.002354      0.000536
      0.82536      4.16334      4.39719         0.001525     -0.001588     -0.001222
      0.00394      5.05014      1.54127        -0.000100      0.001538      0.001134
      2.84800      4.95105      2.53724        -0.001826      0.001391      0.000683
      6.19939      2.62679      1.63803         0.001704     -0.000970      0.000087
      3.98856      2.29908      3.37293         0.001224     -0.000223      0.000831
      1.10584      2.30061      2.36035         0.000214     -0.000013     -0.001014
     -1.49297      2.26579      4.27463         0.001102     -0.001571      0.002331
      3.47039      2.70438      0.66603         0.001663      0.000085      0.000141
     -0.82357      4.09128      0.01685         0.000000      0.000000     -0.000000
      2.04940      2.37708      7.14636         0.000407     -0.000264     -0.001039
     -0.36849      3.62277      5.96531         0.000038      0.001425     -0.001301
     -2.80492      2.05399      8.05646        -0.000840      0.000323     -0.000487
     -0.18212      1.25376      9.15893         0.002224      0.000483      0.000198
     -3.17707      3.07570      5.03506         0.000000      0.000000     -0.000000
      4.47008      3.86981      2.01269         0.000840     -0.000323      0.000487
      1.84728      4.67004      0.91022        -0.002224     -0.000483     -0.000198
     -0.38424      3.54672      2.92280        -0.000407      0.000264      0.001039
      2.03365      2.30103      4.10384        -0.000038     -0.001425      0.001301
      3.88465      0.54317      6.24212         0.001133     -0.000450      0.000821
     -0.76590      6.52522      6.75849        -0.000465      0.002318      0.002627
     -2.21949      5.38063      3.82703        -0.001133      0.000450     -0.000821
      2.43107     -0.60142      3.31066         0.000465     -0.002318     -0.002627
     -0.16829      4.28197      9.38799        -0.000090      0.002331     -0.006731
     -0.52401      0.32856      5.80907         0.003628     -0.000056      0.002097
      2.72325     -0.70520      7.94397         0.006171     -0.005014      0.002330
     -3.85542      4.75168      7.31331        -0.003751      0.006973      0.003583
      2.18918      5.59524      4.26008        -0.003628      0.000056     -0.002097
      1.83345      1.64183      0.68116         0.000090     -0.002331      0.006731
      5.52058      1.17212      2.75585         0.003751     -0.006973     -0.003583
     -1.05809      6.62901      2.12519        -0.006171      0.005014     -0.002330
 -----------------------------------------------------------------------------------
    total drift:                               -0.000000      0.000000      0.000000
```

The levels, in eV, are:

```
on the mesh  k = 0.3333 0.5000 0.5000  highest filled 3.0106  lowest empty 5.5948
```

The gap is 5.5948 − 3.0106 = 2.5842 eV.

Step 4:

```
point 1
DAV:  12    -0.455006191285E+03   -0.68180E-06   -0.14387E-06  2072   0.284E-02
   1 F= -.45500619E+03 E0= -.45500619E+03  d E =-.163230E-14
  in kB       4.23604    -2.86842    -0.78784     4.05030     0.99233    84.43556
  largest force 715.2 meV/Å
point 2
DAV:  13    -0.455285139184E+03   -0.45787E-06   -0.16958E-06  2080   0.226E-02
   1 F= -.45528514E+03 E0= -.45528514E+03  d E =-.504720E-30
  in kB       0.66181    -0.02621    -0.27970    -1.39791     0.60078    60.70696
  largest force 155.7 meV/Å
point 3
DAV:  13    -0.455323278757E+03    0.84729E-06   -0.63908E-06  2600   0.286E-02
   1 F= -.45532328E+03 E0= -.45532328E+03  d E =-.422292E-30
  in kB      -3.04014    -0.95066    -2.95341    -0.48316    -0.07145    55.00706
  largest force 355.6 meV/Å
point 4
DAV:  12    -0.455332601517E+03    0.97557E-06   -0.29593E-06  2112   0.289E-02
   1 F= -.45533260E+03 E0= -.45533260E+03  d E =-.243730E-33
  in kB      -4.48334    -1.77639    -4.36966     0.04202    -0.11774    51.89718
  largest force 154.1 meV/Å
point 5
DAV:  10    -0.455346016183E+03   -0.29236E-06   -0.18904E-05  3280   0.372E-02
   1 F= -.45534602E+03 E0= -.45534602E+03  d E =-.863031E-29
  in kB      -2.67142    -2.49906    -1.69833     0.15979    -0.72586    53.52651
  largest force 125.2 meV/Å
point 6
DAV:  12    -0.455350405697E+03    0.62818E-06   -0.20543E-06  1952   0.236E-02
   1 F= -.45535041E+03 E0= -.45535041E+03  d E =-.307213E-24
  in kB      -1.54522    -1.19111    -1.58259     0.30514    -0.43609    54.90931
  largest force 141.4 meV/Å
point 7
DAV:  10    -0.455352999158E+03    0.60551E-06   -0.67531E-06  2512   0.353E-02
   1 F= -.45535300E+03 E0= -.45535300E+03  d E =-.445276E-23
  in kB      -1.06688    -1.22386    -0.76453     0.18917    -0.28748    54.94962
  largest force 32.8 meV/Å
point 8
DAV:  11    -0.455353131578E+03   -0.89469E-07   -0.31293E-06  2128   0.219E-02
   1 F= -.45535313E+03 E0= -.45535313E+03  d E =-.360976E-19
  in kB      -2.12659    -1.65516    -1.52825     0.22608    -0.07089    53.99906
  largest force 30.6 meV/Å
point 9
DAV:  10    -0.455353938020E+03    0.67206E-06   -0.21353E-06  1936   0.293E-02
   1 F= -.45535394E+03 E0= -.45535394E+03  d E =-.406551E-16
  in kB      -1.51412    -1.42951    -1.25585     0.25263    -0.20609    54.49087
  largest force 10.2 meV/Å
```

The last point's cell, positions and forces are:

```
  volume of cell :      658.25
      direct lattice vectors                 reciprocal lattice vectors
     8.030908003 -0.308404194 -0.001548332     0.125526969  0.025894882  0.070690863
    -1.731791751  8.248591482  0.053617516     0.004691928  0.122045975  0.026447484
    -5.228293443 -1.966989031 10.004500640    -0.000005719 -0.000650078  0.099824213

 POSITION                                       TOTAL-FORCE (eV/Angst)
 -----------------------------------------------------------------------------------
     -4.99292      3.40148      8.44574        -0.001039      0.000334      0.000842
      2.83708      3.61801      5.76796         0.001290      0.002222      0.002607
     -2.42208      3.57119      9.36771         0.001345      0.004559      0.001456
     -2.68310      3.66564      6.70227        -0.000788     -0.001094      0.000372
      0.16024      3.71795      7.61888        -0.001934     -0.003687      0.002934
      1.26787      0.83280      8.49698         0.000624      0.002598      0.001481
     -1.56008      1.03045      7.58687         0.001031      0.002877     -0.000099
     -4.17607      1.35946      9.84016         0.004160     -0.003020      0.000300
      0.49352      1.75929      5.67028         0.003543      0.005106     -0.001896
      5.24690      4.61374      0.21641        -0.004160      0.003020     -0.000300
      0.57730      4.21391      4.38629        -0.003543     -0.005106      0.001896
     -0.19704      5.14040      1.55959        -0.000624     -0.002598     -0.001481
      2.63090      4.94275      2.46970        -0.001031     -0.002877      0.000099
      6.06374      2.57172      1.61083         0.001039     -0.000334     -0.000842
      3.75392      2.30756      3.35430         0.000788      0.001094     -0.000372
      0.91059      2.25525      2.43769         0.001934      0.003687     -0.002934
     -1.76626      2.35518      4.28861        -0.001290     -0.002222     -0.002607
      3.49291      2.40201      0.68886        -0.001345     -0.004559     -0.001456
     -0.86590      4.12430      0.02681        -0.000000      0.000000     -0.000000
      1.62424      2.40943      7.16445         0.000606      0.001173      0.000186
     -0.72953      3.67385      5.87213         0.002733      0.000776      0.000729
     -3.17797      2.13307      8.10168         0.000084      0.001088     -0.000188
     -0.55953      0.92505      9.23142        -0.007040      0.002478      0.002944
     -3.48004      3.14080      5.02906        -0.000000      0.000000      0.000000
      4.24879      3.84013      1.95489        -0.000084     -0.001088      0.000188
      1.63035      5.04815      0.82515         0.007040     -0.002478     -0.002944
     -0.55342      3.56376      2.89212        -0.000606     -0.001173     -0.000186
      1.80036      2.29935      4.18444        -0.002733     -0.000776     -0.000729
      3.54373      0.56541      6.24037         0.001222     -0.000004     -0.000562
     -1.25741      6.62362      6.75428        -0.001539      0.004943      0.000315
     -2.47290      5.40779      3.81620        -0.001222      0.000004      0.000562
      2.32824     -0.65042      3.30229         0.001539     -0.004943     -0.000315
     -0.60881      4.29946      9.30978        -0.001030     -0.005686     -0.002649
     -0.92305      0.39176      5.83837        -0.008460     -0.002498      0.005052
      2.35546     -0.72250      7.87782         0.002563     -0.004295     -0.005207
     -4.20709      4.80260      7.31904         0.000062     -0.005323     -0.007205
      1.99387      5.58144      4.21820         0.008460      0.002498     -0.005052
      1.67964      1.67374      0.74679         0.001030      0.005686      0.002649
      5.27791      1.17060      2.73753        -0.000062      0.005323      0.007205
     -1.28464      6.69570      2.17875        -0.002563      0.004295      0.005207
 -----------------------------------------------------------------------------------
    total drift:                                0.000000      0.000000     -0.000000
```

The levels, in eV, are:

```
on the mesh  k = 0.3333 0.5000 0.5000  highest filled 2.9969  lowest empty 5.5333
```

The gap is 5.5333 − 2.9969 = 2.5364 eV.

Step 5:

```
point 1
DAV:  10    -0.454041957588E+03    0.81327E-06   -0.19176E-06  2240   0.326E-02
   1 F= -.45404196E+03 E0= -.45404196E+03  d E =-.452669E-25
  in kB      -0.25300    -0.61388    -0.97667     0.43388    -0.82378    58.74317
  largest force 116.2 meV/Å
point 2
DAV:  14    -0.454062789718E+03    0.13379E-05   -0.15390E-06  2048   0.282E-02
   1 F= -.45406279E+03 E0= -.45406279E+03  d E =-.119450E-15
  in kB      -1.76631    -1.29992    -1.06296     0.09216     0.04521    61.49132
  largest force 55.0 meV/Å
point 3
DAV:  10    -0.454066510732E+03    0.41723E-06   -0.32688E-06  2200   0.320E-02
   1 F= -.45406651E+03 E0= -.45406651E+03  d E =-.103453E-11
  in kB      -1.01822    -1.28567    -0.95201    -0.13050     0.24553    61.36000
  largest force 15.7 meV/Å
point 4
DAV:   9    -0.454066843357E+03    0.38999E-07   -0.14419E-06  1928   0.271E-02
   1 F= -.45406684E+03 E0= -.45406684E+03  d E =-.385224E-33
  in kB      -1.25439    -1.36668    -1.21717    -0.26342     0.23432    61.10285
  largest force 9.4 meV/Å
```

The last point's cell, positions and forces are:

```
  volume of cell :      655.17
      direct lattice vectors                 reciprocal lattice vectors
     8.023072040 -0.333593798 -0.002867903     0.125733933  0.025626324  0.077972947
    -1.756553136  8.304954527  0.103021325     0.005046801  0.121152438  0.026203172
    -5.749191973 -1.900721315  9.895445178    -0.000016102 -0.001253889  0.100806393

 POSITION                                       TOTAL-FORCE (eV/Angst)
 -----------------------------------------------------------------------------------
     -5.45999      3.53749      8.55962        -0.000701     -0.002314      0.005522
      2.55774      3.60032      5.83893        -0.002905     -0.002511      0.002066
     -2.98723      3.87434      9.18442        -0.001939      0.003417      0.000067
     -2.95461      3.62259      6.67151         0.003236     -0.000050     -0.000581
     -0.21587      3.83282      7.53411         0.001343     -0.002386      0.001767
      0.84920      0.87696      8.41673         0.001829     -0.003694      0.002382
     -1.90808      0.96556      7.65316         0.002698     -0.001126     -0.002875
     -4.57741      1.47409      9.79638         0.001249      0.000916     -0.000224
      0.13598      1.82198      5.66996         0.000842     -0.001625     -0.001293
      5.09473      4.59655      0.19922        -0.001249     -0.000916      0.000224
      0.38135      4.24866      4.32564        -0.000842      0.001625      0.001293
     -0.33187      5.19368      1.57886        -0.001829      0.003694     -0.002382
      2.42540      5.10507      2.34244        -0.002698      0.001126      0.002875
      5.97732      2.53315      1.43598         0.000701      0.002314     -0.005522
      3.47193      2.44805      3.32409        -0.003236      0.000050      0.000581
      0.73320      2.23782      2.46149        -0.001343      0.002386     -0.001767
     -2.04042      2.47032      4.15667         0.002905      0.002511     -0.002066
      3.50456      2.19629      0.81118         0.001939     -0.003417     -0.000067
     -0.87828      4.15248      0.05151         0.000000      0.000000     -0.000000
      1.25923      2.52050      7.15721        -0.000699      0.000498      0.001937
     -1.02505      3.69966      5.74931        -0.001587     -0.001523      0.002534
     -3.48016      2.10124      8.06855         0.000457     -0.000476     -0.001380
     -0.93281      0.79432      9.32511        -0.000633      0.001185     -0.000204
     -3.75287      3.20212      4.99923         0.000000      0.000000     -0.000000
      3.99748      3.96940      1.92705        -0.000457      0.000476      0.001380
      1.45013      5.27632      0.67049         0.000633     -0.001185      0.000204
     -0.74190      3.55014      2.83838         0.000699     -0.000498     -0.001937
      1.54237      2.37098      4.24629         0.001587      0.001523     -0.002534
      3.19608      0.61253      6.21642         0.003109     -0.003274     -0.001122
     -1.63547      6.72172      6.69323        -0.001037      0.001526     -0.002892
     -2.67875      5.45811      3.77918        -0.003109      0.003274      0.001122
      2.15279     -0.65108      3.30236         0.001037     -0.001526      0.002892
     -1.06976      4.40814      9.17759         0.000143     -0.003269     -0.002375
     -1.27725      0.44138      5.85594         0.003386     -0.006655      0.005183
      1.96392     -0.66747      7.81400         0.006833     -0.003005     -0.004121
     -4.42618      4.80008      7.40767        -0.009191      0.001629     -0.000828
      1.79457      5.62926      4.13966        -0.003386      0.006655     -0.005183
      1.58708      1.66250      0.81801        -0.000143      0.003269      0.002375
      4.94351      1.27056      2.58793         0.009191     -0.001629      0.000828
     -1.44659      6.73811      2.18160        -0.006833      0.003005      0.004121
 -----------------------------------------------------------------------------------
    total drift:                                0.000000      0.000000     -0.000000
```

The levels, in eV, are:

```
on the mesh  k = 0.3333 0.5000 0.5000  highest filled 3.0659  lowest empty 5.5970
```

The gap is 5.5970 − 3.0659 = 2.5311 eV.

Step 6:

```
point 1
DAV:  10    -0.452345341132E+03   -0.12842E-05   -0.22451E-06  2272   0.251E-02
   1 F= -.45234534E+03 E0= -.45234534E+03  d E =-.125190E-17
  in kB       5.63270    -2.86044    -3.44769     3.67039     1.72900    96.65623
  largest force 749.9 meV/Å
point 2
DAV:  14    -0.452610132758E+03    0.10989E-05   -0.11974E-06  2048   0.284E-02
   1 F= -.45261013E+03 E0= -.45261013E+03  d E =-.695465E-18
  in kB       1.88145     0.81114     3.26528    -0.04240     1.21382    70.34625
  largest force 177.5 meV/Å
point 3
DAV:  12    -0.452603254684E+03   -0.36485E-06   -0.42896E-06  2392   0.323E-02
   1 F= -.45260325E+03 E0= -.45260325E+03  d E =-.219792E-11
  in kB      -2.75659     1.05169    -1.66378    -1.29169     0.82235    67.27080
  largest force 170.3 meV/Å
point 4
DAV:  12    -0.452635027532E+03   -0.52911E-06   -0.73391E-06  2488   0.326E-02
   1 F= -.45263503E+03 E0= -.45263503E+03  d E =-.148414E-31
  in kB      -1.49774    -0.40098    -2.14421    -0.12121     0.34523    68.72347
  largest force 50.1 meV/Å
point 5
DAV:  11    -0.452634006401E+03    0.17786E-05   -0.66351E-06  2408   0.309E-02
   1 F= -.45263401E+03 E0= -.45263401E+03  d E =-.262480E-26
  in kB      -0.43903    -0.19191     0.35312     0.40385     0.23280    68.76334
  largest force 55.8 meV/Å
point 6
DAV:  11    -0.452637608897E+03    0.23881E-06   -0.90155E-06  2440   0.341E-02
   1 F= -.45263761E+03 E0= -.45263761E+03  d E =-.198164E-24
  in kB      -1.35204    -0.29691    -1.42416     0.08536     0.19792    68.47873
  largest force 14.0 meV/Å
point 7
DAV:   8    -0.452639826788E+03    0.47487E-06   -0.11287E-05  2976   0.448E-02
   1 F= -.45263983E+03 E0= -.45263983E+03  d E =-.688129E-25
  in kB      -1.42815    -0.30113    -0.98191     0.11390     0.10527    68.22234
  largest force 18.0 meV/Å
point 8
DAV:  10    -0.452642277366E+03   -0.17993E-06   -0.42373E-06  2248   0.400E-02
   1 F= -.45264228E+03 E0= -.45264228E+03  d E =-.997546E-25
  in kB      -1.28554    -0.33681    -0.82254     0.07627     0.06154    67.91422
  largest force 18.0 meV/Å
point 9
DAV:  12    -0.452645024623E+03   -0.64699E-06   -0.21644E-06  1880   0.323E-02
   1 F= -.45264502E+03 E0= -.45264502E+03  d E =-.871710E-24
  in kB      -1.16554    -0.39957    -0.86766     0.07251    -0.02948    67.48732
  largest force 18.7 meV/Å
point 10
DAV:  12    -0.452648572619E+03   -0.95345E-06   -0.20771E-06  2000   0.347E-02
   1 F= -.45264857E+03 E0= -.45264857E+03  d E =-.655756E-22
  in kB      -1.16427    -0.74640    -0.89108     0.26035    -0.29269    66.84865
  largest force 11.3 meV/Å
point 11
DAV:  12    -0.452651577759E+03   -0.25806E-06   -0.11735E-06  2048   0.319E-02
   1 F= -.45265158E+03 E0= -.45265158E+03  d E =-.311246E-23
  in kB      -1.00638    -0.96396    -0.76157     0.42713    -0.70519    65.52728
  largest force 12.3 meV/Å
point 12
DAV:  12    -0.452652691828E+03   -0.16646E-05   -0.21924E-06  2072   0.384E-02
   1 F= -.45265269E+03 E0= -.45265269E+03  d E =-.135973E-20
  in kB      -0.87561    -0.78540    -0.90500     0.64930    -0.96857    64.25449
  largest force 14.6 meV/Å
```

The last point's cell, positions and forces are:

```
  volume of cell :      683.34
      direct lattice vectors                 reciprocal lattice vectors
     8.085877559 -0.561561902 -0.009557757     0.125588684  0.026151671  0.084636589
    -1.994807745  8.711501447  0.268264102     0.008077400  0.115892221  0.024295486
    -6.268515171 -1.617870763  9.801488943    -0.000098611 -0.003146437  0.101442886

 POSITION                                       TOTAL-FORCE (eV/Angst)
 -----------------------------------------------------------------------------------
     -6.05574      4.04096      8.63826        -0.009681      0.002829      0.000243
      2.21399      3.70896      5.87686         0.001714      0.007939      0.000941
     -3.54591      4.22881      9.17422         0.006446     -0.005763     -0.002005
     -3.36904      3.96518      6.71333         0.000503     -0.004586      0.000531
     -0.66895      4.14891      7.49629         0.004059     -0.011903      0.006243
      0.30248      1.15201      8.39252        -0.007302      0.002381     -0.001173
     -2.41300      1.24503      7.65748        -0.000866     -0.006487     -0.000633
     -5.19407      1.89601      9.80389        -0.005225     -0.003856     -0.001817
     -0.28587      2.05850      5.69445         0.002301     -0.001107      0.001409
      5.01662      4.63606      0.25630         0.005225      0.003856      0.001817
      0.10843      4.47357      4.36575        -0.002301      0.001107     -0.001409
     -0.47993      5.38006      1.66768         0.007302     -0.002381      0.001173
      2.23556      5.28704      2.40272         0.000866      0.006487      0.000633
      5.87830      2.49111      1.42193         0.009681     -0.002829     -0.000243
      3.19160      2.56689      3.34687        -0.000503      0.004586     -0.000531
      0.49150      2.38316      2.56390        -0.004059      0.011903     -0.006243
     -2.39144      2.82311      4.18334        -0.001714     -0.007939     -0.000941
      3.36847      2.30326      0.88597        -0.006446      0.005763      0.002005
     -0.99740      4.35575      0.13413        -0.000000      0.000000     -0.000000
      0.79013      2.79678      7.18947        -0.005132      0.004783      0.000292
     -1.41315      3.96454      5.69695        -0.000463      0.002096      0.002790
     -3.95147      2.41127      8.07604        -0.000177     -0.004919      0.001102
     -1.48160      1.07856      9.35657         0.002444      0.003891     -0.005565
     -4.13166      3.54682      5.03488        -0.000000      0.000000     -0.000000
      3.77402      4.12080      1.98416         0.000177      0.004919     -0.001102
      1.30416      5.45351      0.70363        -0.002444     -0.003891      0.005565
     -0.96757      3.73529      2.87072         0.005132     -0.004783     -0.000292
      1.23571      2.56753      4.36325         0.000463     -0.002096     -0.002790
      2.73165      0.75360      6.23573        -0.003885      0.000183      0.007094
     -0.38532     -1.33731      6.55835        -0.009112      0.003100     -0.003352
     -2.90910      5.77847      3.82446         0.003885     -0.000183     -0.007094
      0.20787      7.86938      3.50185         0.009112     -0.003100      0.003352
     -1.58663      4.72763      9.10671        -0.001340      0.008024     -0.000427
     -1.73626      0.71610      5.87671        -0.005700     -0.001057      0.002519
      1.40857     -0.41997      7.84239         0.005895     -0.007541     -0.003369
     -4.85092      5.16094      7.45988         0.001515      0.014529      0.000467
      1.55882      5.81597      4.18349         0.005700      0.001057     -0.002519
      1.40918      1.80444      0.95348         0.001340     -0.008024      0.000427
      4.67347      1.37113      2.60031        -0.001515     -0.014529     -0.000467
     -1.58602      6.95204      2.21780        -0.005895      0.007541      0.003369
 -----------------------------------------------------------------------------------
    total drift:                               -0.000000      0.000000      0.000000
```

The levels, in eV, are:

```
on the mesh  k = 0.3333 0.0000 0.5000  highest filled 2.6915  lowest empty 5.4853
on the mesh  k = 0.3333 0.5000 0.0000  highest filled 2.6239  lowest empty 5.3138
```

The gap is 5.3138 − 2.6915 = 2.6223 eV.

Step 7:

```
point 1
DAV:  12    -0.450812139695E+03    0.16030E-05   -0.13201E-06  2072   0.271E-02
   1 F= -.45081214E+03 E0= -.45081214E+03  d E =-.440336E-14
  in kB       7.13712    -1.74856    -3.39986     3.86545     0.08795    97.44513
  largest force 819.1 meV/Å
point 2
DAV:  11    -0.451133815368E+03   -0.16018E-05   -0.51518E-06  2568   0.468E-02
   1 F= -.45113382E+03 E0= -.45113382E+03  d E =-.446774E-18
  in kB       0.05664     0.94709    -0.10685    -0.42718     0.41545    68.62116
  largest force 111.5 meV/Å
point 3
DAV:  14    -0.451166442916E+03   -0.86602E-06   -0.12788E-06  2000   0.224E-02
   1 F= -.45116644E+03 E0= -.45116644E+03  d E =-.408941E-13
  in kB      -1.42078     1.23798    -1.04800    -1.44204    -0.39497    63.88804
  largest force 43.7 meV/Å
point 4
DAV:  15    -0.451194867166E+03   -0.14743E-05   -0.16809E-06  2000   0.308E-02
   1 F= -.45119487E+03 E0= -.45119487E+03  d E =-.123706E-28
  in kB      -2.13673     1.63599    -1.65773    -1.76272    -0.97451    60.80939
  largest force 51.7 meV/Å
point 5
DAV:  14    -0.451225124569E+03   -0.41783E-06   -0.15574E-06  1952   0.262E-02
   1 F= -.45122512E+03 E0= -.45122512E+03  d E =-.197208E-24
  in kB      -2.29981     1.95085    -1.88546    -1.78609    -1.52751    58.72499
  largest force 95.3 meV/Å
point 6
DAV:  18    -0.451260268146E+03   -0.96760E-06   -0.46601E-07  1808   0.133E-02
   1 F= -.45126027E+03 E0= -.45126027E+03  d E =-.507752E-21
  in kB      -2.43572     2.19843    -2.11474    -1.85428    -1.81307    57.05109
  largest force 102.7 meV/Å
point 7
DAV:  18    -0.451304800377E+03   -0.41706E-06   -0.50901E-07  1784   0.143E-02
   1 F= -.45130480E+03 E0= -.45130480E+03  d E =-.380905E-20
  in kB      -2.34299     2.80359    -1.98113    -2.09102    -2.27234    55.43656
  largest force 124.2 meV/Å
point 8
DAV:  14    -0.451361871120E+03    0.42320E-06   -0.14330E-06  1952   0.240E-02
   1 F= -.45136187E+03 E0= -.45136187E+03  d E =-.230724E-16
  in kB      -2.43629     3.54170    -2.00108    -2.46211    -2.67350    53.86889
  largest force 127.0 meV/Å
point 9
DAV:  18    -0.451430768094E+03    0.51768E-06   -0.58984E-07  1736   0.156E-02
   1 F= -.45143077E+03 E0= -.45143077E+03  d E =-.328189E-15
  in kB      -2.46740     4.26352    -1.98129    -2.87756    -3.13932    52.26883
  largest force 151.9 meV/Å
point 10
DAV:  18    -0.451504178132E+03   -0.88072E-06   -0.66956E-07  1752   0.157E-02
   1 F= -.45150418E+03 E0= -.45150418E+03  d E =-.129076E-14
  in kB      -2.57571     4.88665    -2.05586    -3.24684    -3.54443    50.70336
  largest force 172.2 meV/Å
point 11
DAV:  14    -0.451593033592E+03    0.13406E-05   -0.13303E-06  1992   0.222E-02
   1 F= -.45159303E+03 E0= -.45159303E+03  d E =-.225262E-14
  in kB      -2.62199     5.52606    -2.07366    -3.65556    -4.00899    48.99307
  largest force 216.2 meV/Å
point 12
DAV:  19    -0.451679202212E+03   -0.36793E-06   -0.58400E-07  1712   0.131E-02
   1 F= -.45167920E+03 E0= -.45167920E+03  d E =-.250580E-14
  in kB      -2.72008     5.93067    -2.19810    -3.90199    -4.34700    47.53622
  largest force 240.9 meV/Å
point 13
DAV:  14    -0.451775794268E+03    0.12249E-05   -0.16085E-06  2184   0.261E-02
   1 F= -.45177579E+03 E0= -.45177579E+03  d E =-.509100E-15
  in kB      -2.79734     6.26441    -2.28690    -4.18066    -4.62713    46.08584
  largest force 283.2 meV/Å
point 14
DAV:  16    -0.451879013320E+03   -0.10624E-05   -0.90489E-07  1872   0.198E-02
   1 F= -.45187901E+03 E0= -.45187901E+03  d E =-.782476E-15
  in kB      -3.02038     6.39274    -2.42815    -4.32891    -4.81698    44.83454
  largest force 301.9 meV/Å
point 15
DAV:  18    -0.451987554219E+03   -0.28043E-06   -0.64420E-07  1784   0.163E-02
   1 F= -.45198755E+03 E0= -.45198755E+03  d E =-.264521E-13
  in kB      -3.26733     6.53340    -2.56547    -4.48601    -4.93476    43.77790
  largest force 317.7 meV/Å
point 16
DAV:  18    -0.452102006012E+03   -0.13012E-05   -0.68206E-07  1848   0.167E-02
   1 F= -.45210201E+03 E0= -.45210201E+03  d E =-.344289E-11
  in kB      -3.87812     6.35524    -2.82528    -4.62852    -4.94296    43.20905
  largest force 296.0 meV/Å
point 17
DAV:  15    -0.452204720829E+03   -0.18209E-05   -0.94037E-07  1912   0.189E-02
   1 F= -.45220472E+03 E0= -.45220472E+03  d E =-.225215E-31
  in kB      -4.45547     6.21182    -2.85385    -4.69594    -4.86676    43.09205
  largest force 288.3 meV/Å
point 18
DAV:  18    -0.452314915863E+03    0.10038E-05   -0.64793E-07  1808   0.158E-02
   1 F= -.45231492E+03 E0= -.45231492E+03  d E =-.521893E-29
  in kB      -4.89398     6.72769    -2.73957    -4.99406    -4.50276    43.31583
  largest force 277.2 meV/Å
```

The last point's cell, positions and forces are:

```
  volume of cell :      760.30
      direct lattice vectors                 reciprocal lattice vectors
     8.015330974 -1.442214840  0.011022562     0.131263952  0.036857442  0.093656417
    -2.834092433 10.233653945 -0.055224584     0.018492206  0.102993505  0.028814534
    -6.526434029 -1.558925436  9.760607456    -0.000043608  0.000541105  0.102509904

 POSITION                                       TOTAL-FORCE (eV/Angst)
 -----------------------------------------------------------------------------------
     -6.57173      4.68136      8.50041         0.006026      0.013298     -0.061656
      1.67342      3.62405      5.81136         0.067329      0.026284      0.029330
     -4.07790      4.36528      9.00794         0.177477      0.140110     -0.004701
     -3.77252      4.75503      6.50007        -0.002531     -0.050916     -0.272431
     -1.10406      4.34459      7.32874        -0.061535     -0.017760      0.033039
     -0.59199      1.22479      8.16857        -0.080741     -0.007485     -0.007135
     -3.25206      1.71034      7.44521         0.029111      0.000325      0.008020
     -6.11579      2.38507      9.61491        -0.037581      0.138389     -0.139185
     -1.02113      2.37574      5.46016         0.031771      0.009898      0.007879
      4.77060      4.84745      0.10149         0.037581     -0.138389      0.139185
     -0.32406      4.85677      4.25624        -0.031771     -0.009898     -0.007879
     -0.75321      6.00772      1.54784         0.080741      0.007485      0.007135
      1.90686      5.52218      2.27119        -0.029111     -0.000325     -0.008020
      5.22653      2.55115      1.21600        -0.006026     -0.013298      0.061656
      2.42733      2.47748      3.21633         0.002531      0.050916      0.272431
     -0.24113      2.88792      2.38767         0.061535      0.017760     -0.033039
     -3.01861      3.60847      3.90505        -0.067329     -0.026284     -0.029330
      2.73270      2.86724      0.70847        -0.177477     -0.140110      0.004701
     -1.41705      5.11683     -0.02761        -0.000000     -0.000000      0.000000
      0.14183      2.79066      7.02237        -0.010709      0.000755     -0.032126
     -1.87506      4.35383      5.53566        -0.024412      0.007586      0.009628
     -4.81288      2.78065      7.97810        -0.043197     -0.083315     -0.007926
     -2.33790      1.42089      9.13474        -0.101207     -0.040354     -0.110981
     -4.68026      4.33736      4.85269        -0.000000     -0.000000      0.000000
      3.46769      4.45187      1.73830         0.043197      0.083315      0.007926
      0.99271      5.81163      0.58166         0.101207      0.040354      0.110981
     -1.48702      4.44186      2.69403         0.010709     -0.000755      0.032126
      0.52986      2.87868      4.18075         0.024412     -0.007586     -0.009628
      1.78080      0.57480      6.09934        -0.109259     -0.001086     -0.040891
     -1.60612     -1.00949      6.13072         0.051918      0.048497      0.063489
     -3.12599      6.65771      3.61707         0.109259      0.001086      0.040891
      0.26092      8.24200      3.58568        -0.051918     -0.048497     -0.063489
     -2.13146      4.93728      8.85246         0.027936      0.141536      0.046500
     -2.62797      1.19853      5.63170        -0.114600      0.079504      0.069989
      0.25317     -0.48760      7.60211        -0.095165     -0.026668     -0.137724
     -5.27995      5.78301      7.38881         0.018204     -0.015384     -0.012534
      1.28278      6.03399      4.08471         0.114600     -0.079504     -0.069989
      0.78626      2.29524      0.86395        -0.027936     -0.141536     -0.046500
      3.93475      1.44951      2.32760        -0.018204      0.015384      0.012534
     -1.59836      7.72011      2.11430         0.095165      0.026668      0.137724
 -----------------------------------------------------------------------------------
    total drift:                                0.000000     -0.000000     -0.000000
```

The levels, in eV, are:

```
on the mesh  k = 0.0000 0.0000 0.0000  highest filled 1.8388  lowest empty 4.7711
on the mesh  k = 0.3333 0.5000 0.0000  highest filled 1.7655  lowest empty 4.6479
```

The gap is 4.6479 − 1.8388 = 2.8091 eV.

The table follows the longest of each kind of bond that the unstrained crystal has, which are the contacts within 1.2 times an atom's nearest distance and under 1 Å longer than the sum of the covalent radii, or else under 1.1 times that sum, counting only a cation's distances to anions. Together, the steps are:

| strain (%) | stress (GPa) | energy (meV/atom) | volume (Å³/atom) | space group | gap on the mesh (eV) | longest Mg–O (Å) | longest Sb–O (Å) | longest Sb–S (Å) |
| --- | --- | --- | --- | --- | --- | --- | --- | --- |
| 0.00 | 0.001 | 0.00 | 16.112 | P-1 | 2.749 | 2.276 | 2.012 | 2.587 |
| 5.33 | 1.755 | 4.78 | 16.112 | P-1 | 2.692 | 2.301 | 2.010 | 2.603 |
| 10.66 | 3.360 | 18.63 | 16.171 | P-1 | 2.630 | 2.360 | 2.005 | 2.616 |
| 16.01 | 4.593 | 40.58 | 16.384 | P-1 | 2.584 | 2.561 | 2.016 | 2.599 |
| 21.31 | 5.449 | 67.44 | 16.456 | P-1 | 2.536 | 3.239 | 2.035 | 2.601 |
| 26.53 | 6.110 | 99.62 | 16.379 | P-1 | 2.531 | 3.705 | 2.069 | 2.568 |
| 32.00 | 6.425 | 134.97 | 17.083 | P-1 | 2.622 | 3.771 | 2.076 | 2.551 |
| 37.07 | 4.332 | 143.42 | 19.008 | P-1 | 2.809 | 3.422 | 2.041 | 2.484 |

At step 7 the atoms were still moving when the relaxation stopped, with a force of 277 meV/Å, so that row is no relaxed state. In the relaxed steps the other five stresses stay within 0.107 GPa of the unstrained cell's. The first step's rise in stress over its strain is 32.9 GPa, where the elastic tensor, calculated separately, gives 34.0 for a very small one. The work of a step is the mean of stress times volume at its two ends, times its logarithmic strain, summed over the components. Up to step 6 that comes to 134.3 meV per atom, against a rise in energy of 135.0.

The stress was at its highest in the last relaxed step, and the next step did not settle, so that stress, 6.43 GPa at a strain of 32.0%, is only a lower bound on this path's strength. By the last relaxed step a new bond has formed, Mg–O, from 3.12 Å at rest to 2.13, so the structure is rearranging and not only stretching. A contact that was no bond at rest counts as a new one once it comes from beyond 1.25 to within 1.15 times its atom's nearest distance at rest, or from beyond 1.5 to within 1.2, if it is then under 1 Å longer than the sum of the covalent radii.

### All the loads

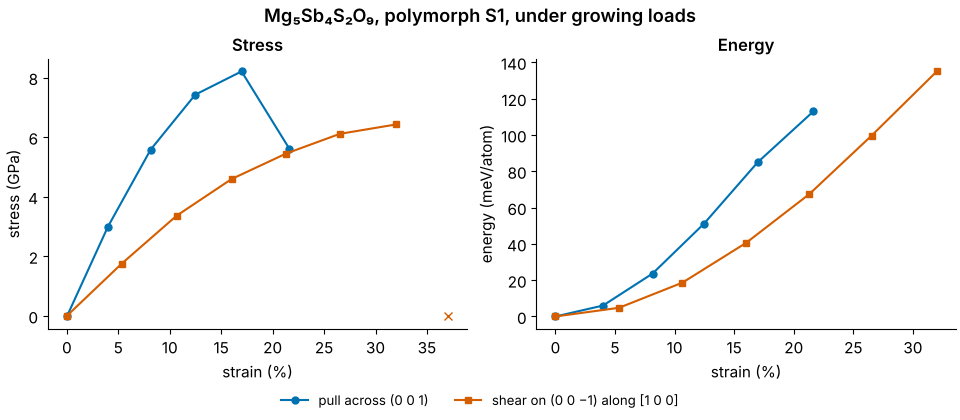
The stress (left) and the energy (right) of polymorph S1 along each load, with the other strains and the atoms relaxed at every step. A curve's peak, which lies near its highest point, is its ideal strength. A curve that ends without a peak gives only a lower bound on its strength. A cross at zero stress marks the strain of a further step, which isn't drawn since its atoms didn't settle.

In the shear on (0 0 −1) along [1 0 0], the atoms were still moving when the last step stopped, with a force of 277 meV/Å. By then the volume had changed by +11.3% in that step and one Mg–O contact had come from 3.12 Å at rest to a bond's 2.13, so the structure may have been changing into another. These strengths are for a perfect crystal at 0 K, with its symmetry kept, and along these loads alone. The weakest direction may be another, and vibrations and flaws would lower them all. Their ranges come from the steps' size alone, and leave out the k-mesh and the functional's error.

## Vibrations at the zone centre, in DFT: polymorph S1 of Mg5Sb4S2O9

### The relaxed cell

Frequencies are curvatures of the energy at its minimum, and a low one moves a lot with a small error in the structure. So the cell and the atoms were relaxed again with the settings that give the forces: r²SCAN+rVV10 in our DFT code, with projector-augmented waves up to 500 eV and a mesh of 3×3×3 k-points through Γ. All the runs here are without spin polarisation or spin–orbit coupling. Our DFT code's steps follow, between which the energy can also shift slightly as the basis follows the cell. The aim was forces under 0.004 eV/Å and stresses under 0.01 GPa.

| Step | Energy above the lowest (meV/atom) | Largest force component (eV/Å) | Pressure (GPa) |
| --- | --- | --- | --- |
| 1 | 0.135 | 0.1355 | -0.086 |
| 2 | 0.060 | 0.0920 | 0.213 |
| 3 | 0.010 | 0.0149 | 0.009 |
| 4 | 0.001 | 0.0086 | -0.009 |
| 5 | 0.000 | 0.0022 | -0.003 |

The volume went from 16.155 to 16.154 Å³ per atom. The total energy at rest is -2127.9844 eV per atom, which compares only with runs of the same build and settings. The space group is P-1 and the point group -1. The gap on this mesh is 2.77 eV. The primitive cell that it returned, averaged over that symmetry, has these vectors, as rows in Å. They fix the Cartesian axes x, y and z of every tensor below:

```
 7.9785   0.0005  -0.0005
-1.4113   7.9535   0.0008
-3.1239  -2.1457  10.1823
```

| Atom | Fractional coordinates in the primitive cell |
| --- | --- |
| O1 | 0.04757 0.61059 0.84178 |
| O2 | 0.87832 0.64140 0.59644 |
| O3 | 0.45076 0.63652 0.93978 |
| O4 | 0.22530 0.60719 0.65821 |
| O5 | 0.65282 0.64219 0.78094 |
| O6 | 0.78753 0.33881 0.85074 |
| O7 | 0.37249 0.30705 0.75888 |
| O8 | 0.18866 0.36847 0.96433 |
| O9 | 0.53155 0.37489 0.56817 |
| O10 | 0.81134 0.63153 0.03567 |
| O11 | 0.46845 0.62511 0.43183 |
| O12 | 0.21247 0.66119 0.14926 |
| O13 | 0.62751 0.69295 0.24112 |
| O14 | 0.95243 0.38941 0.15822 |
| O15 | 0.77470 0.39281 0.34179 |
| O16 | 0.34718 0.35781 0.21906 |
| O17 | 0.12168 0.35860 0.40356 |
| O18 | 0.54924 0.36348 0.06022 |
| Mg1 | 0.00000 0.50000 0.00000 |
| Mg2 | 0.78705 0.48564 0.70799 |
| Mg3 | 0.45506 0.61627 0.61386 |
| Mg4 | 0.22115 0.45949 0.80435 |
| Mg5 | 0.59291 0.42228 0.90067 |
| Mg6 | 0.00000 0.50000 0.50000 |
| Mg7 | 0.77885 0.54051 0.19565 |
| Mg8 | 0.40709 0.57772 0.09933 |
| Mg9 | 0.21295 0.51436 0.29201 |
| Mg10 | 0.54494 0.38373 0.38614 |
| S1 | 0.93106 0.23077 0.61676 |
| S2 | 0.53053 0.97205 0.67605 |
| S3 | 0.06894 0.76923 0.38324 |
| S4 | 0.46947 0.02795 0.32395 |
| Sb1 | 0.67486 0.78731 0.94741 |
| Sb2 | 0.34604 0.18599 0.58463 |
| Sb3 | 0.84517 0.12215 0.78877 |
| Sb4 | 0.10218 0.77284 0.73363 |
| Sb5 | 0.65396 0.81401 0.41537 |
| Sb6 | 0.32514 0.21269 0.05259 |
| Sb7 | 0.89782 0.22716 0.26637 |
| Sb8 | 0.15483 0.87785 0.21123 |

### Displaced cells and force constants

Each atom that symmetry doesn't relate to an earlier one was moved by 0.015 Å, in as many directions as its site's symmetry needs, and in both senses unless symmetry turns one into the other. That takes 120 cells, where there would be 240 without symmetry. Our DFT code returned these energies in eV (at zero smearing) and forces along x, y and z in eV/Å, with the shifts in Å:

```
at rest; energy -85119.377488
O1 0.00050 0.00068 -0.00071
O2 -0.00067 0.00019 -0.00073
O3 0.00219 0.00156 -0.00029
O4 -0.00031 -0.00003 -0.00013
O5 0.00005 0.00086 -0.00131
O6 0.00163 -0.00047 0.00050
O7 0.00097 0.00094 -0.00010
O8 -0.00050 0.00015 -0.00067
O9 -0.00068 0.00116 -0.00060
O10 0.00050 -0.00015 0.00067
O11 0.00068 -0.00116 0.00060
O12 -0.00163 0.00047 -0.00050
O13 -0.00097 -0.00094 0.00010
O14 -0.00050 -0.00068 0.00071
O15 0.00031 0.00003 0.00013
O16 -0.00005 -0.00086 0.00131
O17 0.00067 -0.00019 0.00073
O18 -0.00219 -0.00156 0.00029
Mg1 0.00000 0.00000 0.00000
Mg2 0.00040 -0.00217 0.00022
Mg3 0.00024 -0.00056 -0.00016
Mg4 -0.00061 -0.00110 0.00007
Mg5 0.00039 -0.00043 -0.00039
Mg6 0.00000 0.00000 0.00000
Mg7 0.00061 0.00110 -0.00007
Mg8 -0.00039 0.00043 0.00039
Mg9 -0.00040 0.00217 -0.00022
Mg10 -0.00024 0.00056 0.00016
S1 0.00034 0.00061 0.00087
S2 0.00009 -0.00074 -0.00009
S3 -0.00034 -0.00061 -0.00087
S4 -0.00009 0.00074 0.00009
Sb1 -0.00037 -0.00196 -0.00054
Sb2 -0.00118 -0.00035 0.00099
Sb3 -0.00069 0.00145 -0.00106
Sb4 0.00074 0.00035 0.00205
Sb5 0.00118 0.00035 -0.00099
Sb6 0.00037 0.00196 0.00054
Sb7 -0.00074 -0.00035 -0.00205
Sb8 0.00069 -0.00145 0.00106

O1 moved by 0.01500 0.00000 0.00000; energy -85119.376399
O1 -0.14585 -0.04080 0.03859
O2 -0.01034 -0.01093 0.01160
O3 0.02269 0.00584 0.00508
O4 0.01609 0.01068 -0.02206
O5 0.01913 -0.00263 -0.00007
O6 0.00755 0.02108 0.00082
O7 0.00428 -0.00066 -0.00137
O8 -0.00004 -0.00964 0.00479
O9 0.00111 0.00199 0.00103
O10 0.01076 -0.00057 -0.00517
O11 0.00141 -0.00086 0.00054
O12 -0.00372 0.00018 -0.00060
O13 -0.00034 -0.00089 0.00004
O14 -0.00070 0.00031 -0.00066
O15 0.00031 0.00016 0.00016
O16 0.00002 -0.00072 0.00236
O17 0.00021 -0.00144 -0.00091
O18 -0.00052 -0.00116 0.00038
Mg1 0.01122 -0.00173 0.00179
Mg2 0.01349 -0.00423 -0.00178
Mg3 -0.00617 -0.00071 -0.00243
Mg4 0.03040 -0.00979 -0.00618
Mg5 -0.00565 -0.00102 0.00070
Mg6 0.00369 0.00088 0.00328
Mg7 -0.00013 0.00017 0.00127
Mg8 -0.00143 0.00173 -0.00362
Mg9 -0.00020 0.00207 0.00032
Mg10 -0.00042 0.00071 -0.00031
S1 -0.00253 -0.00107 0.00148
S2 0.00100 -0.00037 0.00126
S3 -0.00021 0.00015 -0.00220
S4 -0.00033 0.00057 0.00020
Sb1 -0.01438 -0.00123 0.00443
Sb2 -0.00330 -0.00021 0.00190
Sb3 0.00439 -0.00286 -0.00449
Sb4 0.04802 0.04562 -0.02947
Sb5 0.00075 0.00043 -0.00129
Sb6 -0.00136 0.00250 -0.00095
Sb7 -0.00043 -0.00047 -0.00128
Sb8 0.00152 -0.00108 0.00285

O1 moved by -0.01500 0.00000 0.00000; energy -85119.376390
O1 0.14572 0.04506 -0.03760
O2 0.00911 0.01118 -0.01292
O3 -0.01799 -0.00272 -0.00550
O4 -0.01640 -0.01055 0.02117
O5 -0.01939 0.00439 -0.00265
O6 -0.00431 -0.02225 0.00018
O7 -0.00234 0.00251 0.00115
O8 -0.00105 0.00997 -0.00615
O9 -0.00248 0.00032 -0.00226
O10 -0.00981 0.00022 0.00666
O11 -0.00002 -0.00145 0.00065
O12 0.00046 0.00076 -0.00045
O13 -0.00160 -0.00100 0.00019
O14 -0.00029 -0.00168 0.00209
O15 0.00029 -0.00008 0.00011
O16 -0.00012 -0.00100 0.00026
O17 0.00112 0.00105 0.00237
O18 -0.00388 -0.00199 0.00021
Mg1 -0.01126 0.00151 -0.00152
Mg2 -0.01407 -0.00082 0.00087
Mg3 0.00665 -0.00043 0.00216
Mg4 -0.02877 0.00556 0.00557
Mg5 0.00642 0.00024 -0.00149
Mg6 -0.00362 -0.00090 -0.00329
Mg7 0.00134 0.00205 -0.00144
Mg8 0.00070 -0.00085 0.00437
Mg9 -0.00060 0.00227 -0.00076
Mg10 -0.00008 0.00042 0.00063
S1 0.00322 0.00240 0.00030
S2 -0.00083 -0.00111 -0.00145
S3 -0.00048 -0.00137 0.00047
S4 0.00015 0.00090 -0.00002
Sb1 0.01367 -0.00278 -0.00557
Sb2 0.00095 -0.00047 0.00010
Sb3 -0.00580 0.00572 0.00242
Sb4 -0.04711 -0.04475 0.03342
Sb5 0.00159 0.00028 -0.00074
Sb6 0.00212 0.00143 0.00203
Sb7 -0.00103 -0.00023 -0.00284
Sb8 -0.00018 -0.00181 -0.00073

O1 moved by -0.00262 0.01477 0.00000; energy -85119.375884
O1 -0.01908 -0.22185 0.11604
O2 -0.00711 -0.01046 -0.01862
O3 -0.00250 -0.00320 -0.00026
O4 0.00473 -0.01786 0.00120
O5 -0.00405 -0.00100 0.00044
O6 0.01497 0.02140 0.00102
O7 -0.00025 0.00206 0.00280
O8 -0.01538 0.02824 -0.01642
O9 -0.00044 -0.00025 0.00012
O10 0.00175 -0.00314 -0.00020
O11 0.00068 -0.00055 -0.00061
O12 -0.00039 -0.00291 -0.00522
O13 -0.00129 -0.00156 -0.00101
O14 0.00052 0.00027 -0.00199
O15 0.00103 -0.00165 -0.00203
O16 -0.00036 -0.00026 -0.00229
O17 0.00039 -0.00128 -0.00084
O18 -0.00397 -0.00227 -0.00079
Mg1 -0.00367 0.00857 0.00461
Mg2 -0.00492 0.01214 -0.00732
Mg3 -0.00187 -0.00089 0.00067
Mg4 -0.00704 0.01677 -0.00217
Mg5 -0.00184 0.00165 -0.00094
Mg6 -0.00173 0.00532 0.00265
Mg7 0.00097 0.00209 0.00182
Mg8 0.00232 0.00259 0.00444
Mg9 -0.00111 0.00298 0.00174
Mg10 0.00086 0.00176 0.00213
S1 -0.00080 0.01126 0.01088
S2 0.00411 0.00183 0.00167
S3 0.00089 0.00067 -0.00396
S4 -0.00069 0.00159 -0.00118
Sb1 0.00216 -0.00088 -0.00396
Sb2 -0.00176 -0.00200 0.00048
Sb3 -0.00008 -0.01214 -0.00449
Sb4 0.03947 0.17056 -0.08594
Sb5 0.00362 -0.00248 0.00211
Sb6 0.00462 -0.00386 0.00434
Sb7 -0.00099 -0.00068 -0.00102
Sb8 -0.00176 -0.00056 0.00211

O1 moved by 0.00262 -0.01477 0.00000; energy -85119.375886
O1 0.01458 0.21828 -0.11093
O2 0.00571 0.01051 0.01717
O3 0.00675 0.00631 -0.00036
O4 -0.00540 0.01744 -0.00129
O5 0.00425 0.00265 -0.00303
O6 -0.01200 -0.02247 0.00000
O7 0.00221 -0.00015 -0.00299
O8 0.01461 -0.02832 0.01538
O9 -0.00091 0.00260 -0.00131
O10 -0.00066 0.00284 0.00146
O11 0.00068 -0.00177 0.00181
O12 -0.00286 0.00385 0.00408
O13 -0.00064 -0.00033 0.00117
O14 -0.00151 -0.00162 0.00341
O15 -0.00041 0.00171 0.00227
O16 0.00025 -0.00144 0.00495
O17 0.00094 0.00091 0.00230
O18 -0.00038 -0.00081 0.00138
Mg1 0.00328 -0.00919 -0.00377
Mg2 0.00554 -0.01659 0.00758
Mg3 0.00235 -0.00024 -0.00102
Mg4 0.00808 -0.02017 0.00179
Mg5 0.00259 -0.00257 0.00014
Mg6 0.00173 -0.00533 -0.00266
Mg7 0.00024 0.00008 -0.00193
Mg8 -0.00306 -0.00179 -0.00362
Mg9 0.00031 0.00135 -0.00218
Mg10 -0.00134 -0.00062 -0.00180
S1 0.00147 -0.01010 -0.00925
S2 -0.00391 -0.00333 -0.00183
S3 -0.00156 -0.00189 0.00219
S4 0.00051 -0.00012 0.00135
Sb1 -0.00290 -0.00294 0.00289
Sb2 -0.00065 0.00126 0.00153
Sb3 -0.00123 0.01502 0.00236
Sb4 -0.03413 -0.16167 0.08310
Sb5 -0.00126 0.00320 -0.00408
Sb6 -0.00388 0.00773 -0.00327
Sb7 -0.00049 -0.00001 -0.00307
Sb8 0.00311 -0.00227 0.00007

O1 moved by -0.00431 -0.00296 0.01406; energy -85119.375455
O1 0.08553 0.16900 -0.22530
O2 0.01086 -0.01242 0.03550
O3 0.00515 0.00247 -0.00356
O4 -0.02531 -0.00489 0.01868
O5 -0.00376 0.00165 -0.00839
O6 -0.00484 -0.01916 -0.00540
O7 -0.00040 0.00125 -0.00243
O8 0.01031 -0.01948 0.00493
O9 0.00001 0.00247 -0.00080
O10 -0.01078 0.00136 0.00665
O11 0.00134 -0.00175 0.00344
O12 -0.00248 0.00256 0.01707
O13 -0.00107 0.00014 0.00403
O14 -0.00192 -0.00401 0.00424
O15 -0.00085 0.00183 0.00383
O16 0.00039 -0.00156 0.00429
O17 0.00100 0.00136 0.00447
O18 -0.00146 -0.00185 0.00112
Mg1 -0.00304 0.00075 0.00990
Mg2 0.00111 -0.00437 0.02313
Mg3 0.00607 -0.00029 0.00069
Mg4 -0.01592 0.00043 0.01962
Mg5 0.00307 0.00109 0.00235
Mg6 0.00178 -0.00392 -0.00877
Mg7 0.00130 0.00205 -0.00390
Mg8 -0.00608 0.00193 -0.00412
Mg9 0.00016 0.00376 -0.00445
Mg10 -0.00157 -0.00092 -0.00304
S1 0.00169 0.00812 0.00023
S2 -0.00225 -0.00183 -0.00208
S3 -0.00245 -0.00347 0.00455
S4 0.00336 -0.00020 0.00350
Sb1 0.00562 -0.00721 0.00325
Sb2 0.00016 -0.00084 0.00039
Sb3 -0.00482 0.00743 0.00696
Sb4 -0.04869 -0.12208 0.11370
Sb5 -0.00326 0.00435 -0.00844
Sb6 -0.00198 0.00412 -0.00223
Sb7 -0.00016 -0.00003 -0.00545
Sb8 0.00416 -0.00785 -0.00817

O1 moved by 0.00431 0.00296 -0.01406; energy -85119.375451
O1 -0.08670 -0.17585 0.22821
O2 -0.01256 0.01324 -0.03782
O3 -0.00089 0.00063 0.00289
O4 0.02534 0.00504 -0.01941
O5 0.00397 0.00004 0.00574
O6 0.00809 0.01820 0.00629
O7 0.00231 0.00066 0.00225
O8 -0.01124 0.01970 -0.00635
O9 -0.00136 -0.00016 -0.00038
O10 0.01157 -0.00166 -0.00525
O11 0.00003 -0.00057 -0.00223
O12 -0.00075 -0.00163 -0.01779
O13 -0.00086 -0.00203 -0.00384
O14 0.00092 0.00261 -0.00281
O15 0.00146 -0.00178 -0.00356
O16 -0.00049 -0.00016 -0.00168
O17 0.00033 -0.00175 -0.00299
O18 -0.00292 -0.00126 -0.00055
Mg1 0.00195 -0.00269 -0.00754
Mg2 -0.00072 -0.00018 -0.02280
Mg3 -0.00560 -0.00084 -0.00106
Mg4 0.01495 -0.00288 -0.01931
Mg5 -0.00229 -0.00195 -0.00310
Mg6 -0.00176 0.00396 0.00874
Mg7 -0.00007 0.00015 0.00376
Mg8 0.00525 -0.00106 0.00494
Mg9 -0.00096 0.00061 0.00399
Mg10 0.00109 0.00207 0.00335
S1 -0.00101 -0.00685 0.00158
S2 0.00243 0.00035 0.00191
S3 0.00174 0.00224 -0.00626
S4 -0.00355 0.00170 -0.00332
Sb1 -0.00627 0.00329 -0.00424
Sb2 -0.00252 0.00015 0.00155
Sb3 0.00343 -0.00458 -0.00906
Sb4 0.05333 0.13293 -0.11520
Sb5 0.00566 -0.00369 0.00647
Sb6 0.00274 -0.00026 0.00335
Sb7 -0.00132 -0.00067 0.00132
Sb8 -0.00275 0.00490 0.01020

O2 moved by 0.01500 0.00000 0.00000; energy -85119.375924
O1 -0.00932 -0.00753 0.00692
O2 -0.20883 -0.03032 -0.04711
O3 0.00685 0.00203 0.00095
O4 0.03977 -0.00346 0.01232
O5 0.01276 0.00132 -0.01514
O6 -0.00017 0.00069 -0.00067
O7 0.00343 -0.00078 -0.00173
O8 0.00031 -0.00115 0.00029
O9 0.01025 0.01195 -0.00027
O10 -0.00042 0.00070 0.00002
O11 0.00772 -0.00325 0.00552
O12 -0.00041 0.00010 0.00054
O13 -0.00218 0.00136 0.00338
O14 -0.00095 -0.00105 0.00085
O15 -0.00411 0.00109 0.00137
O16 0.00029 -0.00021 0.00404
O17 0.00235 -0.00231 -0.00204
O18 -0.00165 -0.00054 0.00090
Mg1 0.00192 0.00202 -0.00238
Mg2 0.01955 0.00571 -0.00507
Mg3 -0.01741 -0.00184 0.00315
Mg4 -0.00203 0.00526 -0.00423
Mg5 -0.00046 -0.00196 0.00063
Mg6 0.05501 -0.02317 -0.02070
Mg7 0.00193 0.00075 -0.00024
Mg8 -0.00147 0.00026 -0.00171
Mg9 -0.00286 0.00162 -0.00133
Mg10 -0.00233 -0.00386 -0.00707
S1 -0.00175 -0.00290 0.00071
S2 0.00097 -0.00076 -0.00066
S3 0.00352 0.00489 -0.00690
S4 0.00692 -0.00186 0.00440
Sb1 -0.00342 -0.00064 0.00364
Sb2 -0.00553 -0.00291 0.00398
Sb3 0.00073 0.00211 -0.00065
Sb4 0.09636 0.04369 0.07742
Sb5 -0.00317 0.00825 -0.01125
Sb6 -0.00011 0.00105 -0.00167
Sb7 0.00072 0.00042 -0.00122
Sb8 -0.00278 -0.00479 0.00100

O2 moved by -0.01500 0.00000 0.00000; energy -85119.375974
O1 0.01012 0.00893 -0.00861
O2 0.20149 0.03128 0.04214
O3 -0.00252 0.00108 -0.00151
O4 -0.03916 0.00321 -0.01204
O5 -0.01277 0.00035 0.01277
O6 0.00345 -0.00161 0.00167
O7 -0.00151 0.00263 0.00155
O8 -0.00133 0.00149 -0.00165
O9 -0.01171 -0.00979 -0.00095
O10 0.00144 -0.00102 0.00134
O11 -0.00653 0.00099 -0.00448
O12 -0.00285 0.00083 -0.00158
O13 0.00025 -0.00326 -0.00322
O14 -0.00004 -0.00032 0.00057
O15 0.00471 -0.00098 -0.00103
O16 -0.00039 -0.00152 -0.00145
O17 -0.00103 0.00191 0.00350
O18 -0.00273 -0.00258 -0.00032
Mg1 -0.00196 -0.00206 0.00243
Mg2 -0.01904 -0.01092 0.00613
Mg3 0.01801 0.00072 -0.00348
Mg4 0.00092 -0.00744 0.00432
Mg5 0.00122 0.00112 -0.00144
Mg6 -0.05223 0.02097 0.01832
Mg7 -0.00072 0.00147 0.00010
Mg8 0.00071 0.00060 0.00252
Mg9 0.00208 0.00274 0.00092
Mg10 0.00183 0.00505 0.00746
S1 0.00242 0.00425 0.00100
S2 -0.00079 -0.00071 0.00049
S3 -0.00419 -0.00609 0.00512
S4 -0.00712 0.00335 -0.00424
Sb1 0.00269 -0.00330 -0.00476
Sb2 0.00318 0.00224 -0.00200
Sb3 -0.00215 0.00074 -0.00145
Sb4 -0.09210 -0.04028 -0.06854
Sb5 0.00552 -0.00772 0.00939
Sb6 0.00085 0.00286 0.00276
Sb7 -0.00217 -0.00113 -0.00288
Sb8 0.00414 0.00191 0.00112

O2 moved by -0.00262 0.01477 0.00000; energy -85119.376574
O1 -0.00875 -0.01024 -0.02152
O2 0.00427 -0.12283 -0.03221
O3 0.00321 0.00112 -0.00056
O4 -0.01409 -0.01132 -0.01059
O5 0.00018 -0.00223 -0.00274
O6 0.00195 -0.00016 -0.00154
O7 0.00102 0.00151 -0.00145
O8 -0.00139 0.00112 -0.00193
O9 0.00816 0.00763 0.00054
O10 0.00052 -0.00076 -0.00019
O11 0.00211 -0.00441 0.00221
O12 -0.00111 -0.00053 -0.00189
O13 0.00003 -0.00424 -0.00202
O14 -0.00164 -0.00193 0.00166
O15 -0.00296 0.00542 0.01204
O16 -0.00051 0.00082 0.00232
O17 -0.00170 0.00028 0.00187
O18 -0.00099 -0.00120 0.00062
Mg1 0.00041 0.00041 0.00086
Mg2 0.00487 0.02185 -0.00744
Mg3 -0.00045 0.00160 -0.00019
Mg4 0.00122 -0.00041 0.00277
Mg5 -0.00057 -0.00009 0.00074
Mg6 -0.02437 0.02536 0.01586
Mg7 0.00004 0.00360 -0.00133
Mg8 -0.00028 0.00078 0.00104
Mg9 0.00055 0.00360 -0.00092
Mg10 -0.00623 -0.00248 -0.00721
S1 -0.00109 0.01835 -0.00532
S2 0.00151 0.00099 0.00005
S3 0.00098 0.00046 -0.00237
S4 -0.00634 0.00457 -0.00328
Sb1 -0.00137 -0.00246 0.00024
Sb2 -0.00149 -0.00511 0.00209
Sb3 -0.00470 -0.00218 0.00204
Sb4 0.03913 0.07030 0.05729
Sb5 0.00568 0.00696 0.00291
Sb6 0.00029 -0.00130 0.00110
Sb7 0.00251 -0.00319 -0.00485
Sb8 0.00142 0.00030 0.00129

O2 moved by 0.00262 -0.01477 0.00000; energy -85119.376551
O1 0.00963 0.01171 0.02004
O2 -0.00677 0.12573 0.03061
O3 0.00116 0.00199 -0.00005
O4 0.01336 0.01133 0.01023
O5 0.00000 0.00394 0.00003
O6 0.00130 -0.00073 0.00256
O7 0.00090 0.00040 0.00127
O8 0.00038 -0.00077 0.00059
O9 -0.00963 -0.00533 -0.00173
O10 0.00049 0.00045 0.00152
O11 -0.00073 0.00207 -0.00097
O12 -0.00214 0.00146 0.00087
O13 -0.00194 0.00231 0.00217
O14 0.00066 0.00057 -0.00024
O15 0.00361 -0.00536 -0.01189
O16 0.00040 -0.00253 0.00029
O17 0.00304 -0.00065 -0.00040
O18 -0.00339 -0.00193 -0.00005
Mg1 -0.00044 -0.00046 -0.00083
Mg2 -0.00529 -0.02773 0.00932
Mg3 0.00095 -0.00273 -0.00017
Mg4 -0.00243 -0.00186 -0.00265
Mg5 0.00135 -0.00080 -0.00153
Mg6 0.02638 -0.02608 -0.01737
Mg7 0.00118 -0.00141 0.00119
Mg8 -0.00048 0.00006 -0.00024
Mg9 -0.00136 0.00073 0.00046
Mg10 0.00580 0.00360 0.00758
S1 0.00182 -0.01742 0.00714
S2 -0.00135 -0.00249 -0.00022
S3 -0.00167 -0.00172 0.00065
S4 0.00607 -0.00305 0.00341
Sb1 0.00064 -0.00142 -0.00127
Sb2 -0.00088 0.00440 -0.00012
Sb3 0.00340 0.00504 -0.00420
Sb4 -0.03705 -0.06984 -0.05258
Sb5 -0.00337 -0.00607 -0.00497
Sb6 0.00044 0.00522 -0.00002
Sb7 -0.00400 0.00249 0.00074
Sb8 -0.00002 -0.00316 0.00084

O2 moved by -0.00431 -0.00296 0.01406; energy -85119.376105
O1 0.01726 -0.00959 0.03848
O2 0.02133 -0.00047 -0.19019
O3 0.00288 0.00076 0.00284
O4 -0.00067 -0.00258 -0.01427
O5 -0.01220 0.00135 0.00886
O6 0.00103 -0.00378 0.00171
O7 0.00108 -0.00031 -0.00162
O8 0.00183 -0.00428 0.00275
O9 -0.00184 -0.00021 -0.00483
O10 0.00142 -0.00094 0.00565
O11 0.00268 -0.00004 -0.00052
O12 -0.00391 0.00307 0.00512
O13 -0.00103 -0.00002 0.00189
O14 -0.00165 -0.00208 0.00335
O15 -0.00402 0.00977 0.01203
O16 0.00006 -0.00082 0.00436
O17 -0.00199 0.00102 -0.00055
O18 -0.00181 -0.00224 0.00254
Mg1 0.00227 0.00465 -0.00806
Mg2 -0.01405 -0.02453 0.03480
Mg3 0.00215 -0.00094 0.00527
Mg4 -0.00557 0.00379 0.00142
Mg5 0.00138 0.00197 -0.00278
Mg6 -0.03114 0.01564 0.03075
Mg7 0.00066 0.00224 -0.00498
Mg8 -0.00072 0.00099 -0.00406
Mg9 0.00051 0.00104 -0.00115
Mg10 -0.00524 -0.00206 -0.00022
S1 0.00182 -0.00183 -0.00291
S2 0.00093 -0.00004 -0.00188
S3 -0.00521 -0.00813 0.00674
S4 0.00522 -0.00298 0.00352
Sb1 0.00012 -0.00476 -0.00850
Sb2 -0.00092 -0.00024 0.00537
Sb3 -0.00096 0.00192 -0.00039
Sb4 0.03059 0.02299 0.08551
Sb5 -0.00748 0.00353 -0.00485
Sb6 -0.00078 0.00312 -0.00375
Sb7 0.00372 -0.00143 -0.00333
Sb8 0.00225 -0.00353 -0.00409

O2 moved by 0.00431 0.00296 -0.01406; energy -85119.376133
O1 -0.01569 0.01070 -0.03889
O2 -0.02520 0.00439 0.18602
O3 0.00148 0.00237 -0.00344
O4 -0.00029 0.00248 0.01395
O5 0.01210 0.00032 -0.01141
O6 0.00226 0.00282 -0.00071
O7 0.00084 0.00221 0.00143
O8 -0.00283 0.00456 -0.00411
O9 0.00051 0.00257 0.00364
O10 -0.00043 0.00063 -0.00433
O11 -0.00135 -0.00229 0.00175
O12 0.00067 -0.00217 -0.00614
O13 -0.00091 -0.00185 -0.00167
O14 0.00067 0.00071 -0.00194
O15 0.00467 -0.00986 -0.01193
O16 -0.00017 -0.00090 -0.00176
O17 0.00334 -0.00139 0.00206
O18 -0.00257 -0.00088 -0.00197
Mg1 -0.00226 -0.00463 0.00810
Mg2 0.01323 0.01729 -0.03254
Mg3 -0.00163 -0.00018 -0.00563
Mg4 0.00435 -0.00603 -0.00120
Mg5 -0.00060 -0.00281 0.00202
Mg6 0.03323 -0.01726 -0.03174
Mg7 0.00056 -0.00003 0.00489
Mg8 -0.00007 -0.00012 0.00486
Mg9 -0.00132 0.00333 0.00070
Mg10 0.00478 0.00321 0.00052
S1 -0.00114 0.00321 0.00462
S2 -0.00076 -0.00145 0.00172
S3 0.00460 0.00702 -0.00860
S4 -0.00545 0.00452 -0.00338
Sb1 -0.00082 0.00083 0.00744
Sb2 -0.00145 -0.00048 -0.00343
Sb3 -0.00045 0.00099 -0.00169
Sb4 -0.02734 -0.02103 -0.08040
Sb5 0.00999 -0.00295 0.00290
Sb6 0.00152 0.00079 0.00486
Sb7 -0.00522 0.00072 -0.00080
Sb8 -0.00087 0.00065 0.00623

O3 moved by 0.01500 0.00000 0.00000; energy -85119.375485
O1 0.02067 -0.00041 0.00844
O2 0.00402 0.00206 0.00182
O3 -0.27103 -0.14754 0.01772
O4 -0.00058 -0.00147 0.00893
O5 0.02342 0.00474 -0.02673
O6 0.00525 -0.00217 -0.00039
O7 -0.00398 0.00072 0.00130
O8 0.01011 0.02234 -0.00344
O9 -0.00111 -0.00057 -0.00267
O10 0.03263 -0.00273 0.01461
O11 0.00049 -0.00107 -0.00058
O12 0.00912 -0.00037 -0.00657
O13 -0.00474 -0.00102 -0.00057
O14 0.00118 -0.00223 0.00169
O15 -0.00042 0.00073 0.00045
O16 -0.00035 -0.00024 -0.00110
O17 0.00121 0.00113 0.00158
O18 -0.00957 -0.00810 0.00176
Mg1 -0.01265 0.00149 0.00297
Mg2 -0.00790 -0.00001 0.00111
Mg3 0.00645 -0.00071 0.00452
Mg4 0.00976 -0.00313 -0.00335
Mg5 0.01011 0.00861 0.00123
Mg6 -0.00060 -0.00140 -0.00201
Mg7 0.00311 0.00481 -0.00530
Mg8 0.02074 0.00973 -0.01861
Mg9 -0.00168 0.00115 0.00118
Mg10 -0.00001 0.00037 0.00128
S1 0.00135 0.00303 0.00032
S2 -0.00074 0.00088 -0.00176
S3 0.00044 -0.00103 -0.00033
S4 0.00124 0.00041 -0.00030
Sb1 0.16320 0.10837 0.00963
Sb2 0.00054 -0.00059 0.00055
Sb3 -0.00324 -0.00070 -0.00103
Sb4 -0.00654 0.00718 -0.00873
Sb5 0.00078 0.00068 -0.00002
Sb6 0.00617 -0.00164 0.00471
Sb7 -0.00039 -0.00145 -0.00287
Sb8 -0.00647 0.00013 0.00054

O3 moved by -0.01500 0.00000 0.00000; energy -85119.375475
O1 -0.02001 0.00177 -0.01004
O2 -0.00534 -0.00169 -0.00334
O3 0.26436 0.14305 -0.01854
O4 0.00006 0.00138 -0.00915
O5 -0.02277 -0.00282 0.02346
O6 -0.00200 0.00120 0.00138
O7 0.00586 0.00134 -0.00128
O8 -0.01117 -0.02229 0.00213
O9 -0.00029 0.00286 0.00145
O10 -0.03066 0.00245 -0.01283
O11 0.00089 -0.00124 0.00177
O12 -0.01239 0.00129 0.00567
O13 0.00279 -0.00087 0.00059
O14 -0.00218 0.00082 -0.00026
O15 0.00102 -0.00066 -0.00021
O16 0.00027 -0.00147 0.00370
O17 0.00013 -0.00151 -0.00011
O18 0.00514 0.00523 -0.00127
Mg1 0.01264 -0.00141 -0.00297
Mg2 0.00870 -0.00430 -0.00064
Mg3 -0.00592 -0.00040 -0.00487
Mg4 -0.01167 0.00017 0.00255
Mg5 -0.00853 -0.01009 -0.00218
Mg6 0.00059 0.00141 0.00201
Mg7 -0.00181 -0.00258 0.00517
Mg8 -0.02153 -0.00940 0.02038
Mg9 0.00086 0.00322 -0.00163
Mg10 -0.00047 0.00076 -0.00095
S1 -0.00065 -0.00181 0.00141
S2 0.00091 -0.00236 0.00157
S3 -0.00114 -0.00019 -0.00140
S4 -0.00140 0.00107 0.00049
Sb1 -0.15406 -0.10302 -0.01010
Sb2 -0.00287 -0.00012 0.00137
Sb3 0.00186 0.00357 -0.00106
Sb4 0.00798 -0.00653 0.01297
Sb5 0.00157 0.00004 -0.00191
Sb6 -0.00554 0.00549 -0.00363
Sb7 -0.00107 0.00075 -0.00125
Sb8 0.00781 -0.00308 0.00151

O3 moved by -0.00262 0.01477 0.00000; energy -85119.376544
O1 0.00121 -0.00314 -0.00088
O2 -0.00102 -0.00050 -0.00196
O3 -0.09580 -0.14579 0.01997
O4 -0.00069 -0.00287 -0.00204
O5 -0.00309 -0.01436 -0.00704
O6 -0.00046 0.00014 0.00165
O7 -0.00323 0.01495 0.02081
O8 0.01437 0.01515 -0.00199
O9 -0.00252 -0.00099 -0.00113
O10 -0.01104 -0.01924 0.00054
O11 0.00061 -0.00162 -0.00014
O12 -0.00101 -0.00252 -0.00048
O13 -0.00109 -0.00442 -0.00146
O14 -0.00037 -0.00106 0.00022
O15 -0.00078 0.00073 -0.00180
O16 0.00160 -0.00059 -0.00248
O17 0.00158 0.00013 0.00030
O18 -0.00739 0.02535 -0.01380
Mg1 -0.00378 0.00281 -0.00010
Mg2 -0.00009 -0.00013 0.00093
Mg3 0.00072 0.00044 0.00173
Mg4 -0.00556 0.01038 -0.00367
Mg5 0.02051 -0.00265 -0.00589
Mg6 -0.00022 -0.00019 0.00106
Mg7 0.00443 0.00367 0.00276
Mg8 0.00726 0.02403 -0.01796
Mg9 -0.00157 0.00308 0.00084
Mg10 0.00037 0.00056 0.00187
S1 0.00143 0.00288 -0.00018
S2 -0.00112 0.00140 -0.00110
S3 -0.00021 -0.00058 -0.00086
S4 -0.00034 0.00150 0.00043
Sb1 0.08479 0.10875 0.01041
Sb2 0.00290 -0.00218 -0.00525
Sb3 -0.00085 -0.00247 -0.00158
Sb4 0.00366 0.00094 0.00588
Sb5 0.00163 0.00038 -0.00015
Sb6 -0.00551 -0.00785 0.00377
Sb7 0.00036 -0.00310 -0.00138
Sb8 0.00036 -0.00103 0.00012

O3 moved by 0.00262 -0.01477 0.00000; energy -85119.376502
O1 -0.00012 0.00450 -0.00048
O2 -0.00032 0.00086 0.00050
O3 0.09657 0.14960 -0.02078
O4 0.00011 0.00277 0.00188
O5 0.00300 0.01593 0.00446
O6 0.00374 -0.00106 -0.00066
O7 0.00519 -0.01322 -0.02126
O8 -0.01561 -0.01495 0.00066
O9 0.00117 0.00333 -0.00008
O10 0.01189 0.01881 0.00084
O11 0.00077 -0.00069 0.00134
O12 -0.00219 0.00344 -0.00059
O13 -0.00085 0.00253 0.00150
O14 -0.00061 -0.00028 0.00120
O15 0.00140 -0.00065 0.00207
O16 -0.00171 -0.00109 0.00512
O17 -0.00024 -0.00049 0.00118
O18 0.00316 -0.02897 0.01472
Mg1 0.00378 -0.00288 0.00009
Mg2 0.00089 -0.00427 -0.00051
Mg3 -0.00023 -0.00156 -0.00209
Mg4 0.00390 -0.01294 0.00330
Mg5 -0.01890 0.00077 0.00487
Mg6 0.00021 0.00017 -0.00107
Mg7 -0.00321 -0.00153 -0.00288
Mg8 -0.00845 -0.02309 0.01937
Mg9 0.00077 0.00124 -0.00129
Mg10 -0.00085 0.00056 -0.00155
S1 -0.00073 -0.00163 0.00190
S2 0.00132 -0.00289 0.00092
S3 -0.00047 -0.00065 -0.00089
S4 0.00016 -0.00003 -0.00025
Sb1 -0.08171 -0.11098 -0.01131
Sb2 -0.00529 0.00145 0.00723
Sb3 -0.00054 0.00532 -0.00049
Sb4 -0.00218 -0.00012 -0.00177
Sb5 0.00071 0.00035 -0.00179
Sb6 0.00631 0.01174 -0.00271
Sb7 -0.00186 0.00239 -0.00275
Sb8 0.00100 -0.00179 0.00203

O3 moved by -0.00431 -0.00296 0.01406; energy -85119.375852
O1 -0.00122 0.00272 -0.00515
O2 -0.00095 -0.00032 0.00216
O3 0.12620 0.10250 -0.17264
O4 0.00803 -0.00281 0.01288
O5 -0.03446 -0.00842 0.01547
O6 0.00022 0.00071 -0.00087
O7 0.00045 0.01210 0.00643
O8 -0.00867 -0.00980 -0.00482
O9 -0.00104 0.00213 0.00219
O10 0.00614 0.00705 -0.00633
O11 -0.00100 -0.00283 0.00413
O12 -0.01045 0.00201 0.00410
O13 0.00181 0.00021 0.01969
O14 -0.00098 -0.00113 0.00113
O15 0.00154 -0.00089 0.00200
O16 -0.00099 -0.00249 0.00342
O17 0.00088 -0.00026 0.00307
O18 0.00271 -0.01822 0.00281
Mg1 0.00449 -0.00004 0.00307
Mg2 0.00467 -0.00655 -0.00155
Mg3 0.00071 0.00082 -0.00968
Mg4 -0.00201 -0.00111 0.01845
Mg5 -0.00243 -0.00718 0.01374
Mg6 -0.00115 -0.00035 -0.00375
Mg7 -0.00494 0.00196 -0.00156
Mg8 -0.03320 -0.03306 0.07866
Mg9 0.00127 0.00344 -0.00264
Mg10 -0.00031 0.00128 -0.00330
S1 0.00043 0.00099 0.00144
S2 -0.00123 -0.00120 0.00033
S3 -0.00096 -0.00123 0.00140
S4 -0.00110 0.00166 0.00140
Sb1 -0.05793 -0.04745 0.02810
Sb2 -0.00030 -0.00150 -0.00405
Sb3 0.00116 0.00284 0.00031
Sb4 -0.00502 0.00361 0.00341
Sb5 0.00391 -0.00140 -0.00959
Sb6 0.00297 0.00624 0.00102
Sb7 -0.00214 0.00042 -0.00386
Sb8 0.00490 -0.00446 -0.00102

O3 moved by 0.00431 0.00296 -0.01406; energy -85119.375931
O1 0.00226 -0.00136 0.00375
O2 -0.00038 0.00069 -0.00363
O3 -0.11909 -0.09537 0.16459
O4 -0.00879 0.00277 -0.01336
O5 0.03555 0.01026 -0.01847
O6 0.00303 -0.00163 0.00189
O7 0.00145 -0.01024 -0.00653
O8 0.00763 0.01005 0.00341
O9 -0.00034 0.00018 -0.00338
O10 -0.00531 -0.00738 0.00752
O11 0.00235 0.00049 -0.00291
O12 0.00705 -0.00107 -0.00505
O13 -0.00368 -0.00212 -0.01918
O14 -0.00002 -0.00023 0.00027
O15 -0.00092 0.00093 -0.00174
O16 0.00089 0.00075 -0.00081
O17 0.00045 -0.00013 -0.00160
O18 -0.00699 0.01502 -0.00229
Mg1 -0.00442 0.00003 -0.00306
Mg2 -0.00386 0.00221 0.00198
Mg3 -0.00025 -0.00194 0.00938
Mg4 0.00047 -0.00134 -0.01834
Mg5 0.00337 0.00613 -0.01457
Mg6 0.00115 0.00037 0.00375
Mg7 0.00608 0.00026 0.00146
Mg8 0.02891 0.03008 -0.07089
Mg9 -0.00205 0.00093 0.00219
Mg10 -0.00018 -0.00014 0.00361
S1 0.00026 0.00022 0.00033
S2 0.00143 -0.00027 -0.00049
S3 0.00027 0.00002 -0.00315
S4 0.00088 -0.00016 -0.00123
Sb1 0.05747 0.04389 -0.02817
Sb2 -0.00204 0.00080 0.00599
Sb3 -0.00254 0.00004 -0.00245
Sb4 0.00651 -0.00290 0.00064
Sb5 -0.00151 0.00206 0.00754
Sb6 -0.00226 -0.00234 0.00009
Sb7 0.00065 -0.00112 -0.00024
Sb8 -0.00346 0.00155 0.00315

O4 moved by 0.01500 0.00000 0.00000; energy -85119.375404
O1 0.01661 0.00872 -0.02084
O2 0.03820 -0.00657 0.00957
O3 0.00182 0.00108 0.00846
O4 -0.27754 0.04643 0.03830
O5 0.01473 0.00173 0.00565
O6 0.00565 0.00089 0.00192
O7 0.00298 -0.01008 0.00265
O8 -0.00242 0.00160 -0.00134
O9 0.00576 -0.00108 -0.00268
O10 0.00349 -0.00133 0.00154
O11 0.00820 0.00241 -0.00337
O12 -0.00207 0.00069 -0.00224
O13 -0.00062 -0.00043 0.00075
O14 -0.00048 0.00005 -0.00036
O15 -0.00065 0.00180 0.00287
O16 0.00029 -0.00185 -0.00018
O17 -0.00376 -0.00429 -0.00609
O18 -0.00291 -0.00280 0.00112
Mg1 -0.00241 -0.00438 0.00501
Mg2 -0.01037 -0.00826 0.00072
Mg3 0.05872 0.00311 -0.01043
Mg4 0.02013 0.00227 -0.00768
Mg5 -0.00233 0.00102 -0.00368
Mg6 0.03492 0.00294 0.01780
Mg7 0.00067 0.00150 -0.00064
Mg8 0.00149 0.00107 0.00014
Mg9 -0.00057 0.00140 0.00282
Mg10 -0.00299 -0.00010 0.00067
S1 0.00373 0.00860 -0.00020
S2 0.00692 0.00578 0.00264
S3 -0.00149 -0.00092 -0.00095
S4 0.00136 -0.00016 0.00019
Sb1 -0.00436 -0.00393 -0.00770
Sb2 -0.00050 0.00711 0.00603
Sb3 -0.00777 -0.00013 -0.00292
Sb4 0.09878 -0.05552 -0.03388
Sb5 -0.00522 0.00039 -0.00549
Sb6 0.00170 0.00362 0.00080
Sb7 0.00211 -0.00093 -0.00142
Sb8 0.00020 -0.00146 0.00243

O4 moved by -0.01500 0.00000 0.00000; energy -85119.375411
O1 -0.01587 -0.00734 0.01986
O2 -0.04074 0.00732 -0.01131
O3 0.00246 0.00201 -0.00909
O4 0.27728 -0.05225 -0.03883
O5 -0.01445 0.00000 -0.00811
O6 -0.00236 -0.00185 -0.00091
O7 -0.00111 0.01190 -0.00278
O8 0.00141 -0.00128 -0.00003
O9 -0.00708 0.00330 0.00145
O10 -0.00249 0.00101 -0.00018
O11 -0.00680 -0.00468 0.00449
O12 -0.00120 0.00025 0.00123
O13 -0.00130 -0.00146 -0.00059
O14 -0.00050 -0.00142 0.00178
O15 0.00128 -0.00175 -0.00261
O16 -0.00040 0.00013 0.00278
O17 0.00505 0.00395 0.00763
O18 -0.00147 -0.00033 -0.00054
Mg1 0.00239 0.00439 -0.00500
Mg2 0.01111 0.00396 -0.00030
Mg3 -0.05134 -0.00364 0.00829
Mg4 -0.02118 -0.00447 0.00780
Mg5 0.00311 -0.00186 0.00286
Mg6 -0.03561 -0.00338 -0.01943
Mg7 0.00054 0.00071 0.00050
Mg8 -0.00226 -0.00022 0.00068
Mg9 -0.00020 0.00296 -0.00324
Mg10 0.00249 0.00126 -0.00030
S1 -0.00299 -0.00734 0.00193
S2 -0.00670 -0.00722 -0.00280
S3 0.00078 -0.00035 -0.00073
S4 -0.00158 0.00165 -0.00005
Sb1 0.00368 0.00000 0.00652
Sb2 -0.00182 -0.00771 -0.00405
Sb3 0.00636 0.00299 0.00079
Sb4 -0.10271 0.06144 0.04143
Sb5 0.00759 0.00023 0.00357
Sb6 -0.00096 0.00030 0.00029
Sb7 -0.00361 0.00022 -0.00271
Sb8 0.00121 -0.00142 -0.00030

O4 moved by -0.00262 0.01477 0.00000; energy -85119.376285
O1 0.00820 -0.01663 -0.00254
O2 -0.01082 -0.01061 -0.00878
O3 0.00082 -0.00141 -0.00588
O4 0.10000 -0.14575 -0.03460
O5 -0.00557 -0.00105 -0.00335
O6 -0.00074 0.00095 -0.00028
O7 -0.00745 0.01750 -0.00273
O8 0.00122 0.00084 -0.00206
O9 -0.00537 0.00220 0.00090
O10 -0.00082 0.00007 -0.00007
O11 -0.00124 -0.00294 0.00157
O12 -0.00104 -0.00024 -0.00030
O13 -0.00142 -0.00118 -0.00036
O14 -0.00038 -0.00247 0.00248
O15 0.00223 -0.00151 -0.00052
O16 -0.00072 0.00003 0.00266
O17 0.00246 0.00612 0.01370
O18 -0.00137 -0.00052 -0.00042
Mg1 0.00096 0.00180 -0.00231
Mg2 0.00369 0.00250 0.00066
Mg3 0.00132 0.01141 -0.00074
Mg4 -0.00769 0.01018 0.00343
Mg5 0.00378 -0.00015 0.00295
Mg6 -0.00762 0.01238 0.00150
Mg7 0.00079 0.00231 0.00035
Mg8 -0.00137 0.00030 0.00108
Mg9 0.00041 0.00480 -0.00174
Mg10 0.00085 0.00160 -0.00044
S1 0.00881 0.01235 -0.00428
S2 0.00302 0.00599 -0.00008
S3 0.00081 0.00230 -0.00613
S4 -0.00013 0.00148 0.00065
Sb1 0.00174 -0.00051 0.00057
Sb2 0.00494 -0.01233 -0.00543
Sb3 -0.00340 -0.00153 0.00522
Sb4 -0.08611 0.10679 0.04823
Sb5 0.00343 -0.00067 0.00118
Sb6 -0.00047 -0.00132 0.00051
Sb7 -0.00423 -0.00086 -0.00508
Sb8 -0.00155 -0.00224 0.00049

O4 moved by 0.00262 -0.01477 0.00000; energy -85119.376300
O1 -0.00702 0.01777 0.00104
O2 0.00953 0.01078 0.00722
O3 0.00352 0.00455 0.00520
O4 -0.09408 0.14358 0.02945
O5 0.00560 0.00277 0.00069
O6 0.00398 -0.00184 0.00129
O7 0.00953 -0.01585 0.00266
O8 -0.00222 -0.00053 0.00074
O9 0.00404 0.00014 -0.00212
O10 0.00182 -0.00037 0.00140
O11 0.00255 0.00060 -0.00033
O12 -0.00222 0.00117 -0.00071
O13 -0.00051 -0.00071 0.00055
O14 -0.00062 0.00111 -0.00106
O15 -0.00160 0.00158 0.00079
O16 0.00061 -0.00172 -0.00001
O17 -0.00112 -0.00646 -0.01230
O18 -0.00299 -0.00258 0.00102
Mg1 -0.00096 -0.00184 0.00230
Mg2 -0.00288 -0.00689 -0.00023
Mg3 -0.00112 -0.01259 0.00048
Mg4 0.00615 -0.01374 -0.00176
Mg5 -0.00301 -0.00075 -0.00376
Mg6 0.00762 -0.01232 -0.00146
Mg7 0.00042 -0.00013 -0.00049
Mg8 0.00058 0.00054 -0.00029
Mg9 -0.00120 -0.00046 0.00125
Mg10 -0.00133 -0.00049 0.00077
S1 -0.00819 -0.01120 0.00603
S2 -0.00277 -0.00746 -0.00008
S3 -0.00150 -0.00354 0.00437
S4 -0.00005 -0.00001 -0.00048
Sb1 -0.00243 -0.00336 -0.00161
Sb2 -0.00739 0.01171 0.00748
Sb3 0.00208 0.00437 -0.00737
Sb4 0.08138 -0.10200 -0.04064
Sb5 -0.00105 0.00141 -0.00316
Sb6 0.00120 0.00522 0.00052
Sb7 0.00274 0.00016 0.00095
Sb8 0.00294 -0.00065 0.00163

O4 moved by -0.00431 -0.00296 0.01406; energy -85119.376181
O1 -0.02698 -0.00086 0.01880
O2 0.00018 -0.00335 -0.01477
O3 0.01112 0.00194 0.01375
O4 0.10690 -0.01040 -0.15579
O5 -0.00135 0.00122 -0.00518
O6 -0.00026 -0.00323 -0.00038
O7 0.00425 -0.00273 -0.00438
O8 0.00025 -0.00373 0.00247
O9 -0.00341 0.00364 -0.00183
O10 0.00137 -0.00087 0.00428
O11 -0.00617 -0.00403 0.00331
O12 -0.00302 0.00176 0.00313
O13 -0.00068 -0.00125 0.00274
O14 -0.00050 -0.00260 0.00396
O15 0.00279 -0.00040 0.00017
O16 -0.00100 -0.00011 0.00437
O17 0.00285 0.01137 0.01503
O18 -0.00181 -0.00315 0.00175
Mg1 0.00154 0.00506 -0.00716
Mg2 0.00583 0.00094 0.00538
Mg3 -0.02480 -0.00459 0.01822
Mg4 -0.01009 -0.00831 0.02291
Mg5 -0.00069 0.00171 -0.00063
Mg6 0.00194 0.00187 0.02533
Mg7 -0.00073 0.00124 -0.00307
Mg8 0.00044 0.00187 -0.00414
Mg9 0.00179 0.00254 -0.00520
Mg10 0.00065 0.00011 0.00019
S1 -0.00129 -0.00238 -0.00224
S2 -0.00405 -0.00360 -0.00345
S3 -0.00211 -0.00856 0.00936
S4 -0.00088 0.00057 -0.00037
Sb1 -0.00570 -0.00604 -0.00163
Sb2 -0.00186 -0.00423 0.00603
Sb3 0.00272 0.00315 0.00126
Sb4 -0.05212 0.03239 0.05745
Sb5 0.00419 0.00236 0.00063
Sb6 -0.00041 0.00294 -0.00253
Sb7 -0.00480 -0.00047 -0.00542
Sb8 0.00590 -0.00177 -0.00235

O4 moved by 0.00431 0.00296 -0.01406; energy -85119.376195
O1 0.02706 0.00224 -0.01969
O2 -0.00126 0.00364 0.01330
O3 -0.00658 0.00117 -0.01410
O4 -0.10527 0.01147 0.15362
O5 0.00140 0.00049 0.00249
O6 0.00353 0.00225 0.00137
O7 -0.00235 0.00468 0.00417
O8 -0.00127 0.00402 -0.00382
O9 0.00207 -0.00134 0.00064
O10 -0.00037 0.00056 -0.00295
O11 0.00765 0.00174 -0.00213
O12 -0.00023 -0.00084 -0.00413
O13 -0.00125 -0.00063 -0.00254
O14 -0.00049 0.00124 -0.00256
O15 -0.00219 0.00047 0.00011
O16 0.00090 -0.00162 -0.00176
O17 -0.00153 -0.01193 -0.01372
O18 -0.00257 0.00002 -0.00118
Mg1 -0.00153 -0.00503 0.00717
Mg2 -0.00504 -0.00531 -0.00487
Mg3 0.02692 0.00348 -0.01856
Mg4 0.00847 0.00392 -0.02067
Mg5 0.00145 -0.00255 -0.00012
Mg6 -0.00303 -0.00244 -0.02645
Mg7 0.00195 0.00097 0.00294
Mg8 -0.00122 -0.00099 0.00493
Mg9 -0.00261 0.00183 0.00481
Mg10 -0.00114 0.00103 0.00011
S1 0.00203 0.00369 0.00395
S2 0.00424 0.00208 0.00329
S3 0.00143 0.00744 -0.01121
S4 0.00071 0.00091 0.00056
Sb1 0.00494 0.00209 0.00063
Sb2 -0.00051 0.00355 -0.00411
Sb3 -0.00411 -0.00025 -0.00335
Sb4 0.05175 -0.02999 -0.05287
Sb5 -0.00186 -0.00167 -0.00267
Sb6 0.00114 0.00099 0.00362
Sb7 0.00334 -0.00025 0.00130
Sb8 -0.00458 -0.00113 0.00445

O5 moved by 0.01500 0.00000 0.00000; energy -85119.376217
O1 0.01995 -0.00015 0.00094
O2 0.01216 0.00255 -0.00939
O3 0.02505 0.00252 -0.02996
O4 0.01421 -0.00312 0.00217
O5 -0.16989 0.07133 0.04859
O6 0.00465 -0.01162 0.00190
O7 0.00293 0.00881 0.00290
O8 0.00191 0.00066 0.00016
O9 -0.00707 -0.00332 -0.00324
O10 -0.00726 0.00212 0.01431
O11 -0.00044 -0.00138 0.00066
O12 -0.00026 0.00048 -0.00064
O13 -0.00151 -0.00084 -0.00225
O14 -0.00043 -0.00097 0.00114
O15 0.00066 -0.00059 -0.00092
O16 0.00007 -0.00062 0.00111
O17 0.00101 -0.00060 0.00087
O18 -0.00249 0.00007 -0.00047
Mg1 -0.00180 0.00247 -0.00509
Mg2 0.04144 -0.02318 -0.01295
Mg3 0.03212 -0.00356 0.03071
Mg4 -0.00909 -0.00294 -0.00094
Mg5 0.01207 -0.00433 0.00092
Mg6 -0.00264 0.00068 0.00072
Mg7 0.00150 0.00130 0.00010
Mg8 -0.00228 -0.00241 0.00384
Mg9 -0.00051 0.00229 -0.00027
Mg10 0.00024 0.00083 0.00114
S1 0.00129 -0.00052 0.00014
S2 0.00027 -0.00719 0.00108
S3 -0.00007 -0.00012 -0.00116
S4 -0.00056 0.00097 -0.00024
Sb1 0.04886 -0.02944 -0.05180
Sb2 -0.00067 0.00036 -0.00290
Sb3 0.00010 0.00324 0.00200
Sb4 -0.01436 -0.00328 0.00527
Sb5 0.00237 -0.00050 0.00179
Sb6 -0.00059 0.00124 0.00072
Sb7 -0.00113 0.00049 -0.00183
Sb8 0.00016 -0.00172 0.00090

O5 moved by -0.01500 0.00000 0.00000; energy -85119.376230
O1 -0.01858 0.00145 -0.00229
O2 -0.01337 -0.00216 0.00772
O3 -0.02114 0.00050 0.03015
O4 -0.01497 0.00305 -0.00255
O5 0.16725 -0.06697 -0.04856
O6 -0.00147 0.01069 -0.00087
O7 -0.00097 -0.00696 -0.00307
O8 -0.00290 -0.00038 -0.00149
O9 0.00566 0.00568 0.00213
O10 0.00814 -0.00245 -0.01311
O11 0.00181 -0.00094 0.00053
O12 -0.00302 0.00045 -0.00035
O13 -0.00040 -0.00104 0.00242
O14 -0.00057 -0.00038 0.00027
O15 -0.00004 0.00064 0.00115
O16 -0.00018 -0.00109 0.00152
O17 0.00033 0.00020 0.00058
O18 -0.00186 -0.00318 0.00105
Mg1 0.00185 -0.00243 0.00502
Mg2 -0.03791 0.01636 0.01162
Mg3 -0.03198 0.00259 -0.03276
Mg4 0.00785 0.00081 0.00104
Mg5 -0.01136 0.00327 -0.00160
Mg6 0.00263 -0.00066 -0.00066
Mg7 -0.00031 0.00087 -0.00020
Mg8 0.00148 0.00326 -0.00305
Mg9 -0.00028 0.00207 -0.00017
Mg10 -0.00071 0.00031 -0.00082
S1 -0.00060 0.00172 0.00160
S2 -0.00005 0.00569 -0.00125
S3 -0.00061 -0.00109 -0.00060
S4 0.00036 0.00052 0.00041
Sb1 -0.04885 0.02565 0.05096
Sb2 -0.00173 -0.00107 0.00488
Sb3 -0.00143 -0.00036 -0.00414
Sb4 0.01575 0.00387 -0.00112
Sb5 0.00001 0.00118 -0.00374
Sb6 0.00130 0.00267 0.00035
Sb7 -0.00036 -0.00117 -0.00226
Sb8 0.00124 -0.00116 0.00124

O5 moved by -0.00262 0.01477 0.00000; energy -85119.376438
O1 -0.00635 -0.00159 -0.00173
O2 -0.00248 -0.00323 0.00086
O3 0.00195 -0.01312 -0.00691
O4 -0.00197 -0.00126 -0.00025
O5 0.09658 -0.12539 -0.10353
O6 -0.01208 0.02234 -0.00310
O7 0.00826 0.01203 0.00457
O8 -0.00165 0.00028 -0.00157
O9 0.00244 0.01699 0.02024
O10 0.00465 -0.01166 -0.01956
O11 0.00071 -0.00257 0.00105
O12 -0.00180 0.00021 -0.00071
O13 -0.00130 -0.00173 0.00164
O14 -0.00037 -0.00001 0.00007
O15 -0.00073 0.00085 0.00096
O16 0.00016 -0.00094 0.00147
O17 0.00125 0.00168 0.00132
O18 -0.00153 -0.00148 -0.00100
Mg1 0.00191 -0.00027 0.00441
Mg2 -0.02184 0.02362 0.00994
Mg3 -0.01158 0.01081 -0.01359
Mg4 -0.00129 0.00022 0.00208
Mg5 -0.00997 -0.01449 0.01914
Mg6 0.00084 -0.00027 -0.00118
Mg7 0.00008 0.00114 0.00017
Mg8 0.00079 0.00178 -0.00040
Mg9 -0.00077 0.00203 -0.00022
Mg10 0.00076 0.00163 -0.00289
S1 -0.00020 0.00240 0.00134
S2 -0.00653 0.01544 -0.00564
S3 -0.00041 -0.00087 -0.00064
S4 -0.00019 0.00143 0.00091
Sb1 -0.04032 0.08407 0.10065
Sb2 0.00014 -0.01351 -0.00265
Sb3 -0.00114 -0.00731 -0.00422
Sb4 0.00237 0.00247 0.00128
Sb5 0.00134 0.00069 -0.00169
Sb6 0.00035 0.00088 0.00122
Sb7 -0.00042 -0.00290 -0.00277
Sb8 0.00034 -0.00040 0.00092

O5 moved by 0.00262 -0.01477 0.00000; energy -85119.376400
O1 0.00729 0.00301 0.00030
O2 0.00103 0.00360 -0.00224
O3 0.00258 0.01621 0.00604
O4 0.00142 0.00118 0.00002
O5 -0.09850 0.12935 0.09863
O6 0.01561 -0.02365 0.00420
O7 -0.00646 -0.01022 -0.00478
O8 0.00066 0.00005 0.00024
O9 -0.00380 -0.01470 -0.02172
O10 -0.00356 0.01132 0.02083
O11 0.00065 0.00024 0.00020
O12 -0.00145 0.00072 -0.00031
O13 -0.00064 -0.00017 -0.00145
O14 -0.00062 -0.00134 0.00135
O15 0.00134 -0.00077 -0.00070
O16 -0.00026 -0.00076 0.00115
O17 0.00008 -0.00203 0.00014
O18 -0.00285 -0.00163 0.00161
Mg1 -0.00192 0.00021 -0.00444
Mg2 0.02526 -0.02942 -0.01085
Mg3 0.01224 -0.01224 0.01346
Mg4 0.00006 -0.00250 -0.00197
Mg5 0.01072 0.01305 -0.01975
Mg6 -0.00083 0.00022 0.00115
Mg7 0.00112 0.00103 -0.00028
Mg8 -0.00156 -0.00096 0.00122
Mg9 -0.00004 0.00230 -0.00023
Mg10 -0.00125 -0.00052 0.00321
S1 0.00089 -0.00116 0.00039
S2 0.00658 -0.01670 0.00534
S3 -0.00028 -0.00036 -0.00111
S4 0.00001 0.00004 -0.00075
Sb1 0.03866 -0.08751 -0.09798
Sb2 -0.00247 0.01275 0.00467
Sb3 -0.00025 0.01020 0.00214
Sb4 -0.00084 -0.00167 0.00285
Sb5 0.00102 0.00006 -0.00031
Sb6 0.00039 0.00305 -0.00015
Sb7 -0.00106 0.00219 -0.00134
Sb8 0.00104 -0.00246 0.00123

O5 moved by -0.00431 -0.00296 0.01406; energy -85119.375117
O1 -0.00322 0.00326 -0.00733
O2 -0.01737 -0.00351 0.00703
O3 -0.02915 -0.00550 0.01865
O4 0.00183 0.00041 -0.00285
O5 0.08333 -0.08692 -0.33034
O6 0.00500 -0.00573 -0.00541
O7 0.00252 -0.00294 -0.00868
O8 -0.00288 -0.00247 -0.00222
O9 0.00352 0.02403 0.01885
O10 0.01012 -0.00831 0.03700
O11 -0.00061 -0.00487 0.00830
O12 -0.00153 0.00108 0.00230
O13 -0.00318 -0.00054 0.00825
O14 0.00044 -0.00401 0.00330
O15 -0.00098 0.00109 0.00316
O16 -0.00032 -0.00080 0.00396
O17 0.00302 0.00099 0.00473
O18 -0.00447 -0.00612 0.00137
Mg1 -0.00560 0.00337 0.00339
Mg2 -0.01415 0.00433 0.02031
Mg3 0.01590 -0.00350 0.04377
Mg4 0.00306 0.00182 0.00778
Mg5 -0.00005 0.01497 0.00735
Mg6 0.00152 -0.00127 -0.00370
Mg7 0.00272 0.00554 -0.00701
Mg8 0.00282 0.00508 -0.00601
Mg9 -0.00195 0.00216 -0.00328
Mg10 0.00166 0.00028 -0.00614
S1 -0.00009 0.00247 -0.00049
S2 0.00246 -0.00832 0.00000
S3 -0.00023 -0.00139 0.00310
S4 0.00221 0.00104 0.00328
Sb1 -0.05845 0.07179 0.18250
Sb2 -0.00988 -0.00487 0.00184
Sb3 0.00129 0.00370 0.00359
Sb4 0.00830 0.00231 0.00967
Sb5 0.00408 0.00503 -0.00965
Sb6 0.00228 0.00299 0.00018
Sb7 -0.00079 -0.00226 -0.00612
Sb8 -0.00316 -0.00440 -0.00439

O5 moved by 0.00431 0.00296 -0.01406; energy -85119.375211
O1 0.00405 -0.00191 0.00590
O2 0.01631 0.00391 -0.00858
O3 0.03266 0.00856 -0.01877
O4 -0.00233 -0.00050 0.00266
O5 -0.07733 0.08294 0.31731
O6 -0.00186 0.00499 0.00637
O7 -0.00051 0.00497 0.00854
O8 0.00185 0.00276 0.00085
O9 -0.00495 -0.02201 -0.02017
O10 -0.00882 0.00784 -0.03462
O11 0.00196 0.00256 -0.00716
O12 -0.00172 -0.00015 -0.00330
O13 0.00125 -0.00135 -0.00804
O14 -0.00143 0.00260 -0.00187
O15 0.00160 -0.00103 -0.00289
O16 0.00022 -0.00092 -0.00135
O17 -0.00167 -0.00137 -0.00323
O18 0.00009 0.00298 -0.00080
Mg1 0.00560 -0.00335 -0.00329
Mg2 0.01601 -0.00957 -0.02013
Mg3 -0.01778 0.00253 -0.04706
Mg4 -0.00431 -0.00402 -0.00758
Mg5 0.00064 -0.01624 -0.00764
Mg6 -0.00152 0.00128 0.00367
Mg7 -0.00149 -0.00331 0.00686
Mg8 -0.00359 -0.00420 0.00680
Mg9 0.00116 0.00221 0.00283
Mg10 -0.00215 0.00088 0.00645
S1 0.00077 -0.00125 0.00226
S2 -0.00227 0.00680 -0.00014
S3 -0.00046 0.00017 -0.00482
S4 -0.00239 0.00045 -0.00310
Sb1 0.05384 -0.06852 -0.17168
Sb2 0.00751 0.00413 0.00003
Sb3 -0.00263 -0.00086 -0.00575
Sb4 -0.00685 -0.00157 -0.00562
Sb5 -0.00172 -0.00438 0.00768
Sb6 -0.00154 0.00092 0.00092
Sb7 -0.00070 0.00154 0.00198
Sb8 0.00450 0.00148 0.00648

O6 moved by 0.01500 0.00000 0.00000; energy -85119.375787
O1 0.00641 0.01550 -0.00268
O2 -0.00248 0.00018 -0.00194
O3 0.00581 0.00009 -0.00099
O4 0.00369 -0.00171 -0.00127
O5 0.00313 -0.01262 0.00042
O6 -0.22746 0.09532 0.04889
O7 0.01781 0.00185 0.01024
O8 0.01457 -0.00438 0.00629
O9 0.00046 0.00105 0.00621
O10 0.00103 -0.01098 -0.00831
O11 -0.00014 -0.00190 0.00152
O12 -0.00181 0.00115 0.00043
O13 -0.00040 -0.00137 -0.00148
O14 -0.00258 0.00021 -0.00070
O15 -0.00013 0.00055 -0.00138
O16 0.00132 -0.00079 0.00187
O17 0.00188 0.00056 -0.00118
O18 0.00855 0.00094 -0.00518
Mg1 0.02625 0.00988 0.01728
Mg2 0.01852 0.00559 -0.00930
Mg3 -0.00204 -0.00034 -0.00232
Mg4 -0.00861 -0.00109 -0.00001
Mg5 0.06450 -0.01448 -0.01353
Mg6 -0.00060 -0.00239 0.00207
Mg7 0.00075 0.00077 0.00348
Mg8 -0.00322 -0.00024 -0.00032
Mg9 -0.00059 0.00213 -0.00036
Mg10 0.00088 0.00057 -0.00036
S1 0.01077 -0.00133 -0.01417
S2 -0.00733 0.00805 0.00328
S3 -0.00024 -0.00020 -0.00147
S4 -0.00076 0.00095 0.00025
Sb1 -0.00315 0.00320 0.00152
Sb2 -0.00667 -0.00639 -0.01032
Sb3 0.08547 -0.09232 -0.03328
Sb4 -0.00022 0.00251 0.00560
Sb5 0.00301 0.00135 0.00049
Sb6 -0.00759 0.00274 -0.00230
Sb7 -0.00076 -0.00138 0.00137
Sb8 0.00199 -0.00123 0.00165

O6 moved by -0.01500 0.00000 0.00000; energy -85119.375709
O1 -0.00545 -0.01399 0.00126
O2 0.00114 0.00016 0.00049
O3 -0.00144 0.00308 0.00041
O4 -0.00432 0.00166 0.00102
O5 -0.00300 0.01441 -0.00309
O6 0.23657 -0.09576 -0.04969
O7 -0.01616 0.00003 -0.01060
O8 -0.01522 0.00467 -0.00743
O9 -0.00178 0.00128 -0.00743
O10 0.00005 0.01068 0.00968
O11 0.00150 -0.00042 -0.00030
O12 -0.00146 -0.00021 -0.00144
O13 -0.00153 -0.00051 0.00169
O14 0.00160 -0.00156 0.00206
O15 0.00075 -0.00049 0.00165
O16 -0.00144 -0.00092 0.00079
O17 -0.00055 -0.00092 0.00265
O18 -0.01295 -0.00407 0.00585
Mg1 -0.02599 -0.00930 -0.01625
Mg2 -0.01792 -0.01000 0.00986
Mg3 0.00253 -0.00082 0.00200
Mg4 0.00742 -0.00117 0.00018
Mg5 -0.07051 0.01612 0.01498
Mg6 0.00061 0.00239 -0.00209
Mg7 0.00044 0.00141 -0.00364
Mg8 0.00246 0.00106 0.00108
Mg9 -0.00019 0.00221 -0.00009
Mg10 -0.00136 0.00056 0.00066
S1 -0.01005 0.00245 0.01566
S2 0.00750 -0.00946 -0.00346
S3 -0.00045 -0.00103 -0.00026
S4 0.00058 0.00053 -0.00007
Sb1 0.00240 -0.00712 -0.00259
Sb2 0.00426 0.00573 0.01241
Sb3 -0.08604 0.09143 0.02971
Sb4 0.00170 -0.00176 -0.00151
Sb5 -0.00064 -0.00064 -0.00250
Sb6 0.00834 0.00127 0.00333
Sb7 -0.00074 0.00066 -0.00546
Sb8 -0.00062 -0.00165 0.00047

O6 moved by -0.00262 0.01477 0.00000; energy -85119.375279
O1 0.02089 0.02384 -0.00801
O2 0.00078 0.00067 -0.00355
O3 -0.00011 0.00210 0.00062
O4 0.00036 0.00186 -0.00206
O5 -0.01157 0.02442 -0.00623
O6 0.13224 -0.27290 -0.07783
O7 -0.00412 -0.00350 -0.00554
O8 -0.00077 -0.00269 -0.00159
O9 -0.00454 -0.00174 -0.00725
O10 -0.00890 0.02006 0.01918
O11 -0.00011 0.00039 0.00192
O12 -0.00093 0.00140 0.00194
O13 -0.00183 -0.00043 0.00337
O14 -0.00042 -0.00424 0.00225
O15 0.00060 -0.00072 0.00166
O16 -0.00028 -0.00112 0.00180
O17 0.00010 -0.00137 0.00345
O18 -0.00483 -0.00511 0.00193
Mg1 -0.00251 0.01436 0.00249
Mg2 -0.00481 0.01579 -0.00065
Mg3 0.00340 -0.00549 0.00341
Mg4 -0.00097 0.00216 0.00357
Mg5 -0.02384 0.01775 0.00591
Mg6 -0.00025 0.00394 -0.00111
Mg7 0.00164 0.00340 -0.00425
Mg8 0.00006 0.00155 -0.00092
Mg9 -0.00036 0.00279 -0.00144
Mg10 -0.00075 0.00049 0.00050
S1 -0.00292 -0.01195 0.00847
S2 0.00864 0.00944 0.00898
S3 -0.00020 -0.00077 0.00081
S4 0.00081 0.00073 0.00124
Sb1 0.00565 -0.01394 -0.00144
Sb2 -0.00019 0.00913 0.00272
Sb3 -0.10074 0.17993 0.04879
Sb4 -0.00216 -0.00901 0.00735
Sb5 0.00256 -0.00112 -0.00489
Sb6 0.00208 0.00375 0.00153
Sb7 -0.00076 -0.00007 -0.00485
Sb8 -0.00093 -0.00374 -0.00228

O6 moved by 0.00262 -0.01477 0.00000; energy -85119.375243
O1 -0.01970 -0.02245 0.00663
O2 -0.00211 -0.00031 0.00206
O3 0.00447 0.00097 -0.00119
O4 -0.00094 -0.00199 0.00178
O5 0.01148 -0.02240 0.00352
O6 -0.13710 0.28248 0.08607
O7 0.00618 0.00537 0.00546
O8 -0.00034 0.00306 0.00022
O9 0.00321 0.00403 0.00611
O10 0.00984 -0.02026 -0.01753
O11 0.00149 -0.00274 -0.00074
O12 -0.00233 -0.00050 -0.00296
O13 -0.00011 -0.00148 -0.00320
O14 -0.00057 0.00294 -0.00101
O15 0.00002 0.00079 -0.00145
O16 0.00018 -0.00059 0.00079
O17 0.00125 0.00101 -0.00206
O18 0.00056 0.00200 -0.00141
Mg1 0.00298 -0.01412 -0.00186
Mg2 0.00599 -0.01842 -0.00085
Mg3 -0.00295 0.00442 -0.00372
Mg4 -0.00023 -0.00430 -0.00348
Mg5 0.02307 -0.01854 -0.00626
Mg6 0.00025 -0.00397 0.00116
Mg7 -0.00045 -0.00116 0.00417
Mg8 -0.00083 -0.00065 0.00172
Mg9 -0.00043 0.00158 0.00103
Mg10 0.00028 0.00065 -0.00017
S1 0.00357 0.01346 -0.00679
S2 -0.00861 -0.01116 -0.00941
S3 -0.00048 -0.00045 -0.00258
S4 -0.00100 0.00077 -0.00108
Sb1 -0.00633 0.01010 0.00027
Sb2 -0.00218 -0.00996 -0.00082
Sb3 0.10832 -0.19009 -0.05692
Sb4 0.00361 0.00984 -0.00324
Sb5 -0.00019 0.00183 0.00296
Sb6 -0.00139 0.00007 -0.00044
Sb7 -0.00074 -0.00069 0.00082
Sb8 0.00228 0.00086 0.00441

O6 moved by -0.00431 -0.00296 0.01406; energy -85119.376343
O1 -0.00521 -0.00819 -0.00420
O2 -0.00145 -0.00205 0.00065
O3 0.00065 0.00288 -0.00169
O4 -0.00041 -0.00038 0.00006
O5 0.00269 -0.00276 -0.00708
O6 0.09565 -0.04706 -0.14325
O7 -0.00021 0.00077 -0.00586
O8 0.00203 0.00026 -0.00360
O9 0.00447 -0.00063 0.00618
O10 -0.00576 0.01781 0.00750
O11 0.00085 -0.00145 0.00250
O12 -0.00083 0.00255 0.00089
O13 -0.00183 0.00032 0.00291
O14 0.00011 -0.00469 0.01744
O15 -0.00125 -0.00007 0.00343
O16 -0.00059 -0.00104 0.00374
O17 0.00140 -0.00132 0.00652
O18 -0.01092 -0.00262 0.00437
Mg1 0.00179 0.00134 0.02115
Mg2 -0.00654 -0.01800 0.02856
Mg3 -0.00012 -0.00055 -0.00022
Mg4 0.00238 -0.00056 0.00427
Mg5 -0.03141 0.00450 0.01933
Mg6 0.00058 0.00196 -0.00304
Mg7 0.00260 -0.00109 -0.00481
Mg8 0.00055 -0.00146 -0.00021
Mg9 -0.00216 0.00096 -0.00319
Mg10 0.00042 0.00124 -0.00369
S1 -0.01820 0.01146 0.01542
S2 0.00073 0.00618 -0.00016
S3 -0.00049 -0.00033 0.00116
S4 0.00081 0.00071 0.00161
Sb1 0.00265 -0.00473 0.00543
Sb2 -0.00330 -0.00255 0.00125
Sb3 -0.03600 0.03868 0.04120
Sb4 0.00102 0.00192 0.00145
Sb5 0.00113 0.00000 -0.00430
Sb6 0.00385 0.00550 0.00030
Sb7 0.00089 0.00534 -0.01082
Sb8 -0.00054 -0.00288 -0.00120

O6 moved by 0.00431 0.00296 -0.01406; energy -85119.376330
O1 0.00616 0.00952 0.00287
O2 0.00015 0.00245 -0.00210
O3 0.00373 0.00024 0.00109
O4 -0.00022 0.00034 -0.00029
O5 -0.00255 0.00439 0.00446
O6 -0.09232 0.04263 0.14560
O7 0.00222 0.00112 0.00570
O8 -0.00311 0.00010 0.00219
O9 -0.00594 0.00298 -0.00749
O10 0.00674 -0.01797 -0.00612
O11 0.00051 -0.00086 -0.00128
O12 -0.00242 -0.00161 -0.00190
O13 -0.00010 -0.00220 -0.00272
O14 -0.00107 0.00332 -0.01574
O15 0.00184 0.00014 -0.00315
O16 0.00049 -0.00068 -0.00113
O17 -0.00004 0.00095 -0.00501
O18 0.00641 -0.00050 -0.00375
Mg1 -0.00111 -0.00070 -0.02050
Mg2 0.00765 0.01635 -0.03048
Mg3 0.00061 -0.00061 -0.00013
Mg4 -0.00359 -0.00165 -0.00415
Mg5 0.03086 -0.00476 -0.02025
Mg6 -0.00057 -0.00198 0.00301
Mg7 -0.00137 0.00324 0.00466
Mg8 -0.00131 0.00231 0.00102
Mg9 0.00134 0.00337 0.00273
Mg10 -0.00090 -0.00012 0.00402
S1 0.01940 -0.01043 -0.01409
S2 -0.00050 -0.00770 0.00006
S3 -0.00020 -0.00088 -0.00289
S4 -0.00100 0.00077 -0.00143
Sb1 -0.00340 0.00083 -0.00647
Sb2 0.00091 0.00191 0.00066
Sb3 0.03450 -0.03618 -0.04271
Sb4 0.00045 -0.00124 0.00262
Sb5 0.00125 0.00071 0.00230
Sb6 -0.00307 -0.00158 0.00082
Sb7 -0.00236 -0.00601 0.00667
Sb8 0.00191 -0.00001 0.00333

O7 moved by 0.01500 0.00000 0.00000; energy -85119.376132
O1 0.00380 0.00004 -0.00128
O2 0.00180 0.00069 0.00025
O3 -0.00272 -0.00361 -0.00345
O4 0.00177 -0.00829 0.00227
O5 0.00199 0.00871 0.00256
O6 0.01876 -0.00269 0.00402
O7 -0.18104 0.04065 0.03283
O8 0.00692 0.00136 -0.01112
O9 0.00961 0.00433 -0.02354
O10 0.00093 0.00079 0.00226
O11 0.00115 0.00077 -0.00141
O12 -0.00107 -0.00030 -0.00141
O13 -0.00107 -0.00116 -0.00058
O14 0.00013 -0.00090 0.00076
O15 0.00065 -0.00037 0.00044
O16 -0.00061 -0.00129 -0.00131
O17 -0.00054 0.00058 0.00046
O18 -0.00595 -0.00235 0.00189
Mg1 -0.00388 -0.00035 -0.00100
Mg2 -0.00802 -0.00430 0.00132
Mg3 0.00524 -0.00097 0.00071
Mg4 0.05439 -0.03371 -0.01266
Mg5 0.04701 0.01671 0.04219
Mg6 -0.00049 0.00097 -0.00248
Mg7 0.00070 0.00145 -0.00048
Mg8 0.00089 0.00137 0.00236
Mg9 -0.00038 0.00230 0.00078
Mg10 -0.00172 0.00072 0.00347
S1 0.01658 0.00458 0.00497
S2 0.00660 -0.00913 -0.00622
S3 -0.00038 -0.00091 -0.00115
S4 -0.00036 0.00081 -0.00053
Sb1 0.00311 -0.00260 -0.00455
Sb2 0.03750 -0.01290 -0.04108
Sb3 -0.01339 0.00097 0.00319
Sb4 -0.00168 0.00129 0.00181
Sb5 -0.00045 -0.00104 -0.00005
Sb6 0.00438 -0.00059 0.00665
Sb7 -0.00040 0.00007 -0.00234
Sb8 0.00026 -0.00171 0.00147

O7 moved by -0.01500 0.00000 0.00000; energy -85119.376085
O1 -0.00282 0.00137 -0.00014
O2 -0.00314 -0.00031 -0.00174
O3 0.00712 0.00668 0.00281
O4 -0.00232 0.00823 -0.00255
O5 -0.00191 -0.00694 -0.00517
O6 -0.01521 0.00175 -0.00287
O7 0.18673 -0.04361 -0.03689
O8 -0.00799 -0.00105 0.00995
O9 -0.01098 -0.00188 0.02194
O10 0.00007 -0.00109 -0.00090
O11 0.00022 -0.00309 0.00260
O12 -0.00219 0.00125 0.00042
O13 -0.00087 -0.00072 0.00077
O14 -0.00113 -0.00046 0.00069
O15 -0.00003 0.00044 -0.00020
O16 0.00051 -0.00043 0.00395
O17 0.00190 -0.00098 0.00101
O18 0.00158 -0.00077 -0.00132
Mg1 0.00388 0.00032 0.00096
Mg2 0.00881 -0.00012 -0.00084
Mg3 -0.00474 -0.00008 -0.00106
Mg4 -0.05954 0.03512 0.01436
Mg5 -0.04519 -0.01650 -0.04036
Mg6 0.00048 -0.00101 0.00251
Mg7 0.00052 0.00075 0.00034
Mg8 -0.00168 -0.00053 -0.00158
Mg9 -0.00041 0.00204 -0.00124
Mg10 0.00126 0.00043 -0.00316
S1 -0.01618 -0.00340 -0.00336
S2 -0.00646 0.00747 0.00596
S3 -0.00030 -0.00029 -0.00057
S4 0.00012 0.00069 0.00075
Sb1 -0.00381 -0.00130 0.00347
Sb2 -0.04062 0.01224 0.04315
Sb3 0.01203 0.00206 -0.00533
Sb4 0.00315 -0.00060 0.00232
Sb5 0.00282 0.00173 -0.00189
Sb6 -0.00369 0.00454 -0.00562
Sb7 -0.00109 -0.00077 -0.00177
Sb8 0.00111 -0.00119 0.00062

O7 moved by -0.00262 0.01477 0.00000; energy -85119.376491
O1 -0.00166 0.00161 -0.00059
O2 -0.00280 0.00035 -0.00271
O3 0.00273 0.01657 0.01497
O4 -0.01159 0.01631 -0.00471
O5 0.00754 0.01205 -0.00110
O6 -0.00048 -0.00433 -0.00092
O7 0.07625 -0.12259 -0.12388
O8 -0.00353 -0.00425 0.00323
O9 0.00156 -0.00901 -0.01264
O10 0.00265 -0.00094 0.00326
O11 0.00051 -0.00048 0.00128
O12 -0.00215 0.00105 0.00095
O13 -0.00117 -0.00024 0.00306
O14 -0.00055 -0.00125 0.00173
O15 0.00075 -0.00005 -0.00013
O16 0.00015 -0.00154 0.00206
O17 0.00315 -0.00320 0.00182
O18 -0.00160 -0.00491 0.00045
Mg1 0.00041 0.00126 -0.00080
Mg2 -0.00097 0.00016 0.00207
Mg3 -0.00538 -0.01239 0.00859
Mg4 -0.03936 0.03791 0.01214
Mg5 0.00555 0.01560 0.01174
Mg6 0.00112 0.00086 0.00378
Mg7 0.00059 0.00164 -0.00156
Mg8 0.00077 0.00231 -0.00398
Mg9 -0.00027 0.00243 -0.00082
Mg10 0.00075 0.00105 0.00028
S1 -0.00197 -0.00319 0.00034
S2 -0.01074 0.01009 0.00441
S3 0.00009 0.00069 -0.00043
S4 -0.00215 0.00175 0.00285
Sb1 -0.00521 -0.00778 -0.00396
Sb2 -0.02239 0.05330 0.08354
Sb3 0.00507 0.00457 0.00103
Sb4 0.00521 -0.00540 0.00075
Sb5 0.00306 -0.00172 -0.00239
Sb6 -0.00176 0.00525 0.00124
Sb7 -0.00161 -0.00050 -0.00328
Sb8 -0.00057 -0.00306 -0.00170

O7 moved by 0.00262 -0.01477 0.00000; energy -85119.376482
O1 0.00262 -0.00028 -0.00081
O2 0.00142 0.00001 0.00120
O3 0.00162 -0.01329 -0.01531
O4 0.01077 -0.01609 0.00435
O5 -0.00730 -0.01023 -0.00147
O6 0.00365 0.00345 0.00191
O7 -0.07097 0.12235 0.12431
O8 0.00257 0.00452 -0.00461
O9 -0.00290 0.01129 0.01158
O10 -0.00163 0.00060 -0.00190
O11 0.00087 -0.00186 -0.00009
O12 -0.00111 -0.00012 -0.00195
O13 -0.00076 -0.00166 -0.00287
O14 -0.00044 -0.00011 -0.00031
O15 -0.00015 0.00011 0.00038
O16 -0.00024 -0.00017 0.00056
O17 -0.00183 0.00282 -0.00038
O18 -0.00277 0.00179 0.00007
Mg1 -0.00041 -0.00123 0.00079
Mg2 0.00181 -0.00444 -0.00160
Mg3 0.00578 0.01118 -0.00880
Mg4 0.03461 -0.03833 -0.01090
Mg5 -0.00488 -0.01682 -0.01265
Mg6 -0.00110 -0.00084 -0.00374
Mg7 0.00062 0.00057 0.00143
Mg8 -0.00154 -0.00143 0.00476
Mg9 -0.00053 0.00191 0.00038
Mg10 -0.00123 0.00010 0.00003
S1 0.00273 0.00442 0.00143
S2 0.01117 -0.01177 -0.00473
S3 -0.00077 -0.00188 -0.00130
S4 0.00194 -0.00025 -0.00266
Sb1 0.00445 0.00385 0.00284
Sb2 0.02024 -0.05348 -0.08334
Sb3 -0.00648 -0.00177 -0.00319
Sb4 -0.00368 0.00610 0.00335
Sb5 -0.00068 0.00240 0.00045
Sb6 0.00246 -0.00139 -0.00013
Sb7 0.00014 -0.00020 -0.00083
Sb8 0.00193 0.00017 0.00380

O7 moved by -0.00431 -0.00296 0.01406; energy -85119.375320
O1 -0.00132 0.00325 -0.00272
O2 -0.00256 -0.00157 -0.00297
O3 0.00488 0.02051 0.00876
O4 0.00386 -0.00280 -0.00390
O5 0.00069 0.00095 -0.00932
O6 0.00624 -0.00245 -0.00388
O7 0.07523 -0.09778 -0.30267
O8 -0.01520 -0.00101 0.01124
O9 -0.01969 -0.00976 0.01693
O10 0.00303 0.00228 0.00260
O11 0.00022 -0.00368 0.00354
O12 -0.00320 0.00346 0.00246
O13 -0.00152 0.00170 0.00447
O14 -0.00076 -0.00155 0.00419
O15 0.00075 -0.00015 0.00285
O16 -0.00211 0.00052 0.00972
O17 0.00366 -0.00130 0.00305
O18 -0.00158 -0.00211 0.01883
Mg1 0.00279 -0.00210 -0.00115
Mg2 0.00488 -0.00052 0.00661
Mg3 -0.00196 0.00497 0.00117
Mg4 -0.01475 0.00570 0.01734
Mg5 0.01608 0.00682 0.03782
Mg6 -0.00071 -0.00022 0.00088
Mg7 -0.00274 -0.00183 -0.00523
Mg8 0.00179 -0.00370 -0.00577
Mg9 0.00131 0.00111 -0.00350
Mg10 0.00160 0.00323 -0.00862
S1 -0.00053 0.00134 -0.00353
S2 -0.01000 0.00730 -0.00815
S3 0.00012 0.00156 0.00297
S4 -0.00341 0.00241 0.00631
Sb1 -0.00691 -0.00705 0.00262
Sb2 -0.05116 0.05426 0.21499
Sb3 0.00384 0.00816 0.00457
Sb4 0.00051 0.00033 0.00658
Sb5 0.00386 -0.00064 -0.00202
Sb6 0.00783 0.01246 -0.01611
Sb7 -0.00276 0.00081 -0.00625
Sb8 -0.00030 -0.00294 -0.00470

O7 moved by 0.00431 0.00296 -0.01406; energy -85119.375261
O1 0.00232 -0.00189 0.00129
O2 0.00127 0.00196 0.00154
O3 -0.00049 -0.01729 -0.00941
O4 -0.00439 0.00259 0.00372
O5 -0.00067 0.00057 0.00667
O6 -0.00316 0.00156 0.00483
O7 -0.07930 0.10503 0.31800
O8 0.01392 0.00139 -0.01243
O9 0.01896 0.01238 -0.01868
O10 -0.00203 -0.00259 -0.00130
O11 0.00114 0.00141 -0.00233
O12 -0.00007 -0.00253 -0.00348
O13 -0.00040 -0.00357 -0.00427
O14 -0.00023 0.00019 -0.00277
O15 -0.00011 0.00020 -0.00258
O16 0.00199 -0.00220 -0.00707
O17 -0.00232 0.00089 -0.00153
O18 -0.00270 -0.00096 -0.01796
Mg1 -0.00275 0.00209 0.00120
Mg2 -0.00406 -0.00381 -0.00626
Mg3 0.00251 -0.00608 -0.00162
Mg4 0.01294 -0.00740 -0.01730
Mg5 -0.01383 -0.00684 -0.03749
Mg6 0.00069 0.00023 -0.00094
Mg7 0.00394 0.00400 0.00510
Mg8 -0.00256 0.00450 0.00657
Mg9 -0.00210 0.00323 0.00304
Mg10 -0.00211 -0.00211 0.00899
S1 0.00134 -0.00009 0.00534
S2 0.01030 -0.00888 0.00813
S3 -0.00082 -0.00279 -0.00470
S4 0.00324 -0.00095 -0.00616
Sb1 0.00618 0.00322 -0.00361
Sb2 0.05322 -0.06189 -0.22938
Sb3 -0.00518 -0.00538 -0.00666
Sb4 0.00091 0.00040 -0.00246
Sb5 -0.00153 0.00133 0.00000
Sb6 -0.00701 -0.00850 0.01702
Sb7 0.00127 -0.00150 0.00212
Sb8 0.00169 0.00007 0.00684

O8 moved by 0.01500 0.00000 0.00000; energy -85119.376087
O1 0.00104 -0.01442 0.00774
O2 0.00015 -0.00056 0.00184
O3 0.01281 0.01873 -0.00212
O4 -0.00222 0.00137 0.00040
O5 0.00245 0.00012 -0.00325
O6 0.01633 0.00195 0.00820
O7 0.00843 -0.00083 -0.01379
O8 -0.18605 0.08941 -0.03294
O9 0.00072 0.00113 -0.00068
O10 0.00504 -0.00130 -0.00007
O11 0.00037 -0.00034 0.00232
O12 -0.00107 -0.00902 -0.00905
O13 -0.00055 0.00130 0.00340
O14 0.00976 0.00236 -0.00734
O15 0.00328 -0.00078 0.00182
O16 -0.00780 0.00200 0.00955
O17 -0.00025 -0.00033 0.00141
O18 0.02991 -0.00773 0.01512
Mg1 0.02486 -0.00605 -0.00227
Mg2 -0.00190 0.00006 -0.00275
Mg3 0.00084 -0.00173 -0.00034
Mg4 0.01848 0.00486 -0.01026
Mg5 -0.01071 -0.00257 0.00629
Mg6 0.00025 0.00112 -0.00165
Mg7 -0.00507 -0.00227 -0.00432
Mg8 0.01432 -0.00298 -0.00034
Mg9 0.00300 0.00095 0.00214
Mg10 -0.00185 0.00074 -0.00357
S1 -0.00051 -0.00004 0.00457
S2 0.00586 -0.00109 0.00367
S3 -0.00006 -0.00207 -0.00007
S4 0.00037 -0.00219 0.00239
Sb1 -0.00563 -0.00321 0.00092
Sb2 -0.00233 0.00364 0.00405
Sb3 -0.00741 -0.00789 -0.01279
Sb4 0.00333 0.00119 -0.00046
Sb5 0.00020 0.00072 -0.00418
Sb6 0.07584 -0.06451 0.03650
Sb7 -0.00395 -0.00258 -0.00152
Sb8 -0.00031 0.00285 0.00144

O8 moved by -0.01500 0.00000 0.00000; energy -85119.376094
O1 0.00003 0.01585 -0.00917
O2 -0.00149 0.00095 -0.00332
O3 -0.00847 -0.01549 0.00153
O4 0.00160 -0.00144 -0.00065
O5 -0.00236 0.00161 0.00064
O6 -0.01346 -0.00289 -0.00743
O7 -0.00648 0.00272 0.01346
O8 0.18659 -0.08853 0.02822
O9 -0.00208 0.00121 -0.00056
O10 -0.00406 0.00104 0.00142
O11 0.00100 -0.00199 -0.00114
O12 -0.00205 0.00984 0.00797
O13 -0.00141 -0.00319 -0.00321
O14 -0.01082 -0.00374 0.00891
O15 -0.00270 0.00084 -0.00153
O16 0.00761 -0.00361 -0.00710
O17 0.00160 -0.00003 0.00007
O18 -0.03338 0.00434 -0.01398
Mg1 -0.02836 0.00813 0.00299
Mg2 0.00268 -0.00445 0.00324
Mg3 -0.00036 0.00060 0.00003
Mg4 -0.01991 -0.00688 0.01009
Mg5 0.01150 0.00166 -0.00707
Mg6 -0.00026 -0.00113 0.00165
Mg7 0.00630 0.00442 0.00415
Mg8 -0.01475 0.00429 0.00162
Mg9 -0.00387 0.00339 -0.00257
Mg10 0.00140 0.00040 0.00394
S1 0.00124 0.00129 -0.00284
S2 -0.00574 -0.00040 -0.00389
S3 -0.00061 0.00086 -0.00169
S4 -0.00057 0.00371 -0.00227
Sb1 0.00496 -0.00067 -0.00200
Sb2 -0.00004 -0.00435 -0.00205
Sb3 0.00611 0.01097 0.01092
Sb4 -0.00185 -0.00045 0.00456
Sb5 0.00219 -0.00003 0.00222
Sb6 -0.07385 0.06497 -0.03319
Sb7 0.00246 0.00193 -0.00265
Sb8 0.00163 -0.00572 0.00069

O8 moved by -0.00262 0.01477 0.00000; energy -85119.375692
O1 -0.00938 0.03010 -0.02031
O2 -0.00212 0.00102 -0.00610
O3 0.02238 0.01754 0.00032
O4 0.00145 0.00064 -0.00366
O5 0.00015 0.00118 -0.00352
O6 -0.00536 -0.00456 -0.00288
O7 0.00080 -0.00289 0.00058
O8 0.11679 -0.22158 0.09203
O9 -0.00154 0.00050 -0.00199
O10 -0.00144 -0.00105 0.00317
O11 0.00069 -0.00246 -0.00101
O12 -0.01243 0.02044 0.02049
O13 -0.00012 -0.00194 0.00223
O14 -0.00265 -0.00426 0.00290
O15 -0.00136 0.00018 -0.00127
O16 0.00347 -0.01227 -0.01026
O17 0.00167 -0.00062 -0.00004
O18 -0.01028 -0.01980 0.00039
Mg1 -0.00671 0.01596 -0.00011
Mg2 0.00337 -0.00040 0.00427
Mg3 -0.00053 -0.00105 0.00193
Mg4 -0.00192 0.01744 -0.00638
Mg5 0.00142 0.00441 -0.00386
Mg6 -0.00016 0.00061 0.00238
Mg7 0.00366 0.00457 0.00142
Mg8 -0.01280 0.00869 -0.01302
Mg9 -0.00315 0.00669 -0.00251
Mg10 0.00173 0.00063 0.00451
S1 0.00006 -0.00191 -0.00110
S2 0.00301 -0.00124 0.00090
S3 -0.00138 0.00089 -0.00055
S4 -0.00014 0.00688 -0.00454
Sb1 -0.00411 -0.00596 -0.00151
Sb2 -0.00176 0.00088 0.00256
Sb3 -0.00219 0.01077 -0.00038
Sb4 -0.00269 -0.00790 0.00860
Sb5 0.00444 -0.00227 -0.00076
Sb6 -0.08324 0.15488 -0.06006
Sb7 0.00039 -0.00053 -0.00167
Sb8 0.00195 -0.01221 -0.00118

O8 moved by 0.00262 -0.01477 0.00000; energy -85119.375652
O1 0.01012 -0.02832 0.01855
O2 0.00077 -0.00067 0.00459
O3 -0.01784 -0.01437 -0.00094
O4 -0.00205 -0.00074 0.00340
O5 -0.00004 0.00051 0.00088
O6 0.00876 0.00361 0.00396
O7 0.00103 0.00483 -0.00063
O8 -0.12360 0.22754 -0.09959
O9 0.00016 0.00180 0.00082
O10 0.00246 0.00073 -0.00184
O11 0.00068 0.00014 0.00224
O12 0.00907 -0.01939 -0.02124
O13 -0.00181 0.00006 -0.00203
O14 0.00173 0.00292 -0.00158
O15 0.00199 -0.00013 0.00152
O16 -0.00373 0.01089 0.01290
O17 -0.00035 0.00024 0.00151
O18 0.00586 0.01705 0.00008
Mg1 0.00480 -0.01509 0.00052
Mg2 -0.00256 -0.00389 -0.00383
Mg3 0.00101 -0.00007 -0.00226
Mg4 0.00117 -0.01911 0.00538
Mg5 -0.00062 -0.00523 0.00310
Mg6 0.00016 -0.00057 -0.00238
Mg7 -0.00247 -0.00234 -0.00155
Mg8 0.01249 -0.00720 0.01445
Mg9 0.00237 -0.00231 0.00210
Mg10 -0.00221 0.00051 -0.00421
S1 0.00065 0.00315 0.00295
S2 -0.00283 -0.00023 -0.00107
S3 0.00067 -0.00214 -0.00116
S4 -0.00003 -0.00542 0.00477
Sb1 0.00341 0.00207 0.00046
Sb2 -0.00058 -0.00162 -0.00066
Sb3 0.00069 -0.00813 -0.00190
Sb4 0.00414 0.00865 -0.00447
Sb5 -0.00209 0.00297 -0.00124
Sb6 0.09106 -0.15988 0.06756
Sb7 -0.00189 -0.00022 -0.00242
Sb8 -0.00054 0.00939 0.00326

O8 moved by -0.00431 -0.00296 0.01406; energy -85119.376080
O1 0.00737 -0.01446 0.00470
O2 0.00027 -0.00077 0.00299
O3 -0.00791 -0.00890 -0.00507
O4 -0.00066 -0.00205 0.00306
O5 0.00002 0.00031 -0.00168
O6 0.00467 -0.00014 -0.00216
O7 -0.01117 0.00426 0.01330
O8 0.00498 0.10161 -0.17595
O9 -0.00225 -0.00094 0.00344
O10 -0.00128 0.00266 -0.00250
O11 0.00113 0.00075 0.00448
O12 -0.00806 0.01553 0.00563
O13 0.00021 0.00124 0.00156
O14 -0.00899 -0.00272 0.00678
O15 0.00048 -0.00029 0.00360
O16 0.01478 -0.01656 0.03762
O17 0.00014 -0.00098 0.00528
O18 0.00200 0.00624 -0.00698
Mg1 -0.01148 0.00086 0.01676
Mg2 -0.00145 -0.00160 -0.00113
Mg3 0.00119 0.00006 -0.00318
Mg4 -0.01500 -0.01868 0.03646
Mg5 0.00375 -0.00147 0.00532
Mg6 0.00026 0.00122 -0.00445
Mg7 0.00028 -0.00165 -0.00032
Mg8 -0.00428 -0.00523 0.01510
Mg9 0.00397 -0.00159 -0.00730
Mg10 -0.00335 0.00108 -0.00757
S1 0.00328 0.00242 0.00819
S2 0.00149 0.00022 0.00175
S3 -0.00128 -0.00091 0.00152
S4 0.00076 -0.00088 0.00338
Sb1 0.00232 -0.00226 0.00231
Sb2 0.00139 -0.00148 -0.00836
Sb3 -0.00849 -0.00349 -0.00163
Sb4 0.00150 0.00325 -0.00193
Sb5 -0.00075 0.00015 -0.00534
Sb6 0.02554 -0.05606 0.05977
Sb7 0.00063 0.00355 -0.00701
Sb8 0.00396 -0.00231 -0.00046

O8 moved by 0.00431 0.00296 -0.01406; energy -85119.376072
O1 -0.00646 0.01594 -0.00608
O2 -0.00161 0.00116 -0.00447
O3 0.01224 0.01199 0.00457
O4 0.00004 0.00202 -0.00333
O5 0.00007 0.00141 -0.00092
O6 -0.00141 -0.00078 0.00323
O7 0.01334 -0.00239 -0.01370
O8 -0.00970 -0.10328 0.17813
O9 0.00090 0.00328 -0.00466
O10 0.00228 -0.00298 0.00385
O11 0.00023 -0.00305 -0.00327
O12 0.00480 -0.01451 -0.00667
O13 -0.00214 -0.00314 -0.00141
O14 0.00786 0.00136 -0.00531
O15 0.00013 0.00037 -0.00337
O16 -0.01445 0.01450 -0.03402
O17 0.00118 0.00060 -0.00381
O18 -0.00654 -0.00932 0.00752
Mg1 0.01125 -0.00065 -0.01699
Mg2 0.00226 -0.00276 0.00156
Mg3 -0.00071 -0.00121 0.00285
Mg4 0.01552 0.01962 -0.04072
Mg5 -0.00300 0.00061 -0.00619
Mg6 -0.00026 -0.00124 0.00446
Mg7 0.00096 0.00387 0.00023
Mg8 0.00370 0.00635 -0.01409
Mg9 -0.00476 0.00589 0.00684
Mg10 0.00286 0.00005 0.00792
S1 -0.00265 -0.00123 -0.00658
S2 -0.00128 -0.00172 -0.00192
S3 0.00061 -0.00030 -0.00329
S4 -0.00095 0.00238 -0.00326
Sb1 -0.00302 -0.00164 -0.00340
Sb2 -0.00379 0.00083 0.01041
Sb3 0.00724 0.00646 -0.00052
Sb4 -0.00001 -0.00254 0.00602
Sb5 0.00312 0.00054 0.00339
Sb6 -0.02319 0.05831 -0.05853
Sb7 -0.00208 -0.00424 0.00293
Sb8 -0.00261 -0.00054 0.00261

O9 moved by 0.01500 0.00000 0.00000; energy -85119.376262
O1 0.00229 0.00123 0.00070
O2 0.01036 0.01125 0.00371
O3 0.00179 -0.00038 -0.00120
O4 0.00610 -0.00366 -0.00184
O5 -0.00630 0.00281 0.00157
O6 0.00273 -0.00419 0.00560
O7 0.01121 0.00493 -0.01653
O8 0.00090 -0.00046 -0.00204
O9 -0.16236 -0.08714 0.02133
O10 0.00018 -0.00020 0.00104
O11 -0.00713 -0.00250 0.00059
O12 -0.00244 -0.00049 -0.00077
O13 -0.00051 -0.00104 -0.00027
O14 0.00022 -0.00054 0.00164
O15 0.00782 -0.00056 -0.00511
O16 -0.00118 -0.00102 -0.00042
O17 0.00772 0.00249 0.00558
O18 -0.00239 -0.00168 -0.00157
Mg1 -0.00044 0.00022 -0.00112
Mg2 0.01397 -0.00014 0.00093
Mg3 0.01744 -0.00363 -0.00196
Mg4 -0.00675 0.00161 0.00049
Mg5 0.00567 0.00185 0.00248
Mg6 -0.00628 -0.00066 0.00161
Mg7 -0.00024 0.00018 0.00039
Mg8 -0.00067 0.00097 0.00119
Mg9 0.00105 0.00349 -0.00158
Mg10 0.01625 0.00374 -0.00817
S1 0.01393 -0.00735 0.00480
S2 -0.01204 -0.00016 -0.00484
S3 -0.00019 0.00181 0.00217
S4 -0.00340 -0.00225 -0.00264
Sb1 0.00003 -0.00225 -0.00039
Sb2 0.09711 0.07467 -0.00060
Sb3 0.00097 0.00989 -0.00394
Sb4 -0.00454 -0.00063 -0.00031
Sb5 0.00117 -0.00117 -0.00028
Sb6 -0.00036 0.00098 0.00342
Sb7 -0.00600 0.00007 -0.00323
Sb8 0.00434 -0.00011 -0.00042

O9 moved by -0.01500 0.00000 0.00000; energy -85119.376270
O1 -0.00130 0.00012 -0.00210
O2 -0.01161 -0.01072 -0.00515
O3 0.00261 0.00351 0.00062
O4 -0.00673 0.00363 0.00160
O5 0.00643 -0.00127 -0.00442
O6 0.00049 0.00328 -0.00461
O7 -0.00938 -0.00326 0.01665
O8 -0.00190 0.00077 0.00072
O9 0.16342 0.09391 -0.02474
O10 0.00081 -0.00009 0.00029
O11 0.00849 -0.00005 0.00071
O12 -0.00081 0.00143 -0.00022
O13 -0.00144 -0.00084 0.00047
O14 -0.00120 -0.00080 -0.00025
O15 -0.00718 0.00063 0.00529
O16 0.00107 -0.00068 0.00309
O17 -0.00653 -0.00292 -0.00424
O18 -0.00199 -0.00144 0.00217
Mg1 0.00045 -0.00022 0.00111
Mg2 -0.01177 -0.00349 0.00111
Mg3 -0.01733 0.00323 0.00184
Mg4 0.00553 -0.00380 -0.00037
Mg5 -0.00493 -0.00275 -0.00323
Mg6 0.00625 0.00063 -0.00160
Mg7 0.00146 0.00199 -0.00052
Mg8 -0.00010 -0.00012 -0.00042
Mg9 -0.00188 0.00083 0.00113
Mg10 -0.01679 -0.00246 0.00804
S1 -0.01305 0.00846 -0.00306
S2 0.01233 -0.00132 0.00471
S3 -0.00049 -0.00300 -0.00391
S4 0.00319 0.00379 0.00286
Sb1 -0.00079 -0.00167 -0.00065
Sb2 -0.10296 -0.08096 0.00323
Sb3 -0.00229 -0.00703 0.00181
Sb4 0.00603 0.00136 0.00441
Sb5 0.00128 0.00189 -0.00167
Sb6 0.00110 0.00294 -0.00239
Sb7 0.00451 -0.00073 -0.00084
Sb8 -0.00299 -0.00279 0.00253

O9 moved by -0.00262 0.01477 0.00000; energy -85119.376205
O1 0.00100 -0.00071 0.00041
O2 0.00814 0.00665 0.00207
O3 0.00057 -0.00057 -0.00014
O4 -0.00361 0.00125 0.00226
O5 -0.00325 0.01555 0.02428
O6 0.00132 -0.00270 -0.00295
O7 0.00224 -0.00932 -0.00987
O8 -0.00079 -0.00040 -0.00279
O9 -0.05790 -0.18514 0.01203
O10 0.00138 -0.00131 0.00262
O11 0.00079 0.03743 -0.02049
O12 -0.00222 0.00207 -0.00069
O13 0.00087 0.00010 -0.00173
O14 -0.00033 -0.00005 0.00016
O15 0.00246 -0.00102 -0.00114
O16 -0.00007 -0.00227 -0.00263
O17 -0.00266 -0.00426 -0.00035
O18 -0.00207 -0.00200 -0.00119
Mg1 -0.00012 0.00160 0.00055
Mg2 -0.00554 0.01201 -0.00501
Mg3 0.00424 0.00222 -0.00452
Mg4 -0.00188 0.00402 0.00099
Mg5 0.00151 0.00380 0.00127
Mg6 -0.00058 0.00186 0.00077
Mg7 -0.00061 0.00131 -0.00017
Mg8 0.00019 0.00083 0.00177
Mg9 0.00403 0.00235 0.00387
Mg10 -0.00105 0.01353 -0.00246
S1 -0.00094 0.00005 -0.00031
S2 -0.00361 0.01013 -0.00302
S3 -0.00016 0.00275 0.00108
S4 -0.00133 0.00803 0.00499
Sb1 0.00231 -0.00400 -0.00419
Sb2 0.06383 0.10227 0.00154
Sb3 0.00205 0.00092 0.00322
Sb4 -0.00087 -0.00312 -0.00137
Sb5 -0.00538 -0.01353 0.00016
Sb6 0.00015 0.00191 0.00355
Sb7 -0.00118 0.00049 -0.00178
Sb8 -0.00091 -0.00273 -0.00080

O9 moved by 0.00262 -0.01477 0.00000; energy -85119.376165
O1 -0.00002 0.00205 -0.00183
O2 -0.00942 -0.00627 -0.00355
O3 0.00380 0.00367 -0.00043
O4 0.00295 -0.00132 -0.00251
O5 0.00338 -0.01385 -0.02667
O6 0.00194 0.00181 0.00393
O7 -0.00028 0.01133 0.00975
O8 -0.00022 0.00071 0.00145
O9 0.06337 0.18916 -0.01451
O10 -0.00035 0.00097 -0.00126
O11 0.00049 -0.03920 0.02121
O12 -0.00105 -0.00114 -0.00032
O13 -0.00277 -0.00200 0.00189
O14 -0.00066 -0.00132 0.00127
O15 -0.00190 0.00108 0.00144
O16 -0.00003 0.00056 0.00530
O17 0.00401 0.00390 0.00181
O18 -0.00231 -0.00113 0.00178
Mg1 0.00012 -0.00159 -0.00055
Mg2 0.00635 -0.01632 0.00549
Mg3 -0.00525 -0.00081 0.00491
Mg4 0.00067 -0.00619 -0.00086
Mg5 -0.00074 -0.00464 -0.00201
Mg6 0.00060 -0.00184 -0.00074
Mg7 0.00182 0.00091 0.00001
Mg8 -0.00096 0.00005 -0.00098
Mg9 -0.00482 0.00203 -0.00432
Mg10 0.00055 -0.01257 0.00288
S1 0.00161 0.00123 0.00204
S2 0.00376 -0.01186 0.00291
S3 -0.00052 -0.00396 -0.00281
S4 0.00116 -0.00654 -0.00493
Sb1 -0.00306 0.00012 0.00312
Sb2 -0.07139 -0.10761 0.00103
Sb3 -0.00349 0.00191 -0.00538
Sb4 0.00238 0.00383 0.00548
Sb5 0.00771 0.01421 -0.00211
Sb6 0.00059 0.00199 -0.00250
Sb7 -0.00029 -0.00122 -0.00235
Sb8 0.00229 -0.00015 0.00291

O9 moved by -0.00431 -0.00296 0.01406; energy -85119.375981
O1 0.00135 0.00174 -0.00093
O2 -0.00564 -0.00351 -0.00660
O3 0.00072 0.00177 0.00198
O4 -0.00363 0.00197 -0.00166
O5 0.00028 0.01686 0.01547
O6 0.00777 -0.00406 0.00728
O7 -0.02428 -0.01382 0.01549
O8 -0.00097 -0.00088 0.00394
O9 0.08501 0.08412 -0.16874
O10 0.00205 -0.00116 0.00426
O11 0.00306 -0.02816 0.00804
O12 -0.00041 0.00186 0.00207
O13 -0.00335 -0.00080 0.00300
O14 -0.00081 -0.00201 0.00309
O15 -0.00617 0.00068 0.00368
O16 0.00037 -0.00010 0.01046
O17 0.00372 0.00212 0.00019
O18 -0.00324 -0.00233 0.00419
Mg1 -0.00171 -0.00096 -0.00350
Mg2 0.00228 -0.00401 0.02139
Mg3 -0.00606 -0.00048 0.01695
Mg4 0.00514 -0.00480 -0.00123
Mg5 -0.00055 -0.00149 -0.01063
Mg6 0.00226 -0.00001 0.00314
Mg7 0.00171 0.00221 -0.00298
Mg8 0.00061 0.00068 -0.00381
Mg9 -0.00435 0.00287 -0.00298
Mg10 -0.01841 -0.01328 0.05563
S1 -0.00138 0.00263 -0.00337
S2 0.00167 -0.00592 -0.00049
S3 0.00013 -0.00158 -0.00215
S4 0.00218 0.00737 0.00451
Sb1 0.00101 -0.00075 -0.00660
Sb2 -0.04497 -0.04331 0.03686
Sb3 -0.00572 0.00334 -0.00009
Sb4 0.00301 0.00024 0.00473
Sb5 0.00825 0.00523 0.00171
Sb6 0.00197 0.00317 -0.00748
Sb7 0.00176 -0.00210 -0.00427
Sb8 -0.00468 -0.00334 -0.00056

O9 moved by 0.00431 0.00296 -0.01406; energy -85119.375964
O1 -0.00037 -0.00037 -0.00051
O2 0.00432 0.00390 0.00518
O3 0.00367 0.00136 -0.00258
O4 0.00306 -0.00205 0.00139
O5 -0.00012 -0.01495 -0.01807
O6 -0.00442 0.00308 -0.00620
O7 0.02550 0.01530 -0.01522
O8 -0.00007 0.00120 -0.00530
O9 -0.08762 -0.08232 0.17450
O10 -0.00105 0.00086 -0.00294
O11 -0.00181 0.02612 -0.00684
O12 -0.00287 -0.00094 -0.00308
O13 0.00144 -0.00108 -0.00282
O14 -0.00018 0.00065 -0.00167
O15 0.00691 -0.00062 -0.00348
O16 -0.00049 -0.00161 -0.00794
O17 -0.00239 -0.00247 0.00133
O18 -0.00112 -0.00078 -0.00361
Mg1 0.00172 0.00095 0.00351
Mg2 -0.00099 -0.00015 -0.02083
Mg3 0.00652 -0.00053 -0.01736
Mg4 -0.00636 0.00258 0.00140
Mg5 0.00132 0.00060 0.00980
Mg6 -0.00230 0.00001 -0.00318
Mg7 -0.00052 -0.00004 0.00285
Mg8 -0.00139 0.00016 0.00462
Mg9 0.00359 0.00145 0.00253
Mg10 0.02044 0.01616 -0.06212
S1 0.00202 -0.00140 0.00511
S2 -0.00157 0.00441 0.00027
S3 -0.00082 0.00038 0.00045
S4 -0.00236 -0.00596 -0.00438
Sb1 -0.00175 -0.00315 0.00558
Sb2 0.04156 0.04103 -0.03549
Sb3 0.00436 -0.00041 -0.00200
Sb4 -0.00154 0.00048 -0.00061
Sb5 -0.00591 -0.00451 -0.00372
Sb6 -0.00124 0.00077 0.00859
Sb7 -0.00329 0.00143 0.00016
Sb8 0.00610 0.00047 0.00267

Mg1 moved by 0.01500 0.00000 0.00000; energy -85119.376169
O1 0.01180 -0.00078 -0.00031
O2 0.00126 0.00096 0.00243
O3 -0.01050 -0.00456 -0.00070
O4 -0.00269 0.00051 0.00088
O5 -0.00177 0.00246 -0.00747
O6 0.02754 0.00113 0.01003
O7 -0.00291 0.00068 0.00163
O8 0.02780 -0.00193 -0.00520
O9 -0.00113 0.00096 -0.00261
O10 0.02542 -0.00036 -0.00325
O11 0.00025 -0.00137 -0.00140
O12 0.02471 0.00257 0.00987
O13 -0.00484 -0.00123 0.00179
O14 0.01068 -0.00230 0.00127
O15 -0.00211 0.00059 0.00115
O16 -0.00188 0.00078 -0.00492
O17 0.00262 0.00058 0.00392
O18 -0.01479 -0.00761 -0.00011
Mg1 -0.17589 0.00339 -0.02360
Mg2 -0.00517 -0.00593 0.00787
Mg3 0.00150 -0.00039 0.00205
Mg4 0.01185 0.00183 -0.01362
Mg5 0.02613 0.00526 0.00946
Mg6 0.00053 -0.00180 -0.00116
Mg7 0.01294 0.00401 -0.01348
Mg8 0.02587 0.00624 0.01058
Mg9 -0.00606 -0.00155 0.00737
Mg10 0.00103 0.00073 0.00240
S1 0.00305 0.00213 -0.00001
S2 0.00001 -0.00133 -0.00211
S3 0.00236 0.00091 -0.00177
S4 -0.00018 0.00018 -0.00193
Sb1 0.01469 -0.01080 0.00810
Sb2 0.00001 -0.00041 0.00135
Sb3 -0.01368 0.00502 -0.00020
Sb4 0.00370 0.00341 -0.00227
Sb5 0.00237 0.00029 -0.00062
Sb6 0.01552 -0.00702 0.00915
Sb7 0.00223 0.00273 -0.00640
Sb8 -0.01226 0.00201 0.00183

Mg1 moved by -0.00262 0.01477 0.00000; energy -85119.376619
O1 -0.00293 0.00984 0.00205
O2 0.00100 0.00085 0.00436
O3 0.00582 0.00572 0.00083
O4 -0.00419 0.00093 0.00388
O5 0.00280 0.00076 0.00409
O6 0.00635 0.01505 0.00585
O7 0.00131 0.00218 -0.00245
O8 -0.01126 0.01421 0.00159
O9 -0.00039 0.00283 -0.00085
O10 -0.01197 0.01476 0.00324
O11 0.00098 0.00051 0.00036
O12 0.00340 0.01614 0.00531
O13 -0.00062 0.00029 -0.00225
O14 -0.00419 0.00788 0.00409
O15 -0.00359 0.00099 0.00415
O16 0.00266 -0.00094 0.00669
O17 0.00235 0.00047 0.00586
O18 0.00146 0.00260 0.00143
Mg1 0.03403 -0.11156 -0.03501
Mg2 -0.00260 -0.01182 -0.00610
Mg3 0.00018 -0.00064 -0.00203
Mg4 -0.00046 -0.01278 0.00349
Mg5 0.00131 -0.01257 -0.00241
Mg6 0.00029 -0.00380 -0.00285
Mg7 0.00082 -0.01060 0.00330
Mg8 0.00041 -0.01170 -0.00166
Mg9 -0.00343 -0.00741 -0.00661
Mg10 -0.00030 0.00050 -0.00170
S1 0.00136 0.00250 -0.00134
S2 -0.00234 -0.00286 -0.00128
S3 0.00066 0.00130 -0.00309
S4 -0.00256 -0.00134 -0.00111
Sb1 -0.01283 0.01149 -0.00714
Sb2 -0.00210 0.00044 0.00224
Sb3 0.00058 0.02035 0.01827
Sb4 0.00455 0.01107 -0.00698
Sb5 0.00026 0.00113 0.00025
Sb6 -0.01193 0.01536 -0.00611
Sb7 0.00305 0.01034 -0.01104
Sb8 0.00205 0.01755 0.02067

Mg1 moved by -0.00431 -0.00296 0.01406; energy -85119.376456
O1 -0.00038 0.00448 0.00750
O2 -0.00389 0.00020 -0.01146
O3 0.00829 0.00309 0.00359
O4 0.00593 -0.00177 -0.00727
O5 -0.00462 0.00371 0.00219
O6 0.00769 0.00040 0.02251
O7 0.00122 -0.00013 -0.00183
O8 -0.00910 -0.00322 0.01619
O9 -0.00165 0.00123 -0.00367
O10 -0.00830 -0.00336 0.01750
O11 -0.00028 -0.00110 -0.00246
O12 0.00492 0.00187 0.02216
O13 -0.00070 -0.00202 -0.00162
O14 -0.00237 0.00143 0.01115
O15 0.00656 -0.00170 -0.00702
O16 -0.00478 0.00202 0.00484
O17 -0.00255 -0.00016 -0.01001
O18 0.00398 -0.00003 0.00422
Mg1 0.02778 -0.01590 -0.14170
Mg2 0.01006 -0.00279 0.01982
Mg3 -0.00093 -0.00026 0.00313
Mg4 -0.01749 0.00278 0.00681
Mg5 0.00267 -0.00095 -0.00882
Mg6 -0.00151 0.00063 0.00886
Mg7 -0.01661 0.00502 0.00679
Mg8 0.00175 -0.00011 -0.00809
Mg9 0.00947 0.00155 0.01972
Mg10 -0.00142 0.00086 0.00345
S1 0.00145 -0.00069 -0.00367
S2 -0.00146 -0.00202 -0.00225
S3 0.00074 -0.00196 -0.00541
S4 -0.00163 -0.00052 -0.00205
Sb1 -0.00179 -0.00158 -0.00980
Sb2 -0.00039 -0.00147 0.00717
Sb3 -0.00118 0.01553 0.00584
Sb4 -0.00455 -0.00830 0.01670
Sb5 0.00196 -0.00076 0.00517
Sb6 -0.00111 0.00237 -0.00882
Sb7 -0.00610 -0.00908 0.01274
Sb8 0.00028 0.01267 0.00788

Mg2 moved by 0.01500 0.00000 0.00000; energy -85119.376256
O1 0.01495 -0.00185 0.00446
O2 0.01873 0.00904 -0.00774
O3 -0.00611 -0.00043 0.00130
O4 -0.01104 0.00136 0.00267
O5 0.03835 -0.01487 -0.00799
O6 0.01989 -0.00264 -0.00205
O7 -0.00741 -0.00191 0.00150
O8 -0.00279 0.00277 -0.00282
O9 0.01148 -0.00287 0.00364
O10 0.00393 -0.00235 0.00591
O11 0.00215 0.00358 -0.00217
O12 -0.00183 0.00047 -0.00243
O13 -0.00096 -0.00081 0.00195
O14 -0.00029 -0.00138 0.00123
O15 0.00012 0.00081 0.00258
O16 -0.00017 -0.00125 -0.00047
O17 -0.00181 0.00035 0.00107
O18 -0.00346 -0.00297 0.00137
Mg1 -0.00565 -0.00406 0.00781
Mg2 -0.16431 -0.01528 0.01380
Mg3 0.02333 -0.01373 0.01019
Mg4 0.01750 -0.00519 0.00493
Mg5 0.01064 0.00950 -0.01879
Mg6 0.00960 0.00217 -0.01236
Mg7 0.00089 0.00211 -0.00180
Mg8 0.00162 0.00088 0.00055
Mg9 0.00028 0.00157 0.00065
Mg10 -0.00473 -0.00096 0.00614
S1 0.00604 0.00721 -0.00319
S2 0.00200 -0.00024 0.00006
S3 -0.00081 -0.00184 -0.00017
S4 0.00146 -0.00127 -0.00020
Sb1 0.00581 -0.00459 -0.01444
Sb2 0.01464 0.01565 0.00389
Sb3 -0.01268 -0.00623 0.00703
Sb4 0.02223 0.02845 -0.00077
Sb5 -0.00459 -0.00039 -0.00492
Sb6 0.00212 0.00270 0.00130
Sb7 0.00057 -0.00034 -0.00337
Sb8 0.00033 -0.00115 0.00165

Mg2 moved by -0.01500 0.00000 0.00000; energy -85119.376232
O1 -0.01261 0.00387 -0.00475
O2 -0.01987 -0.00811 0.00589
O3 0.01048 0.00351 -0.00188
O4 0.01045 -0.00150 -0.00293
O5 -0.04100 0.01890 0.00699
O6 -0.01656 0.00187 0.00286
O7 0.00943 0.00390 -0.00165
O8 0.00179 -0.00244 0.00146
O9 -0.01426 0.00463 -0.00619
O10 -0.00294 0.00205 -0.00459
O11 -0.00078 -0.00592 0.00340
O12 -0.00143 0.00046 0.00143
O13 -0.00098 -0.00108 -0.00175
O14 -0.00069 0.00001 0.00020
O15 0.00050 -0.00075 -0.00233
O16 0.00007 -0.00047 0.00309
O17 0.00314 -0.00072 0.00041
O18 -0.00092 -0.00014 -0.00079
Mg1 0.00557 0.00406 -0.00787
Mg2 0.16748 0.00734 -0.01401
Mg3 -0.02321 0.01291 -0.01074
Mg4 -0.01849 0.00298 -0.00465
Mg5 -0.00995 -0.01050 0.01836
Mg6 -0.00952 -0.00210 0.01214
Mg7 0.00033 0.00009 0.00167
Mg8 -0.00240 -0.00001 0.00024
Mg9 -0.00109 0.00278 -0.00110
Mg10 0.00429 0.00209 -0.00577
S1 -0.00491 -0.00627 0.00473
S2 -0.00181 -0.00125 -0.00023
S3 0.00013 0.00062 -0.00157
S4 -0.00165 0.00277 0.00037
Sb1 -0.00660 0.00073 0.01339
Sb2 -0.01711 -0.01649 -0.00211
Sb3 0.01117 0.00922 -0.00911
Sb4 -0.02065 -0.02722 0.00496
Sb5 0.00698 0.00109 0.00295
Sb6 -0.00139 0.00121 -0.00022
Sb7 -0.00205 -0.00035 -0.00075
Sb8 0.00104 -0.00174 0.00047

Mg2 moved by -0.00262 0.01477 0.00000; energy -85119.376351
O1 -0.00362 0.01528 -0.00130
O2 0.00470 0.02571 -0.01411
O3 0.00575 0.00434 -0.00400
O4 -0.00444 0.00334 0.00157
O5 -0.02753 0.02760 0.00683
O6 0.00599 0.01759 -0.01001
O7 0.00036 0.00338 0.00115
O8 0.00211 0.00183 0.00143
O9 -0.00128 0.01628 0.00011
O10 -0.00130 0.00451 -0.00365
O11 0.00174 -0.00159 0.00233
O12 -0.00163 0.00106 -0.00131
O13 -0.00084 -0.00068 -0.00123
O14 -0.00063 0.00023 0.00242
O15 -0.00043 0.00238 0.00036
O16 0.00008 -0.00090 0.00160
O17 0.00054 0.00105 -0.00041
O18 -0.00299 -0.00058 0.00127
Mg1 -0.00272 -0.00953 -0.00535
Mg2 0.01870 -0.14856 0.02344
Mg3 -0.01607 0.00116 -0.00977
Mg4 -0.00447 -0.00993 -0.00428
Mg5 0.00853 -0.01143 -0.00495
Mg6 0.00220 -0.00910 -0.00196
Mg7 0.00081 -0.00090 0.00021
Mg8 -0.00073 -0.00191 0.00142
Mg9 -0.00112 0.00061 -0.00051
Mg10 -0.00082 -0.00343 0.00097
S1 0.00158 0.00189 0.00200
S2 -0.00159 -0.00706 -0.00057
S3 -0.00074 -0.00158 -0.00049
S4 0.00064 -0.00067 -0.00016
Sb1 -0.00676 0.00542 0.01407
Sb2 0.00215 0.00457 0.00437
Sb3 -0.00692 0.03622 -0.00793
Sb4 0.03078 0.02254 0.00853
Sb5 -0.00145 0.00685 -0.00350
Sb6 -0.00017 0.00416 -0.00079
Sb7 -0.00032 0.00032 -0.00034
Sb8 0.00189 -0.00048 0.00254

Mg2 moved by 0.00262 -0.01477 0.00000; energy -85119.376421
O1 0.00457 -0.01386 -0.00018
O2 -0.00494 -0.02379 0.01132
O3 -0.00137 -0.00124 0.00343
O4 0.00384 -0.00341 -0.00185
O5 0.02525 -0.02443 -0.00820
O6 -0.00300 -0.02013 0.01269
O7 0.00154 -0.00150 -0.00131
O8 -0.00313 -0.00153 -0.00279
O9 -0.00007 -0.01395 -0.00123
O10 0.00230 -0.00483 0.00497
O11 -0.00036 -0.00072 -0.00110
O12 -0.00163 -0.00013 0.00032
O13 -0.00109 -0.00120 0.00144
O14 -0.00036 -0.00160 -0.00099
O15 0.00105 -0.00232 -0.00011
O16 -0.00018 -0.00081 0.00102
O17 0.00078 -0.00144 0.00189
O18 -0.00139 -0.00255 -0.00068
Mg1 0.00269 0.00959 0.00527
Mg2 -0.01701 0.14360 -0.02466
Mg3 0.01634 -0.00239 0.00938
Mg4 0.00325 0.00779 0.00443
Mg5 -0.00769 0.01064 0.00409
Mg6 -0.00227 0.00912 0.00202
Mg7 0.00041 0.00310 -0.00034
Mg8 -0.00005 0.00278 -0.00064
Mg9 0.00031 0.00374 0.00006
Mg10 0.00035 0.00455 -0.00058
S1 -0.00043 -0.00122 -0.00049
S2 0.00181 0.00558 0.00041
S3 0.00005 0.00036 -0.00126
S4 -0.00082 0.00215 0.00033
Sb1 0.00593 -0.00929 -0.01510
Sb2 -0.00455 -0.00517 -0.00246
Sb3 0.00568 -0.03396 0.00611
Sb4 -0.02887 -0.02172 -0.00436
Sb5 0.00384 -0.00613 0.00147
Sb6 0.00091 -0.00025 0.00188
Sb7 -0.00116 -0.00101 -0.00378
Sb8 -0.00052 -0.00242 -0.00042

Mg2 moved by -0.00431 -0.00296 0.01406; energy -85119.376266
O1 -0.00429 -0.00859 0.01905
O2 -0.01227 -0.01506 0.03323
O3 0.00497 0.00245 -0.00138
O4 0.00446 -0.00067 0.00400
O5 -0.01940 0.00929 0.01810
O6 -0.01433 -0.00629 0.03125
O7 0.00483 0.00332 0.00632
O8 -0.00310 0.00233 -0.00190
O9 -0.00499 -0.00575 0.01756
O10 0.00200 -0.00223 -0.00698
O11 -0.00126 0.00106 -0.00121
O12 -0.00169 -0.00086 -0.00297
O13 -0.00005 -0.00145 -0.00330
O14 -0.00003 0.00131 -0.00345
O15 0.00332 -0.00160 -0.00500
O16 -0.00009 -0.00073 -0.00125
O17 0.00042 -0.00145 -0.00058
O18 -0.00029 -0.00005 -0.00200
Mg1 0.00960 -0.00160 0.01967
Mg2 0.06332 0.05569 -0.14333
Mg3 0.00634 -0.00397 -0.00781
Mg4 -0.00042 -0.00261 -0.00424
Mg5 -0.02100 -0.00860 0.01454
Mg6 -0.01373 -0.00083 0.00925
Mg7 -0.00029 -0.00027 0.00425
Mg8 -0.00098 0.00022 0.00311
Mg9 0.00034 0.00256 0.00158
Mg10 0.00468 0.00181 0.01351
S1 -0.00369 -0.00608 0.01245
S2 0.00285 -0.00132 0.00405
S3 0.00000 0.00029 -0.00286
S4 -0.00258 0.00123 -0.00194
Sb1 -0.00885 0.00400 0.00877
Sb2 -0.00001 0.00631 -0.00705
Sb3 0.01411 -0.01488 -0.01540
Sb4 -0.01062 -0.00332 -0.02016
Sb5 0.00363 -0.00403 0.00399
Sb6 -0.00006 -0.00018 0.00283
Sb7 -0.00296 0.00020 0.00119
Sb8 0.00212 0.00031 0.00411

Mg2 moved by 0.00431 0.00296 -0.01406; energy -85119.376254
O1 0.00546 0.01003 -0.02029
O2 0.01263 0.01826 -0.03663
O3 -0.00059 0.00064 0.00083
O4 -0.00509 0.00059 -0.00427
O5 0.01861 -0.00683 -0.02040
O6 0.01718 0.00285 -0.02780
O7 -0.00286 -0.00142 -0.00647
O8 0.00209 -0.00202 0.00056
O9 0.00327 0.00792 -0.01906
O10 -0.00092 0.00183 0.00823
O11 0.00265 -0.00340 0.00242
O12 -0.00157 0.00178 0.00196
O13 -0.00188 -0.00045 0.00348
O14 -0.00097 -0.00267 0.00487
O15 -0.00277 0.00169 0.00533
O16 -0.00001 -0.00098 0.00387
O17 0.00089 0.00108 0.00203
O18 -0.00407 -0.00306 0.00258
Mg1 -0.00939 0.00151 -0.01932
Mg2 -0.06263 -0.06072 0.14290
Mg3 -0.00577 0.00276 0.00757
Mg4 -0.00086 0.00043 0.00436
Mg5 0.02132 0.00754 -0.01505
Mg6 0.01403 0.00092 -0.00939
Mg7 0.00150 0.00247 -0.00437
Mg8 0.00020 0.00065 -0.00233
Mg9 -0.00115 0.00179 -0.00203
Mg10 -0.00532 -0.00074 -0.01342
S1 0.00449 0.00726 -0.01081
S2 -0.00264 -0.00016 -0.00420
S3 -0.00068 -0.00151 0.00110
S4 0.00239 0.00025 0.00211
Sb1 0.00800 -0.00777 -0.00991
Sb2 -0.00230 -0.00695 0.00900
Sb3 -0.01549 0.01778 0.01321
Sb4 0.01193 0.00389 0.02435
Sb5 -0.00125 0.00478 -0.00596
Sb6 0.00079 0.00409 -0.00176
Sb7 0.00152 -0.00094 -0.00530
Sb8 -0.00073 -0.00319 -0.00197

Mg3 moved by 0.01500 0.00000 0.00000; energy -85119.376302
O1 -0.00592 -0.00258 0.00286
O2 -0.01853 -0.00369 -0.00498
O3 0.00835 0.00314 0.00244
O4 0.05125 0.01072 -0.00766
O5 0.03235 -0.00563 0.02601
O6 -0.00064 0.00236 0.00001
O7 0.00593 -0.00385 -0.00195
O8 0.00010 -0.00052 0.00038
O9 0.01693 0.00879 -0.00039
O10 -0.00111 0.00155 -0.00274
O11 0.01718 0.00103 -0.01481
O12 -0.00052 0.00015 0.00047
O13 -0.00243 -0.00020 0.00176
O14 -0.00067 0.00040 -0.00052
O15 -0.00243 0.00066 0.00038
O16 0.00043 0.00024 0.00371
O17 -0.00142 -0.00663 -0.00657
O18 -0.00196 -0.00091 0.00044
Mg1 0.00125 0.00016 -0.00083
Mg2 0.02384 -0.01470 0.01137
Mg3 -0.15727 0.00026 -0.00060
Mg4 0.00257 0.00822 -0.00931
Mg5 -0.00154 -0.00369 0.00170
Mg6 0.01465 0.00354 0.00794
Mg7 0.00176 0.00046 0.00069
Mg8 -0.00085 0.00015 -0.00108
Mg9 -0.00487 0.00078 0.00345
Mg10 0.00441 -0.00415 -0.00939
S1 -0.00091 -0.00122 0.00100
S2 0.00425 -0.00235 0.00128
S3 0.00005 0.00260 -0.00441
S4 0.00157 0.00041 0.00178
Sb1 -0.00688 -0.00119 0.00633
Sb2 -0.01344 -0.00129 0.00428
Sb3 0.00010 0.00193 -0.00186
Sb4 0.02572 -0.00565 -0.00230
Sb5 0.00915 0.01127 -0.00961
Sb6 0.00008 0.00175 -0.00088
Sb7 0.00204 0.00002 0.00004
Sb8 -0.00257 -0.00234 0.00159

Mg3 moved by -0.01500 0.00000 0.00000; energy -85119.376263
O1 0.00689 0.00398 -0.00428
O2 0.01689 0.00402 0.00347
O3 -0.00401 -0.00002 -0.00306
O4 -0.05883 -0.01128 0.00922
O5 -0.03176 0.00719 -0.02686
O6 0.00393 -0.00328 0.00101
O7 -0.00406 0.00572 0.00177
O8 -0.00111 0.00083 -0.00173
O9 -0.01783 -0.00705 -0.00096
O10 0.00213 -0.00188 0.00416
O11 -0.01585 -0.00322 0.01555
O12 -0.00276 0.00080 -0.00148
O13 0.00054 -0.00168 -0.00160
O14 -0.00033 -0.00178 0.00196
O15 0.00305 -0.00059 -0.00011
O16 -0.00053 -0.00197 -0.00112
O17 0.00274 0.00633 0.00813
O18 -0.00242 -0.00222 0.00015
Mg1 -0.00127 -0.00016 0.00084
Mg2 -0.02270 0.00996 -0.01063
Mg3 0.16416 0.00024 -0.00294
Mg4 -0.00380 -0.01050 0.00953
Mg5 0.00231 0.00286 -0.00253
Mg6 -0.01484 -0.00364 -0.00805
Mg7 -0.00056 0.00175 -0.00084
Mg8 0.00008 0.00071 0.00189
Mg9 0.00415 0.00357 -0.00385
Mg10 -0.00496 0.00524 0.00964
S1 0.00162 0.00248 0.00073
S2 -0.00406 0.00078 -0.00148
S3 -0.00075 -0.00388 0.00274
S4 -0.00176 0.00107 -0.00162
Sb1 0.00619 -0.00277 -0.00753
Sb2 0.01119 0.00073 -0.00224
Sb3 -0.00154 0.00096 -0.00027
Sb4 -0.02436 0.00632 0.00657
Sb5 -0.00692 -0.01055 0.00751
Sb6 0.00066 0.00218 0.00197
Sb7 -0.00353 -0.00072 -0.00416
Sb8 0.00400 -0.00055 0.00053

Mg3 moved by -0.00262 0.01477 0.00000; energy -85119.376989
O1 0.00146 0.00089 -0.00114
O2 0.00116 0.00281 -0.00039
O3 0.00094 0.00224 0.00086
O4 -0.00643 0.01065 0.00074
O5 -0.00869 0.01306 -0.00789
O6 0.00226 -0.00589 -0.00036
O7 -0.00031 -0.01002 0.00336
O8 -0.00176 -0.00044 -0.00070
O9 -0.00640 -0.00056 -0.00175
O10 0.00096 -0.00037 0.00191
O11 0.00085 0.01196 -0.00824
O12 -0.00183 0.00044 0.00002
O13 -0.00055 -0.00056 0.00275
O14 -0.00032 0.00034 -0.00034
O15 0.00012 0.00084 -0.00041
O16 0.00012 0.00006 0.00087
O17 -0.00334 -0.00290 -0.00290
O18 -0.00242 -0.00171 0.00094
Mg1 -0.00005 -0.00005 0.00051
Mg2 -0.01670 -0.00050 -0.00933
Mg3 0.02738 -0.06168 0.01924
Mg4 0.00604 -0.00223 -0.00235
Mg5 -0.00235 0.00168 -0.00644
Mg6 0.00038 -0.00260 -0.00127
Mg7 0.00088 -0.00034 -0.00061
Mg8 -0.00032 0.00029 -0.00058
Mg9 -0.00109 -0.00183 -0.00083
Mg10 -0.00566 -0.00171 0.01152
S1 -0.00054 -0.00216 0.00227
S2 -0.00110 -0.00199 0.00308
S3 0.00011 -0.00201 0.00112
S4 0.00048 -0.00175 -0.00035
Sb1 0.00199 -0.00393 0.00095
Sb2 -0.00006 0.04424 -0.00080
Sb3 0.00882 0.00675 0.00296
Sb4 -0.00525 0.00026 0.00365
Sb5 0.00744 0.00558 -0.01042
Sb6 0.00100 0.00305 0.00047
Sb7 0.00047 0.00047 -0.00021
Sb8 0.00229 -0.00037 0.00009

Mg3 moved by 0.00262 -0.01477 0.00000; energy -85119.376996
O1 -0.00050 0.00044 -0.00024
O2 -0.00251 -0.00243 -0.00111
O3 0.00341 0.00084 -0.00140
O4 0.00614 -0.01069 -0.00105
O5 0.00856 -0.01116 0.00490
O6 0.00098 0.00491 0.00133
O7 0.00231 0.01203 -0.00363
O8 0.00074 0.00072 -0.00067
O9 0.00647 0.00039 -0.00003
O10 0.00006 0.00004 -0.00052
O11 0.00051 -0.01448 0.00970
O12 -0.00144 0.00049 -0.00103
O13 -0.00135 -0.00131 -0.00257
O14 -0.00067 -0.00171 0.00176
O15 0.00050 -0.00079 0.00066
O16 -0.00022 -0.00180 0.00172
O17 0.00470 0.00248 0.00438
O18 -0.00195 -0.00142 -0.00037
Mg1 0.00005 0.00009 -0.00051
Mg2 0.01766 -0.00370 0.00986
Mg3 -0.02883 0.06248 -0.01888
Mg4 -0.00730 0.00018 0.00249
Mg5 0.00315 -0.00245 0.00574
Mg6 -0.00031 0.00267 0.00134
Mg7 0.00032 0.00255 0.00047
Mg8 -0.00045 0.00059 0.00137
Mg9 0.00034 0.00620 0.00048
Mg10 0.00522 0.00292 -0.01125
S1 0.00121 0.00334 -0.00049
S2 0.00114 0.00145 -0.00309
S3 -0.00078 0.00081 -0.00283
S4 -0.00070 0.00326 0.00053
Sb1 -0.00271 -0.00010 -0.00218
Sb2 -0.00231 -0.04545 0.00260
Sb3 -0.01006 -0.00378 -0.00503
Sb4 0.00678 0.00029 0.00040
Sb5 -0.00505 -0.00505 0.00839
Sb6 -0.00028 0.00086 0.00065
Sb7 -0.00196 -0.00118 -0.00391
Sb8 -0.00091 -0.00252 0.00200

Mg3 moved by -0.00431 -0.00296 0.01406; energy -85119.376106
O1 0.00021 0.00210 -0.00145
O2 0.00776 0.00145 0.00704
O3 0.00483 0.00349 -0.00911
O4 -0.02634 -0.00785 0.01773
O5 0.02230 -0.00716 0.04586
O6 0.00021 0.00276 0.00081
O7 0.00044 0.01321 0.00327
O8 -0.00061 0.00246 -0.00366
O9 -0.00680 -0.00609 0.01504
O10 -0.00260 0.00285 -0.00651
O11 -0.01106 -0.00755 0.05963
O12 -0.00243 0.00081 -0.00487
O13 0.00257 -0.00057 -0.00871
O14 -0.00091 0.00055 -0.00163
O15 0.00168 -0.00083 0.00023
O16 0.00068 -0.00413 -0.00596
O17 -0.00465 -0.00579 -0.00038
O18 -0.00117 0.00008 -0.00264
Mg1 0.00168 -0.00144 0.00379
Mg2 0.00608 -0.00585 -0.00768
Mg3 0.04582 0.02935 -0.17529
Mg4 -0.01106 -0.01008 0.00612
Mg5 0.00212 -0.00854 0.00741
Mg6 0.00043 0.00001 -0.00750
Mg7 -0.00081 0.00131 0.00393
Mg8 -0.00179 -0.00102 0.00781
Mg9 0.00675 0.00514 0.01417
Mg10 -0.00951 0.01172 0.00697
S1 0.00082 0.00157 0.00327
S2 0.00137 -0.00097 0.00399
S3 -0.00208 0.00081 -0.00218
S4 -0.00302 0.00377 -0.00151
Sb1 0.00274 0.00333 0.02506
Sb2 0.00388 -0.00205 -0.01168
Sb3 -0.00139 0.00145 -0.00245
Sb4 -0.01096 0.00490 0.00162
Sb5 -0.01706 -0.02257 0.00833
Sb6 -0.00053 0.00096 0.00586
Sb7 -0.00025 -0.00013 0.00014
Sb8 0.00266 -0.00148 0.00511

Mg3 moved by 0.00431 0.00296 -0.01406; energy -85119.376083
O1 0.00078 -0.00076 0.00007
O2 -0.00915 -0.00107 -0.00857
O3 -0.00048 -0.00040 0.00838
O4 0.02410 0.00778 -0.01786
O5 -0.02001 0.00877 -0.04553
O6 0.00304 -0.00367 0.00021
O7 0.00148 -0.01114 -0.00338
O8 -0.00038 -0.00214 0.00233
O9 0.00541 0.00846 -0.01631
O10 0.00359 -0.00318 0.00791
O11 0.01492 0.00697 -0.06522
O12 -0.00083 0.00012 0.00387
O13 -0.00444 -0.00129 0.00886
O14 -0.00007 -0.00192 0.00305
O15 -0.00107 0.00089 0.00002
O16 -0.00078 0.00243 0.00861
O17 0.00601 0.00544 0.00181
O18 -0.00321 -0.00318 0.00322
Mg1 -0.00170 0.00145 -0.00381
Mg2 -0.00541 0.00158 0.00804
Mg3 -0.04873 -0.03231 0.17918
Mg4 0.00963 0.00778 -0.00595
Mg5 -0.00127 0.00761 -0.00813
Mg6 -0.00037 0.00000 0.00757
Mg7 0.00204 0.00089 -0.00406
Mg8 0.00100 0.00186 -0.00699
Mg9 -0.00762 -0.00082 -0.01481
Mg10 0.00916 -0.01074 -0.00673
S1 -0.00012 -0.00036 -0.00153
S2 -0.00116 -0.00066 -0.00421
S3 0.00143 -0.00205 0.00044
S4 0.00285 -0.00231 0.00168
Sb1 -0.00321 -0.00713 -0.02591
Sb2 -0.00616 0.00148 0.01357
Sb3 -0.00002 0.00142 0.00031
Sb4 0.01243 -0.00423 0.00244
Sb5 0.01957 0.02343 -0.01050
Sb6 0.00125 0.00295 -0.00480
Sb7 -0.00123 -0.00057 -0.00425
Sb8 -0.00130 -0.00140 -0.00301

Mg4 moved by 0.01500 0.00000 0.00000; energy -85119.376121
O1 0.02863 -0.00075 -0.00829
O2 -0.00215 0.00176 -0.00613
O3 0.01325 -0.00104 0.00140
O4 0.02033 -0.00345 -0.00435
O5 -0.00846 -0.00139 -0.00046
O6 -0.00637 -0.00222 0.00085
O7 0.05993 -0.02817 -0.00393
O8 0.01873 0.00193 -0.01057
O9 -0.00682 -0.00121 0.00316
O10 -0.00518 0.00194 -0.00100
O11 -0.00016 -0.00255 0.00124
O12 -0.00148 0.00156 0.00189
O13 -0.00087 -0.00094 -0.00344
O14 -0.00124 -0.00044 0.00126
O15 0.00037 0.00023 -0.00124
O16 0.00086 -0.00122 0.00378
O17 0.00200 -0.00053 0.00112
O18 0.00029 0.00277 -0.00395
Mg1 0.01233 0.00239 -0.01375
Mg2 0.01828 -0.00287 0.00577
Mg3 0.00344 0.00683 -0.00875
Mg4 -0.18203 0.05496 0.02264
Mg5 0.03035 -0.00726 0.01279
Mg6 -0.00261 -0.00212 0.00449
Mg7 0.00140 0.00045 0.00150
Mg8 -0.00762 -0.00249 0.00451
Mg9 -0.00012 0.00242 -0.00105
Mg10 0.00091 0.00105 -0.00091
S1 0.00255 -0.00406 0.00015
S2 -0.00491 0.00069 -0.00103
S3 -0.00037 -0.00005 -0.00065
S4 -0.00145 0.00133 0.00109
Sb1 0.01242 0.00384 0.00249
Sb2 0.00784 -0.01052 -0.01814
Sb3 0.01035 0.01275 -0.00240
Sb4 -0.00789 -0.02301 0.01825
Sb5 0.00298 0.00088 0.00176
Sb6 -0.00765 0.00118 0.00137
Sb7 -0.00151 -0.00055 -0.00127
Sb8 0.00166 -0.00215 -0.00020

Mg4 moved by -0.01500 0.00000 0.00000; energy -85119.376149
O1 -0.03055 0.00413 0.00755
O2 0.00080 -0.00143 0.00468
O3 -0.00818 0.00476 -0.00131
O4 -0.02098 0.00328 0.00420
O5 0.00848 0.00299 -0.00221
O6 0.00966 0.00137 0.00015
O7 -0.05401 0.02676 0.00228
O8 -0.01967 -0.00174 0.00940
O9 0.00545 0.00356 -0.00434
O10 0.00620 -0.00227 0.00232
O11 0.00154 0.00022 -0.00003
O12 -0.00179 -0.00062 -0.00290
O13 -0.00106 -0.00095 0.00363
O14 0.00023 -0.00092 0.00015
O15 0.00024 -0.00017 0.00149
O16 -0.00095 -0.00049 -0.00112
O17 -0.00066 0.00015 0.00034
O18 -0.00464 -0.00585 0.00448
Mg1 -0.01246 -0.00238 0.01402
Mg2 -0.01771 -0.00142 -0.00543
Mg3 -0.00294 -0.00785 0.00829
Mg4 0.17874 -0.05597 -0.02281
Mg5 -0.02896 0.00621 -0.01324
Mg6 0.00267 0.00212 -0.00447
Mg7 -0.00019 0.00175 -0.00163
Mg8 0.00679 0.00332 -0.00383
Mg9 -0.00067 0.00192 0.00060
Mg10 -0.00140 0.00008 0.00122
S1 -0.00203 0.00519 0.00148
S2 0.00511 -0.00220 0.00086
S3 -0.00031 -0.00117 -0.00110
S4 0.00126 0.00015 -0.00091
Sb1 -0.01313 -0.00765 -0.00342
Sb2 -0.01015 0.00971 0.02011
Sb3 -0.01173 -0.01004 0.00024
Sb4 0.00958 0.02373 -0.01412
Sb5 -0.00062 -0.00018 -0.00375
Sb6 0.00827 0.00278 -0.00037
Sb7 0.00003 -0.00015 -0.00284
Sb8 -0.00028 -0.00074 0.00232

Mg4 moved by -0.00262 0.01477 0.00000; energy -85119.376189
O1 -0.01312 0.01884 0.00389
O2 0.00586 0.00175 0.00769
O3 -0.00114 0.01362 0.00168
O4 -0.00051 0.01372 -0.00272
O5 -0.00032 0.00226 0.00124
O6 0.00307 0.00309 0.00171
O7 -0.04115 0.03693 0.00316
O8 0.00175 0.01889 -0.01270
O9 0.00306 0.00716 -0.00314
O10 -0.00179 0.00234 -0.00234
O11 -0.00006 -0.00088 0.00141
O12 -0.00197 0.00250 -0.00283
O13 -0.00064 -0.00035 -0.00211
O14 -0.00129 0.00012 0.00151
O15 0.00068 0.00129 0.00091
O16 0.00001 -0.00071 0.00563
O17 0.00008 0.00232 0.00227
O18 0.00102 0.00093 0.00371
Mg1 0.00074 -0.01162 0.00503
Mg2 -0.00677 -0.01164 -0.00559
Mg3 0.00891 -0.00143 -0.00513
Mg4 0.08492 -0.16002 0.02140
Mg5 -0.01044 -0.01074 -0.00701
Mg6 -0.00286 -0.00569 -0.00886
Mg7 -0.00017 -0.00170 0.00019
Mg8 -0.00113 -0.00974 0.00398
Mg9 0.00055 0.00030 -0.00160
Mg10 -0.00108 -0.00108 0.00004
S1 -0.00243 0.00400 0.00050
S2 -0.00012 -0.00549 0.00012
S3 -0.00108 -0.00258 0.00031
S4 0.00055 -0.00107 -0.00049
Sb1 0.00849 0.00632 0.00172
Sb2 -0.01231 0.00660 0.01779
Sb3 0.00877 0.00944 -0.00190
Sb4 -0.02450 0.05243 -0.01668
Sb5 -0.00106 0.00374 -0.00138
Sb6 -0.00379 0.01465 -0.01337
Sb7 -0.00117 0.00038 -0.00166
Sb8 0.00244 0.00112 0.00365

Mg4 moved by 0.00262 -0.01477 0.00000; energy -85119.376224
O1 0.01230 -0.01628 -0.00496
O2 -0.00717 -0.00136 -0.00913
O3 0.00586 -0.01013 -0.00189
O4 0.00007 -0.01255 0.00127
O5 0.00042 -0.00056 -0.00389
O6 0.00019 -0.00401 -0.00070
O7 0.04651 -0.03688 -0.00447
O8 -0.00310 -0.01908 0.01228
O9 -0.00442 -0.00483 0.00194
O10 0.00281 -0.00267 0.00369
O11 0.00142 -0.00145 -0.00020
O12 -0.00129 -0.00157 0.00181
O13 -0.00129 -0.00154 0.00231
O14 0.00029 -0.00148 -0.00008
O15 -0.00007 -0.00122 -0.00064
O16 -0.00009 -0.00102 -0.00298
O17 0.00125 -0.00269 -0.00079
O18 -0.00539 -0.00405 -0.00314
Mg1 -0.00068 0.01158 -0.00507
Mg2 0.00757 0.00726 0.00606
Mg3 -0.00841 0.00028 0.00481
Mg4 -0.08731 0.15648 -0.02011
Mg5 0.01117 0.00999 0.00618
Mg6 0.00288 0.00567 0.00886
Mg7 0.00138 0.00390 -0.00033
Mg8 0.00035 0.01057 -0.00331
Mg9 -0.00135 0.00404 0.00115
Mg10 0.00059 0.00221 0.00028
S1 0.00307 -0.00290 0.00117
S2 0.00031 0.00397 -0.00029
S3 0.00039 0.00136 -0.00205
S4 -0.00074 0.00255 0.00067
Sb1 -0.00920 -0.01021 -0.00275
Sb2 0.01005 -0.00730 -0.01583
Sb3 -0.01022 -0.00657 -0.00024
Sb4 0.02530 -0.05061 0.02033
Sb5 0.00343 -0.00304 -0.00060
Sb6 0.00446 -0.01078 0.01462
Sb7 -0.00031 -0.00109 -0.00245
Sb8 -0.00107 -0.00400 -0.00153

Mg4 moved by -0.00431 -0.00296 0.01406; energy -85119.376281
O1 -0.01206 -0.00488 0.01813
O2 -0.00549 0.00122 -0.00021
O3 -0.00327 -0.00362 0.01574
O4 -0.01393 0.00065 0.02037
O5 0.00191 0.00303 0.00564
O6 0.00385 0.00274 0.00505
O7 -0.02110 0.01092 0.01548
O8 -0.01756 -0.01307 0.04136
O9 0.00095 0.00170 -0.00230
O10 -0.00115 -0.00064 0.00048
O11 0.00153 -0.00079 -0.00255
O12 0.00175 -0.00373 -0.00527
O13 -0.00145 -0.00256 -0.00392
O14 0.00117 0.00109 -0.00265
O15 -0.00032 0.00002 -0.00269
O16 -0.00020 -0.00053 -0.00717
O17 0.00019 -0.00180 -0.00493
O18 -0.00857 -0.00163 -0.00167
Mg1 -0.01700 0.00255 0.00664
Mg2 0.00055 -0.00340 -0.00403
Mg3 -0.01129 -0.00657 0.00605
Mg4 0.06210 0.03694 -0.14591
Mg5 0.00582 -0.00120 -0.01001
Mg6 0.00609 -0.00201 0.01400
Mg7 0.00198 0.00239 0.00271
Mg8 0.00595 0.00649 0.02325
Mg9 -0.00231 0.00244 0.00413
Mg10 0.00027 0.00035 0.00467
S1 -0.00228 -0.00440 0.01107
S2 0.00299 -0.00270 0.00205
S3 0.00081 0.00114 -0.00453
S4 -0.00096 0.00154 -0.00293
Sb1 0.00389 -0.00044 -0.00626
Sb2 -0.01152 0.00954 0.01309
Sb3 -0.00506 -0.00310 -0.01409
Sb4 0.02326 -0.01378 -0.01298
Sb5 0.00159 -0.00027 0.00328
Sb6 0.01009 -0.01255 0.01411
Sb7 0.00040 -0.00110 0.00237
Sb8 -0.00161 -0.00001 0.00444

Mg4 moved by 0.00431 0.00296 -0.01406; energy -85119.376284
O1 0.01291 0.00634 -0.01956
O2 0.00418 -0.00086 -0.00127
O3 0.00778 0.00689 -0.01615
O4 0.01378 0.00141 -0.02283
O5 -0.00184 -0.00133 -0.00829
O6 -0.00056 -0.00368 -0.00402
O7 0.02334 -0.00940 -0.01555
O8 0.01491 0.01039 -0.03835
O9 -0.00232 0.00066 0.00108
O10 0.00219 0.00031 0.00089
O11 -0.00017 -0.00154 0.00375
O12 -0.00496 0.00461 0.00422
O13 -0.00049 0.00066 0.00411
O14 -0.00216 -0.00245 0.00407
O15 0.00094 0.00005 0.00294
O16 0.00012 -0.00118 0.00981
O17 0.00114 0.00144 0.00643
O18 0.00413 -0.00147 0.00224
Mg1 0.01668 -0.00253 -0.00652
Mg2 0.00031 -0.00095 0.00451
Mg3 0.01190 0.00557 -0.00646
Mg4 -0.06229 -0.03802 0.14315
Mg5 -0.00519 0.00039 0.00912
Mg6 -0.00619 0.00209 -0.01417
Mg7 -0.00076 -0.00017 -0.00284
Mg8 -0.00655 -0.00551 -0.02199
Mg9 0.00150 0.00191 -0.00456
Mg10 -0.00075 0.00078 -0.00433
S1 0.00291 0.00557 -0.00951
S2 -0.00278 0.00120 -0.00223
S3 -0.00148 -0.00236 0.00276
S4 0.00077 -0.00005 0.00308
Sb1 -0.00468 -0.00350 0.00521
Sb2 0.00926 -0.01040 -0.01109
Sb3 0.00372 0.00600 0.01194
Sb4 -0.02178 0.01433 0.01732
Sb5 0.00079 0.00098 -0.00524
Sb6 -0.00939 0.01630 -0.01290
Sb7 -0.00189 0.00038 -0.00648
Sb8 0.00296 -0.00286 -0.00231

Mg5 moved by 0.01500 0.00000 0.00000; energy -85119.375891
O1 -0.00556 -0.00267 -0.00039
O2 -0.00150 -0.00094 -0.00017
O3 0.01112 0.02342 0.00408
O4 -0.00303 0.00293 -0.00147
O5 0.01183 -0.00753 0.00013
O6 0.07252 -0.01356 -0.01562
O7 0.04645 0.01391 0.03156
O8 -0.01156 -0.00072 -0.00072
O9 0.00462 0.00324 0.00047
O10 0.01525 -0.01026 -0.00113
O11 0.00040 -0.00062 0.00170
O12 -0.00446 0.00040 -0.00040
O13 0.00032 0.00046 0.00310
O14 -0.00155 0.00188 -0.00517
O15 0.00219 -0.00063 0.00145
O16 -0.00195 0.00001 0.00434
O17 -0.00043 -0.00028 0.00003
O18 0.01894 0.00995 -0.02346
Mg1 0.02625 0.00556 0.01163
Mg2 0.01074 0.00795 -0.01721
Mg3 -0.00167 -0.00371 0.00041
Mg4 0.02873 -0.00672 0.01364
Mg5 -0.21415 -0.01769 0.00460
Mg6 0.00051 0.00118 -0.00039
Mg7 -0.00663 -0.00094 0.00391
Mg8 0.00913 -0.00277 -0.01097
Mg9 0.00161 0.00219 -0.00022
Mg10 -0.00071 0.00055 -0.00147
S1 -0.00430 -0.00055 0.00462
S2 0.00441 -0.00059 0.00335
S3 -0.00074 -0.00157 -0.00127
S4 -0.00001 0.00000 -0.00011
Sb1 -0.02873 -0.00329 -0.00087
Sb2 -0.00959 0.00418 0.01060
Sb3 0.01261 -0.01339 -0.01048
Sb4 0.00386 -0.00016 0.00187
Sb5 0.00107 0.00017 -0.00332
Sb6 0.01310 0.01206 -0.00871
Sb7 -0.00284 -0.00172 -0.00060
Sb8 0.00375 0.00031 0.00266

Mg5 moved by -0.01500 0.00000 0.00000; energy -85119.375907
O1 0.00652 0.00397 -0.00100
O2 0.00018 0.00131 -0.00129
O3 -0.00752 -0.01992 -0.00457
O4 0.00241 -0.00300 0.00123
O5 -0.01160 0.00933 -0.00277
O6 -0.06250 0.01021 0.01450
O7 -0.04575 -0.01306 -0.03435
O8 0.01065 0.00114 -0.00071
O9 -0.00597 -0.00092 -0.00166
O10 -0.01382 0.01026 0.00279
O11 0.00097 -0.00170 -0.00049
O12 0.00121 0.00050 -0.00062
O13 -0.00225 -0.00234 -0.00292
O14 0.00057 -0.00321 0.00650
O15 -0.00156 0.00069 -0.00119
O16 0.00180 -0.00171 -0.00172
O17 0.00175 -0.00009 0.00142
O18 -0.02333 -0.01352 0.02482
Mg1 -0.02575 -0.00542 -0.01136
Mg2 -0.00986 -0.01218 0.01738
Mg3 0.00218 0.00255 -0.00070
Mg4 -0.03058 0.00471 -0.01390
Mg5 0.20955 0.02009 -0.00148
Mg6 -0.00051 -0.00117 0.00037
Mg7 0.00778 0.00313 -0.00416
Mg8 -0.00998 0.00371 0.01197
Mg9 -0.00241 0.00217 -0.00021
Mg10 0.00022 0.00058 0.00179
S1 0.00498 0.00177 -0.00288
S2 -0.00421 -0.00086 -0.00349
S3 0.00005 0.00034 -0.00047
S4 -0.00017 0.00148 0.00028
Sb1 0.02805 -0.00109 -0.00032
Sb2 0.00718 -0.00486 -0.00858
Sb3 -0.01383 0.01622 0.00828
Sb4 -0.00238 0.00089 0.00222
Sb5 0.00130 0.00054 0.00133
Sb6 -0.01229 -0.00836 0.00999
Sb7 0.00133 0.00100 -0.00349
Sb8 -0.00240 -0.00319 -0.00054

Mg5 moved by -0.00262 0.01477 0.00000; energy -85119.376594
O1 0.00093 0.00327 0.00107
O2 -0.00204 0.00047 0.00124
O3 0.00944 -0.00182 -0.00514
O4 0.00160 0.00001 0.00291
O5 -0.00575 -0.01187 0.01061
O6 -0.02451 0.01706 0.00645
O7 0.00932 0.01789 0.01044
O8 -0.00066 0.00478 -0.00146
O9 0.00066 0.00544 -0.00023
O10 -0.00549 0.00926 -0.00443
O11 0.00127 -0.00076 0.00096
O12 -0.00177 0.00146 -0.00249
O13 -0.00025 0.00085 -0.00403
O14 0.00095 0.00129 0.00419
O15 0.00062 0.00014 0.00160
O16 -0.00254 -0.00014 0.00500
O17 0.00069 0.00016 0.00146
O18 0.00337 0.02167 -0.02014
Mg1 0.00107 -0.01211 -0.00320
Mg2 0.00842 -0.01329 -0.00413
Mg3 -0.00265 0.00147 -0.00946
Mg4 -0.01240 -0.01173 -0.00764
Mg5 0.01841 -0.11797 -0.01811
Mg6 -0.00009 -0.00196 -0.00100
Mg7 -0.00100 -0.00923 0.00235
Mg8 -0.00525 -0.00932 0.00902
Mg9 -0.00031 -0.00010 -0.00079
Mg10 -0.00044 0.00037 -0.00119
S1 0.00150 0.00073 -0.00119
S2 0.00164 -0.00632 -0.00105
S3 -0.00063 -0.00065 -0.00204
S4 -0.00093 -0.00015 -0.00083
Sb1 0.00517 0.07357 0.01688
Sb2 -0.00281 0.00191 0.01260
Sb3 -0.01298 0.01442 0.00556
Sb4 0.00027 0.00492 0.00016
Sb5 -0.00018 0.00182 0.00110
Sb6 0.01485 0.00977 -0.00580
Sb7 -0.00136 0.00301 -0.00435
Sb8 0.00385 0.00168 0.00511

Mg5 moved by 0.00262 -0.01477 0.00000; energy -85119.376629
O1 0.00006 -0.00189 -0.00249
O2 0.00070 -0.00009 -0.00270
O3 -0.00572 0.00590 0.00473
O4 -0.00219 -0.00007 -0.00314
O5 0.00582 0.01405 -0.01329
O6 0.02913 -0.01805 -0.00583
O7 -0.00725 -0.01561 -0.01047
O8 -0.00037 -0.00445 0.00013
O9 -0.00201 -0.00307 -0.00100
O10 0.00676 -0.00894 0.00617
O11 0.00010 -0.00155 0.00026
O12 -0.00149 -0.00053 0.00148
O13 -0.00168 -0.00273 0.00421
O14 -0.00195 -0.00266 -0.00279
O15 0.00001 -0.00008 -0.00133
O16 0.00239 -0.00158 -0.00235
O17 0.00064 -0.00054 0.00001
O18 -0.00808 -0.02469 0.02122
Mg1 -0.00117 0.01207 0.00314
Mg2 -0.00768 0.00880 0.00464
Mg3 0.00312 -0.00262 0.00905
Mg4 0.01121 0.00936 0.00777
Mg5 -0.01835 0.11278 0.01604
Mg6 0.00008 0.00195 0.00099
Mg7 0.00219 0.01138 -0.00260
Mg8 0.00447 0.01008 -0.00821
Mg9 -0.00048 0.00444 0.00034
Mg10 -0.00005 0.00075 0.00151
S1 -0.00081 0.00047 0.00291
S2 -0.00149 0.00482 0.00095
S3 -0.00006 -0.00058 0.00030
S4 0.00076 0.00162 0.00101
Sb1 -0.00575 -0.07547 -0.01743
Sb2 0.00036 -0.00249 -0.01058
Sb3 0.01180 -0.01145 -0.00771
Sb4 0.00120 -0.00420 0.00395
Sb5 0.00255 -0.00110 -0.00310
Sb6 -0.01414 -0.00577 0.00693
Sb7 -0.00013 -0.00370 0.00026
Sb8 -0.00249 -0.00456 -0.00299

Mg5 moved by -0.00431 -0.00296 0.01406; energy -85119.375965
O1 0.00337 0.00091 0.00180
O2 0.00084 0.00174 -0.00315
O3 -0.00076 -0.00949 0.01300
O4 -0.00286 0.00165 -0.00094
O5 -0.00131 0.02496 0.00739
O6 -0.02747 0.00299 0.02054
O7 0.02246 0.01132 0.04014
O8 0.00940 -0.00268 0.00672
O9 0.00004 0.00170 -0.00990
O10 -0.00386 -0.01186 0.01402
O11 0.00141 0.00002 -0.00350
O12 -0.00134 -0.00109 -0.00124
O13 0.00033 -0.00561 -0.00649
O14 -0.00422 0.00128 -0.00313
O15 -0.00062 0.00084 -0.00509
O16 0.00424 -0.00147 -0.00584
O17 -0.00097 0.00004 -0.00421
O18 -0.03025 -0.03297 0.08046
Mg1 0.00071 0.00038 -0.00873
Mg2 -0.02167 -0.01050 0.01445
Mg3 0.00340 -0.00536 0.00871
Mg4 0.00447 -0.00127 -0.00949
Mg5 0.06959 0.01571 -0.19302
Mg6 0.00011 -0.00083 0.00381
Mg7 0.00723 0.00804 0.02306
Mg8 -0.01335 0.00978 0.00712
Mg9 -0.00092 0.00363 0.00287
Mg10 -0.00144 -0.00057 0.00767
S1 0.00076 0.00066 -0.00069
S2 0.00095 -0.00289 -0.00097
S3 -0.00021 -0.00012 -0.00373
S4 -0.00078 0.00088 -0.00274
Sb1 0.00725 -0.00047 -0.02904
Sb2 0.00278 0.00876 0.02183
Sb3 -0.00823 0.00665 -0.00006
Sb4 0.00014 -0.00007 0.00117
Sb5 -0.00020 -0.00002 0.00488
Sb6 -0.02283 -0.01010 0.00333
Sb7 0.00175 -0.00353 0.00472
Sb8 0.00205 -0.00103 0.00426

Mg5 moved by 0.00431 0.00296 -0.01406; energy -85119.376017
O1 -0.00240 0.00046 -0.00323
O2 -0.00219 -0.00138 0.00168
O3 0.00509 0.01263 -0.01345
O4 0.00227 -0.00172 0.00067
O5 0.00157 -0.02311 -0.01048
O6 0.03194 -0.00447 -0.01955
O7 -0.02182 -0.01021 -0.04124
O8 -0.01034 0.00298 -0.00802
O9 -0.00136 0.00068 0.00888
O10 0.00490 0.01166 -0.01242
O11 -0.00004 -0.00236 0.00471
O12 -0.00191 0.00202 0.00025
O13 -0.00225 0.00368 0.00663
O14 0.00317 -0.00263 0.00453
O15 0.00123 -0.00076 0.00533
O16 -0.00442 -0.00023 0.00850
O17 0.00231 -0.00040 0.00566
O18 0.02231 0.02603 -0.07289
Mg1 -0.00085 -0.00039 0.00867
Mg2 0.02302 0.00635 -0.01426
Mg3 -0.00296 0.00434 -0.00911
Mg4 -0.00552 -0.00096 0.00969
Mg5 -0.06540 -0.01143 0.18582
Mg6 -0.00011 0.00083 -0.00380
Mg7 -0.00588 -0.00573 -0.02274
Mg8 0.01236 -0.00879 -0.00625
Mg9 0.00012 0.00072 -0.00332
Mg10 0.00097 0.00170 -0.00738
S1 -0.00009 0.00058 0.00240
S2 -0.00077 0.00141 0.00078
S3 -0.00048 -0.00111 0.00199
S4 0.00061 0.00061 0.00292
Sb1 -0.00802 -0.00391 0.02798
Sb2 -0.00538 -0.00969 -0.01996
Sb3 0.00688 -0.00373 -0.00201
Sb4 0.00135 0.00079 0.00296
Sb5 0.00257 0.00074 -0.00683
Sb6 0.02346 0.01390 -0.00214
Sb7 -0.00322 0.00280 -0.00880
Sb8 -0.00070 -0.00187 -0.00216

Mg6 moved by 0.01500 0.00000 0.00000; energy -85119.376178
O1 0.00415 -0.00042 0.00205
O2 0.05148 -0.01497 -0.02084
O3 0.00160 0.00123 -0.00176
O4 0.03542 -0.00128 0.01379
O5 -0.00259 0.00123 -0.00042
O6 0.00102 -0.00082 0.00085
O7 0.00048 0.00199 -0.00078
O8 -0.00025 0.00004 -0.00033
O9 -0.00693 -0.00052 -0.00047
O10 0.00076 -0.00027 0.00101
O11 -0.00561 -0.00291 0.00076
O12 -0.00223 0.00009 -0.00014
O13 -0.00146 0.00010 -0.00057
O14 0.00316 -0.00179 0.00350
O15 0.03512 -0.00167 0.01253
O16 -0.00268 -0.00047 0.00221
O17 0.05576 -0.01756 -0.02183
O18 -0.00278 -0.00188 -0.00119
Mg1 0.00053 0.00039 -0.00136
Mg2 0.00992 0.00179 -0.01070
Mg3 0.01510 0.00245 0.00552
Mg4 -0.00327 -0.00447 0.00508
Mg5 0.00090 -0.00042 -0.00011
Mg6 -0.17462 0.04187 0.02237
Mg7 -0.00202 -0.00230 0.00497
Mg8 0.00013 0.00043 0.00066
Mg9 0.00920 0.00615 -0.01138
Mg10 0.01439 0.00348 0.00564
S1 -0.00076 -0.00129 0.00284
S2 -0.00234 -0.00024 -0.00176
S3 -0.00142 -0.00263 0.00112
S4 -0.00251 0.00124 -0.00157
Sb1 0.00013 -0.00190 -0.00050
Sb2 0.00491 -0.00472 0.00457
Sb3 0.00404 0.00186 -0.00159
Sb4 -0.02437 0.00080 -0.00602
Sb5 0.00727 -0.00391 0.00257
Sb6 0.00086 0.00202 0.00058
Sb7 -0.02590 0.00030 -0.00981
Sb8 0.00538 -0.00100 0.00054

Mg6 moved by -0.00262 0.01477 0.00000; energy -85119.376571
O1 0.00072 0.00634 -0.00390
O2 -0.03273 0.02529 0.01896
O3 0.00091 0.00119 -0.00091
O4 -0.00345 0.01308 0.00342
O5 0.00116 0.00066 -0.00262
O6 -0.00060 0.00312 0.00251
O7 0.00202 0.00178 0.00029
O8 0.00056 0.00096 0.00106
O9 -0.00023 0.00317 -0.00047
O10 0.00157 0.00065 0.00242
O11 0.00115 0.00089 0.00073
O12 -0.00390 0.00408 0.00155
O13 0.00010 -0.00010 0.00049
O14 -0.00025 0.00501 -0.00251
O15 -0.00266 0.01323 0.00385
O16 0.00107 -0.00105 -0.00003
O17 -0.02944 0.02413 0.01894
O18 -0.00347 -0.00193 -0.00036
Mg1 -0.00186 -0.00418 -0.00051
Mg2 0.00086 -0.01155 0.00000
Mg3 0.00116 -0.00310 -0.00048
Mg4 -0.00223 -0.00651 -0.00488
Mg5 0.00145 -0.00217 -0.00132
Mg6 0.07171 -0.11144 -0.09754
Mg7 -0.00102 -0.00441 -0.00501
Mg8 0.00069 -0.00133 -0.00054
Mg9 -0.00001 -0.00731 -0.00037
Mg10 0.00076 -0.00195 -0.00014
S1 -0.00282 0.00433 0.00518
S2 -0.00169 -0.00374 -0.00065
S3 -0.00333 0.00376 0.00311
S4 -0.00191 -0.00228 -0.00048
Sb1 -0.00080 0.00150 -0.00079
Sb2 -0.00714 0.00457 -0.00072
Sb3 0.00706 0.00353 -0.00612
Sb4 0.00223 0.01548 0.03942
Sb5 -0.00484 0.00525 -0.00271
Sb6 -0.00006 0.00543 0.00031
Sb7 0.00077 0.01485 0.03489
Sb8 0.00848 0.00075 -0.00408

Mg6 moved by -0.00431 -0.00296 0.01406; energy -85119.376132
O1 0.00235 0.00294 -0.00814
O2 -0.03089 0.01373 0.03109
O3 0.00075 0.00241 -0.00387
O4 0.00680 0.00257 0.02761
O5 0.00133 -0.00022 -0.00502
O6 0.00423 -0.00179 -0.00261
O7 -0.00144 0.00360 0.00090
O8 -0.00236 0.00203 -0.00565
O9 0.00275 0.00229 0.00316
O10 -0.00133 0.00170 -0.00429
O11 0.00411 -0.00002 0.00435
O12 0.00096 -0.00088 -0.00360
O13 -0.00335 0.00171 0.00110
O14 0.00136 0.00165 -0.00669
O15 0.00657 0.00213 0.02682
O16 0.00122 -0.00192 -0.00242
O17 -0.02778 0.01198 0.03163
O18 -0.00362 -0.00070 -0.00330
Mg1 -0.00089 -0.00220 0.00846
Mg2 -0.01441 -0.00550 0.00888
Mg3 0.00275 -0.00093 -0.00712
Mg4 0.00484 -0.00662 0.01328
Mg5 -0.00035 -0.00109 0.00319
Mg6 0.06287 -0.08028 -0.19054
Mg7 0.00592 -0.00439 0.01297
Mg8 -0.00112 -0.00024 0.00398
Mg9 -0.01490 -0.00114 0.00827
Mg10 0.00234 0.00021 -0.00679
S1 0.00239 0.00175 -0.00213
S2 0.00318 -0.00101 0.00207
S3 0.00180 0.00077 -0.00401
S4 0.00297 0.00046 0.00224
Sb1 0.00142 -0.00193 0.00496
Sb2 -0.00290 0.00081 -0.00895
Sb3 -0.00731 0.00105 0.00588
Sb4 -0.00224 0.02836 0.03280
Sb5 -0.00052 0.00148 -0.01090
Sb6 0.00217 0.00197 0.00605
Sb7 -0.00376 0.02703 0.02840
Sb8 -0.00592 -0.00176 0.00792

S1 moved by 0.01500 0.00000 0.00000; energy -85119.376903
O1 -0.00238 -0.00103 -0.00053
O2 -0.00275 -0.00172 -0.00019
O3 0.00318 0.00283 0.00038
O4 0.00304 0.00924 0.00109
O5 0.00101 0.00047 -0.00155
O6 0.01201 -0.00190 -0.01652
O7 0.01749 0.00149 0.00414
O8 -0.00139 -0.00029 0.00210
O9 0.01274 0.00234 0.00193
O10 0.00078 -0.00115 -0.00046
O11 0.00085 -0.00094 0.00120
O12 -0.00152 0.00063 -0.00059
O13 -0.00101 -0.00051 0.00068
O14 -0.00036 0.00059 -0.00122
O15 -0.00084 0.00100 -0.00187
O16 0.00022 -0.00087 0.00151
O17 0.00456 0.00187 -0.00293
O18 -0.00140 -0.00129 -0.00006
Mg1 0.00270 0.00150 0.00233
Mg2 0.00564 0.00006 -0.00189
Mg3 -0.00102 -0.00168 -0.00028
Mg4 0.00178 -0.00338 -0.00239
Mg5 -0.00426 -0.00008 -0.00130
Mg6 -0.00106 -0.00338 0.00121
Mg7 0.00058 0.00035 0.00099
Mg8 -0.00078 0.00007 0.00034
Mg9 -0.00087 0.00169 -0.00011
Mg10 0.00013 0.00109 -0.00148
S1 -0.07822 -0.03345 0.05139
S2 0.00996 0.00479 0.00054
S3 -0.00020 -0.00014 -0.00121
S4 0.00141 0.00077 0.00002
Sb1 -0.00071 -0.00269 -0.00004
Sb2 -0.01159 -0.00056 0.00127
Sb3 0.02899 0.02364 -0.03935
Sb4 0.00256 -0.00057 0.00109
Sb5 0.00222 0.00117 -0.00161
Sb6 -0.00009 0.00268 0.00003
Sb7 -0.00165 -0.00118 0.00153
Sb8 0.00024 -0.00146 0.00182

S1 moved by -0.01500 0.00000 0.00000; energy -85119.376892
O1 0.00337 0.00229 -0.00095
O2 0.00143 0.00197 -0.00129
O3 0.00118 0.00029 -0.00096
O4 -0.00367 -0.00922 -0.00132
O5 -0.00089 0.00124 -0.00106
O6 -0.00880 0.00100 0.01782
O7 -0.01526 0.00045 -0.00413
O8 0.00036 0.00062 -0.00349
O9 -0.01423 0.00014 -0.00318
O10 0.00023 0.00084 0.00181
O11 0.00055 -0.00136 0.00000
O12 -0.00174 0.00030 -0.00042
O13 -0.00092 -0.00138 -0.00048
O14 -0.00063 -0.00195 0.00264
O15 0.00142 -0.00095 0.00219
O16 -0.00032 -0.00084 0.00110
O17 -0.00315 -0.00219 0.00431
O18 -0.00298 -0.00183 0.00065
Mg1 -0.00272 -0.00151 -0.00231
Mg2 -0.00531 -0.00394 0.00264
Mg3 0.00151 0.00055 -0.00004
Mg4 -0.00281 0.00139 0.00275
Mg5 0.00502 -0.00078 0.00049
Mg6 0.00111 0.00325 -0.00120
Mg7 0.00064 0.00185 -0.00112
Mg8 0.00001 0.00079 0.00045
Mg9 0.00007 0.00266 -0.00034
Mg10 -0.00067 0.00005 0.00179
S1 0.07908 0.03511 -0.05183
S2 -0.00983 -0.00646 -0.00060
S3 -0.00049 -0.00108 -0.00054
S4 -0.00159 0.00069 0.00013
Sb1 -0.00002 -0.00122 -0.00105
Sb2 0.00926 -0.00017 0.00066
Sb3 -0.03049 -0.02169 0.03844
Sb4 -0.00101 0.00130 0.00302
Sb5 0.00013 -0.00045 -0.00039
Sb6 0.00084 0.00123 0.00106
Sb7 0.00019 0.00045 -0.00559
Sb8 0.00113 -0.00143 0.00031

S1 moved by -0.00262 0.01477 0.00000; energy -85119.376846
O1 -0.00072 0.01138 0.00886
O2 -0.00386 0.01791 -0.00093
O3 0.00440 0.00401 0.00129
O4 0.00701 0.01158 0.00167
O5 -0.00122 0.00251 0.00068
O6 -0.00201 -0.01323 0.01160
O7 0.00198 -0.00225 0.00047
O8 -0.00101 -0.00241 -0.00003
O9 -0.01084 -0.00104 -0.00174
O10 -0.00098 0.00127 0.00036
O11 0.00301 0.00256 0.00100
O12 -0.00124 0.00034 -0.00009
O13 -0.00126 0.00021 0.00242
O14 0.00023 0.00051 -0.00144
O15 0.00021 0.00275 -0.00746
O16 0.00038 -0.00102 0.00056
O17 0.00545 0.00152 -0.00456
O18 -0.00274 -0.00164 -0.00045
Mg1 0.00103 0.00191 -0.00087
Mg2 0.00579 0.00051 -0.00362
Mg3 -0.00137 -0.00344 -0.00034
Mg4 -0.00550 0.00204 -0.00549
Mg5 0.00004 -0.00055 -0.00055
Mg6 -0.00160 0.00459 0.00106
Mg7 0.00116 -0.00065 0.00137
Mg8 -0.00126 0.00030 0.00060
Mg9 -0.00154 0.00107 0.00009
Mg10 0.00288 -0.00036 0.00274
S1 -0.01914 -0.09114 0.03995
S2 0.01034 0.00213 0.00345
S3 0.00009 0.00032 -0.00165
S4 -0.00045 0.00006 0.00036
Sb1 0.00067 -0.00669 -0.00154
Sb2 -0.00409 0.00891 -0.00027
Sb3 0.01451 0.05138 -0.05264
Sb4 -0.00071 -0.00882 -0.00141
Sb5 0.00302 0.00162 -0.00039
Sb6 0.00114 0.00305 0.00216
Sb7 -0.00221 0.00063 0.00371
Sb8 0.00039 -0.00183 0.00105

S1 moved by 0.00262 -0.01477 0.00000; energy -85119.376837
O1 0.00169 -0.00996 -0.01013
O2 0.00245 -0.01726 -0.00056
O3 -0.00002 -0.00090 -0.00188
O4 -0.00751 -0.01152 -0.00190
O5 0.00131 -0.00079 -0.00331
O6 0.00534 0.01233 -0.01077
O7 -0.00015 0.00414 -0.00069
O8 -0.00001 0.00273 -0.00137
O9 0.00943 0.00329 0.00054
O10 0.00199 -0.00160 0.00097
O11 -0.00167 -0.00491 0.00022
O12 -0.00202 0.00058 -0.00091
O13 -0.00067 -0.00210 -0.00228
O14 -0.00122 -0.00187 0.00283
O15 0.00038 -0.00265 0.00761
O16 -0.00048 -0.00069 0.00204
O17 -0.00401 -0.00186 0.00591
O18 -0.00163 -0.00147 0.00101
Mg1 -0.00102 -0.00189 0.00089
Mg2 -0.00556 -0.00426 0.00438
Mg3 0.00184 0.00231 0.00000
Mg4 0.00440 -0.00409 0.00576
Mg5 0.00071 -0.00029 -0.00022
Mg6 0.00187 -0.00397 -0.00154
Mg7 0.00005 0.00284 -0.00148
Mg8 0.00049 0.00057 0.00020
Mg9 0.00073 0.00326 -0.00052
Mg10 -0.00335 0.00151 -0.00243
S1 0.02086 0.09093 -0.03901
S2 -0.01021 -0.00360 -0.00360
S3 -0.00078 -0.00152 -0.00010
S4 0.00024 0.00145 -0.00018
Sb1 -0.00138 0.00278 0.00048
Sb2 0.00174 -0.00958 0.00223
Sb3 -0.01668 -0.04895 0.05168
Sb4 0.00220 0.00954 0.00553
Sb5 -0.00066 -0.00104 -0.00166
Sb6 -0.00041 0.00085 -0.00106
Sb7 0.00074 -0.00129 -0.00774
Sb8 0.00097 -0.00106 0.00107

S1 moved by -0.00431 -0.00296 0.01406; energy -85119.376179
O1 0.00224 0.00870 -0.00121
O2 0.00051 -0.00876 -0.00590
O3 0.00088 -0.00045 -0.00068
O4 -0.00388 -0.01045 -0.00531
O5 -0.00068 0.00096 -0.00316
O6 -0.01518 0.00743 0.01546
O7 -0.00073 0.00160 -0.00476
O8 0.00337 -0.00047 0.00650
O9 0.00075 0.00079 -0.00438
O10 0.00148 0.00031 0.00383
O11 0.00301 0.00037 0.00040
O12 -0.00231 0.00195 0.00161
O13 -0.00117 -0.00094 0.00328
O14 -0.00193 -0.00445 0.00611
O15 0.00056 -0.00577 0.01141
O16 -0.00049 -0.00064 0.00531
O17 -0.00706 -0.00355 0.00832
O18 -0.00184 -0.00153 0.00300
Mg1 -0.00193 -0.00314 -0.00582
Mg2 -0.00638 -0.00263 0.01241
Mg3 0.00110 0.00172 0.00263
Mg4 -0.00083 -0.00126 0.01220
Mg5 0.00548 -0.00184 -0.00079
Mg6 0.00261 0.00471 -0.00237
Mg7 0.00072 0.00284 -0.00403
Mg8 -0.00046 -0.00062 -0.00285
Mg9 0.00063 0.00303 -0.00200
Mg10 -0.00433 0.00187 -0.00192
S1 0.08032 0.07808 -0.14722
S2 -0.01329 -0.00239 -0.01003
S3 -0.00079 -0.00174 -0.00005
S4 0.00184 0.00075 0.00164
Sb1 -0.00093 0.00157 -0.00078
Sb2 0.00758 -0.00660 0.00787
Sb3 -0.04763 -0.06587 0.11006
Sb4 -0.00055 0.00361 0.01003
Sb5 -0.00115 -0.00004 -0.00181
Sb6 -0.00208 0.00394 -0.00425
Sb7 0.00299 0.00166 -0.01136
Sb8 -0.00047 -0.00276 -0.00137

S1 moved by 0.00431 0.00296 -0.01406; energy -85119.376200
O1 -0.00121 -0.00745 -0.00034
O2 -0.00183 0.00901 0.00450
O3 0.00344 0.00352 0.00006
O4 0.00319 0.01030 0.00513
O5 0.00079 0.00071 0.00050
O6 0.01801 -0.00820 -0.01409
O7 0.00246 0.00030 0.00454
O8 -0.00434 0.00082 -0.00778
O9 -0.00198 0.00156 0.00322
O10 -0.00047 -0.00061 -0.00249
O11 -0.00164 -0.00271 0.00081
O12 -0.00094 -0.00101 -0.00262
O13 -0.00077 -0.00093 -0.00306
O14 0.00095 0.00315 -0.00470
O15 -0.00001 0.00598 -0.01131
O16 0.00039 -0.00108 -0.00269
O17 0.00858 0.00331 -0.00698
O18 -0.00255 -0.00159 -0.00242
Mg1 0.00189 0.00309 0.00587
Mg2 0.00684 -0.00144 -0.01185
Mg3 -0.00060 -0.00282 -0.00296
Mg4 -0.00009 -0.00071 -0.01172
Mg5 -0.00468 0.00098 0.00005
Mg6 -0.00250 -0.00427 0.00213
Mg7 0.00051 -0.00066 0.00390
Mg8 -0.00031 0.00146 0.00364
Mg9 -0.00144 0.00131 0.00154
Mg10 0.00387 -0.00074 0.00219
S1 -0.07523 -0.07299 0.14271
S2 0.01341 0.00088 0.00981
S3 0.00010 0.00051 -0.00168
S4 -0.00201 0.00072 -0.00146
Sb1 0.00023 -0.00540 -0.00025
Sb2 -0.01004 0.00580 -0.00601
Sb3 0.04230 0.06380 -0.10615
Sb4 0.00204 -0.00281 -0.00592
Sb5 0.00351 0.00078 -0.00020
Sb6 0.00281 -0.00001 0.00534
Sb7 -0.00451 -0.00244 0.00724
Sb8 0.00182 -0.00012 0.00349

S2 moved by 0.01500 0.00000 0.00000; energy -85119.376573
O1 0.00141 0.00488 -0.00202
O2 0.00021 0.00178 0.00075
O3 0.00137 0.00018 -0.00226
O4 0.00653 0.00410 -0.00158
O5 0.00018 -0.00579 -0.00014
O6 -0.00585 0.00701 0.00044
O7 0.00748 -0.00896 -0.01101
O8 0.00533 0.00417 0.00346
O9 -0.01282 -0.00473 -0.00384
O10 0.00096 -0.00010 0.00173
O11 -0.00264 -0.00297 0.00169
O12 -0.00230 0.00127 0.00043
O13 -0.00122 -0.00307 -0.00399
O14 -0.00074 -0.00133 0.00419
O15 0.00177 0.00025 -0.00022
O16 -0.00051 -0.00103 0.00361
O17 0.00769 -0.00523 0.00750
O18 -0.00086 -0.00157 -0.00036
Mg1 -0.00008 -0.00251 -0.00221
Mg2 0.00231 -0.00356 0.00345
Mg3 0.00439 -0.00103 0.00237
Mg4 -0.00562 -0.00221 0.00138
Mg5 0.00469 0.00193 0.00234
Mg6 -0.00242 -0.00227 0.00207
Mg7 -0.00075 0.00151 -0.00132
Mg8 -0.00031 -0.00042 -0.00051
Mg9 0.00114 0.00319 -0.00220
Mg10 0.00143 0.00145 -0.00228
S1 0.01032 0.01285 -0.00779
S2 -0.12259 -0.00747 -0.05825
S3 0.00115 -0.00069 0.00160
S4 -0.00264 0.00141 0.00107
Sb1 0.00151 -0.00118 0.00034
Sb2 0.02541 -0.00746 0.01959
Sb3 0.07687 0.01476 0.04777
Sb4 -0.00226 -0.00115 0.00299
Sb5 0.00801 0.00381 0.00103
Sb6 -0.00383 0.00345 -0.00221
Sb7 -0.00425 -0.00180 -0.00581
Sb8 0.00154 -0.00147 -0.00181

S2 moved by -0.01500 0.00000 0.00000; energy -85119.376585
O1 -0.00042 -0.00359 0.00062
O2 -0.00155 -0.00143 -0.00227
O3 0.00302 0.00295 0.00168
O4 -0.00710 -0.00421 0.00134
O5 -0.00014 0.00746 -0.00248
O6 0.00899 -0.00788 0.00054
O7 -0.00558 0.01096 0.01084
O8 -0.00628 -0.00382 -0.00475
O9 0.01155 0.00708 0.00266
O10 0.00002 -0.00016 -0.00040
O11 0.00394 0.00073 -0.00035
O12 -0.00096 -0.00033 -0.00143
O13 -0.00073 0.00117 0.00415
O14 -0.00026 -0.00003 -0.00276
O15 -0.00116 -0.00019 0.00048
O16 0.00041 -0.00067 -0.00095
O17 -0.00635 0.00487 -0.00606
O18 -0.00350 -0.00154 0.00095
Mg1 0.00009 0.00249 0.00219
Mg2 -0.00149 -0.00078 -0.00299
Mg3 -0.00393 -0.00023 -0.00270
Mg4 0.00439 0.00001 -0.00124
Mg5 -0.00392 -0.00278 -0.00312
Mg6 0.00242 0.00225 -0.00205
Mg7 0.00196 0.00068 0.00119
Mg8 -0.00047 0.00127 0.00129
Mg9 -0.00196 0.00115 0.00172
Mg10 -0.00190 -0.00034 0.00259
S1 -0.00946 -0.01154 0.00949
S2 0.11975 0.00273 0.05597
S3 -0.00185 -0.00053 -0.00339
S4 0.00246 0.00006 -0.00084
Sb1 -0.00222 -0.00279 -0.00140
Sb2 -0.02854 0.00781 -0.01821
Sb3 -0.07454 -0.00987 -0.04719
Sb4 0.00364 0.00196 0.00118
Sb5 -0.00543 -0.00309 -0.00318
Sb6 0.00453 0.00046 0.00324
Sb7 0.00277 0.00110 0.00170
Sb8 -0.00020 -0.00143 0.00393

S2 moved by -0.00262 0.01477 0.00000; energy -85119.376627
O1 0.00070 0.00257 -0.00096
O2 -0.00084 0.00163 0.00009
O3 0.00392 0.00422 0.00057
O4 0.00484 0.00706 0.00076
O5 -0.00622 0.01677 -0.00814
O6 0.01162 0.01014 0.01304
O7 -0.00851 0.01229 0.00985
O8 -0.00189 -0.00113 -0.00061
O9 0.00196 0.01339 -0.00303
O10 -0.00248 0.00545 -0.00092
O11 -0.00169 0.00589 0.00785
O12 -0.00130 0.00034 -0.00064
O13 -0.00086 0.00044 0.00280
O14 -0.00061 0.00025 -0.00077
O15 -0.00083 0.00057 -0.00013
O16 0.00025 -0.00009 0.00143
O17 -0.00312 0.00403 -0.00445
O18 -0.00275 -0.00086 0.00141
Mg1 -0.00056 -0.00174 -0.00158
Mg2 0.00054 -0.00814 -0.00211
Mg3 -0.00199 -0.00298 -0.00179
Mg4 0.00170 -0.00537 -0.00271
Mg5 -0.00024 -0.00636 -0.00426
Mg6 0.00092 -0.00250 -0.00111
Mg7 0.00143 -0.00067 0.00081
Mg8 -0.00112 -0.00042 0.00027
Mg9 -0.00265 0.00025 -0.00034
Mg10 -0.00086 -0.00215 0.00316
S1 0.00417 0.00229 0.00320
S2 0.01702 -0.11303 -0.00066
S3 -0.00058 -0.00128 -0.00145
S4 0.00102 -0.00033 -0.00182
Sb1 -0.00040 -0.00731 0.00404
Sb2 -0.02461 0.03230 -0.01514
Sb3 0.00808 0.02830 0.00241
Sb4 -0.00047 0.00039 0.00230
Sb5 0.00169 0.00237 -0.00562
Sb6 0.00162 0.00281 0.00029
Sb7 0.00158 0.00135 0.00133
Sb8 0.00152 -0.00074 0.00264

S2 moved by 0.00262 -0.01477 0.00000; energy -85119.376655
O1 0.00030 -0.00124 -0.00046
O2 -0.00048 -0.00127 -0.00158
O3 0.00044 -0.00111 -0.00114
O4 -0.00557 -0.00721 -0.00102
O5 0.00651 -0.01544 0.00574
O6 -0.00822 -0.01093 -0.01185
O7 0.01012 -0.01016 -0.00995
O8 0.00083 0.00139 -0.00077
O9 -0.00343 -0.01086 0.00168
O10 0.00350 -0.00581 0.00229
O11 0.00311 -0.00827 -0.00683
O12 -0.00195 0.00059 -0.00038
O13 -0.00107 -0.00232 -0.00261
O14 -0.00037 -0.00163 0.00220
O15 0.00146 -0.00052 0.00040
O16 -0.00035 -0.00163 0.00116
O17 0.00447 -0.00444 0.00596
O18 -0.00164 -0.00228 -0.00083
Mg1 0.00054 0.00179 0.00159
Mg2 0.00021 0.00384 0.00256
Mg3 0.00255 0.00086 0.00120
Mg4 -0.00289 0.00321 0.00286
Mg5 0.00100 0.00555 0.00346
Mg6 -0.00092 0.00255 0.00111
Mg7 -0.00021 0.00289 -0.00094
Mg8 0.00036 0.00130 0.00054
Mg9 0.00187 0.00413 -0.00009
Mg10 0.00036 0.00330 -0.00280
S1 -0.00346 -0.00115 -0.00140
S2 -0.01534 0.11063 0.00164
S3 -0.00013 0.00006 -0.00035
S4 -0.00120 0.00183 0.00199
Sb1 -0.00037 0.00342 -0.00519
Sb2 0.02073 -0.03103 0.01609
Sb3 -0.00927 -0.02545 -0.00459
Sb4 0.00199 0.00031 0.00178
Sb5 0.00060 -0.00173 0.00368
Sb6 -0.00086 0.00109 0.00083
Sb7 -0.00308 -0.00206 -0.00547
Sb8 -0.00017 -0.00217 -0.00050

S2 moved by -0.00431 -0.00296 0.01406; energy -85119.377201
O1 0.00143 0.00082 -0.00145
O2 -0.00146 -0.00060 -0.00335
O3 0.00053 0.00022 -0.00017
O4 -0.00101 -0.00237 -0.00233
O5 0.00240 -0.00533 -0.00095
O6 0.00521 0.00433 0.00081
O7 -0.00497 0.00525 -0.00777
O8 0.00143 0.00069 0.00123
O9 -0.00179 -0.00299 -0.00160
O10 0.00316 -0.00540 0.00380
O11 -0.00036 0.00226 0.00336
O12 -0.00133 0.00136 0.00103
O13 -0.00151 0.00196 0.00741
O14 -0.00029 -0.00186 0.00309
O15 0.00018 0.00041 -0.00001
O16 -0.00027 -0.00022 0.00381
O17 0.00323 -0.00189 0.00378
O18 -0.00288 -0.00144 0.00153
Mg1 -0.00176 -0.00030 -0.00200
Mg2 -0.00012 -0.00095 0.00374
Mg3 0.00062 0.00317 0.00454
Mg4 -0.00034 0.00017 0.00209
Mg5 0.00233 -0.00036 -0.00045
Mg6 -0.00096 0.00044 0.00106
Mg7 0.00181 0.00094 -0.00264
Mg8 -0.00044 -0.00002 -0.00236
Mg9 -0.00071 0.00196 -0.00174
Mg10 0.00094 0.00069 -0.00080
S1 -0.00307 -0.00021 -0.00583
S2 -0.01742 0.01278 -0.04339
S3 -0.00083 -0.00020 0.00002
S4 0.00141 -0.00089 0.00750
Sb1 0.00060 0.00394 0.00064
Sb2 0.01067 -0.01246 0.01918
Sb3 0.00884 -0.00088 0.01701
Sb4 0.00004 0.00188 0.00470
Sb5 0.00049 -0.00378 -0.00417
Sb6 0.00002 0.00266 -0.00263
Sb7 -0.00161 -0.00057 -0.00463
Sb8 -0.00221 -0.00321 -0.00205

S2 moved by 0.00431 0.00296 -0.01406; energy -85119.377199
O1 -0.00043 0.00054 0.00002
O2 0.00012 0.00096 0.00189
O3 0.00382 0.00288 -0.00044
O4 0.00037 0.00227 0.00208
O5 -0.00224 0.00692 -0.00167
O6 -0.00191 -0.00527 0.00013
O7 0.00691 -0.00336 0.00753
O8 -0.00246 -0.00038 -0.00260
O9 0.00038 0.00530 0.00038
O10 -0.00210 0.00497 -0.00243
O11 0.00171 -0.00462 -0.00213
O12 -0.00193 -0.00044 -0.00203
O13 -0.00043 -0.00389 -0.00729
O14 -0.00069 0.00048 -0.00165
O15 0.00044 -0.00035 0.00028
O16 0.00016 -0.00149 -0.00117
O17 -0.00186 0.00149 -0.00227
O18 -0.00151 -0.00168 -0.00095
Mg1 0.00175 0.00032 0.00202
Mg2 0.00090 -0.00336 -0.00326
Mg3 -0.00019 -0.00419 -0.00475
Mg4 -0.00088 -0.00234 -0.00193
Mg5 -0.00155 -0.00047 -0.00030
Mg6 0.00096 -0.00041 -0.00107
Mg7 -0.00061 0.00128 0.00249
Mg8 -0.00032 0.00090 0.00316
Mg9 -0.00008 0.00240 0.00128
Mg10 -0.00141 0.00045 0.00110
S1 0.00377 0.00144 0.00758
S2 0.01790 -0.01417 0.04351
S3 0.00015 -0.00102 -0.00176
S4 -0.00158 0.00243 -0.00754
Sb1 -0.00129 -0.00784 -0.00161
Sb2 -0.01327 0.01189 -0.01700
Sb3 -0.01051 0.00363 -0.01941
Sb4 0.00143 -0.00120 -0.00060
Sb5 0.00203 0.00454 0.00209
Sb6 0.00073 0.00123 0.00372
Sb7 0.00010 -0.00016 0.00048
Sb8 0.00360 0.00033 0.00415

Sb1 moved by 0.01500 0.00000 0.00000; energy -85119.375343
O1 -0.01356 0.00078 0.00140
O2 -0.00369 -0.00136 -0.00148
O3 0.15583 0.10950 0.01019
O4 -0.00434 0.00138 -0.00670
O5 0.04853 -0.03075 -0.05305
O6 -0.00113 0.00513 0.00407
O7 0.00440 -0.00335 -0.00691
O8 -0.00580 -0.00461 -0.00045
O9 -0.00028 0.00393 0.00155
O10 0.07602 -0.07721 0.03496
O11 -0.00005 -0.00150 0.00200
O12 -0.00957 0.00082 0.00080
O13 0.00305 -0.00237 0.00893
O14 -0.00223 0.00330 -0.00148
O15 0.00164 -0.00059 -0.00043
O16 -0.00099 -0.00104 0.00301
O17 0.00018 -0.00035 -0.00068
O18 0.00365 -0.00651 0.00382
Mg1 0.01511 -0.00997 0.00104
Mg2 0.00654 -0.00753 -0.00802
Mg3 -0.00623 0.00066 0.00133
Mg4 0.01215 0.01007 0.01090
Mg5 -0.02795 0.00029 -0.00085
Mg6 0.00049 -0.00036 0.00199
Mg7 -0.00733 -0.00448 0.00666
Mg8 0.01226 0.01729 -0.01676
Mg9 0.00135 0.00193 -0.00019
Mg10 -0.00054 0.00116 -0.00074
S1 0.00001 0.00161 0.00034
S2 0.00196 -0.00043 0.00158
S3 -0.00081 0.00009 -0.00347
S4 -0.00426 0.00126 -0.00147
Sb1 -0.28402 -0.01259 0.00162
Sb2 -0.00246 -0.00133 0.00381
Sb3 0.00139 0.00324 -0.00577
Sb4 0.01445 0.00090 0.00487
Sb5 0.00254 -0.00136 -0.00422
Sb6 0.00195 0.00432 -0.00135
Sb7 -0.00179 -0.00041 -0.00083
Sb8 0.01356 0.00043 0.00996

Sb1 moved by -0.01500 0.00000 0.00000; energy -85119.375307
O1 0.01449 0.00062 -0.00272
O2 0.00242 0.00177 0.00005
O3 -0.16143 -0.11606 -0.01144
O4 0.00370 -0.00143 0.00652
O5 -0.04917 0.03211 0.04996
O6 0.00442 -0.00606 -0.00304
O7 -0.00252 0.00524 0.00675
O8 0.00478 0.00491 -0.00089
O9 -0.00109 -0.00167 -0.00283
O10 -0.07368 0.07310 -0.03130
O11 0.00142 -0.00080 -0.00082
O12 0.00636 0.00012 -0.00184
O13 -0.00503 0.00048 -0.00879
O14 0.00126 -0.00472 0.00293
O15 -0.00102 0.00064 0.00068
O16 0.00089 -0.00067 -0.00040
O17 0.00114 -0.00003 0.00214
O18 -0.00805 0.00342 -0.00325
Mg1 -0.01510 0.00981 -0.00097
Mg2 -0.00587 0.00315 0.00840
Mg3 0.00684 -0.00179 -0.00152
Mg4 -0.01341 -0.01243 -0.01082
Mg5 0.02883 -0.00073 0.00006
Mg6 -0.00050 0.00033 -0.00200
Mg7 0.00859 0.00673 -0.00687
Mg8 -0.01314 -0.01667 0.01769
Mg9 -0.00216 0.00241 -0.00026
Mg10 0.00004 -0.00004 0.00109
S1 0.00069 -0.00035 0.00137
S2 -0.00178 -0.00106 -0.00172
S3 0.00012 -0.00131 0.00174
S4 0.00409 0.00022 0.00163
Sb1 0.29278 0.02250 -0.00401
Sb2 0.00013 0.00065 -0.00182
Sb3 -0.00275 -0.00033 0.00359
Sb4 -0.01300 -0.00014 -0.00089
Sb5 -0.00019 0.00206 0.00226
Sb6 -0.00123 -0.00040 0.00242
Sb7 0.00033 -0.00027 -0.00329
Sb8 -0.01220 -0.00333 -0.00778

Sb1 moved by -0.00262 0.01477 0.00000; energy -85119.374181
O1 0.00369 0.00181 -0.00611
O2 0.00119 0.00017 -0.00322
O3 0.07642 0.10907 0.00861
O4 -0.00156 0.00080 -0.00364
O5 -0.03507 0.08678 0.08803
O6 0.00716 -0.01256 -0.00380
O7 -0.00026 -0.00425 -0.00573
O8 -0.00085 -0.00330 -0.00232
O9 -0.00105 -0.00149 -0.00027
O10 -0.07271 0.15415 -0.05084
O11 -0.00017 -0.00131 0.00128
O12 0.00049 0.00236 0.00363
O13 -0.00419 0.00214 0.00946
O14 0.00034 -0.00711 0.00236
O15 0.00171 -0.00285 0.00112
O16 -0.00059 -0.00204 0.00162
O17 -0.00013 -0.00359 0.00123
O18 -0.00666 -0.01108 0.00088
Mg1 -0.01133 0.01360 0.00009
Mg2 -0.00330 0.00572 0.00847
Mg3 0.00217 -0.00256 0.00503
Mg4 0.00282 0.00627 0.00350
Mg5 0.00416 0.07284 0.01657
Mg6 -0.00003 0.00357 0.00043
Mg7 0.00122 0.01464 -0.01391
Mg8 0.00743 0.00710 -0.00411
Mg9 0.00003 0.00457 -0.00176
Mg10 -0.00040 0.00153 -0.00057
S1 -0.00032 -0.00445 0.00339
S2 0.00056 -0.00609 0.00505
S3 0.00045 0.00049 0.00215
S4 0.00212 0.00178 0.00182
Sb1 0.03077 -0.43779 -0.05808
Sb2 -0.00480 0.00634 0.00315
Sb3 0.00374 0.01634 -0.00542
Sb4 -0.00098 -0.00730 0.00448
Sb5 0.00333 -0.00332 -0.00565
Sb6 0.00238 0.00517 0.00194
Sb7 -0.00092 0.00545 -0.00114
Sb8 -0.00685 -0.01160 -0.00769

Sb1 moved by 0.00262 -0.01477 0.00000; energy -85119.374158
O1 -0.00273 -0.00049 0.00467
O2 -0.00250 0.00019 0.00171
O3 -0.07614 -0.10818 -0.00951
O4 0.00091 -0.00087 0.00332
O5 0.03627 -0.08615 -0.09474
O6 -0.00397 0.01163 0.00485
O7 0.00223 0.00611 0.00556
O8 -0.00020 0.00351 0.00096
O9 -0.00035 0.00371 -0.00096
O10 0.08106 -0.16425 0.05861
O11 0.00151 -0.00101 -0.00006
O12 -0.00375 -0.00145 -0.00462
O13 0.00226 -0.00411 -0.00914
O14 -0.00133 0.00570 -0.00094
O15 -0.00110 0.00290 -0.00086
O16 0.00050 0.00032 0.00098
O17 0.00148 0.00319 0.00028
O18 0.00240 0.00803 -0.00035
Mg1 0.01149 -0.01359 -0.00001
Mg2 0.00411 -0.00993 -0.00807
Mg3 -0.00167 0.00143 -0.00519
Mg4 -0.00403 -0.00833 -0.00330
Mg5 -0.00358 -0.07564 -0.01786
Mg6 0.00003 -0.00351 -0.00042
Mg7 0.00002 -0.01247 0.01395
Mg8 -0.00824 -0.00607 0.00488
Mg9 -0.00083 -0.00019 0.00131
Mg10 -0.00008 -0.00038 0.00089
S1 0.00101 0.00562 -0.00163
S2 -0.00037 0.00447 -0.00503
S3 -0.00114 -0.00172 -0.00386
S4 -0.00228 -0.00028 -0.00159
Sb1 -0.03579 0.44917 0.05498
Sb2 0.00239 -0.00693 -0.00121
Sb3 -0.00501 -0.01347 0.00331
Sb4 0.00246 0.00792 -0.00030
Sb5 -0.00090 0.00397 0.00355
Sb6 -0.00171 -0.00131 -0.00084
Sb7 -0.00056 -0.00623 -0.00301
Sb8 0.00811 0.00872 0.00970

Sb1 moved by -0.00431 -0.00296 0.01406; energy -85119.375331
O1 0.00902 -0.00199 0.00434
O2 0.00387 0.00212 -0.00646
O3 -0.05529 -0.04489 0.02735
O4 -0.00540 -0.00079 -0.00052
O5 -0.05478 0.07597 0.17131
O6 0.00333 -0.00034 0.00664
O7 -0.00364 -0.00056 0.00433
O8 0.00262 0.00164 0.00272
O9 -0.00063 -0.00269 -0.00817
O10 0.02536 -0.06370 0.05870
O11 0.00383 0.00236 -0.00648
O12 -0.00210 0.00045 -0.00269
O13 0.00417 0.00059 -0.01920
O14 -0.00149 0.00264 -0.00139
O15 -0.00018 0.00086 -0.00288
O16 0.00054 0.00014 0.00054
O17 -0.00107 0.00071 -0.00379
O18 0.00074 0.00572 0.00151
Mg1 0.00545 -0.00437 -0.00816
Mg2 -0.01386 0.00950 0.00896
Mg3 0.00842 0.00200 0.02624
Mg4 -0.00261 -0.00353 -0.00838
Mg5 0.00848 0.00103 -0.02877
Mg6 -0.00011 -0.00082 0.00473
Mg7 0.00395 -0.01308 0.01152
Mg8 -0.01491 -0.01405 0.00523
Mg9 -0.00035 0.00063 0.00233
Mg10 -0.00145 -0.00016 0.00545
S1 0.00106 0.00043 0.00021
S2 0.00021 0.00470 0.00066
S3 -0.00085 0.00038 -0.00526
S4 -0.00171 -0.00036 -0.00385
Sb1 0.08603 0.04412 -0.26898
Sb2 0.00415 -0.00149 0.00621
Sb3 -0.00832 -0.00872 0.00037
Sb4 -0.00415 -0.00066 0.00066
Sb5 -0.00373 0.00084 0.01463
Sb6 -0.00233 0.00156 -0.00197
Sb7 0.00056 0.00133 0.00313
Sb8 0.00723 0.00248 0.00916

Sb1 moved by 0.00431 0.00296 -0.01406; energy -85119.375271
O1 -0.00811 0.00338 -0.00583
O2 -0.00524 -0.00174 0.00498
O3 0.05909 0.04741 -0.02903
O4 0.00484 0.00075 0.00022
O5 0.05881 -0.08172 -0.18613
O6 -0.00008 -0.00063 -0.00568
O7 0.00561 0.00240 -0.00461
O8 -0.00366 -0.00141 -0.00405
O9 -0.00075 0.00499 0.00694
O10 -0.02248 0.06141 -0.05707
O11 -0.00243 -0.00466 0.00768
O12 -0.00111 0.00050 0.00175
O13 -0.00602 -0.00243 0.01914
O14 0.00051 -0.00409 0.00286
O15 0.00076 -0.00076 0.00315
O16 -0.00063 -0.00183 0.00212
O17 0.00244 -0.00107 0.00531
O18 -0.00512 -0.00887 -0.00088
Mg1 -0.00555 0.00445 0.00821
Mg2 0.01473 -0.01394 -0.00858
Mg3 -0.00801 -0.00328 -0.02686
Mg4 0.00147 0.00141 0.00865
Mg5 -0.00776 -0.00143 0.02816
Mg6 0.00012 0.00081 -0.00475
Mg7 -0.00258 0.01511 -0.01167
Mg8 0.01394 0.01478 -0.00457
Mg9 -0.00047 0.00371 -0.00281
Mg10 0.00097 0.00126 -0.00513
S1 -0.00037 0.00080 0.00149
S2 -0.00003 -0.00629 -0.00091
S3 0.00014 -0.00161 0.00355
S4 0.00158 0.00182 0.00406
Sb1 -0.09200 -0.03807 0.28137
Sb2 -0.00659 0.00087 -0.00427
Sb3 0.00710 0.01178 -0.00248
Sb4 0.00571 0.00135 0.00353
Sb5 0.00605 -0.00004 -0.01646
Sb6 0.00305 0.00236 0.00301
Sb7 -0.00202 -0.00203 -0.00723
Sb8 -0.00592 -0.00542 -0.00716

Sb2 moved by 0.01500 0.00000 0.00000; energy -85119.376023
O1 -0.00163 -0.00028 -0.00015
O2 -0.00500 -0.00091 -0.00202
O3 0.00389 0.00606 0.00212
O4 0.00032 0.00635 0.00069
O5 0.00061 0.00227 -0.01010
O6 -0.00380 -0.00043 -0.00348
O7 0.04034 -0.01376 -0.04677
O8 -0.00167 -0.00063 0.00158
O9 0.10131 0.09068 0.00187
O10 -0.00047 0.00296 -0.00102
O11 0.00063 -0.00779 0.00672
O12 0.00019 0.00218 0.00036
O13 -0.00259 0.00066 0.00282
O14 -0.00091 0.00170 -0.00364
O15 -0.00608 0.00116 0.00165
O16 0.00112 -0.00048 0.00485
O17 -0.00368 0.00358 -0.00902
O18 -0.00258 -0.00116 0.00319
Mg1 0.00120 -0.00071 0.00106
Mg2 0.01623 0.00418 0.00766
Mg3 -0.01204 -0.00170 0.00121
Mg4 0.00848 -0.01082 -0.01022
Mg5 -0.00808 -0.00355 0.00066
Mg6 0.00607 -0.00493 -0.00102
Mg7 0.00239 -0.00085 0.00048
Mg8 -0.00049 -0.00098 -0.00142
Mg9 -0.00615 -0.00152 -0.00018
Mg10 0.00776 0.00838 -0.01530
S1 -0.01002 -0.00414 0.00592
S2 0.02764 -0.01957 0.01759
S3 0.00070 0.00145 -0.00259
S4 0.00675 0.00247 0.00163
Sb1 -0.00167 -0.00583 0.00394
Sb2 -0.19510 -0.06654 0.03431
Sb3 0.02137 0.00660 0.00262
Sb4 0.00242 0.00291 0.00288
Sb5 0.00897 0.00072 -0.00392
Sb6 0.00176 0.00436 -0.00379
Sb7 0.00823 0.00172 0.00642
Sb8 -0.00641 -0.00381 0.00243

Sb2 moved by -0.01500 0.00000 0.00000; energy -85119.376088
O1 0.00263 0.00161 -0.00130
O2 0.00371 0.00126 0.00055
O3 0.00047 -0.00287 -0.00266
O4 -0.00099 -0.00641 -0.00097
O5 -0.00045 -0.00057 0.00753
O6 0.00714 -0.00051 0.00436
O7 -0.03777 0.01568 0.04674
O8 0.00062 0.00097 -0.00291
O9 -0.09876 -0.08215 -0.00355
O10 0.00152 -0.00331 0.00239
O11 0.00073 0.00552 -0.00555
O12 -0.00346 -0.00125 -0.00135
O13 0.00068 -0.00256 -0.00261
O14 -0.00007 -0.00310 0.00511
O15 0.00673 -0.00112 -0.00136
O16 -0.00124 -0.00122 -0.00221
O17 0.00500 -0.00406 0.01067
O18 -0.00179 -0.00196 -0.00253
Mg1 -0.00118 0.00074 -0.00105
Mg2 -0.01552 -0.00825 -0.00714
Mg3 0.01259 0.00038 -0.00150
Mg4 -0.00951 0.00870 0.01054
Mg5 0.00869 0.00264 -0.00159
Mg6 -0.00611 0.00507 0.00100
Mg7 -0.00121 0.00307 -0.00064
Mg8 -0.00026 0.00183 0.00219
Mg9 0.00542 0.00590 -0.00028
Mg10 -0.00831 -0.00716 0.01559
S1 0.01084 0.00549 -0.00446
S2 -0.02631 0.01688 -0.01683
S3 -0.00139 -0.00266 0.00087
S4 -0.00669 -0.00102 -0.00158
Sb1 0.00092 0.00193 -0.00509
Sb2 0.18680 0.06086 -0.03297
Sb3 -0.02285 -0.00417 -0.00439
Sb4 -0.00093 -0.00219 0.00123
Sb5 -0.00665 -0.00006 0.00190
Sb6 -0.00098 -0.00043 0.00480
Sb7 -0.00980 -0.00245 -0.01068
Sb8 0.00778 0.00094 -0.00028

Sb2 moved by -0.00262 0.01477 0.00000; energy -85119.375751
O1 0.00100 -0.00074 -0.00164
O2 -0.00241 -0.00480 -0.00225
O3 0.00165 -0.00104 -0.00237
O4 0.00695 -0.01191 -0.00443
O5 0.00067 -0.01243 -0.00704
O6 -0.00336 0.00800 -0.00118
O7 -0.01829 0.05452 0.07705
O8 0.00361 0.00224 -0.00063
O9 0.06123 0.10715 0.00287
O10 0.00105 -0.00325 0.00036
O11 -0.00085 -0.01416 0.00122
O12 -0.00098 -0.00113 -0.00099
O13 -0.00204 -0.00352 -0.00230
O14 -0.00034 -0.00394 0.00513
O15 0.00151 -0.00119 0.00179
O16 -0.00109 -0.00075 0.00544
O17 0.00926 0.00722 0.00990
O18 -0.00180 -0.00156 -0.00187
Mg1 -0.00027 0.00089 -0.00122
Mg2 0.01346 0.00438 0.01235
Mg3 0.00147 0.04458 0.00692
Mg4 -0.01213 0.00571 0.01044
Mg5 0.00626 0.00304 0.01105
Mg6 -0.00536 0.00503 0.00094
Mg7 0.00081 0.00491 0.00006
Mg8 -0.00055 0.00209 0.00054
Mg9 -0.00012 0.00918 -0.00377
Mg10 0.00913 0.00641 -0.01649
S1 0.00191 0.01064 -0.00465
S2 -0.01132 0.03171 -0.01128
S3 0.00026 0.00045 -0.00047
S4 0.00211 0.00308 -0.00293
Sb1 -0.00113 0.00519 -0.00152
Sb2 -0.03412 -0.24144 -0.07642
Sb3 -0.01872 -0.02206 -0.00677
Sb4 0.00035 0.00843 0.00467
Sb5 0.00022 0.00814 0.00461
Sb6 -0.00154 -0.00237 0.00036
Sb7 -0.00739 -0.00587 -0.01094
Sb8 0.00088 -0.00082 0.00547

Sb2 moved by 0.00262 -0.01477 0.00000; energy -85119.375764
O1 0.00000 0.00214 0.00020
O2 0.00113 0.00523 0.00079
O3 0.00271 0.00423 0.00181
O4 -0.00742 0.01177 0.00408
O5 -0.00056 0.01408 0.00438
O6 0.00667 -0.00896 0.00222
O7 0.02011 -0.05300 -0.07513
O8 -0.00466 -0.00194 -0.00065
O9 -0.05705 -0.09973 -0.00450
O10 -0.00003 0.00295 0.00101
O11 0.00215 0.01179 0.00001
O12 -0.00229 0.00207 0.00001
O13 0.00012 0.00164 0.00252
O14 -0.00064 0.00256 -0.00369
O15 -0.00088 0.00126 -0.00154
O16 0.00097 -0.00095 -0.00277
O17 -0.00798 -0.00727 -0.00851
O18 -0.00257 -0.00156 0.00255
Mg1 0.00027 -0.00091 0.00120
Mg2 -0.01264 -0.00879 -0.01193
Mg3 -0.00084 -0.04512 -0.00711
Mg4 0.01094 -0.00806 -0.01020
Mg5 -0.00556 -0.00402 -0.01193
Mg6 0.00527 -0.00504 -0.00096
Mg7 0.00039 -0.00274 -0.00022
Mg8 -0.00022 -0.00125 0.00022
Mg9 -0.00068 -0.00483 0.00327
Mg10 -0.00954 -0.00532 0.01681
S1 -0.00134 -0.00946 0.00643
S2 0.01316 -0.03533 0.01216
S3 -0.00098 -0.00177 -0.00132
S4 -0.00234 -0.00162 0.00317
Sb1 0.00037 -0.00909 0.00041
Sb2 0.02457 0.23759 0.07563
Sb3 0.01752 0.02514 0.00469
Sb4 0.00102 -0.00771 -0.00051
Sb5 0.00218 -0.00743 -0.00660
Sb6 0.00231 0.00635 0.00062
Sb7 0.00586 0.00516 0.00679
Sb8 0.00051 -0.00205 -0.00341

Sb2 moved by -0.00431 -0.00296 0.01406; energy -85119.375135
O1 0.00193 0.00092 -0.00109
O2 0.00391 0.00312 0.00555
O3 0.00135 -0.00536 -0.00703
O4 0.00275 -0.00504 0.00586
O5 -0.00389 -0.00111 0.00165
O6 -0.00630 -0.00236 -0.00088
O7 -0.04949 0.07103 0.23348
O8 0.00192 0.00204 -0.00944
O9 -0.04597 -0.04662 0.03362
O10 -0.00227 -0.00086 -0.00403
O11 0.00165 0.00481 0.00162
O12 -0.00094 -0.00323 -0.00427
O13 0.00063 -0.00214 -0.00130
O14 -0.00065 0.00208 -0.00567
O15 -0.00209 0.00121 -0.00008
O16 0.00236 -0.00121 -0.00853
O17 -0.00928 -0.00085 -0.00434
O18 -0.00125 -0.00076 -0.00828
Mg1 0.00000 0.00130 0.00641
Mg2 -0.00457 -0.00178 -0.01102
Mg3 0.00707 -0.01034 -0.01389
Mg4 -0.01919 0.01357 0.01068
Mg5 0.01094 0.01259 0.02334
Mg6 0.00243 -0.00044 -0.00893
Mg7 0.00257 0.00106 0.00478
Mg8 -0.00249 0.00216 0.00645
Mg9 -0.00228 -0.00103 0.00367
Mg10 -0.01262 -0.01337 0.01327
S1 0.00366 -0.00097 0.00711
S2 0.01176 -0.01337 0.01780
S3 -0.00136 -0.00097 -0.00130
S4 -0.00069 -0.00431 -0.00320
Sb1 0.00285 0.00044 0.00474
Sb2 0.09919 -0.00326 -0.30926
Sb3 0.00571 0.00122 0.00213
Sb4 -0.00333 -0.00408 -0.00206
Sb5 -0.00384 0.00346 -0.00961
Sb6 -0.00274 -0.00286 0.01549
Sb7 0.00608 0.00084 0.00676
Sb8 0.00649 0.00446 0.00980

Sb2 moved by 0.00431 0.00296 -0.01406; energy -85119.375172
O1 -0.00093 0.00043 -0.00030
O2 -0.00521 -0.00269 -0.00705
O3 0.00301 0.00847 0.00648
O4 -0.00339 0.00495 -0.00611
O5 0.00399 0.00276 -0.00417
O6 0.00946 0.00147 0.00194
O7 0.04704 -0.06190 -0.21683
O8 -0.00288 -0.00172 0.00817
O9 0.04584 0.05073 -0.03436
O10 0.00330 0.00053 0.00543
O11 -0.00029 -0.00708 -0.00051
O12 -0.00230 0.00421 0.00329
O13 -0.00259 0.00026 0.00148
O14 -0.00033 -0.00347 0.00713
O15 0.00274 -0.00116 0.00030
O16 -0.00248 -0.00053 0.01122
O17 0.01073 0.00046 0.00583
O18 -0.00312 -0.00237 0.00887
Mg1 -0.00003 -0.00130 -0.00647
Mg2 0.00528 -0.00263 0.01137
Mg3 -0.00653 0.00912 0.01362
Mg4 0.01784 -0.01561 -0.01046
Mg5 -0.01008 -0.01325 -0.02395
Mg6 -0.00246 0.00042 0.00903
Mg7 -0.00134 0.00116 -0.00493
Mg8 0.00173 -0.00130 -0.00571
Mg9 0.00148 0.00543 -0.00413
Mg10 0.01235 0.01475 -0.01292
S1 -0.00298 0.00224 -0.00534
S2 -0.01117 0.01173 -0.01792
S3 0.00070 -0.00021 -0.00049
S4 0.00059 0.00592 0.00338
Sb1 -0.00357 -0.00429 -0.00591
Sb2 -0.09888 -0.00667 0.29363
Sb3 -0.00714 0.00149 -0.00433
Sb4 0.00482 0.00482 0.00616
Sb5 0.00626 -0.00287 0.00779
Sb6 0.00344 0.00678 -0.01449
Sb7 -0.00764 -0.00157 -0.01095
Sb8 -0.00529 -0.00749 -0.00778

Sb3 moved by 0.01500 0.00000 0.00000; energy -85119.375917
O1 0.00561 0.00220 -0.00323
O2 0.00078 -0.00365 -0.00137
O3 -0.00041 0.00088 0.00076
O4 -0.00736 -0.00406 0.00051
O5 0.00079 0.00056 0.00093
O6 0.08676 -0.08917 -0.02923
O7 -0.01175 0.00452 0.00162
O8 -0.00727 -0.00254 -0.01177
O9 0.00095 0.00426 -0.00482
O10 -0.00046 0.00095 0.00413
O11 0.00434 -0.00214 -0.00422
O12 -0.00031 -0.00094 -0.00171
O13 -0.00140 -0.00229 -0.00137
O14 0.00036 -0.00299 0.00419
O15 -0.00022 -0.00233 0.00506
O16 -0.00059 -0.00131 -0.00307
O17 -0.00277 -0.00005 0.00134
O18 -0.00935 -0.00317 0.00222
Mg1 -0.01304 -0.00103 -0.00472
Mg2 -0.01151 -0.01074 0.01062
Mg3 0.00106 0.00914 0.00141
Mg4 0.01045 0.01059 0.00119
Mg5 0.01363 -0.01057 -0.00652
Mg6 0.00472 0.00868 -0.00377
Mg7 0.00159 0.00306 -0.00180
Mg8 0.00271 0.00423 0.00362
Mg9 -0.00078 0.00333 0.00144
Mg10 -0.00351 0.00160 0.00149
S1 0.03020 0.02213 -0.03408
S2 0.07382 0.02055 0.03679
S3 -0.00079 -0.00098 -0.00231
S4 0.00078 0.00176 -0.00253
Sb1 0.00172 0.00289 -0.00709
Sb2 0.02083 -0.01484 0.01146
Sb3 -0.20787 0.06098 0.02554
Sb4 0.00886 -0.00412 0.00068
Sb5 -0.00588 -0.00071 0.00289
Sb6 0.01331 -0.00339 0.01048
Sb7 0.00226 0.00096 -0.00713
Sb8 -0.00026 -0.00224 0.00240

Sb3 moved by -0.01500 0.00000 0.00000; energy -85119.375913
O1 -0.00458 -0.00078 0.00181
O2 -0.00210 0.00405 -0.00008
O3 0.00469 0.00211 -0.00136
O4 0.00676 0.00401 -0.00075
O5 -0.00074 0.00119 -0.00359
O6 -0.08475 0.09250 0.03168
O7 0.01367 -0.00270 -0.00173
O8 0.00626 0.00279 0.01029
O9 -0.00231 -0.00194 0.00363
O10 0.00147 -0.00124 -0.00274
O11 -0.00299 -0.00019 0.00544
O12 -0.00292 0.00185 0.00069
O13 -0.00055 0.00040 0.00158
O14 -0.00135 0.00165 -0.00273
O15 0.00080 0.00241 -0.00482
O16 0.00049 -0.00041 0.00562
O17 0.00416 -0.00028 0.00008
O18 0.00493 0.00001 -0.00166
Mg1 0.01289 0.00090 0.00460
Mg2 0.01234 0.00628 -0.01006
Mg3 -0.00059 -0.01033 -0.00173
Mg4 -0.01162 -0.01261 -0.00109
Mg5 -0.01281 0.00990 0.00580
Mg6 -0.00470 -0.00877 0.00377
Mg7 -0.00034 -0.00085 0.00166
Mg8 -0.00344 -0.00330 -0.00280
Mg9 -0.00007 0.00101 -0.00188
Mg10 0.00306 -0.00048 -0.00115
S1 -0.02928 -0.02012 0.03466
S2 -0.07760 -0.02397 -0.03973
S3 0.00011 -0.00023 0.00056
S4 -0.00097 -0.00027 0.00271
Sb1 -0.00242 -0.00674 0.00607
Sb2 -0.02339 0.01413 -0.00971
Sb3 0.21149 -0.06102 -0.02511
Sb4 -0.00733 0.00470 0.00337
Sb5 0.00830 0.00143 -0.00487
Sb6 -0.01245 0.00723 -0.00922
Sb7 -0.00372 -0.00167 0.00305
Sb8 0.00159 -0.00067 -0.00028

Sb3 moved by -0.00262 0.01477 0.00000; energy -85119.375043
O1 -0.00467 -0.01399 0.00175
O2 -0.00026 -0.00262 -0.00063
O3 0.00054 -0.00258 -0.00056
O4 -0.00063 -0.00255 0.00043
O5 0.00172 -0.00754 -0.00055
O6 -0.10854 0.19120 0.05602
O7 0.00269 0.00341 0.00724
O8 -0.00857 0.00855 -0.00513
O9 0.00739 0.00162 0.00491
O10 0.00490 -0.01039 -0.00170
O11 0.00137 -0.00206 -0.00038
O12 -0.00166 -0.00156 -0.00223
O13 -0.00114 -0.00237 -0.00168
O14 -0.00029 0.00067 -0.00631
O15 0.00037 -0.00034 -0.00127
O16 -0.00023 0.00020 -0.00090
O17 -0.00200 0.00095 -0.00237
O18 0.00065 -0.00061 -0.00259
Mg1 0.00576 0.01981 0.02100
Mg2 -0.00519 0.03340 -0.01415
Mg3 0.00054 0.00313 0.00083
Mg4 0.00872 0.00685 0.00061
Mg5 -0.01659 0.01174 0.00389
Mg6 -0.00039 0.00063 0.00088
Mg7 -0.00026 0.00319 0.00206
Mg8 0.00079 0.00318 0.00154
Mg9 -0.00005 0.00299 0.00164
Mg10 -0.00054 0.00130 -0.00019
S1 0.01784 0.05142 -0.04361
S2 -0.00107 0.02445 0.00068
S3 -0.00028 -0.00093 -0.00211
S4 -0.00027 0.00128 -0.00118
Sb1 0.00100 0.01241 -0.00637
Sb2 0.00023 -0.02057 -0.00415
Sb3 0.10049 -0.31767 -0.01272
Sb4 -0.00238 0.01103 0.00001
Sb5 0.00007 0.00076 0.00396
Sb6 -0.00007 -0.00694 0.00144
Sb7 -0.00007 -0.00145 -0.00059
Sb8 0.00008 0.00001 0.00249

Sb3 moved by 0.00262 -0.01477 0.00000; energy -85119.375081
O1 0.00555 0.01520 -0.00312
O2 -0.00111 0.00301 -0.00078
O3 0.00386 0.00574 -0.00004
O4 -0.00003 0.00248 -0.00063
O5 -0.00155 0.00923 -0.00209
O6 0.10257 -0.17847 -0.04910
O7 -0.00069 -0.00148 -0.00737
O8 0.00764 -0.00799 0.00388
O9 -0.00870 0.00074 -0.00603
O10 -0.00389 0.01010 0.00301
O11 0.00001 -0.00029 0.00157
O12 -0.00161 0.00249 0.00120
O13 -0.00079 0.00048 0.00182
O14 -0.00071 -0.00198 0.00768
O15 0.00023 0.00043 0.00148
O16 0.00013 -0.00192 0.00351
O17 0.00339 -0.00129 0.00378
O18 -0.00500 -0.00249 0.00315
Mg1 -0.00569 -0.01966 -0.02063
Mg2 0.00587 -0.03706 0.01425
Mg3 -0.00013 -0.00418 -0.00121
Mg4 -0.00986 -0.00909 -0.00052
Mg5 0.01719 -0.01254 -0.00458
Mg6 0.00040 -0.00075 -0.00088
Mg7 0.00147 -0.00100 -0.00215
Mg8 -0.00158 -0.00235 -0.00072
Mg9 -0.00075 0.00135 -0.00208
Mg10 0.00008 -0.00017 0.00050
S1 -0.01638 -0.04945 0.04400
S2 0.00116 -0.02583 -0.00088
S3 -0.00041 -0.00029 0.00033
S4 0.00008 0.00021 0.00134
Sb1 -0.00179 -0.01635 0.00539
Sb2 -0.00264 0.01969 0.00613
Sb3 -0.09318 0.30507 0.00589
Sb4 0.00400 -0.01028 0.00400
Sb5 0.00227 -0.00001 -0.00589
Sb6 0.00071 0.01087 -0.00042
Sb7 -0.00142 0.00073 -0.00346
Sb8 0.00130 -0.00289 -0.00033

Sb3 moved by -0.00431 -0.00296 0.01406; energy -85119.376044
O1 -0.00335 -0.00073 0.00580
O2 -0.00084 0.00499 0.00084
O3 0.00336 0.00209 0.00070
O4 0.00029 0.00739 0.00251
O5 0.00234 0.00016 0.00286
O6 -0.03437 0.03707 0.04190
O7 0.00866 0.00202 0.00532
O8 -0.00778 -0.00190 -0.00040
O9 -0.00548 0.00370 0.00054
O10 0.00028 -0.00047 -0.00179
O11 -0.00199 -0.00267 -0.00012
O12 -0.00150 -0.00176 -0.00251
O13 -0.00039 -0.00277 -0.00525
O14 0.00087 0.00106 -0.00743
O15 0.00173 0.00055 -0.00426
O16 0.00000 -0.00110 -0.00236
O17 0.00227 -0.00023 -0.00403
O18 -0.00090 -0.00223 -0.00218
Mg1 0.00379 0.01505 0.00829
Mg2 0.01285 -0.01182 -0.01328
Mg3 -0.00085 -0.00074 -0.00170
Mg4 -0.00725 -0.00742 -0.01397
Mg5 -0.00924 0.00519 -0.00002
Mg6 -0.00191 -0.00788 0.00674
Mg7 -0.00072 0.00231 0.00356
Mg8 -0.00013 0.00277 0.00366
Mg9 0.00020 0.00314 0.00240
Mg10 0.00136 -0.00073 0.00385
S1 -0.04721 -0.06993 0.10276
S2 0.02043 -0.00165 0.02178
S3 0.00049 -0.00031 -0.00237
S4 -0.00301 0.00133 -0.00252
Sb1 -0.00573 -0.01143 0.00178
Sb2 -0.00530 0.00339 0.00186
Sb3 0.06933 0.03679 -0.17374
Sb4 0.00091 -0.00297 -0.00351
Sb5 0.00494 0.00503 0.00689
Sb6 0.00461 -0.00133 0.00644
Sb7 -0.00311 -0.00405 0.00756
Sb8 0.00235 0.00007 0.00342

Sb3 moved by 0.00431 0.00296 -0.01406; energy -85119.376036
O1 0.00436 0.00204 -0.00726
O2 -0.00049 -0.00470 -0.00236
O3 0.00101 0.00105 -0.00127
O4 -0.00091 -0.00759 -0.00280
O5 -0.00227 0.00162 -0.00542
O6 0.03767 -0.03740 -0.04146
O7 -0.00685 -0.00011 -0.00550
O8 0.00682 0.00219 -0.00087
O9 0.00419 -0.00135 -0.00178
O10 0.00071 0.00022 0.00320
O11 0.00341 0.00037 0.00130
O12 -0.00177 0.00270 0.00152
O13 -0.00154 0.00089 0.00546
O14 -0.00186 -0.00244 0.00880
O15 -0.00113 -0.00050 0.00451
O16 -0.00011 -0.00062 0.00499
O17 -0.00094 -0.00012 0.00541
O18 -0.00346 -0.00090 0.00278
Mg1 -0.00380 -0.01500 -0.00843
Mg2 -0.01218 0.00749 0.01392
Mg3 0.00131 -0.00033 0.00140
Mg4 0.00608 0.00528 0.01421
Mg5 0.01010 -0.00606 -0.00086
Mg6 0.00195 0.00791 -0.00675
Mg7 0.00193 -0.00009 -0.00369
Mg8 -0.00066 -0.00193 -0.00288
Mg9 -0.00100 0.00121 -0.00284
Mg10 -0.00187 0.00188 -0.00352
S1 0.05181 0.07627 -0.10717
S2 -0.02015 0.00035 -0.02167
S3 -0.00119 -0.00091 0.00059
S4 0.00286 0.00016 0.00270
Sb1 0.00493 0.00731 -0.00291
Sb2 0.00297 -0.00429 0.00020
Sb3 -0.07468 -0.03970 0.17794
Sb4 0.00056 0.00386 0.00767
Sb5 -0.00263 -0.00440 -0.00888
Sb6 -0.00387 0.00528 -0.00539
Sb7 0.00165 0.00334 -0.01160
Sb8 -0.00100 -0.00299 -0.00129

Sb4 moved by 0.01500 0.00000 0.00000; energy -85119.375571
O1 0.04834 0.04614 -0.03077
O2 0.09214 0.05409 0.06816
O3 -0.00506 0.00326 -0.00839
O4 0.10327 -0.06998 -0.04069
O5 -0.01496 -0.00015 0.00189
O6 0.00061 -0.00355 -0.00016
O7 -0.00144 0.00503 -0.00018
O8 0.00212 -0.00288 0.00031
O9 -0.00597 -0.00143 -0.00033
O10 -0.00274 0.00046 0.00124
O11 -0.00459 -0.00254 0.00140
O12 -0.00164 0.00045 0.00125
O13 -0.00062 -0.00176 -0.00213
O14 -0.00020 -0.00088 0.00138
O15 0.00318 -0.00301 -0.00399
O16 -0.00043 -0.00060 0.00120
O17 0.00211 0.00336 0.00670
O18 -0.00184 -0.00035 -0.00085
Mg1 0.00301 0.00442 -0.00390
Mg2 0.02182 0.03164 0.00193
Mg3 0.02535 -0.00230 -0.00541
Mg4 -0.00950 -0.02797 0.01578
Mg5 0.00353 -0.00038 -0.00005
Mg6 -0.02520 -0.00285 -0.01142
Mg7 -0.00016 0.00052 0.00081
Mg8 -0.00251 -0.00057 0.00221
Mg9 0.00091 0.00284 -0.00208
Mg10 0.00256 0.00230 0.00191
S1 0.00213 -0.00057 -0.00021
S2 -0.00284 -0.00256 -0.00213
S3 -0.00126 -0.00228 0.00253
S4 -0.00361 0.00249 -0.00154
Sb1 0.01340 -0.00125 -0.00135
Sb2 0.00047 -0.00035 -0.00288
Sb3 0.00743 -0.00031 0.00128
Sb4 -0.25684 -0.02480 0.00220
Sb5 0.01023 -0.00480 0.00802
Sb6 -0.00071 0.00158 0.00151
Sb7 -0.00417 -0.00021 -0.00291
Sb8 0.00369 -0.00023 -0.00032

Sb4 moved by -0.01500 0.00000 0.00000; energy -85119.375565
O1 -0.04678 -0.04542 0.02957
O2 -0.09632 -0.05676 -0.07487
O3 0.00945 -0.00009 0.00766
O4 -0.09822 0.06438 0.03671
O5 0.01515 0.00194 -0.00460
O6 0.00253 0.00267 0.00114
O7 0.00339 -0.00314 0.00001
O8 -0.00306 0.00313 -0.00162
O9 0.00460 0.00374 -0.00085
O10 0.00367 -0.00072 0.00007
O11 0.00593 0.00022 -0.00018
O12 -0.00162 0.00048 -0.00221
O13 -0.00131 -0.00011 0.00231
O14 -0.00080 -0.00048 0.00004
O15 -0.00254 0.00305 0.00421
O16 0.00034 -0.00112 0.00142
O17 -0.00077 -0.00376 -0.00523
O18 -0.00252 -0.00273 0.00142
Mg1 -0.00293 -0.00436 0.00380
Mg2 -0.02105 -0.03656 -0.00152
Mg3 -0.02473 0.00103 0.00489
Mg4 0.00797 0.02569 -0.01561
Mg5 -0.00271 -0.00055 -0.00071
Mg6 0.02507 0.00302 0.01164
Mg7 0.00138 0.00166 -0.00092
Mg8 0.00167 0.00141 -0.00140
Mg9 -0.00171 0.00152 0.00163
Mg10 -0.00301 -0.00115 -0.00157
S1 -0.00143 0.00175 0.00195
S2 0.00306 0.00099 0.00191
S3 0.00057 0.00105 -0.00422
S4 0.00341 -0.00100 0.00171
Sb1 -0.01405 -0.00262 0.00046
Sb2 -0.00289 -0.00028 0.00481
Sb3 -0.00876 0.00330 -0.00329
Sb4 0.25507 0.03518 0.01067
Sb5 -0.00780 0.00545 -0.00999
Sb6 0.00141 0.00233 -0.00044
Sb7 0.00268 -0.00048 -0.00120
Sb8 -0.00229 -0.00267 0.00241

Sb4 moved by -0.00262 0.01477 0.00000; energy -85119.374397
O1 0.03471 0.16222 -0.07553
O2 0.02381 0.06791 0.03851
O3 0.01020 0.00293 0.00696
O4 -0.07225 0.10341 0.03975
O5 -0.00086 0.00246 -0.00059
O6 0.00393 -0.00901 0.00101
O7 0.00229 -0.00536 -0.00099
O8 -0.00016 -0.00745 0.00070
O9 -0.00075 -0.00208 -0.00184
O10 -0.00116 -0.00082 0.00386
O11 0.00199 0.00002 -0.00109
O12 -0.00263 0.00059 0.00488
O13 -0.00061 -0.00087 0.00181
O14 -0.00066 -0.00101 0.00081
O15 -0.00074 -0.00007 0.00041
O16 0.00083 -0.00330 -0.00093
O17 0.00117 -0.00354 -0.00178
O18 -0.00334 -0.00472 0.00034
Mg1 0.00249 0.01049 -0.00513
Mg2 0.02383 0.01890 0.01017
Mg3 -0.01002 -0.00135 0.00350
Mg4 -0.02173 0.05050 -0.01426
Mg5 -0.00069 0.00405 -0.00011
Mg6 0.00492 0.01586 0.03426
Mg7 0.00054 0.00191 -0.00090
Mg8 -0.00136 0.00374 -0.00299
Mg9 -0.00062 0.00274 0.00085
Mg10 -0.00035 0.00118 0.00041
S1 -0.00086 -0.00851 0.00221
S2 -0.00090 -0.00065 0.00140
S3 -0.00098 0.00051 0.00063
S4 -0.00092 0.00190 0.00002
Sb1 -0.00226 -0.00960 -0.00290
Sb2 0.00106 0.00820 -0.00047
Sb3 -0.00649 0.01160 -0.00434
Sb4 0.01495 -0.41352 -0.03642
Sb5 0.00170 -0.00397 -0.00172
Sb6 0.00051 0.00782 0.00336
Sb7 -0.00002 -0.00058 -0.00149
Sb8 0.00145 -0.00252 -0.00238

Sb4 moved by 0.00262 -0.01477 0.00000; energy -85119.374315
O1 -0.03771 -0.16980 0.08114
O2 -0.02591 -0.06752 -0.04074
O3 -0.00583 0.00006 -0.00755
O4 0.07811 -0.10843 -0.04375
O5 0.00092 -0.00079 -0.00198
O6 -0.00062 0.00801 -0.00001
O7 -0.00041 0.00723 0.00083
O8 -0.00088 0.00776 -0.00212
O9 -0.00064 0.00431 0.00064
O10 0.00216 0.00049 -0.00252
O11 -0.00064 -0.00231 0.00227
O12 -0.00062 0.00032 -0.00588
O13 -0.00132 -0.00102 -0.00162
O14 -0.00033 -0.00036 0.00059
O15 0.00139 0.00008 -0.00019
O16 -0.00094 0.00159 0.00353
O17 0.00016 0.00312 0.00324
O18 -0.00105 0.00157 0.00023
Mg1 -0.00251 -0.01045 0.00520
Mg2 -0.02349 -0.02318 -0.00983
Mg3 0.01052 0.00020 -0.00383
Mg4 0.02125 -0.05375 0.01489
Mg5 0.00143 -0.00485 -0.00066
Mg6 -0.00494 -0.01569 -0.03472
Mg7 0.00067 0.00031 0.00078
Mg8 0.00059 -0.00284 0.00379
Mg9 -0.00018 0.00163 -0.00128
Mg10 -0.00010 0.00000 -0.00004
S1 0.00160 0.00978 -0.00041
S2 0.00112 -0.00081 -0.00151
S3 0.00030 -0.00170 -0.00235
S4 0.00072 -0.00039 0.00015
Sb1 0.00150 0.00567 0.00175
Sb2 -0.00338 -0.00885 0.00240
Sb3 0.00502 -0.00880 0.00214
Sb4 -0.01543 0.42933 0.03805
Sb5 0.00074 0.00454 -0.00020
Sb6 0.00027 -0.00396 -0.00225
Sb7 -0.00148 -0.00013 -0.00263
Sb8 -0.00009 -0.00037 0.00447

Sb4 moved by -0.00431 -0.00296 0.01406; energy -85119.375367
O1 -0.05324 -0.13839 0.11499
O2 0.03127 0.03239 0.08520
O3 -0.00728 0.00257 -0.00048
O4 -0.05196 0.03532 0.05568
O5 0.00810 0.00065 0.00607
O6 0.00481 0.00787 0.00224
O7 0.00124 -0.00041 0.00431
O8 -0.00376 0.00846 -0.00473
O9 -0.00119 -0.00104 0.00078
O10 0.00241 0.00024 -0.00486
O11 0.00098 -0.00085 -0.00189
O12 0.00177 -0.00167 -0.01036
O13 -0.00141 -0.00191 -0.00407
O14 0.00017 0.00057 -0.00246
O15 0.00022 -0.00174 -0.00239
O16 0.00009 -0.00108 -0.00233
O17 0.00087 -0.00319 -0.00227
O18 -0.00282 -0.00079 -0.00129
Mg1 -0.00553 -0.01288 0.01378
Mg2 -0.01390 -0.01168 -0.02433
Mg3 -0.00994 0.00091 -0.00073
Mg4 0.02171 -0.01777 -0.01585
Mg5 -0.00057 -0.00319 -0.00190
Mg6 -0.00032 0.03151 0.03217
Mg7 0.00159 0.00161 0.00457
Mg8 0.00185 -0.00189 0.00727
Mg9 -0.00199 0.00324 0.00334
Mg10 0.00086 0.00202 0.00283
S1 -0.00090 -0.00065 0.00794
S2 0.00212 0.00021 0.00328
S3 0.00338 0.00571 -0.00921
S4 -0.00235 0.00256 -0.00249
Sb1 -0.00174 0.00213 0.00017
Sb2 -0.00141 0.00057 -0.00078
Sb3 -0.00339 -0.00215 -0.00761
Sb4 0.07794 0.06595 -0.26691
Sb5 0.00621 -0.00420 0.00615
Sb6 0.00184 0.00200 0.00544
Sb7 -0.00059 0.00006 0.00032
Sb8 -0.00515 -0.00105 0.01041

Sb4 moved by 0.00431 0.00296 -0.01406; energy -85119.375355
O1 0.05094 0.12917 -0.11061
O2 -0.03472 -0.03355 -0.08781
O3 0.01158 0.00055 -0.00005
O4 0.05340 -0.03753 -0.05640
O5 -0.00795 0.00107 -0.00860
O6 -0.00156 -0.00880 -0.00122
O7 0.00070 0.00225 -0.00448
O8 0.00276 -0.00814 0.00340
O9 -0.00020 0.00332 -0.00199
O10 -0.00138 -0.00055 0.00622
O11 0.00035 -0.00143 0.00304
O12 -0.00505 0.00263 0.00934
O13 -0.00050 0.00001 0.00423
O14 -0.00116 -0.00190 0.00388
O15 0.00043 0.00179 0.00260
O16 -0.00021 -0.00061 0.00496
O17 0.00045 0.00282 0.00369
O18 -0.00155 -0.00232 0.00187
Mg1 0.00550 0.01275 -0.01380
Mg2 0.01479 0.00743 0.02457
Mg3 0.01041 -0.00210 0.00044
Mg4 -0.02288 0.01567 0.01572
Mg5 0.00134 0.00231 0.00108
Mg6 0.00028 -0.03215 -0.03243
Mg7 -0.00041 0.00055 -0.00472
Mg8 -0.00259 0.00270 -0.00646
Mg9 0.00122 0.00105 -0.00377
Mg10 -0.00133 -0.00085 -0.00244
S1 0.00157 0.00186 -0.00617
S2 -0.00189 -0.00170 -0.00343
S3 -0.00414 -0.00701 0.00758
S4 0.00210 -0.00108 0.00261
Sb1 0.00096 -0.00600 -0.00130
Sb2 -0.00098 -0.00123 0.00281
Sb3 0.00204 0.00502 0.00541
Sb4 -0.07317 -0.05029 0.26726
Sb5 -0.00382 0.00482 -0.00802
Sb6 -0.00110 0.00194 -0.00433
Sb7 -0.00090 -0.00074 -0.00441
Sb8 0.00663 -0.00174 -0.00831
```

The force constants are Φ(iα, jβ) = −ΔF(jβ)/Δu(iα), with the forces at rest taken off. In the first cell the force on O1 changes by -0.14635 eV/Å along its shift, so its spring that way is 0.14635/0.015 = 9.757 eV/Å² from this one sense. The two senses are averaged, and symmetry supplies the other atoms.

An exact Φ is symmetric, and each row sums to zero over the atoms, since moving the whole crystal costs nothing. The raw one is asymmetric by 0.00071 eV/Å² in root mean square and 0.014 at most, and its sums miss zero by up to 0.00038. Both faults were taken out. That repair, weighted by the masses and applied to a mode's eigenvector, measures the mode's noise, which is taken as no less than the root-mean-square asymmetry divided by the mode's mean mass, weighted by the squared displacements. For the lowest mode its size is 4.66e-05 eV/Å²/amu, which is worth 521.47 × √4.66e-05 = 3.6 cm⁻¹. A mode whose frequency is under its own noise can't be told from zero.

Each site's own block of Φ gives the springs that hold it when all other atoms stand still, and the frequencies at which it would rattle alone:

| Site | Atoms | Principal springs (eV/Å²) | Lone frequencies (cm⁻¹) |
| --- | --- | --- | --- |
| O1 | 2 | 6.34 8.68 23.75 | 328 384 635 |
| O2 | 2 | 7.61 11.24 18.46 | 360 437 560 |
| O3 | 2 | 4.58 11.07 25.20 | 279 434 654 |
| O4 | 2 | 7.81 10.04 20.44 | 364 413 589 |
| O5 | 2 | 3.91 11.54 26.96 | 258 443 677 |
| O6 | 2 | 7.81 10.28 25.36 | 364 418 657 |
| O7 | 2 | 4.02 11.91 27.18 | 261 450 680 |
| O8 | 2 | 5.64 10.15 22.71 | 310 415 621 |
| O9 | 2 | 6.05 11.07 18.97 | 321 434 568 |
| Mg1 | 1 | 5.96 10.89 13.51 | 258 349 389 |
| Mg2 | 2 | 7.94 10.13 12.53 | 298 337 374 |
| Mg3 | 2 | 4.00 10.71 12.52 | 212 346 374 |
| Mg4 | 2 | 5.82 10.85 14.87 | 255 348 408 |
| Mg5 | 2 | 7.57 13.86 14.37 | 291 394 401 |
| Mg6 | 1 | 3.06 11.00 19.07 | 185 351 462 |
| S1 | 2 | 3.06 4.17 13.15 | 161 188 334 |
| S2 | 2 | 1.99 7.51 10.63 | 130 252 300 |
| Sb1 | 2 | 18.53 19.64 31.61 | 203 209 266 |
| Sb2 | 2 | 8.55 18.22 24.69 | 138 202 235 |
| Sb3 | 2 | 10.61 13.35 22.45 | 154 173 224 |
| Sb4 | 2 | 16.73 18.99 29.87 | 193 206 258 |

### The modes

Dividing Φ by the square roots of the two masses gives the dynamical matrix, whose eigenvalues are the squared frequencies. Three are the crystal's rigid translations, which leaves 117 optical modes. The matrix was first split by the point group's representations, so that each mode has a label however close two frequencies lie. By symmetry the optical modes are 57Ag, allowed in Raman spectra alone; 60Au, allowed in infrared spectra alone.

For the highest mode the eigenvalue is 2.0378 eV/Å²/amu, and 521.47 × √2.0378 = 744.4 cm⁻¹. These are transverse frequencies, without the field of a long polar wave. The number of atoms that take part is the inverse of the sum of the squares of their shares of the kinetic energy.

| Mode | cm⁻¹ | THz | Symmetry | Allowed in | Atoms taking part | Kinetic energy and motion |
| --- | --- | --- | --- | --- | --- | --- |
| 1 | 46.4 | 1.39 | Au | infrared | 9.4 | Sb 73% |
| 2 | 59.1 | 1.77 | Ag | Raman | 8.6 | Sb 79% |
| 3 | 69.4 | 2.08 | Au | infrared | 14.0 | Sb 65%, Mg 16% |
| 4 | 71.0 | 2.13 | Ag | Raman | 7.3 | Sb 75% |
| 5 | 75.1 | 2.25 | Au | infrared | 10.1 | Sb 73% |
| 6 | 76.1 | 2.28 | Ag | Raman | 9.4 | Sb 75% |
| 7 | 85.0 | 2.55 | Ag | Raman | 10.8 | Sb 74% |
| 8 | 87.4 | 2.62 | Au | infrared | 9.9 | Sb 73% |
| 9 | 92.4 | 2.77 | Ag | Raman | 4.0 | Sb 77%, O 16% |
| 10 | 95.4 | 2.86 | Ag | Raman | 6.5 | Sb 75% |
| 11 | 96.5 | 2.89 | Au | infrared | 10.8 | Sb 77% |
| 12 | 105.0 | 3.15 | Au | infrared | 6.8 | S 57%, Sb 34% |
| 13 | 110.4 | 3.31 | Ag | Raman | 9.3 | Sb 73% |
| 14 | 114.0 | 3.42 | Ag | Raman | 12.0 | Sb 61%, O 18% |
| 15 | 115.4 | 3.46 | Au | infrared | 15.9 | Sb 58%, O 25% |
| 16 | 117.4 | 3.52 | Ag | Raman | 12.9 | Sb 68%, S 25% |
| 17 | 119.6 | 3.59 | Au | infrared | 12.3 | Sb 63%, S 24% |
| 18 | 119.9 | 3.59 | Ag | Raman | 11.4 | Sb 81% |
| 19 | 123.9 | 3.71 | Au | infrared | 13.5 | Sb 70% |
| 20 | 128.0 | 3.84 | Ag | Raman | 6.1 | S 58%, Sb 32% |
| 21 | 136.0 | 4.08 | Au | infrared | 20.1 | Sb 54%, O 21%, Mg 20% |
| 22 | 143.5 | 4.30 | Ag | Raman | 7.4 | Sb 66%, O 16% |
| 23 | 146.2 | 4.38 | Au | infrared | 8.6 | Sb 33%, S 31%, Mg 28% |
| 24 | 152.8 | 4.58 | Ag | Raman | 7.5 | S 50%, Sb 32% |
| 25 | 154.7 | 4.64 | Au | infrared | 7.3 | Mg 43%, O 20%, S 19% |
| 26 | 162.0 | 4.86 | Ag | Raman | 14.3 | Sb 38%, O 24%, Mg 22% |
| 27 | 164.6 | 4.93 | Au | infrared | 25.7 | Mg 33%, O 27%, Sb 27% |
| 28 | 168.3 | 5.04 | Au | infrared | 9.8 | S 45%, Sb 24%, O 23% |
| 29 | 172.6 | 5.17 | Ag | Raman | 13.8 | Sb 62%, O 28% |
| 30 | 179.4 | 5.38 | Ag | Raman | 3.9 | S 75% |
| 31 | 182.6 | 5.48 | Au | infrared | 24.6 | Mg 33%, O 29%, Sb 20% |
| 32 | 188.2 | 5.64 | Au | infrared | 17.1 | Mg 35%, O 30%, S 22% |
| 33 | 195.6 | 5.86 | Au | infrared | 14.8 | Mg 46%, O 43% |
| 34 | 195.6 | 5.86 | Ag | Raman | 13.6 | Mg 43%, O 30%, S 18% |
| 35 | 201.5 | 6.04 | Ag | Raman | 20.4 | Mg 43%, O 43% |
| 36 | 204.2 | 6.12 | Au | infrared | 14.6 | O 38%, Mg 36%, S 20% |
| 37 | 214.4 | 6.43 | Ag | Raman | 16.5 | Mg 49%, O 35% |
| 38 | 223.1 | 6.69 | Au | infrared | 19.4 | Mg 45%, O 39% |
| 39 | 224.0 | 6.72 | Ag | Raman | 12.2 | Mg 55%, O 34% |
| 40 | 231.0 | 6.93 | Au | infrared | 12.2 | Mg 61%, O 24% |
| 41 | 235.3 | 7.05 | Ag | Raman | 20.1 | O 42%, Mg 36% |
| 42 | 238.1 | 7.14 | Au | infrared | 21.7 | Mg 42%, O 27%, S 19% |
| 43 | 247.7 | 7.43 | Au | infrared | 13.8 | Mg 49%, O 36% |
| 44 | 251.7 | 7.54 | Ag | Raman | 8.5 | S 46%, O 27%, Mg 20% |
| 45 | 257.2 | 7.71 | Ag | Raman | 20.4 | Mg 46%, O 35%, S 15% |
| 46 | 259.3 | 7.77 | Au | infrared | 16.3 | Mg 43%, O 29%, S 24% |
| 47 | 260.6 | 7.81 | Au | infrared | 23.3 | O 42%, Mg 31%, S 15% |
| 48 | 264.0 | 7.92 | Ag | Raman | 19.5 | O 51%, Mg 38% |
| 49 | 266.9 | 8.00 | Au | infrared | 23.7 | Mg 47%, O 36% |
| 50 | 272.5 | 8.17 | Ag | Raman | 13.8 | O 56%, Mg 41% |
| 51 | 273.5 | 8.20 | Au | infrared | 19.0 | Mg 49%, O 40% |
| 52 | 288.0 | 8.63 | Au | infrared | 19.6 | Mg 52%, O 45% |
| 53 | 291.5 | 8.74 | Au | infrared | 12.3 | O 41%, Mg 40% |
| 54 | 292.5 | 8.77 | Ag | Raman | 11.8 | Mg 40%, O 38%, S 18%; stretches Mg–O |
| 55 | 297.0 | 8.90 | Ag | Raman | 12.9 | Mg 63%, O 29%; stretches Mg–O |
| 56 | 297.6 | 8.92 | Au | infrared | 20.2 | Mg 45%, O 29%, S 20% |
| 57 | 308.5 | 9.25 | Ag | Raman | 19.3 | O 62%, Mg 29%; stretches Mg–O |
| 58 | 313.1 | 9.39 | Ag | Raman | 7.7 | S 50%, O 23%, Mg 15% |
| 59 | 320.8 | 9.62 | Au | infrared | 18.4 | O 34%, Mg 31%, S 27% |
| 60 | 326.5 | 9.79 | Ag | Raman | 18.2 | O 50%, Mg 33%; stretches Mg–O |
| 61 | 328.1 | 9.84 | Au | infrared | 19.4 | Mg 42%, O 30%, S 22% |
| 62 | 336.5 | 10.09 | Ag | Raman | 14.9 | O 41%, Mg 40% |
| 63 | 338.4 | 10.15 | Au | infrared | 16.7 | O 51%, Mg 40% |
| 64 | 339.4 | 10.17 | Au | infrared | 17.1 | O 54%, Mg 31% |
| 65 | 343.7 | 10.31 | Ag | Raman | 14.0 | O 67%, S 17% |
| 66 | 346.7 | 10.39 | Au | infrared | 17.4 | Mg 59%, O 23%; stretches Mg–O |
| 67 | 350.5 | 10.51 | Au | infrared | 20.1 | O 37%, Mg 32%, S 22% |
| 68 | 359.4 | 10.77 | Ag | Raman | 10.8 | O 54%, Mg 42% |
| 69 | 360.8 | 10.82 | Au | infrared | 23.7 | Mg 39%, O 30%, S 19% |
| 70 | 362.3 | 10.86 | Ag | Raman | 12.5 | O 55%, S 22%, Mg 19% |
| 71 | 366.3 | 10.98 | Ag | Raman | 16.8 | S 33%, O 30%, Mg 27% |
| 72 | 373.0 | 11.18 | Au | infrared | 16.3 | Mg 51%, O 43%; stretches Mg–O |
| 73 | 381.5 | 11.44 | Au | infrared | 16.8 | O 47%, Mg 43%; stretches Mg–O |
| 74 | 386.6 | 11.59 | Ag | Raman | 9.4 | O 71%, Mg 24%; stretches Mg–O |
| 75 | 397.3 | 11.91 | Au | infrared | 20.0 | O 44%, Mg 39%; stretches Mg–O |
| 76 | 398.5 | 11.95 | Ag | Raman | 20.0 | Mg 54%, O 41% |
| 77 | 404.7 | 12.13 | Ag | Raman | 14.1 | O 59%, Mg 34% |
| 78 | 405.5 | 12.16 | Au | infrared | 11.7 | O 51%, Mg 40%; stretches Mg–O |
| 79 | 408.5 | 12.25 | Ag | Raman | 16.0 | O 53%, Mg 42%; stretches Mg–O |
| 80 | 423.4 | 12.69 | Au | infrared | 17.0 | O 61%, Mg 33%; stretches Mg–O |
| 81 | 429.0 | 12.86 | Ag | Raman | 15.8 | O 67%, Mg 29%; stretches Mg–O |
| 82 | 431.9 | 12.95 | Au | infrared | 11.7 | O 54%, Mg 42%; stretches Mg–O |
| 83 | 432.2 | 12.96 | Ag | Raman | 10.3 | O 72%, Mg 26%; stretches Mg–O |
| 84 | 444.8 | 13.33 | Ag | Raman | 15.2 | O 74%, Mg 21%; stretches Mg–O |
| 85 | 445.7 | 13.36 | Au | infrared | 12.4 | O 55%, Mg 36%; stretches Mg–O |
| 86 | 451.2 | 13.53 | Ag | Raman | 11.3 | O 81%; stretches Mg–O |
| 87 | 455.1 | 13.64 | Au | infrared | 13.9 | Mg 68%, O 29%; stretches Mg–O |
| 88 | 460.6 | 13.81 | Au | infrared | 14.6 | O 75%, Mg 22%; stretches Mg–O |
| 89 | 470.2 | 14.10 | Ag | Raman | 17.7 | O 63%, Mg 34%; stretches Mg–O |
| 90 | 471.3 | 14.13 | Au | infrared | 11.8 | O 66%, Mg 32%; stretches Mg–O |
| 91 | 472.3 | 14.16 | Au | infrared | 10.7 | O 62%, Mg 36%; stretches Mg–O |
| 92 | 479.1 | 14.36 | Ag | Raman | 11.3 | O 69%, Mg 27%; stretches Mg–O |
| 93 | 496.1 | 14.87 | Ag | Raman | 7.4 | O 85%; stretches Mg–O |
| 94 | 508.9 | 15.26 | Au | infrared | 12.1 | O 73%, Mg 26%; stretches Mg–O |
| 95 | 522.7 | 15.67 | Au | infrared | 14.2 | O 67%, Mg 28%; stretches Mg–O |
| 96 | 523.7 | 15.70 | Ag | Raman | 16.0 | O 72%, Mg 25%; stretches Mg–O |
| 97 | 528.1 | 15.83 | Ag | Raman | 6.8 | O 68%, Mg 29%; stretches Mg–O |
| 98 | 533.3 | 15.99 | Au | infrared | 10.7 | O 67%, Mg 32%; stretches Mg–O |
| 99 | 548.6 | 16.45 | Au | infrared | 6.8 | O 55%, Mg 43%; stretches Mg–O |
| 100 | 552.3 | 16.56 | Ag | Raman | 5.4 | O 88%; stretches Sb–O |
| 101 | 556.7 | 16.69 | Au | infrared | 8.5 | O 83%; stretches Sb–O and Mg–O |
| 102 | 592.0 | 17.75 | Au | infrared | 11.7 | O 86%; stretches Sb–O |
| 103 | 598.2 | 17.93 | Ag | Raman | 11.7 | O 90%; stretches Sb–O and Mg–O |
| 104 | 606.3 | 18.18 | Ag | Raman | 4.3 | O 93%; stretches Sb–O |
| 105 | 617.4 | 18.51 | Au | infrared | 5.8 | O 89%; stretches Sb–O and Mg–O |
| 106 | 641.5 | 19.23 | Au | infrared | 6.7 | O 90%; stretches Sb–O and Mg–O |
| 107 | 642.3 | 19.26 | Ag | Raman | 11.2 | O 90%; stretches Sb–O and Mg–O |
| 108 | 667.9 | 20.02 | Au | infrared | 7.7 | O 90%; stretches Sb–O and Mg–O |
| 109 | 674.8 | 20.23 | Ag | Raman | 6.5 | O 92%; stretches Sb–O and Mg–O |
| 110 | 677.8 | 20.32 | Ag | Raman | 11.5 | O 93%; stretches Sb–O |
| 111 | 688.0 | 20.63 | Au | infrared | 5.2 | O 94%; stretches Sb–O |
| 112 | 695.9 | 20.86 | Au | infrared | 4.1 | O 93%; stretches Sb–O |
| 113 | 703.3 | 21.08 | Ag | Raman | 9.9 | O 94%; stretches Sb–O |
| 114 | 710.8 | 21.31 | Au | infrared | 3.3 | O 92%; stretches Sb–O and Mg–O |
| 115 | 735.6 | 22.05 | Au | infrared | 6.1 | O 93%; stretches Sb–O and Mg–O |
| 116 | 737.2 | 22.10 | Ag | Raman | 6.3 | O 90%; stretches Sb–O and Mg–O |
| 117 | 744.4 | 22.32 | Ag | Raman | 13.2 | O 93%; stretches Sb–O |

The eigenvectors of the lowest and highest modes follow, weighted by mass and of unit length, with one partner of any degenerate set:

| Atom | 46 cm⁻¹ (Au) | 59 cm⁻¹ (Ag) | 69 cm⁻¹ (Au) | 737 cm⁻¹ (Ag) | 744 cm⁻¹ (Ag) |
| --- | --- | --- | --- | --- | --- |
| O1 | 0.005 -0.051 0.056 | -0.052 0.029 -0.017 | -0.043 0.009 0.017 | 0.013 0.050 -0.063 | 0.036 0.153 -0.130 |
| O2 | 0.020 0.112 0.108 | -0.048 -0.017 -0.047 | -0.025 0.091 0.052 | -0.053 -0.024 -0.034 | 0.035 0.024 0.015 |
| O3 | 0.007 -0.076 -0.003 | 0.002 0.016 0.021 | -0.063 0.117 -0.036 | -0.074 -0.012 0.024 | 0.251 0.225 -0.050 |
| O4 | 0.010 0.055 0.065 | -0.050 0.033 0.012 | -0.046 0.038 0.019 | 0.022 -0.005 -0.037 | -0.041 0.027 0.004 |
| O5 | 0.001 0.013 0.001 | -0.023 0.033 -0.014 | -0.058 -0.107 -0.038 | 0.113 -0.127 -0.399 | -0.101 0.136 0.257 |
| O6 | -0.002 -0.040 -0.024 | -0.042 0.006 -0.014 | 0.004 -0.005 -0.012 | 0.080 -0.101 -0.079 | 0.109 -0.182 -0.096 |
| O7 | 0.002 -0.012 -0.047 | -0.069 0.056 -0.034 | -0.036 -0.028 0.023 | 0.087 -0.171 -0.413 | 0.041 -0.121 -0.243 |
| O8 | 0.005 -0.068 -0.012 | -0.002 0.033 0.016 | -0.037 0.028 -0.037 | -0.060 0.032 -0.063 | 0.106 -0.216 0.105 |
| O9 | 0.016 0.040 -0.014 | -0.050 0.006 -0.012 | -0.013 -0.100 -0.001 | -0.006 0.029 0.029 | -0.044 -0.082 -0.019 |
| O10 | 0.005 -0.068 -0.012 | 0.002 -0.033 -0.016 | -0.037 0.028 -0.037 | 0.060 -0.032 0.063 | -0.106 0.216 -0.105 |
| O11 | 0.016 0.040 -0.014 | 0.050 -0.006 0.012 | -0.013 -0.100 -0.001 | 0.006 -0.029 -0.029 | 0.044 0.082 0.019 |
| O12 | -0.002 -0.040 -0.024 | 0.042 -0.006 0.014 | 0.004 -0.005 -0.012 | -0.080 0.101 0.079 | -0.109 0.182 0.096 |
| O13 | 0.002 -0.012 -0.047 | 0.069 -0.056 0.034 | -0.036 -0.028 0.023 | -0.087 0.171 0.413 | -0.041 0.121 0.243 |
| O14 | 0.005 -0.051 0.056 | 0.052 -0.029 0.017 | -0.043 0.009 0.017 | -0.013 -0.050 0.063 | -0.036 -0.153 0.130 |
| O15 | 0.010 0.055 0.065 | 0.050 -0.033 -0.012 | -0.046 0.038 0.019 | -0.022 0.005 0.037 | 0.041 -0.027 -0.004 |
| O16 | 0.001 0.013 0.001 | 0.023 -0.033 0.014 | -0.058 -0.107 -0.038 | -0.113 0.127 0.399 | 0.101 -0.136 -0.257 |
| O17 | 0.020 0.112 0.108 | 0.048 0.017 0.047 | -0.025 0.091 0.052 | 0.053 0.024 0.034 | -0.035 -0.024 -0.015 |
| O18 | 0.007 -0.076 -0.003 | -0.002 -0.016 -0.021 | -0.063 0.117 -0.036 | 0.074 0.012 -0.024 | -0.251 -0.225 0.050 |
| Mg1 | 0.000 -0.112 0.002 | 0.000 0.000 0.000 | -0.043 0.014 0.005 | 0.000 0.000 0.000 | 0.000 0.000 0.000 |
| Mg2 | 0.010 0.034 0.017 | -0.060 -0.001 -0.018 | 0.005 -0.007 -0.042 | -0.020 0.021 0.052 | 0.018 -0.019 0.013 |
| Mg3 | 0.007 0.054 -0.001 | -0.051 0.044 -0.007 | -0.069 -0.188 -0.054 | 0.001 -0.004 0.080 | -0.003 -0.010 -0.023 |
| Mg4 | -0.004 -0.052 -0.016 | -0.056 0.065 0.027 | -0.031 0.030 -0.031 | -0.024 0.022 0.063 | -0.023 0.021 0.014 |
| Mg5 | -0.011 -0.086 -0.016 | -0.051 0.010 -0.031 | 0.013 0.068 -0.056 | -0.010 0.030 0.111 | 0.019 0.040 0.015 |
| Mg6 | 0.004 0.218 0.052 | 0.000 0.000 0.000 | -0.040 0.202 -0.027 | 0.000 0.000 0.000 | 0.000 0.000 0.000 |
| Mg7 | -0.004 -0.052 -0.016 | 0.056 -0.065 -0.027 | -0.031 0.030 -0.031 | 0.024 -0.022 -0.063 | 0.023 -0.021 -0.014 |
| Mg8 | -0.011 -0.086 -0.016 | 0.051 -0.010 0.031 | 0.013 0.068 -0.056 | 0.010 -0.030 -0.111 | -0.019 -0.040 -0.015 |
| Mg9 | 0.010 0.034 0.017 | 0.060 0.001 0.018 | 0.005 -0.007 -0.042 | 0.020 -0.021 -0.052 | -0.018 0.019 -0.013 |
| Mg10 | 0.007 0.054 -0.001 | 0.051 -0.044 0.007 | -0.069 -0.188 -0.054 | -0.001 0.004 -0.080 | 0.003 0.010 0.023 |
| S1 | -0.013 0.086 -0.054 | -0.106 0.029 -0.045 | -0.036 0.086 -0.077 | -0.002 0.003 -0.013 | -0.002 -0.012 -0.002 |
| S2 | -0.015 0.030 -0.145 | -0.196 0.026 -0.046 | 0.053 -0.078 0.072 | -0.014 0.012 -0.019 | -0.002 0.002 -0.001 |
| S3 | -0.013 0.086 -0.054 | 0.106 -0.029 0.045 | -0.036 0.086 -0.077 | 0.002 -0.003 0.013 | 0.002 0.012 0.002 |
| S4 | -0.015 0.030 -0.145 | 0.196 -0.026 0.046 | 0.053 -0.078 0.072 | 0.014 -0.012 0.019 | 0.002 -0.002 0.001 |
| Sb1 | -0.028 -0.159 0.062 | 0.058 -0.014 0.057 | 0.000 0.106 -0.234 | -0.029 0.044 0.079 | -0.013 -0.130 -0.036 |
| Sb2 | -0.015 0.148 -0.190 | -0.315 0.184 -0.131 | 0.034 -0.337 0.170 | -0.027 0.022 0.102 | -0.001 0.040 0.060 |
| Sb3 | -0.036 -0.070 -0.264 | -0.348 -0.050 -0.217 | 0.171 0.111 -0.078 | -0.010 0.027 0.022 | -0.024 0.053 0.019 |
| Sb4 | 0.069 0.029 0.442 | -0.226 0.078 -0.100 | -0.043 0.095 0.236 | 0.004 -0.006 0.032 | -0.011 -0.052 0.020 |
| Sb5 | -0.015 0.148 -0.190 | 0.315 -0.184 0.131 | 0.034 -0.337 0.170 | 0.027 -0.022 -0.102 | 0.001 -0.040 -0.060 |
| Sb6 | -0.028 -0.159 0.062 | -0.058 0.014 -0.057 | 0.000 0.106 -0.234 | 0.029 -0.044 -0.079 | 0.013 0.130 0.036 |
| Sb7 | 0.069 0.029 0.442 | 0.226 -0.078 0.100 | -0.043 0.095 0.236 | -0.004 0.006 -0.032 | 0.011 0.052 -0.020 |
| Sb8 | -0.036 -0.070 -0.264 | 0.348 0.050 0.217 | 0.171 0.111 -0.078 | 0.010 -0.027 -0.022 | 0.024 -0.053 -0.019 |

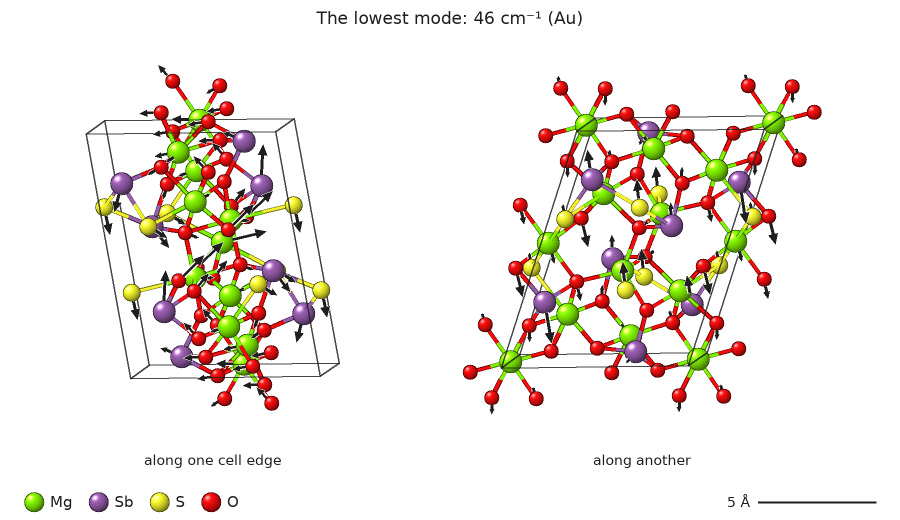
The lowest mode of polymorph S1 of Mg5Sb4S2O9, at 46 cm⁻¹ (Au). Its kinetic energy and motion: Sb 73%. The arrows give the atoms' displacements, much enlarged and seen along two edges of the cell. Those under 15% of the largest are left out.

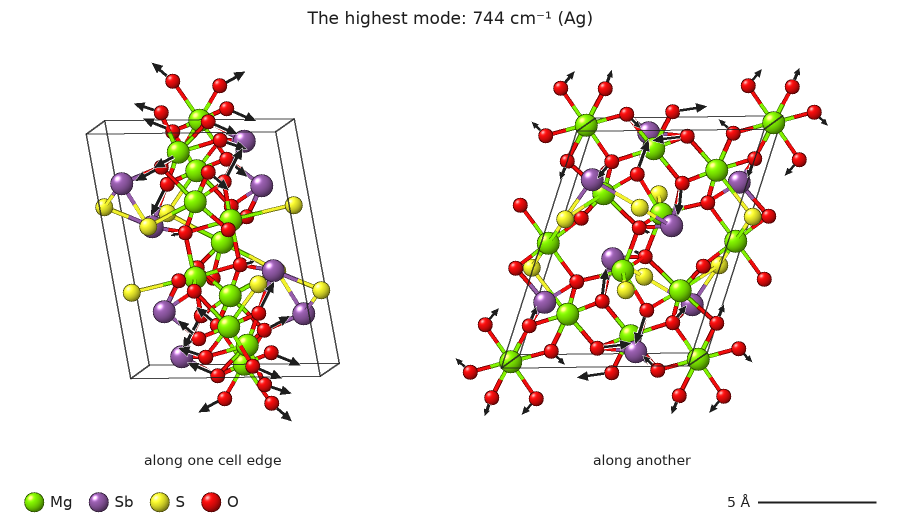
The highest mode of polymorph S1 of Mg5Sb4S2O9, at 744 cm⁻¹ (Ag). Its kinetic energy and motion: O 93%; stretches Sb–O. The arrows give the atoms' displacements, much enlarged and seen along two edges of the cell. Those under 15% of the largest are left out.

### Convergence and error bars

To test the settings, a mode was frozen in, by 0.03 Å for the atom that moves most, in both senses. The table has its normal coordinate Q in Å √amu, and the returned forces projected on it, in eV/(Å √amu). The frequency is 521.47 times the root of (F₋ − F₊)/2Q.

| Mode | k-mesh | Cutoff (eV) | Q | F₊ | F₋ | cm⁻¹ |
| --- | --- | --- | --- | --- | --- | --- |
| 196 cm⁻¹ (Au) | 3×3×3 | 500 | 0.37287 | -0.052523 | 0.052523 | 195.72 |
| 196 cm⁻¹ (Au) | 5×5×4 | 500 | 0.37287 | -0.052523 | 0.052523 | 195.72 |
| 196 cm⁻¹ (Au) | 3×3×3 | 650 | 0.37287 | -0.052523 | 0.052523 | 195.72 |
| 744 cm⁻¹ (Ag) | 3×3×3 | 500 | 0.35254 | -0.750056 | 0.689195 | 745.04 |
| 744 cm⁻¹ (Ag) | 5×5×4 | 500 | 0.35254 | -0.750052 | 0.689203 | 745.04 |
| 744 cm⁻¹ (Ag) | 3×3×3 | 650 | 0.35254 | -0.748325 | 0.689659 | 744.71 |

So the mode at 196 cm⁻¹ (Au) moves by 0.00 for the finer mesh, 0.00 for the higher cutoff, 0.14 for freezing the mode in place of single atoms and 0.09 for the noise in the force constants, which add in quadrature to ±0.2 cm⁻¹.

So the mode at 744 cm⁻¹ (Ag) moves by 0.00 for the finer mesh, 0.33 for the higher cutoff, 0.64 for freezing the mode in place of single atoms and 0.04 for the noise in the force constants, which add in quadrature to ±0.8 cm⁻¹.

The error bars are numerical, and rounded up. They leave out the functional's own error, which is usually the larger, and all effects of temperature.

### Against the learned potential

The search for structures calculated the same modes in its learned interatomic potential, which is neither PET-MAD nor PET-OMat, and returned the frequencies in the last column.

| Place | DFT (cm⁻¹) | Potential (cm⁻¹) |
| --- | --- | --- |
| 1 | 46 | 45 |
| 2 | 59 | 60 |
| 3 | 69 | 67 |
| 4 | 71 | 71 |
| 5 | 75 | 75 |
| 6 | 76 | 76 |
| 7 | 85 | 85 |
| 8 | 87 | 87 |
| 9 | 92 | 93 |
| 10 | 95 | 95 |
| 11 | 97 | 97 |
| 12 | 105 | 106 |
| 13 | 110 | 110 |
| 14 | 114 | 113 |
| 15 | 115 | 115 |
| 16 | 117 | 119 |
| 17 | 120 | 122 |
| 18 | 120 | 122 |
| 19 | 124 | 125 |
| 20 | 128 | 129 |
| 21 | 136 | 134 |
| 22 | 143 | 144 |
| 23 | 146 | 146 |
| 24 | 153 | 153 |
| 25 | 155 | 154 |
| 26 | 162 | 160 |
| 27 | 165 | 166 |
| 28 | 168 | 167 |
| 29 | 173 | 171 |
| 30 | 179 | 178 |
| 31 | 183 | 182 |
| 32 | 188 | 186 |
| 33 | 196 | 192 |
| 34 | 196 | 194 |
| 35 | 202 | 202 |
| 36 | 204 | 205 |
| 37 | 214 | 213 |
| 38 | 223 | 224 |
| 39 | 224 | 225 |
| 40 | 231 | 231 |
| 41 | 235 | 238 |
| 42 | 238 | 239 |
| 43 | 248 | 250 |
| 44 | 252 | 257 |
| 45 | 257 | 261 |
| 46 | 259 | 262 |
| 47 | 261 | 264 |
| 48 | 264 | 265 |
| 49 | 267 | 271 |
| 50 | 273 | 273 |
| 51 | 274 | 276 |
| 52 | 288 | 292 |
| 53 | 292 | 295 |
| 54 | 292 | 298 |
| 55 | 297 | 298 |
| 56 | 298 | 302 |
| 57 | 309 | 310 |
| 58 | 313 | 321 |
| 59 | 321 | 326 |
| 60 | 326 | 329 |
| 61 | 328 | 333 |
| 62 | 336 | 340 |
| 63 | 338 | 340 |
| 64 | 339 | 345 |
| 65 | 344 | 349 |
| 66 | 347 | 350 |
| 67 | 351 | 358 |
| 68 | 359 | 363 |
| 69 | 361 | 365 |
| 70 | 362 | 368 |
| 71 | 366 | 375 |
| 72 | 373 | 377 |
| 73 | 382 | 387 |
| 74 | 387 | 389 |
| 75 | 397 | 401 |
| 76 | 398 | 403 |
| 77 | 405 | 410 |
| 78 | 405 | 411 |
| 79 | 408 | 413 |
| 80 | 423 | 427 |
| 81 | 429 | 433 |
| 82 | 432 | 434 |
| 83 | 432 | 437 |
| 84 | 445 | 449 |
| 85 | 446 | 450 |
| 86 | 451 | 456 |
| 87 | 455 | 458 |
| 88 | 461 | 464 |
| 89 | 470 | 475 |
| 90 | 471 | 476 |
| 91 | 472 | 476 |
| 92 | 479 | 486 |
| 93 | 496 | 506 |
| 94 | 509 | 516 |
| 95 | 523 | 533 |
| 96 | 524 | 533 |
| 97 | 528 | 535 |
| 98 | 533 | 541 |
| 99 | 549 | 562 |
| 100 | 552 | 570 |
| 101 | 557 | 572 |
| 102 | 592 | 608 |
| 103 | 598 | 614 |
| 104 | 606 | 622 |
| 105 | 617 | 635 |
| 106 | 642 | 660 |
| 107 | 642 | 661 |
| 108 | 668 | 685 |
| 109 | 675 | 688 |
| 110 | 678 | 695 |
| 111 | 688 | 705 |
| 112 | 696 | 709 |
| 113 | 703 | 719 |
| 114 | 711 | 724 |
| 115 | 736 | 755 |
| 116 | 737 | 755 |
| 117 | 744 | 760 |

Paired in order of frequency, the learned potential's 117 optical modes differ from DFT's by 8 cm⁻¹ in root mean square, and by 19 at most. Above 100 cm⁻¹ the potential is 1.1% higher at the median. Its lowest is 45 cm⁻¹ and its highest 760. Each method is on its own relaxed cell.

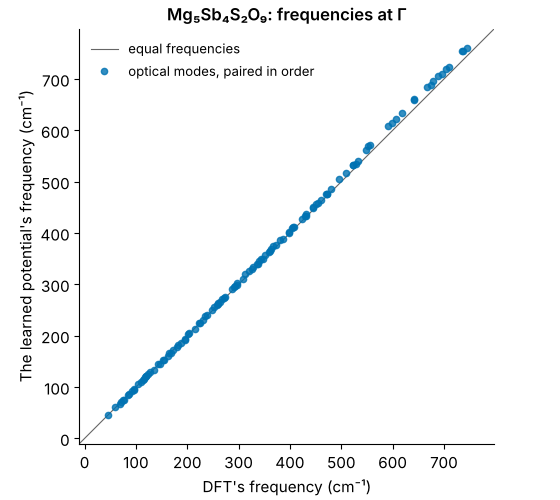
The optical frequencies at Γ of polymorph S1 of Mg5Sb4S2O9, in the learned potential against DFT, paired in order of frequency and not by symmetry. An imaginary frequency is drawn as negative.

```
Our DFT code, r²SCAN+rVV10, a relaxation of the cell and the atoms: 40 atoms (P-1 at rest), 3×3×3 k-points, 500 eV, 6 s on one NVIDIA H100 GPU
Our DFT code, r²SCAN+rVV10, the forces and stress at rest: 40 atoms (P-1 at rest), 3×3×3 k-points, 500 eV, 3 s on one NVIDIA H100 GPU
Our DFT code, r²SCAN+rVV10, the forces of a displaced cell: 40 atoms (P-1 at rest), 3×3×3 k-points, 500 eV, 4 s (median of 120 runs) on one NVIDIA H100 GPU
Our DFT code, r²SCAN+rVV10, the forces of a frozen mode: 40 atoms (P-1 at rest), 3×3×3 k-points, 500 eV, 4 s (median of 4 runs) on one NVIDIA H100 GPU
Our DFT code, r²SCAN+rVV10, the forces of a frozen mode: 40 atoms (P-1 at rest), 5×5×4 k-points, 500 eV, 6 s (median of 4 runs) on one NVIDIA H100 GPU
Our DFT code, r²SCAN+rVV10, the forces of a frozen mode: 40 atoms (P-1 at rest), 3×3×3 k-points, 650 eV, 4 s (median of 4 runs) on one NVIDIA H100 GPU
```

### Limits

Only Γ was calculated, so these modes say nothing of distortions that enlarge the cell. They are harmonic, at 0 K.

## The vibrations under pressure: polymorph S1 of Mg5Sb4S2O9

The modes are from r²SCAN+rVV10, in our DFT code.

Pressure shortens bonds and usually raises their frequencies, and a mode that falls instead may point to a coming distortion. The elastic constants and the atoms' shifts under strain, from strained cells, gave the cell and the atoms for a small pressure of each sign. Each of those cells then had its force constants calculated as the relaxed one had, by displacements of 0.015 Å in r²SCAN+rVV10, in our DFT code.

### The squeezed cell

Its vectors, as rows in Å, are:

```
 7.9624   0.0034  -0.0020
-1.4055   7.8934  -0.0053
-3.1202  -2.1389  10.1592
```

It returned this stress in GPa, positive in tension:

```
-0.4347  -0.0018  -0.0015
-0.0018  -0.4439  -0.0006
-0.0015  -0.0006  -0.4378
```

So its pressure is +0.4420 GPa from the relaxed cell's -0.0032, at a volume -1.20% from it. The largest force left on an atom is 5.5 meV/Å. Its displaced cells returned these forces in eV/Å, with the shifts in Å:

```
at rest
O1 0.00039 0.00068 -0.00061
O2 -0.00094 -0.00026 -0.00054
O3 0.00186 0.00158 -0.00005
O4 -0.00059 -0.00044 -0.00032
O5 0.00040 0.00125 -0.00104
O6 0.00126 -0.00091 0.00003
O7 0.00127 0.00092 0.00065
O8 -0.00141 -0.00046 -0.00120
O9 -0.00047 0.00102 0.00000
O10 0.00141 0.00046 0.00120
O11 0.00047 -0.00102 0.00000
O12 -0.00126 0.00091 -0.00003
O13 -0.00127 -0.00092 -0.00065
O14 -0.00039 -0.00068 0.00061
O15 0.00059 0.00044 0.00032
O16 -0.00040 -0.00125 0.00104
O17 0.00094 0.00026 0.00054
O18 -0.00186 -0.00158 0.00005
Mg1 0.00000 0.00000 0.00000
Mg2 0.00029 -0.00224 0.00016
Mg3 0.00042 -0.00478 -0.00119
Mg4 -0.00052 -0.00080 0.00008
Mg5 -0.00028 -0.00164 -0.00039
Mg6 0.00000 0.00000 0.00000
Mg7 0.00052 0.00080 -0.00008
Mg8 0.00028 0.00164 0.00039
Mg9 -0.00029 0.00224 -0.00016
Mg10 -0.00042 0.00478 0.00119
S1 0.00024 0.00143 0.00190
S2 0.00027 0.00536 0.00111
S3 -0.00024 -0.00143 -0.00190
S4 -0.00027 -0.00536 -0.00111
Sb1 -0.00092 -0.00309 -0.00153
Sb2 -0.00074 0.00094 0.00160
Sb3 -0.00072 0.00239 -0.00055
Sb4 0.00181 -0.00026 0.00210
Sb5 0.00074 -0.00094 -0.00160
Sb6 0.00092 0.00309 0.00153
Sb7 -0.00181 0.00026 -0.00210
Sb8 0.00072 -0.00239 0.00055

O1 moved by 0.01500 0.00001 0.00000
O1 -0.14767 -0.04140 0.03900
O2 -0.01056 -0.01133 0.01189
O3 0.02258 0.00584 0.00543
O4 0.01595 0.01017 -0.02240
O5 0.01976 -0.00217 0.00015
O6 0.00711 0.02067 0.00034
O7 0.00458 -0.00067 -0.00062
O8 -0.00101 -0.01017 0.00411
O9 0.00135 0.00186 0.00164
O10 0.01166 0.00001 -0.00470
O11 0.00118 -0.00072 -0.00006
O12 -0.00336 0.00061 -0.00014
O13 -0.00064 -0.00086 -0.00070
O14 -0.00059 0.00031 -0.00075
O15 0.00060 0.00056 0.00035
O16 -0.00033 -0.00111 0.00206
O17 0.00049 -0.00100 -0.00111
O18 -0.00022 -0.00121 0.00014
Mg1 0.01120 -0.00159 0.00167
Mg2 0.01383 -0.00405 -0.00139
Mg3 -0.00599 -0.00493 -0.00348
Mg4 0.03091 -0.00981 -0.00636
Mg5 -0.00634 -0.00227 0.00073
Mg6 0.00370 0.00089 0.00329
Mg7 -0.00021 -0.00012 0.00124
Mg8 -0.00071 0.00297 -0.00359
Mg9 -0.00010 0.00214 0.00040
Mg10 -0.00059 0.00492 0.00073
S1 -0.00260 -0.00022 0.00252
S2 0.00120 0.00573 0.00247
S3 -0.00009 -0.00066 -0.00324
S4 -0.00051 -0.00553 -0.00099
Sb1 -0.01498 -0.00233 0.00348
Sb2 -0.00290 0.00106 0.00252
Sb3 0.00439 -0.00188 -0.00395
Sb4 0.04931 0.04539 -0.02993
Sb5 0.00028 -0.00084 -0.00192
Sb6 -0.00078 0.00361 0.00003
Sb7 -0.00151 0.00016 -0.00132
Sb8 0.00160 -0.00199 0.00242

O1 moved by -0.01500 -0.00001 0.00000
O1 0.14734 0.04566 -0.03777
O2 0.00878 0.01067 -0.01283
O3 -0.01852 -0.00268 -0.00535
O4 -0.01682 -0.01086 0.02111
O5 -0.01935 0.00472 -0.00233
O6 -0.00462 -0.02272 -0.00029
O7 -0.00203 0.00246 0.00189
O8 -0.00190 0.00929 -0.00653
O9 -0.00229 0.00016 -0.00168
O10 -0.00889 0.00087 0.00725
O11 -0.00022 -0.00130 0.00006
O12 0.00085 0.00121 0.00003
O13 -0.00191 -0.00097 -0.00056
O14 -0.00019 -0.00167 0.00198
O15 0.00057 0.00033 0.00030
O16 -0.00046 -0.00139 0.00001
O17 0.00140 0.00152 0.00218
O18 -0.00353 -0.00198 -0.00003
Mg1 -0.01124 0.00137 -0.00140
Mg2 -0.01465 -0.00113 0.00031
Mg3 0.00682 -0.00463 0.00115
Mg4 -0.02910 0.00616 0.00577
Mg5 0.00579 -0.00095 -0.00152
Mg6 -0.00363 -0.00090 -0.00331
Mg7 0.00126 0.00173 -0.00143
Mg8 0.00130 0.00035 0.00433
Mg9 -0.00048 0.00232 -0.00070
Mg10 -0.00025 0.00463 0.00165
S1 0.00307 0.00319 0.00132
S2 -0.00067 0.00500 -0.00027
S3 -0.00038 -0.00221 -0.00055
S4 -0.00002 -0.00520 -0.00121
Sb1 0.01316 -0.00393 -0.00661
Sb2 0.00145 0.00084 0.00069
Sb3 -0.00588 0.00662 0.00290
Sb4 -0.04624 -0.04572 0.03394
Sb5 0.00116 -0.00102 -0.00133
Sb6 0.00265 0.00257 0.00303
Sb7 -0.00211 0.00037 -0.00288
Sb8 -0.00018 -0.00278 -0.00132

O1 moved by -0.00263 0.01477 -0.00001
O1 -0.01932 -0.22215 0.11640
O2 -0.00738 -0.01064 -0.01852
O3 -0.00292 -0.00318 -0.00009
O4 0.00423 -0.01807 0.00116
O5 -0.00367 -0.00065 0.00071
O6 0.01458 0.02124 0.00054
O7 0.00007 0.00215 0.00352
O8 -0.01627 0.02790 -0.01668
O9 -0.00018 -0.00033 0.00073
O10 0.00266 -0.00250 0.00028
O11 0.00048 -0.00038 -0.00119
O12 -0.00001 -0.00246 -0.00486
O13 -0.00160 -0.00152 -0.00173
O14 0.00062 0.00031 -0.00209
O15 0.00131 -0.00123 -0.00181
O16 -0.00073 -0.00059 -0.00249
O17 0.00065 -0.00078 -0.00100
O18 -0.00356 -0.00224 -0.00102
Mg1 -0.00357 0.00858 0.00447
Mg2 -0.00496 0.01200 -0.00732
Mg3 -0.00162 -0.00511 -0.00040
Mg4 -0.00725 0.01715 -0.00204
Mg5 -0.00253 0.00038 -0.00096
Mg6 -0.00172 0.00523 0.00254
Mg7 0.00086 0.00175 0.00179
Mg8 0.00299 0.00369 0.00446
Mg9 -0.00098 0.00299 0.00179
Mg10 0.00066 0.00594 0.00311
S1 -0.00102 0.01215 0.01187
S2 0.00428 0.00788 0.00282
S3 0.00099 -0.00014 -0.00498
S4 -0.00090 -0.00455 -0.00243
Sb1 0.00160 -0.00199 -0.00489
Sb2 -0.00140 -0.00080 0.00117
Sb3 0.00004 -0.01138 -0.00407
Sb4 0.04089 0.16946 -0.08619
Sb5 0.00323 -0.00381 0.00158
Sb6 0.00520 -0.00277 0.00524
Sb7 -0.00206 -0.00008 -0.00107
Sb8 -0.00170 -0.00145 0.00164

O1 moved by 0.00263 -0.01477 0.00001
O1 0.01459 0.21863 -0.11109
O2 0.00543 0.00979 0.01745
O3 0.00652 0.00633 -0.00005
O4 -0.00547 0.01684 -0.00162
O5 0.00456 0.00308 -0.00274
O6 -0.01237 -0.02320 -0.00045
O7 0.00250 -0.00030 -0.00222
O8 0.01368 -0.02921 0.01458
O9 -0.00073 0.00239 -0.00072
O10 0.00025 0.00343 0.00204
O11 0.00045 -0.00166 0.00119
O12 -0.00249 0.00428 0.00466
O13 -0.00094 -0.00031 0.00040
O14 -0.00140 -0.00165 0.00330
O15 -0.00013 0.00210 0.00244
O16 -0.00007 -0.00188 0.00460
O17 0.00124 0.00132 0.00208
O18 -0.00014 -0.00088 0.00112
Mg1 0.00317 -0.00921 -0.00362
Mg2 0.00535 -0.01658 0.00743
Mg3 0.00245 -0.00444 -0.00201
Mg4 0.00848 -0.01996 0.00168
Mg5 0.00196 -0.00374 0.00016
Mg6 0.00172 -0.00524 -0.00255
Mg7 0.00017 -0.00018 -0.00193
Mg8 -0.00241 -0.00046 -0.00364
Mg9 0.00041 0.00146 -0.00209
Mg10 -0.00149 0.00362 -0.00073
S1 0.00148 -0.00935 -0.00818
S2 -0.00373 0.00282 -0.00060
S3 -0.00145 -0.00272 0.00116
S4 0.00035 -0.00619 0.00022
Sb1 -0.00346 -0.00407 0.00184
Sb2 -0.00012 0.00264 0.00204
Sb3 -0.00143 0.01614 0.00296
Sb4 -0.03338 -0.16181 0.08344
Sb5 -0.00175 0.00195 -0.00476
Sb6 -0.00335 0.00888 -0.00219
Sb7 -0.00158 0.00060 -0.00310
Sb8 0.00313 -0.00326 -0.00048

O1 moved by -0.00432 -0.00296 0.01406
O1 0.08623 0.16935 -0.22643
O2 0.01070 -0.01302 0.03586
O3 0.00493 0.00251 -0.00327
O4 -0.02568 -0.00534 0.01863
O5 -0.00354 0.00205 -0.00808
O6 -0.00519 -0.01968 -0.00584
O7 -0.00011 0.00119 -0.00165
O8 0.00926 -0.02003 0.00417
O9 0.00021 0.00232 -0.00020
O10 -0.00988 0.00203 0.00731
O11 0.00117 -0.00158 0.00284
O12 -0.00212 0.00292 0.01779
O13 -0.00140 0.00019 0.00332
O14 -0.00181 -0.00400 0.00412
O15 -0.00057 0.00225 0.00399
O16 0.00008 -0.00199 0.00396
O17 0.00130 0.00181 0.00426
O18 -0.00118 -0.00186 0.00086
Mg1 -0.00317 0.00044 0.01020
Mg2 0.00125 -0.00426 0.02326
Mg3 0.00619 -0.00448 -0.00031
Mg4 -0.01603 0.00090 0.01968
Mg5 0.00244 -0.00011 0.00234
Mg6 0.00173 -0.00389 -0.00872
Mg7 0.00122 0.00175 -0.00388
Mg8 -0.00541 0.00320 -0.00410
Mg9 0.00026 0.00384 -0.00439
Mg10 -0.00170 0.00330 -0.00197
S1 0.00155 0.00886 0.00125
S2 -0.00214 0.00427 -0.00092
S3 -0.00233 -0.00429 0.00354
S4 0.00323 -0.00630 0.00238
Sb1 0.00509 -0.00838 0.00217
Sb2 0.00066 0.00046 0.00093
Sb3 -0.00482 0.00841 0.00754
Sb4 -0.04811 -0.12281 0.11417
Sb5 -0.00386 0.00314 -0.00922
Sb6 -0.00144 0.00518 -0.00119
Sb7 -0.00123 0.00054 -0.00550
Sb8 0.00421 -0.00891 -0.00888

O1 moved by 0.00432 0.00296 -0.01406
O1 -0.08764 -0.17620 0.22956
O2 -0.01296 0.01294 -0.03780
O3 -0.00133 0.00063 0.00308
O4 0.02515 0.00467 -0.01974
O5 0.00445 0.00042 0.00598
O6 0.00770 0.01784 0.00579
O7 0.00263 0.00066 0.00297
O8 -0.01202 0.01904 -0.00665
O9 -0.00113 -0.00029 0.00022
O10 0.01249 -0.00110 -0.00485
O11 -0.00023 -0.00046 -0.00283
O12 -0.00035 -0.00112 -0.01755
O13 -0.00114 -0.00202 -0.00462
O14 0.00102 0.00261 -0.00289
O15 0.00175 -0.00139 -0.00334
O16 -0.00087 -0.00050 -0.00190
O17 0.00059 -0.00130 -0.00316
O18 -0.00254 -0.00129 -0.00077
Mg1 0.00208 -0.00240 -0.00783
Mg2 -0.00109 -0.00043 -0.02306
Mg3 -0.00537 -0.00507 -0.00212
Mg4 0.01523 -0.00275 -0.01934
Mg5 -0.00298 -0.00318 -0.00309
Mg6 -0.00170 0.00392 0.00868
Mg7 -0.00017 -0.00015 0.00372
Mg8 0.00590 0.00010 0.00491
Mg9 -0.00083 0.00066 0.00406
Mg10 0.00087 0.00627 0.00433
S1 -0.00109 -0.00595 0.00261
S2 0.00268 0.00645 0.00314
S3 0.00184 0.00142 -0.00730
S4 -0.00379 -0.00440 -0.00458
Sb1 -0.00685 0.00222 -0.00514
Sb2 -0.00213 0.00142 0.00223
Sb3 0.00335 -0.00368 -0.00862
Sb4 0.05494 0.13247 -0.11562
Sb5 0.00536 -0.00507 0.00603
Sb6 0.00330 0.00093 0.00428
Sb7 -0.00239 -0.00002 0.00129
Sb8 -0.00273 0.00407 0.00989

O2 moved by 0.01500 0.00001 0.00000
O1 -0.00938 -0.00753 0.00716
O2 -0.20824 -0.03096 -0.04688
O3 0.00651 0.00203 0.00122
O4 0.03950 -0.00396 0.01209
O5 0.01292 0.00179 -0.01472
O6 -0.00054 0.00024 -0.00114
O7 0.00375 -0.00079 -0.00100
O8 -0.00062 -0.00177 -0.00027
O9 0.01054 0.01186 0.00033
O10 0.00052 0.00131 0.00058
O11 0.00757 -0.00313 0.00499
O12 0.00000 0.00052 0.00101
O13 -0.00253 0.00149 0.00273
O14 -0.00085 -0.00106 0.00076
O15 -0.00379 0.00148 0.00151
O16 -0.00006 -0.00060 0.00384
O17 0.00263 -0.00186 -0.00220
O18 -0.00131 -0.00052 0.00067
Mg1 0.00193 0.00204 -0.00238
Mg2 0.01950 0.00586 -0.00528
Mg3 -0.01732 -0.00608 0.00214
Mg4 -0.00192 0.00558 -0.00421
Mg5 -0.00114 -0.00318 0.00064
Mg6 0.05431 -0.02289 -0.02004
Mg7 0.00186 0.00044 -0.00026
Mg8 -0.00081 0.00147 -0.00175
Mg9 -0.00277 0.00169 -0.00129
Mg10 -0.00245 0.00038 -0.00597
S1 -0.00183 -0.00215 0.00167
S2 0.00124 0.00533 0.00052
S3 0.00370 0.00423 -0.00809
S4 0.00696 -0.00801 0.00335
Sb1 -0.00399 -0.00171 0.00255
Sb2 -0.00520 -0.00162 0.00458
Sb3 0.00069 0.00312 -0.00008
Sb4 0.09706 0.04255 0.07681
Sb5 -0.00373 0.00706 -0.01213
Sb6 0.00044 0.00212 -0.00074
Sb7 -0.00036 0.00106 -0.00129
Sb8 -0.00279 -0.00585 0.00054

O2 moved by -0.01500 -0.00001 0.00000
O1 0.00997 0.00892 -0.00864
O2 0.20033 0.03099 0.04229
O3 -0.00283 0.00112 -0.00129
O4 -0.03946 0.00289 -0.01220
O5 -0.01224 0.00066 0.01290
O6 0.00308 -0.00204 0.00119
O7 -0.00122 0.00258 0.00231
O8 -0.00222 0.00089 -0.00215
O9 -0.01157 -0.00999 -0.00035
O10 0.00233 -0.00041 0.00183
O11 -0.00681 0.00116 -0.00516
O12 -0.00251 0.00129 -0.00110
O13 0.00000 -0.00334 -0.00405
O14 0.00006 -0.00030 0.00045
O15 0.00496 -0.00055 -0.00078
O16 -0.00073 -0.00191 -0.00179
O17 -0.00075 0.00236 0.00327
O18 -0.00242 -0.00265 -0.00057
Mg1 -0.00196 -0.00207 0.00243
Mg2 -0.01921 -0.01119 0.00618
Mg3 0.01827 -0.00346 -0.00453
Mg4 0.00097 -0.00716 0.00432
Mg5 0.00058 -0.00009 -0.00144
Mg6 -0.05154 0.02069 0.01770
Mg7 -0.00082 0.00117 0.00009
Mg8 0.00137 0.00182 0.00255
Mg9 0.00222 0.00280 0.00101
Mg10 0.00160 0.00923 0.00841
S1 0.00228 0.00515 0.00209
S2 -0.00071 0.00541 0.00169
S3 -0.00415 -0.00707 0.00426
S4 -0.00751 -0.00270 -0.00557
Sb1 0.00216 -0.00448 -0.00565
Sb2 0.00375 0.00353 -0.00138
Sb3 -0.00218 0.00161 -0.00100
Sb4 -0.09062 -0.04036 -0.06785
Sb5 0.00518 -0.00912 0.00906
Sb6 0.00141 0.00405 0.00381
Sb7 -0.00323 -0.00055 -0.00290
Sb8 0.00422 0.00108 0.00057

O2 moved by -0.00263 0.01477 -0.00001
O1 -0.00881 -0.00997 -0.02157
O2 0.00386 -0.12383 -0.03052
O3 0.00286 0.00119 -0.00037
O4 -0.01472 -0.01148 -0.01073
O5 0.00062 -0.00179 -0.00256
O6 0.00155 -0.00050 -0.00203
O7 0.00134 0.00159 -0.00071
O8 -0.00233 0.00059 -0.00250
O9 0.00848 0.00762 0.00119
O10 0.00139 -0.00014 0.00027
O11 0.00203 -0.00428 0.00172
O12 -0.00075 -0.00006 -0.00146
O13 -0.00023 -0.00433 -0.00284
O14 -0.00154 -0.00187 0.00157
O15 -0.00273 0.00601 0.01234
O16 -0.00089 0.00055 0.00204
O17 -0.00142 0.00081 0.00171
O18 -0.00064 -0.00117 0.00036
Mg1 0.00038 0.00032 0.00092
Mg2 0.00476 0.02192 -0.00775
Mg3 -0.00026 -0.00257 -0.00125
Mg4 0.00133 -0.00028 0.00282
Mg5 -0.00122 -0.00137 0.00078
Mg6 -0.02390 0.02509 0.01531
Mg7 -0.00006 0.00327 -0.00138
Mg8 0.00039 0.00194 0.00108
Mg9 0.00068 0.00362 -0.00090
Mg10 -0.00644 0.00158 -0.00628
S1 -0.00127 0.01920 -0.00422
S2 0.00164 0.00701 0.00119
S3 0.00110 -0.00036 -0.00339
S4 -0.00680 -0.00147 -0.00462
Sb1 -0.00193 -0.00355 -0.00066
Sb2 -0.00104 -0.00392 0.00265
Sb3 -0.00457 -0.00132 0.00258
Sb4 0.04009 0.06924 0.05690
Sb5 0.00518 0.00618 0.00224
Sb6 0.00083 -0.00026 0.00218
Sb7 0.00145 -0.00271 -0.00493
Sb8 0.00157 -0.00053 0.00082

O2 moved by 0.00263 -0.01477 0.00001
O1 0.00948 0.01144 0.02030
O2 -0.00690 0.12585 0.02931
O3 0.00086 0.00197 0.00024
O4 0.01343 0.01068 0.00998
O5 0.00024 0.00427 0.00040
O6 0.00095 -0.00128 0.00210
O7 0.00120 0.00027 0.00202
O8 -0.00050 -0.00147 0.00010
O9 -0.00951 -0.00562 -0.00119
O10 0.00144 0.00106 0.00211
O11 -0.00107 0.00223 -0.00168
O12 -0.00176 0.00187 0.00138
O13 -0.00230 0.00246 0.00150
O14 0.00077 0.00053 -0.00035
O15 0.00394 -0.00514 -0.01181
O16 0.00009 -0.00304 0.00003
O17 0.00332 -0.00027 -0.00062
O18 -0.00309 -0.00199 -0.00027
Mg1 -0.00041 -0.00037 -0.00089
Mg2 -0.00542 -0.02794 0.00951
Mg3 0.00111 -0.00698 -0.00117
Mg4 -0.00238 -0.00138 -0.00268
Mg5 0.00068 -0.00195 -0.00156
Mg6 0.02591 -0.02583 -0.01682
Mg7 0.00110 -0.00169 0.00122
Mg8 0.00017 0.00134 -0.00028
Mg9 -0.00126 0.00084 0.00058
Mg10 0.00566 0.00796 0.00871
S1 0.00178 -0.01664 0.00809
S2 -0.00112 0.00369 0.00102
S3 -0.00158 -0.00254 -0.00038
S4 0.00617 -0.00921 0.00236
Sb1 0.00009 -0.00257 -0.00235
Sb2 -0.00043 0.00580 0.00052
Sb3 0.00320 0.00606 -0.00372
Sb4 -0.03587 -0.07000 -0.05211
Sb5 -0.00377 -0.00785 -0.00552
Sb6 0.00101 0.00643 0.00088
Sb7 -0.00509 0.00323 0.00074
Sb8 -0.00009 -0.00422 0.00029

O2 moved by -0.00432 -0.00296 0.01406
O1 0.01724 -0.00969 0.03876
O2 0.02092 0.00048 -0.18907
O3 0.00258 0.00081 0.00312
O4 -0.00088 -0.00294 -0.01432
O5 -0.01178 0.00169 0.00918
O6 0.00065 -0.00418 0.00123
O7 0.00139 -0.00031 -0.00090
O8 0.00095 -0.00487 0.00220
O9 -0.00170 -0.00045 -0.00425
O10 0.00238 -0.00025 0.00624
O11 0.00244 0.00011 -0.00114
O12 -0.00356 0.00352 0.00566
O13 -0.00137 0.00007 0.00110
O14 -0.00155 -0.00206 0.00323
O15 -0.00377 0.01018 0.01212
O16 -0.00027 -0.00126 0.00412
O17 -0.00168 0.00148 -0.00081
O18 -0.00150 -0.00226 0.00229
Mg1 0.00228 0.00466 -0.00807
Mg2 -0.01420 -0.02484 0.03489
Mg3 0.00242 -0.00514 0.00422
Mg4 -0.00548 0.00411 0.00144
Mg5 0.00072 0.00076 -0.00282
Mg6 -0.03060 0.01546 0.03031
Mg7 0.00057 0.00191 -0.00495
Mg8 -0.00006 0.00220 -0.00405
Mg9 0.00061 0.00108 -0.00106
Mg10 -0.00532 0.00224 0.00090
S1 0.00169 -0.00105 -0.00197
S2 0.00114 0.00609 -0.00075
S3 -0.00515 -0.00911 0.00591
S4 0.00530 -0.00917 0.00251
Sb1 -0.00045 -0.00596 -0.00953
Sb2 -0.00045 0.00106 0.00612
Sb3 -0.00099 0.00273 0.00018
Sb4 0.03103 0.02175 0.08439
Sb5 -0.00815 0.00222 -0.00549
Sb6 -0.00025 0.00427 -0.00284
Sb7 0.00263 -0.00081 -0.00333
Sb8 0.00218 -0.00454 -0.00475

O2 moved by 0.00432 0.00296 -0.01406
O1 -0.01587 0.01078 -0.03897
O2 -0.02529 0.00255 0.18529
O3 0.00112 0.00235 -0.00324
O4 -0.00065 0.00203 0.01362
O5 0.01237 0.00077 -0.01118
O6 0.00189 0.00234 -0.00119
O7 0.00114 0.00215 0.00219
O8 -0.00378 0.00393 -0.00461
O9 0.00080 0.00252 0.00427
O10 0.00043 0.00116 -0.00386
O11 -0.00153 -0.00216 0.00117
O12 0.00107 -0.00174 -0.00573
O13 -0.00118 -0.00189 -0.00237
O14 0.00077 0.00070 -0.00202
O15 0.00499 -0.00946 -0.01163
O16 -0.00052 -0.00124 -0.00207
O17 0.00359 -0.00095 0.00193
O18 -0.00223 -0.00090 -0.00220
Mg1 -0.00226 -0.00464 0.00810
Mg2 0.01314 0.01746 -0.03277
Mg3 -0.00154 -0.00440 -0.00664
Mg4 0.00442 -0.00574 -0.00119
Mg5 -0.00127 -0.00403 0.00206
Mg6 0.03265 -0.01706 -0.03127
Mg7 0.00048 -0.00030 0.00483
Mg8 0.00059 0.00110 0.00485
Mg9 -0.00119 0.00342 0.00074
Mg10 0.00451 0.00733 0.00146
S1 -0.00123 0.00406 0.00573
S2 -0.00061 0.00463 0.00297
S3 0.00476 0.00637 -0.00983
S4 -0.00589 -0.00149 -0.00475
Sb1 -0.00135 -0.00022 0.00649
Sb2 -0.00102 0.00080 -0.00297
Sb3 -0.00050 0.00206 -0.00124
Sb4 -0.02566 -0.02103 -0.07922
Sb5 0.00976 -0.00422 0.00234
Sb6 0.00210 0.00189 0.00593
Sb7 -0.00628 0.00132 -0.00089
Sb8 -0.00073 -0.00022 0.00586

O3 moved by 0.01500 0.00001 0.00000
O1 0.02078 -0.00045 0.00872
O2 0.00373 0.00158 0.00203
O3 -0.27229 -0.14865 0.01791
O4 -0.00086 -0.00188 0.00874
O5 0.02445 0.00533 -0.02675
O6 0.00488 -0.00257 -0.00081
O7 -0.00363 0.00072 0.00207
O8 0.00917 0.02164 -0.00367
O9 -0.00092 -0.00073 -0.00208
O10 0.03314 -0.00186 0.01502
O11 0.00028 -0.00094 -0.00116
O12 0.00967 0.00008 -0.00618
O13 -0.00507 -0.00099 -0.00122
O14 0.00126 -0.00214 0.00155
O15 -0.00015 0.00115 0.00063
O16 -0.00069 -0.00060 -0.00137
O17 0.00150 0.00161 0.00139
O18 -0.00918 -0.00821 0.00153
Mg1 -0.01256 0.00139 0.00299
Mg2 -0.00799 -0.00012 0.00101
Mg3 0.00656 -0.00495 0.00346
Mg4 0.01003 -0.00258 -0.00302
Mg5 0.00946 0.00726 0.00121
Mg6 -0.00059 -0.00142 -0.00201
Mg7 0.00297 0.00447 -0.00523
Mg8 0.02117 0.01108 -0.01864
Mg9 -0.00157 0.00119 0.00125
Mg10 -0.00018 0.00458 0.00231
S1 0.00123 0.00387 0.00133
S2 -0.00055 0.00699 -0.00061
S3 0.00055 -0.00187 -0.00137
S4 0.00109 -0.00569 -0.00150
Sb1 0.16310 0.10787 0.00869
Sb2 0.00102 0.00071 0.00114
Sb3 -0.00335 0.00015 -0.00064
Sb4 -0.00542 0.00674 -0.00877
Sb5 0.00033 -0.00058 -0.00065
Sb6 0.00672 -0.00042 0.00566
Sb7 -0.00146 -0.00089 -0.00292
Sb8 -0.00666 -0.00087 -0.00007

O3 moved by -0.01500 -0.00001 0.00000
O1 -0.02033 0.00181 -0.01012
O2 -0.00560 -0.00211 -0.00317
O3 0.26494 0.14416 -0.01820
O4 -0.00022 0.00097 -0.00934
O5 -0.02309 -0.00263 0.02401
O6 -0.00238 0.00072 0.00086
O7 0.00613 0.00129 -0.00057
O8 -0.01204 -0.02282 0.00129
O9 -0.00005 0.00273 0.00206
O10 -0.02936 0.00281 -0.01219
O11 0.00067 -0.00109 0.00115
O12 -0.01220 0.00172 0.00623
O13 0.00251 -0.00084 -0.00024
O14 -0.00205 0.00074 -0.00032
O15 0.00131 -0.00026 -0.00001
O16 -0.00008 -0.00189 0.00343
O17 0.00039 -0.00109 -0.00030
O18 0.00540 0.00530 -0.00153
Mg1 0.01254 -0.00131 -0.00298
Mg2 0.00856 -0.00431 -0.00068
Mg3 -0.00568 -0.00459 -0.00586
Mg4 -0.01176 0.00022 0.00224
Mg5 -0.00919 -0.01118 -0.00216
Mg6 0.00058 0.00142 0.00200
Mg7 -0.00184 -0.00284 0.00507
Mg8 -0.02063 -0.00832 0.02039
Mg9 0.00099 0.00330 -0.00157
Mg10 -0.00065 0.00497 0.00009
S1 -0.00075 -0.00101 0.00245
S2 0.00108 0.00374 0.00281
S3 -0.00103 -0.00100 -0.00241
S4 -0.00161 -0.00503 -0.00069
Sb1 -0.15506 -0.10472 -0.01111
Sb2 -0.00245 0.00115 0.00198
Sb3 0.00190 0.00461 -0.00043
Sb4 0.00901 -0.00731 0.01309
Sb5 0.00112 -0.00128 -0.00249
Sb6 -0.00498 0.00651 -0.00260
Sb7 -0.00215 0.00141 -0.00128
Sb8 0.00807 -0.00396 0.00110

O3 moved by -0.00263 0.01477 -0.00001
O1 0.00104 -0.00314 -0.00079
O2 -0.00132 -0.00091 -0.00173
O3 -0.09686 -0.14677 0.02037
O4 -0.00095 -0.00326 -0.00221
O5 -0.00283 -0.01396 -0.00642
O6 -0.00082 -0.00026 0.00121
O7 -0.00285 0.01489 0.02146
O8 0.01347 0.01475 -0.00225
O9 -0.00230 -0.00108 -0.00051
O10 -0.00986 -0.01848 0.00114
O11 0.00040 -0.00147 -0.00073
O12 -0.00061 -0.00206 -0.00002
O13 -0.00140 -0.00442 -0.00231
O14 -0.00030 -0.00102 0.00013
O15 -0.00051 0.00117 -0.00162
O16 0.00126 -0.00089 -0.00271
O17 0.00189 0.00063 0.00013
O18 -0.00718 0.02569 -0.01397
Mg1 -0.00376 0.00274 -0.00008
Mg2 -0.00014 -0.00031 0.00083
Mg3 0.00084 -0.00378 0.00061
Mg4 -0.00537 0.01073 -0.00352
Mg5 0.01979 -0.00373 -0.00597
Mg6 -0.00022 -0.00026 0.00104
Mg7 0.00437 0.00330 0.00279
Mg8 0.00804 0.02543 -0.01848
Mg9 -0.00146 0.00309 0.00091
Mg10 0.00019 0.00476 0.00287
S1 0.00132 0.00380 0.00078
S2 -0.00090 0.00745 0.00005
S3 -0.00009 -0.00137 -0.00190
S4 -0.00054 -0.00462 -0.00081
Sb1 0.08469 0.10793 0.00940
Sb2 0.00328 -0.00088 -0.00464
Sb3 -0.00095 -0.00168 -0.00115
Sb4 0.00480 0.00030 0.00594
Sb5 0.00118 -0.00089 -0.00069
Sb6 -0.00502 -0.00688 0.00468
Sb7 -0.00068 -0.00255 -0.00146
Sb8 0.00037 -0.00198 -0.00036

O3 moved by 0.00263 -0.01477 0.00001
O1 -0.00015 0.00448 -0.00036
O2 -0.00058 0.00036 0.00066
O3 0.09696 0.15064 -0.02073
O4 -0.00019 0.00234 0.00167
O5 0.00342 0.01631 0.00439
O6 0.00336 -0.00153 -0.00116
O7 0.00542 -0.01322 -0.02043
O8 -0.01652 -0.01577 -0.00013
O9 0.00138 0.00313 0.00051
O10 0.01254 0.01927 0.00130
O11 0.00055 -0.00055 0.00073
O12 -0.00185 0.00386 -0.00010
O13 -0.00116 0.00259 0.00086
O14 -0.00047 -0.00031 0.00109
O15 0.00169 -0.00028 0.00227
O16 -0.00207 -0.00157 0.00481
O17 0.00000 -0.00009 0.00097
O18 0.00360 -0.02936 0.01440
Mg1 0.00376 -0.00281 0.00007
Mg2 0.00072 -0.00422 -0.00054
Mg3 -0.00001 -0.00577 -0.00302
Mg4 0.00388 -0.01270 0.00317
Mg5 -0.01950 -0.00057 0.00495
Mg6 0.00021 0.00024 -0.00105
Mg7 -0.00332 -0.00176 -0.00295
Mg8 -0.00792 -0.02207 0.01993
Mg9 0.00088 0.00136 -0.00122
Mg10 -0.00102 0.00479 -0.00050
S1 -0.00084 -0.00091 0.00299
S2 0.00146 0.00326 0.00215
S3 -0.00038 -0.00151 -0.00190
S4 0.00000 -0.00612 -0.00140
Sb1 -0.08269 -0.11238 -0.01228
Sb2 -0.00476 0.00273 0.00785
Sb3 -0.00052 0.00640 0.00010
Sb4 -0.00117 -0.00069 -0.00174
Sb5 0.00027 -0.00095 -0.00247
Sb6 0.00693 0.01302 -0.00163
Sb7 -0.00296 0.00307 -0.00276
Sb8 0.00107 -0.00272 0.00149

O3 moved by -0.00432 -0.00296 0.01406
O1 -0.00129 0.00268 -0.00504
O2 -0.00120 -0.00081 0.00238
O3 0.12625 0.10317 -0.17336
O4 0.00773 -0.00323 0.01277
O5 -0.03473 -0.00804 0.01607
O6 -0.00017 0.00027 -0.00134
O7 0.00077 0.01200 0.00714
O8 -0.00950 -0.01031 -0.00549
O9 -0.00081 0.00201 0.00281
O10 0.00693 0.00762 -0.00572
O11 -0.00122 -0.00267 0.00352
O12 -0.01019 0.00242 0.00462
O13 0.00160 0.00021 0.01930
O14 -0.00086 -0.00114 0.00102
O15 0.00185 -0.00050 0.00218
O16 -0.00134 -0.00297 0.00309
O17 0.00115 0.00015 0.00286
O18 0.00306 -0.01819 0.00244
Mg1 0.00447 0.00001 0.00310
Mg2 0.00456 -0.00657 -0.00166
Mg3 0.00090 -0.00336 -0.01065
Mg4 -0.00177 -0.00064 0.01861
Mg5 -0.00302 -0.00843 0.01373
Mg6 -0.00116 -0.00033 -0.00372
Mg7 -0.00502 0.00170 -0.00157
Mg8 -0.03239 -0.03246 0.07897
Mg9 0.00139 0.00353 -0.00258
Mg10 -0.00048 0.00550 -0.00225
S1 0.00032 0.00181 0.00250
S2 -0.00108 0.00486 0.00153
S3 -0.00084 -0.00204 0.00040
S4 -0.00128 -0.00445 0.00022
Sb1 -0.05868 -0.04881 0.02695
Sb2 0.00010 -0.00021 -0.00350
Sb3 0.00121 0.00385 0.00085
Sb4 -0.00403 0.00310 0.00339
Sb5 0.00345 -0.00272 -0.01032
Sb6 0.00351 0.00734 0.00214
Sb7 -0.00324 0.00104 -0.00391
Sb8 0.00502 -0.00541 -0.00154

O3 moved by 0.00432 0.00296 -0.01406
O1 0.00212 -0.00134 0.00384
O2 -0.00068 0.00029 -0.00346
O3 -0.11984 -0.09590 0.16580
O4 -0.00906 0.00237 -0.01365
O5 0.03652 0.01066 -0.01854
O6 0.00266 -0.00207 0.00141
O7 0.00174 -0.01020 -0.00576
O8 0.00664 0.00933 0.00303
O9 -0.00015 0.00000 -0.00281
O10 -0.00427 -0.00672 0.00796
O11 0.00214 0.00062 -0.00350
O12 0.00753 -0.00060 -0.00463
O13 -0.00408 -0.00206 -0.02027
O14 0.00007 -0.00021 0.00018
O15 -0.00065 0.00136 -0.00154
O16 0.00055 0.00045 -0.00103
O17 0.00073 0.00036 -0.00178
O18 -0.00669 0.01496 -0.00240
Mg1 -0.00440 -0.00002 -0.00309
Mg2 -0.00398 0.00211 0.00195
Mg3 -0.00009 -0.00619 0.00830
Mg4 0.00039 -0.00121 -0.01848
Mg5 0.00263 0.00495 -0.01456
Mg6 0.00116 0.00035 0.00372
Mg7 0.00600 -0.00009 0.00144
Mg8 0.02945 0.03184 -0.07121
Mg9 -0.00194 0.00096 0.00226
Mg10 -0.00036 0.00407 0.00462
S1 0.00015 0.00104 0.00132
S2 0.00164 0.00587 0.00070
S3 0.00037 -0.00081 -0.00420
S4 0.00070 -0.00626 -0.00244
Sb1 0.05710 0.04298 -0.02900
Sb2 -0.00155 0.00209 0.00665
Sb3 -0.00267 0.00091 -0.00197
Sb4 0.00766 -0.00362 0.00075
Sb5 -0.00195 0.00081 0.00706
Sb6 -0.00169 -0.00119 0.00095
Sb7 -0.00040 -0.00052 -0.00027
Sb8 -0.00350 0.00062 0.00265

O4 moved by 0.01500 0.00001 0.00000
O1 0.01665 0.00851 -0.02083
O2 0.03793 -0.00734 0.00980
O3 0.00149 0.00113 0.00870
O4 -0.27956 0.04543 0.03757
O5 0.01495 0.00217 0.00593
O6 0.00531 0.00044 0.00150
O7 0.00323 -0.01021 0.00344
O8 -0.00331 0.00098 -0.00183
O9 0.00598 -0.00125 -0.00211
O10 0.00439 -0.00069 0.00208
O11 0.00796 0.00254 -0.00391
O12 -0.00168 0.00113 -0.00176
O13 -0.00094 -0.00039 0.00004
O14 -0.00038 0.00005 -0.00047
O15 -0.00035 0.00220 0.00303
O16 -0.00005 -0.00227 -0.00045
O17 -0.00346 -0.00389 -0.00631
O18 -0.00259 -0.00282 0.00089
Mg1 -0.00238 -0.00437 0.00496
Mg2 -0.01043 -0.00829 0.00060
Mg3 0.05994 -0.00099 -0.01165
Mg4 0.02018 0.00277 -0.00789
Mg5 -0.00300 -0.00019 -0.00372
Mg6 0.03545 0.00330 0.01886
Mg7 0.00059 0.00119 -0.00063
Mg8 0.00212 0.00230 0.00013
Mg9 -0.00049 0.00146 0.00290
Mg10 -0.00312 0.00412 0.00175
S1 0.00368 0.00952 0.00082
S2 0.00752 0.01223 0.00395
S3 -0.00137 -0.00176 -0.00198
S4 0.00123 -0.00626 -0.00101
Sb1 -0.00487 -0.00510 -0.00869
Sb2 0.00004 0.00846 0.00671
Sb3 -0.00794 0.00078 -0.00258
Sb4 0.09953 -0.05617 -0.03380
Sb5 -0.00578 -0.00077 -0.00624
Sb6 0.00228 0.00480 0.00175
Sb7 0.00104 -0.00031 -0.00145
Sb8 0.00019 -0.00242 0.00193

O4 moved by -0.01500 -0.00001 0.00000
O1 -0.01612 -0.00714 0.02006
O2 -0.04103 0.00719 -0.01116
O3 0.00213 0.00201 -0.00883
O4 0.27860 -0.05207 -0.03842
O5 -0.01398 0.00034 -0.00784
O6 -0.00277 -0.00228 -0.00144
O7 -0.00074 0.01197 -0.00208
O8 0.00048 -0.00187 -0.00060
O9 -0.00687 0.00318 0.00207
O10 -0.00157 0.00160 0.00034
O11 -0.00699 -0.00453 0.00383
O12 -0.00083 0.00069 0.00171
O13 -0.00159 -0.00145 -0.00136
O14 -0.00040 -0.00141 0.00169
O15 0.00155 -0.00132 -0.00238
O16 -0.00075 -0.00023 0.00250
O17 0.00530 0.00445 0.00747
O18 -0.00114 -0.00034 -0.00080
Mg1 0.00237 0.00438 -0.00495
Mg2 0.01093 0.00386 -0.00033
Mg3 -0.05214 -0.00795 0.00746
Mg4 -0.02105 -0.00436 0.00803
Mg5 0.00246 -0.00308 0.00290
Mg6 -0.03614 -0.00376 -0.02052
Mg7 0.00044 0.00041 0.00047
Mg8 -0.00157 0.00099 0.00068
Mg9 -0.00006 0.00303 -0.00318
Mg10 0.00227 0.00546 0.00067
S1 -0.00315 -0.00661 0.00296
S2 -0.00694 -0.00147 -0.00172
S3 0.00088 -0.00115 -0.00175
S4 -0.00181 -0.00445 -0.00123
Sb1 0.00308 -0.00108 0.00553
Sb2 -0.00147 -0.00648 -0.00351
Sb3 0.00645 0.00396 0.00147
Sb4 -0.10127 0.06088 0.04141
Sb5 0.00725 -0.00119 0.00311
Sb6 -0.00042 0.00137 0.00133
Sb7 -0.00469 0.00083 -0.00276
Sb8 0.00129 -0.00235 -0.00083

O4 moved by -0.00263 0.01477 -0.00001
O1 0.00798 -0.01642 -0.00244
O2 -0.01121 -0.01077 -0.00852
O3 0.00049 -0.00139 -0.00567
O4 0.09965 -0.14834 -0.03436
O5 -0.00524 -0.00063 -0.00315
O6 -0.00118 0.00071 -0.00076
O7 -0.00712 0.01772 -0.00205
O8 0.00037 0.00034 -0.00260
O9 -0.00519 0.00213 0.00151
O10 0.00010 0.00069 0.00043
O11 -0.00147 -0.00277 0.00099
O12 -0.00067 0.00023 0.00018
O13 -0.00173 -0.00114 -0.00108
O14 -0.00028 -0.00245 0.00240
O15 0.00249 -0.00106 -0.00029
O16 -0.00107 -0.00031 0.00242
O17 0.00271 0.00677 0.01354
O18 -0.00104 -0.00050 -0.00068
Mg1 0.00092 0.00173 -0.00231
Mg2 0.00351 0.00232 0.00063
Mg3 0.00163 0.00711 -0.00180
Mg4 -0.00741 0.01123 0.00255
Mg5 0.00320 -0.00141 0.00298
Mg6 -0.00742 0.01221 0.00168
Mg7 0.00071 0.00199 0.00031
Mg8 -0.00070 0.00146 0.00108
Mg9 0.00053 0.00483 -0.00172
Mg10 0.00066 0.00578 0.00054
S1 0.00879 0.01347 -0.00330
S2 0.00346 0.01226 0.00112
S3 0.00092 0.00156 -0.00723
S4 -0.00033 -0.00465 -0.00052
Sb1 0.00117 -0.00156 -0.00034
Sb2 0.00542 -0.01128 -0.00485
Sb3 -0.00353 -0.00065 0.00590
Sb4 -0.08538 0.10648 0.04843
Sb5 0.00301 -0.00199 0.00064
Sb6 0.00003 -0.00026 0.00150
Sb7 -0.00529 -0.00027 -0.00515
Sb8 -0.00149 -0.00318 -0.00001

O4 moved by 0.00263 -0.01477 0.00001
O1 -0.00701 0.01755 0.00114
O2 0.00937 0.01004 0.00734
O3 0.00320 0.00457 0.00547
O4 -0.09421 0.14532 0.02873
O5 0.00596 0.00314 0.00104
O6 0.00366 -0.00247 0.00082
O7 0.00982 -0.01614 0.00347
O8 -0.00319 -0.00126 0.00023
O9 0.00428 -0.00009 -0.00154
O10 0.00272 0.00023 0.00196
O11 0.00235 0.00072 -0.00095
O12 -0.00184 0.00158 -0.00023
O13 -0.00081 -0.00069 -0.00022
O14 -0.00051 0.00109 -0.00118
O15 -0.00130 0.00195 0.00094
O16 0.00027 -0.00216 -0.00032
O17 -0.00082 -0.00620 -0.01253
O18 -0.00268 -0.00264 0.00079
Mg1 -0.00092 -0.00176 0.00230
Mg2 -0.00294 -0.00683 -0.00033
Mg3 -0.00109 -0.01671 -0.00051
Mg4 0.00602 -0.01422 -0.00079
Mg5 -0.00375 -0.00192 -0.00378
Mg6 0.00743 -0.01214 -0.00163
Mg7 0.00034 -0.00041 -0.00047
Mg8 0.00124 0.00180 -0.00029
Mg9 -0.00109 -0.00037 0.00137
Mg10 -0.00149 0.00376 0.00185
S1 -0.00838 -0.01068 0.00710
S2 -0.00284 -0.00153 0.00110
S3 -0.00140 -0.00445 0.00341
S4 -0.00021 -0.00608 -0.00169
Sb1 -0.00297 -0.00456 -0.00269
Sb2 -0.00698 0.01324 0.00812
Sb3 0.00214 0.00537 -0.00703
Sb4 0.08273 -0.10283 -0.04071
Sb5 -0.00153 0.00015 -0.00383
Sb6 0.00180 0.00642 0.00152
Sb7 0.00166 0.00079 0.00093
Sb8 0.00296 -0.00159 0.00111

O4 moved by -0.00432 -0.00296 0.01406
O1 -0.02724 -0.00074 0.01906
O2 -0.00013 -0.00371 -0.01446
O3 0.01079 0.00198 0.01409
O4 0.10675 -0.00991 -0.15822
O5 -0.00094 0.00165 -0.00483
O6 -0.00067 -0.00363 -0.00088
O7 0.00459 -0.00278 -0.00365
O8 -0.00065 -0.00437 0.00191
O9 -0.00322 0.00349 -0.00122
O10 0.00229 -0.00022 0.00485
O11 -0.00636 -0.00389 0.00265
O12 -0.00266 0.00220 0.00361
O13 -0.00096 -0.00122 0.00199
O14 -0.00040 -0.00258 0.00384
O15 0.00305 0.00005 0.00039
O16 -0.00133 -0.00051 0.00407
O17 0.00307 0.01191 0.01475
O18 -0.00149 -0.00319 0.00149
Mg1 0.00154 0.00506 -0.00713
Mg2 0.00570 0.00085 0.00533
Mg3 -0.02518 -0.00882 0.01714
Mg4 -0.01026 -0.00920 0.02414
Mg5 -0.00136 0.00048 -0.00063
Mg6 0.00274 0.00223 0.02614
Mg7 -0.00082 0.00093 -0.00306
Mg8 0.00110 0.00310 -0.00412
Mg9 0.00191 0.00258 -0.00513
Mg10 0.00046 0.00432 0.00120
S1 -0.00142 -0.00156 -0.00127
S2 -0.00410 0.00239 -0.00240
S3 -0.00202 -0.00954 0.00851
S4 -0.00105 -0.00552 -0.00155
Sb1 -0.00629 -0.00723 -0.00267
Sb2 -0.00140 -0.00299 0.00671
Sb3 0.00276 0.00411 0.00190
Sb4 -0.05082 0.03177 0.05724
Sb5 0.00375 0.00104 0.00011
Sb6 0.00012 0.00407 -0.00154
Sb7 -0.00587 0.00011 -0.00544
Sb8 0.00600 -0.00272 -0.00295

O4 moved by 0.00432 0.00296 -0.01406
O1 0.02711 0.00211 -0.01974
O2 -0.00151 0.00310 0.01338
O3 -0.00690 0.00116 -0.01395
O4 -0.10566 0.01026 0.15559
O5 0.00168 0.00084 0.00269
O6 0.00319 0.00177 0.00092
O7 -0.00207 0.00467 0.00493
O8 -0.00219 0.00343 -0.00432
O9 0.00231 -0.00147 0.00123
O10 0.00053 0.00114 -0.00246
O11 0.00741 0.00189 -0.00267
O12 0.00016 -0.00039 -0.00366
O13 -0.00159 -0.00060 -0.00327
O14 -0.00039 0.00122 -0.00264
O15 -0.00188 0.00084 0.00027
O16 0.00055 -0.00200 -0.00201
O17 -0.00120 -0.01157 -0.01382
O18 -0.00223 0.00002 -0.00140
Mg1 -0.00154 -0.00503 0.00714
Mg2 -0.00514 -0.00535 -0.00496
Mg3 0.02766 -0.00071 -0.01953
Mg4 0.00879 0.00534 -0.02181
Mg5 0.00081 -0.00375 -0.00011
Mg6 -0.00387 -0.00282 -0.02728
Mg7 0.00187 0.00068 0.00290
Mg8 -0.00055 0.00021 0.00490
Mg9 -0.00250 0.00191 0.00488
Mg10 -0.00131 0.00524 0.00116
S1 0.00195 0.00451 0.00503
S2 0.00465 0.00829 0.00463
S3 0.00156 0.00678 -0.01242
S4 0.00052 -0.00520 -0.00065
Sb1 0.00442 0.00103 -0.00032
Sb2 -0.00008 0.00489 -0.00359
Sb3 -0.00422 0.00067 -0.00297
Sb4 0.05261 -0.03058 -0.05259
Sb5 -0.00231 -0.00294 -0.00336
Sb6 0.00172 0.00210 0.00461
Sb7 0.00226 0.00039 0.00123
Sb8 -0.00460 -0.00206 0.00404

O5 moved by 0.01500 0.00001 0.00000
O1 0.02014 -0.00005 0.00102
O2 0.01170 0.00218 -0.00915
O3 0.02539 0.00256 -0.03016
O4 0.01380 -0.00356 0.00201
O5 -0.17114 0.07260 0.04973
O6 0.00443 -0.01235 0.00141
O7 0.00329 0.00890 0.00370
O8 0.00104 0.00007 -0.00035
O9 -0.00691 -0.00358 -0.00274
O10 -0.00634 0.00258 0.01510
O11 -0.00063 -0.00122 0.00005
O12 0.00015 0.00092 -0.00018
O13 -0.00184 -0.00081 -0.00302
O14 -0.00033 -0.00099 0.00106
O15 0.00095 -0.00018 -0.00072
O16 -0.00027 -0.00100 0.00084
O17 0.00128 -0.00018 0.00067
O18 -0.00216 0.00006 -0.00072
Mg1 -0.00190 0.00249 -0.00516
Mg2 0.04194 -0.02347 -0.01358
Mg3 0.03186 -0.00790 0.02935
Mg4 -0.00908 -0.00267 -0.00096
Mg5 0.01184 -0.00534 0.00076
Mg6 -0.00262 0.00066 0.00072
Mg7 0.00143 0.00102 0.00007
Mg8 -0.00160 -0.00126 0.00387
Mg9 -0.00039 0.00236 -0.00021
Mg10 0.00005 0.00504 0.00217
S1 0.00119 0.00032 0.00114
S2 0.00051 -0.00144 0.00249
S3 0.00003 -0.00094 -0.00217
S4 -0.00073 -0.00515 -0.00142
Sb1 0.04838 -0.03060 -0.05264
Sb2 -0.00027 0.00172 -0.00234
Sb3 0.00008 0.00418 0.00259
Sb4 -0.01316 -0.00397 0.00534
Sb5 0.00195 -0.00183 0.00122
Sb6 -0.00007 0.00236 0.00170
Sb7 -0.00220 0.00113 -0.00188
Sb8 0.00018 -0.00268 0.00035

O5 moved by -0.01500 -0.00001 0.00000
O1 -0.01897 0.00134 -0.00217
O2 -0.01347 -0.00268 0.00787
O3 -0.02216 0.00050 0.03086
O4 -0.01513 0.00267 -0.00277
O5 0.16913 -0.06746 -0.04919
O6 -0.00199 0.01053 -0.00133
O7 -0.00072 -0.00711 -0.00239
O8 -0.00386 -0.00101 -0.00203
O9 0.00592 0.00566 0.00283
O10 0.00903 -0.00168 -0.01285
O11 0.00157 -0.00081 -0.00005
O12 -0.00268 0.00090 0.00013
O13 -0.00069 -0.00102 0.00170
O14 -0.00046 -0.00035 0.00014
O15 0.00024 0.00105 0.00134
O16 -0.00052 -0.00149 0.00124
O17 0.00061 0.00069 0.00039
O18 -0.00154 -0.00321 0.00081
Mg1 0.00195 -0.00246 0.00509
Mg2 -0.03860 0.01651 0.01207
Mg3 -0.03134 -0.00149 -0.03342
Mg4 0.00802 0.00114 0.00109
Mg5 -0.01246 0.00184 -0.00144
Mg6 0.00261 -0.00064 -0.00067
Mg7 -0.00041 0.00054 -0.00019
Mg8 0.00213 0.00454 -0.00308
Mg9 -0.00017 0.00213 -0.00010
Mg10 -0.00087 0.00453 0.00022
S1 -0.00072 0.00252 0.00266
S2 0.00007 0.01214 -0.00028
S3 -0.00050 -0.00192 -0.00165
S4 0.00017 -0.00557 -0.00080
Sb1 -0.04948 0.02457 0.04983
Sb2 -0.00123 0.00015 0.00553
Sb3 -0.00149 0.00058 -0.00371
Sb4 0.01670 0.00334 -0.00110
Sb5 -0.00046 -0.00007 -0.00438
Sb6 0.00189 0.00381 0.00135
Sb7 -0.00143 -0.00059 -0.00230
Sb8 0.00130 -0.00209 0.00077

O5 moved by -0.00263 0.01477 -0.00001
O1 -0.00646 -0.00164 -0.00159
O2 -0.00264 -0.00362 0.00103
O3 0.00172 -0.01305 -0.00651
O4 -0.00220 -0.00162 -0.00038
O5 0.09819 -0.12809 -0.10286
O6 -0.01286 0.02252 -0.00357
O7 0.00863 0.01218 0.00549
O8 -0.00254 -0.00027 -0.00210
O9 0.00267 0.01703 0.02116
O10 0.00529 -0.01089 -0.01920
O11 0.00052 -0.00242 0.00047
O12 -0.00143 0.00067 -0.00024
O13 -0.00159 -0.00170 0.00087
O14 -0.00027 0.00006 -0.00007
O15 -0.00048 0.00130 0.00114
O16 -0.00018 -0.00133 0.00117
O17 0.00152 0.00227 0.00110
O18 -0.00118 -0.00141 -0.00131
Mg1 0.00201 -0.00032 0.00447
Mg2 -0.02223 0.02350 0.01013
Mg3 -0.01157 0.00673 -0.01509
Mg4 -0.00127 0.00046 0.00205
Mg5 -0.01055 -0.01493 0.01871
Mg6 0.00084 -0.00031 -0.00120
Mg7 0.00001 0.00078 0.00021
Mg8 0.00140 0.00296 -0.00037
Mg9 -0.00069 0.00205 -0.00014
Mg10 0.00059 0.00582 -0.00184
S1 -0.00031 0.00326 0.00239
S2 -0.00676 0.02228 -0.00494
S3 -0.00029 -0.00167 -0.00169
S4 -0.00040 -0.00466 -0.00029
Sb1 -0.04110 0.08341 0.09991
Sb2 0.00071 -0.01242 -0.00211
Sb3 -0.00122 -0.00649 -0.00371
Sb4 0.00342 0.00181 0.00127
Sb5 0.00087 -0.00057 -0.00229
Sb6 0.00089 0.00198 0.00224
Sb7 -0.00146 -0.00236 -0.00277
Sb8 0.00039 -0.00130 0.00048

O5 moved by 0.00263 -0.01477 0.00001
O1 0.00719 0.00305 0.00037
O2 0.00063 0.00309 -0.00202
O3 0.00217 0.01618 0.00613
O4 0.00109 0.00073 -0.00023
O5 -0.09933 0.13281 0.09838
O6 0.01565 -0.02471 0.00372
O7 -0.00622 -0.01043 -0.00420
O8 -0.00027 -0.00061 -0.00029
O9 -0.00360 -0.01502 -0.02144
O10 -0.00237 0.01177 0.02151
O11 0.00042 0.00037 -0.00041
O12 -0.00107 0.00114 0.00017
O13 -0.00096 -0.00014 -0.00217
O14 -0.00052 -0.00140 0.00130
O15 0.00165 -0.00041 -0.00049
O16 -0.00062 -0.00116 0.00091
O17 0.00036 -0.00171 -0.00002
O18 -0.00256 -0.00174 0.00143
Mg1 -0.00202 0.00026 -0.00449
Mg2 0.02541 -0.02940 -0.01119
Mg3 0.01257 -0.01658 0.01289
Mg4 0.00022 -0.00215 -0.00192
Mg5 0.00994 0.01096 -0.01925
Mg6 -0.00083 0.00026 0.00117
Mg7 0.00103 0.00079 -0.00036
Mg8 -0.00085 0.00029 0.00118
Mg9 0.00010 0.00241 -0.00018
Mg10 -0.00142 0.00371 0.00422
S1 0.00079 -0.00037 0.00139
S2 0.00716 -0.01131 0.00700
S3 -0.00019 -0.00120 -0.00212
S4 -0.00014 -0.00607 -0.00193
Sb1 0.03829 -0.08903 -0.09912
Sb2 -0.00215 0.01423 0.00534
Sb3 -0.00025 0.01126 0.00266
Sb4 0.00025 -0.00224 0.00294
Sb5 0.00060 -0.00126 -0.00093
Sb6 0.00096 0.00420 0.00081
Sb7 -0.00216 0.00287 -0.00143
Sb8 0.00106 -0.00344 0.00064

O5 moved by -0.00432 -0.00296 0.01406
O1 -0.00348 0.00321 -0.00722
O2 -0.01748 -0.00407 0.00728
O3 -0.02998 -0.00522 0.01933
O4 0.00157 -0.00006 -0.00299
O5 0.08478 -0.08584 -0.33042
O6 0.00463 -0.00615 -0.00592
O7 0.00288 -0.00294 -0.00793
O8 -0.00381 -0.00307 -0.00283
O9 0.00377 0.02401 0.01986
O10 0.01135 -0.00734 0.03845
O11 -0.00083 -0.00468 0.00751
O12 -0.00112 0.00153 0.00278
O13 -0.00347 -0.00051 0.00748
O14 0.00053 -0.00394 0.00315
O15 -0.00069 0.00153 0.00333
O16 -0.00067 -0.00122 0.00361
O17 0.00337 0.00143 0.00461
O18 -0.00414 -0.00613 0.00110
Mg1 -0.00555 0.00338 0.00344
Mg2 -0.01492 0.00468 0.02054
Mg3 0.01585 -0.00782 0.04270
Mg4 0.00313 0.00214 0.00776
Mg5 -0.00109 0.01284 0.00824
Mg6 0.00151 -0.00125 -0.00368
Mg7 0.00262 0.00524 -0.00692
Mg8 0.00342 0.00632 -0.00595
Mg9 -0.00181 0.00224 -0.00319
Mg10 0.00150 0.00451 -0.00511
S1 -0.00021 0.00329 0.00055
S2 0.00296 -0.00268 0.00135
S3 -0.00011 -0.00219 0.00215
S4 0.00204 -0.00502 0.00214
Sb1 -0.05874 0.07031 0.17907
Sb2 -0.00965 -0.00351 0.00220
Sb3 0.00133 0.00470 0.00416
Sb4 0.00931 0.00176 0.00961
Sb5 0.00357 0.00367 -0.01027
Sb6 0.00286 0.00409 0.00126
Sb7 -0.00187 -0.00175 -0.00618
Sb8 -0.00336 -0.00548 -0.00506

O5 moved by 0.00432 0.00296 -0.01406
O1 0.00410 -0.00187 0.00599
O2 0.01586 0.00357 -0.00844
O3 0.03282 0.00833 -0.01896
O4 -0.00264 -0.00085 0.00243
O5 -0.07816 0.08273 0.31814
O6 -0.00224 0.00455 0.00594
O7 -0.00026 0.00492 0.00927
O8 0.00096 0.00214 0.00040
O9 -0.00478 -0.02228 -0.01999
O10 -0.00822 0.00809 -0.03499
O11 0.00175 0.00265 -0.00756
O12 -0.00138 0.00029 -0.00283
O13 0.00092 -0.00132 -0.00875
O14 -0.00131 0.00254 -0.00193
O15 0.00187 -0.00065 -0.00268
O16 -0.00012 -0.00128 -0.00155
O17 -0.00147 -0.00091 -0.00349
O18 0.00042 0.00295 -0.00102
Mg1 0.00556 -0.00336 -0.00334
Mg2 0.01659 -0.01008 -0.02052
Mg3 -0.01737 -0.00155 -0.04808
Mg4 -0.00421 -0.00373 -0.00754
Mg5 0.00033 -0.01661 -0.00849
Mg6 -0.00152 0.00126 0.00364
Mg7 -0.00156 -0.00361 0.00674
Mg8 -0.00287 -0.00301 0.00673
Mg9 0.00125 0.00225 0.00288
Mg10 -0.00233 0.00507 0.00747
S1 0.00068 -0.00042 0.00326
S2 -0.00241 0.01336 0.00089
S3 -0.00037 -0.00068 -0.00592
S4 -0.00258 -0.00569 -0.00434
Sb1 0.05306 -0.06930 -0.17047
Sb2 0.00817 0.00534 0.00088
Sb3 -0.00274 0.00002 -0.00530
Sb4 -0.00570 -0.00224 -0.00548
Sb5 -0.00210 -0.00560 0.00709
Sb6 -0.00101 0.00207 0.00182
Sb7 -0.00176 0.00226 0.00196
Sb8 0.00476 0.00067 0.00613

O6 moved by 0.01500 0.00001 0.00000
O1 0.00624 0.01549 -0.00258
O2 -0.00275 -0.00030 -0.00175
O3 0.00549 0.00013 -0.00075
O4 0.00344 -0.00217 -0.00150
O5 0.00362 -0.01260 0.00067
O6 -0.23124 0.09625 0.04750
O7 0.01799 0.00183 0.01081
O8 0.01420 -0.00523 0.00593
O9 0.00073 0.00089 0.00689
O10 0.00190 -0.01030 -0.00775
O11 -0.00040 -0.00177 0.00095
O12 -0.00145 0.00161 0.00093
O13 -0.00070 -0.00133 -0.00223
O14 -0.00249 0.00022 -0.00083
O15 0.00017 0.00095 -0.00120
O16 0.00101 -0.00118 0.00165
O17 0.00220 0.00100 -0.00139
O18 0.00906 0.00099 -0.00546
Mg1 0.02697 0.01067 0.01849
Mg2 0.01835 0.00565 -0.00943
Mg3 -0.00187 -0.00458 -0.00333
Mg4 -0.00849 -0.00082 0.00004
Mg5 0.06476 -0.01629 -0.01361
Mg6 -0.00060 -0.00238 0.00208
Mg7 0.00065 0.00049 0.00347
Mg8 -0.00257 0.00095 -0.00037
Mg9 -0.00046 0.00220 -0.00030
Mg10 0.00069 0.00478 0.00065
S1 0.01069 -0.00057 -0.01322
S2 -0.00690 0.01416 0.00467
S3 -0.00012 -0.00100 -0.00250
S4 -0.00096 -0.00515 -0.00093
Sb1 -0.00368 0.00206 0.00059
Sb2 -0.00635 -0.00500 -0.00962
Sb3 0.08634 -0.09274 -0.03333
Sb4 0.00082 0.00199 0.00567
Sb5 0.00263 0.00008 -0.00006
Sb6 -0.00718 0.00394 -0.00141
Sb7 -0.00185 -0.00076 0.00138
Sb8 0.00212 -0.00215 0.00117

O6 moved by -0.01500 -0.00001 0.00000
O1 -0.00549 -0.01399 0.00137
O2 0.00086 -0.00026 0.00069
O3 -0.00177 0.00308 0.00065
O4 -0.00464 0.00131 0.00087
O5 -0.00280 0.01518 -0.00278
O6 0.23962 -0.09758 -0.04926
O7 -0.01573 0.00000 -0.00969
O8 -0.01665 0.00430 -0.00812
O9 -0.00162 0.00116 -0.00691
O10 0.00100 0.01122 0.01018
O11 0.00133 -0.00026 -0.00093
O12 -0.00107 0.00021 -0.00098
O13 -0.00184 -0.00049 0.00095
O14 0.00171 -0.00155 0.00198
O15 0.00102 -0.00007 0.00185
O16 -0.00182 -0.00132 0.00048
O17 -0.00031 -0.00047 0.00247
O18 -0.01281 -0.00415 0.00564
Mg1 -0.02672 -0.01007 -0.01743
Mg2 -0.01799 -0.01019 0.00985
Mg3 0.00271 -0.00501 0.00095
Mg4 0.00747 -0.00084 0.00016
Mg5 -0.07217 0.01555 0.01504
Mg6 0.00061 0.00239 -0.00211
Mg7 0.00037 0.00110 -0.00365
Mg8 0.00313 0.00230 0.00113
Mg9 -0.00010 0.00228 -0.00002
Mg10 -0.00153 0.00477 0.00171
S1 -0.01019 0.00333 0.01676
S2 0.00742 -0.00337 -0.00247
S3 -0.00035 -0.00187 -0.00129
S4 0.00041 -0.00558 -0.00128
Sb1 0.00183 -0.00824 -0.00365
Sb2 0.00483 0.00691 0.01292
Sb3 -0.08695 0.09364 0.03075
Sb4 0.00280 -0.00247 -0.00149
Sb5 -0.00115 -0.00195 -0.00316
Sb6 0.00903 0.00232 0.00442
Sb7 -0.00180 0.00126 -0.00556
Sb8 -0.00067 -0.00261 -0.00007

O6 moved by -0.00263 0.01477 -0.00001
O1 0.02081 0.02413 -0.00792
O2 0.00050 0.00032 -0.00330
O3 -0.00040 0.00216 0.00088
O4 0.00005 0.00166 -0.00217
O5 -0.01154 0.02545 -0.00592
O6 0.13394 -0.27669 -0.07921
O7 -0.00376 -0.00343 -0.00468
O8 -0.00177 -0.00325 -0.00215
O9 -0.00436 -0.00179 -0.00671
O10 -0.00777 0.02053 0.01952
O11 -0.00035 0.00057 0.00138
O12 -0.00054 0.00184 0.00242
O13 -0.00213 -0.00042 0.00261
O14 -0.00032 -0.00422 0.00207
O15 0.00088 -0.00028 0.00185
O16 -0.00063 -0.00149 0.00152
O17 0.00035 -0.00089 0.00328
O18 -0.00453 -0.00513 0.00167
Mg1 -0.00195 0.01474 0.00339
Mg2 -0.00479 0.01600 -0.00121
Mg3 0.00363 -0.00982 0.00235
Mg4 -0.00092 0.00235 0.00356
Mg5 -0.02525 0.01666 0.00599
Mg6 -0.00029 0.00385 -0.00115
Mg7 0.00156 0.00306 -0.00422
Mg8 0.00070 0.00276 -0.00088
Mg9 -0.00025 0.00284 -0.00138
Mg10 -0.00092 0.00467 0.00155
S1 -0.00300 -0.01086 0.00945
S2 0.00856 0.01592 0.01014
S3 -0.00011 -0.00162 -0.00021
S4 0.00064 -0.00539 0.00002
Sb1 0.00499 -0.01517 -0.00240
Sb2 0.00028 0.01025 0.00326
Sb3 -0.10218 0.18227 0.04997
Sb4 -0.00112 -0.00981 0.00731
Sb5 0.00210 -0.00237 -0.00553
Sb6 0.00268 0.00481 0.00257
Sb7 -0.00183 0.00047 -0.00489
Sb8 -0.00096 -0.00471 -0.00285

O6 moved by 0.00263 -0.01477 0.00001
O1 -0.01983 -0.02274 0.00674
O2 -0.00238 -0.00087 0.00219
O3 0.00411 0.00095 -0.00097
O4 -0.00120 -0.00260 0.00150
O5 0.01213 -0.02264 0.00375
O6 -0.13966 0.28542 0.08654
O7 0.00643 0.00525 0.00608
O8 -0.00116 0.00240 -0.00027
O9 0.00345 0.00379 0.00677
O10 0.01054 -0.01951 -0.01682
O11 0.00129 -0.00263 -0.00140
O12 -0.00198 -0.00006 -0.00250
O13 -0.00041 -0.00144 -0.00393
O14 -0.00047 0.00292 -0.00103
O15 0.00030 0.00117 -0.00126
O16 -0.00016 -0.00099 0.00052
O17 0.00154 0.00143 -0.00226
O18 0.00090 0.00198 -0.00164
Mg1 0.00242 -0.01452 -0.00274
Mg2 0.00575 -0.01874 -0.00046
Mg3 -0.00283 0.00033 -0.00472
Mg4 -0.00011 -0.00389 -0.00344
Mg5 0.02311 -0.01988 -0.00634
Mg6 0.00029 -0.00388 0.00120
Mg7 -0.00053 -0.00142 0.00411
Mg8 -0.00015 0.00057 0.00167
Mg9 -0.00031 0.00165 0.00110
Mg10 0.00010 0.00489 0.00084
S1 0.00343 0.01400 -0.00571
S2 -0.00818 -0.00544 -0.00820
S3 -0.00036 -0.00124 -0.00361
S4 -0.00119 -0.00532 -0.00225
Sb1 -0.00678 0.00908 -0.00075
Sb2 -0.00175 -0.00851 -0.00014
Sb3 0.10983 -0.19064 -0.05710
Sb4 0.00472 0.00942 -0.00311
Sb5 -0.00063 0.00050 0.00239
Sb6 -0.00087 0.00126 0.00050
Sb7 -0.00182 -0.00001 0.00078
Sb8 0.00239 -0.00005 0.00396

O6 moved by -0.00432 -0.00296 0.01406
O1 -0.00530 -0.00827 -0.00407
O2 -0.00172 -0.00252 0.00083
O3 0.00036 0.00292 -0.00142
O4 -0.00065 -0.00080 -0.00014
O5 0.00304 -0.00237 -0.00684
O6 0.09519 -0.04852 -0.14542
O7 0.00007 0.00074 -0.00507
O8 0.00114 -0.00039 -0.00419
O9 0.00475 -0.00077 0.00683
O10 -0.00474 0.01825 0.00802
O11 0.00066 -0.00129 0.00191
O12 -0.00044 0.00299 0.00138
O13 -0.00214 0.00034 0.00218
O14 0.00022 -0.00479 0.01758
O15 -0.00097 0.00033 0.00362
O16 -0.00095 -0.00145 0.00346
O17 0.00166 -0.00091 0.00638
O18 -0.01073 -0.00269 0.00416
Mg1 0.00258 0.00213 0.02216
Mg2 -0.00672 -0.01860 0.02894
Mg3 0.00006 -0.00478 -0.00124
Mg4 0.00247 -0.00028 0.00425
Mg5 -0.03230 0.00353 0.01911
Mg6 0.00058 0.00199 -0.00304
Mg7 0.00254 -0.00141 -0.00484
Mg8 0.00120 -0.00024 -0.00021
Mg9 -0.00206 0.00102 -0.00314
Mg10 0.00025 0.00543 -0.00265
S1 -0.01834 0.01227 0.01663
S2 0.00092 0.01234 0.00104
S3 -0.00039 -0.00117 0.00016
S4 0.00064 -0.00540 0.00045
Sb1 0.00215 -0.00579 0.00435
Sb2 -0.00282 -0.00127 0.00184
Sb3 -0.03662 0.04048 0.04183
Sb4 0.00206 0.00137 0.00151
Sb5 0.00064 -0.00131 -0.00497
Sb6 0.00443 0.00668 0.00132
Sb7 -0.00015 0.00601 -0.01093
Sb8 -0.00057 -0.00383 -0.00177

O6 moved by 0.00432 0.00296 -0.01406
O1 0.00604 0.00959 0.00294
O2 -0.00014 0.00202 -0.00190
O3 0.00336 0.00024 0.00131
O4 -0.00055 -0.00006 -0.00047
O5 -0.00220 0.00478 0.00477
O6 -0.09266 0.04313 0.14683
O7 0.00256 0.00109 0.00640
O8 -0.00405 -0.00048 0.00172
O9 -0.00579 0.00283 -0.00694
O10 0.00754 -0.01719 -0.00559
O11 0.00027 -0.00073 -0.00190
O12 -0.00206 -0.00118 -0.00145
O13 -0.00040 -0.00216 -0.00348
O14 -0.00097 0.00342 -0.01608
O15 0.00213 0.00055 -0.00296
O16 0.00016 -0.00105 -0.00139
O17 0.00025 0.00144 -0.00526
O18 0.00686 -0.00047 -0.00402
Mg1 -0.00187 -0.00147 -0.02150
Mg2 0.00760 0.01686 -0.03102
Mg3 0.00078 -0.00481 -0.00117
Mg4 -0.00351 -0.00133 -0.00410
Mg5 0.03045 -0.00622 -0.02004
Mg6 -0.00057 -0.00201 0.00301
Mg7 -0.00147 0.00296 0.00466
Mg8 -0.00064 0.00352 0.00101
Mg9 0.00147 0.00343 0.00282
Mg10 -0.00108 0.00412 0.00503
S1 0.01932 -0.00960 -0.01325
S2 -0.00034 -0.00165 0.00125
S3 -0.00008 -0.00169 -0.00395
S4 -0.00119 -0.00532 -0.00266
Sb1 -0.00401 -0.00036 -0.00736
Sb2 0.00132 0.00321 0.00128
Sb3 0.03505 -0.03608 -0.04232
Sb4 0.00156 -0.00191 0.00264
Sb5 0.00085 -0.00055 0.00176
Sb6 -0.00255 -0.00050 0.00178
Sb7 -0.00346 -0.00546 0.00669
Sb8 0.00201 -0.00094 0.00289

O7 moved by 0.01500 0.00001 0.00000
O1 0.00369 0.00005 -0.00119
O2 0.00154 0.00026 0.00045
O3 -0.00301 -0.00352 -0.00316
O4 0.00142 -0.00868 0.00210
O5 0.00239 0.00918 0.00292
O6 0.01826 -0.00309 0.00349
O7 -0.18311 0.04067 0.03365
O8 0.00629 0.00080 -0.01186
O9 0.00997 0.00424 -0.02304
O10 0.00186 0.00139 0.00280
O11 0.00096 0.00096 -0.00205
O12 -0.00069 0.00014 -0.00094
O13 -0.00137 -0.00112 -0.00129
O14 0.00024 -0.00090 0.00063
O15 0.00092 0.00003 0.00066
O16 -0.00097 -0.00168 -0.00156
O17 -0.00031 0.00108 0.00023
O18 -0.00565 -0.00237 0.00174
Mg1 -0.00389 -0.00032 -0.00096
Mg2 -0.00815 -0.00432 0.00123
Mg3 0.00543 -0.00521 -0.00028
Mg4 0.05558 -0.03455 -0.01299
Mg5 0.04709 0.01634 0.04287
Mg6 -0.00047 0.00101 -0.00251
Mg7 0.00061 0.00114 -0.00050
Mg8 0.00157 0.00258 0.00236
Mg9 -0.00028 0.00236 0.00086
Mg10 -0.00190 0.00496 0.00449
S1 0.01669 0.00540 0.00620
S2 0.00691 -0.00317 -0.00510
S3 -0.00028 -0.00176 -0.00221
S4 -0.00052 -0.00531 -0.00175
Sb1 0.00255 -0.00377 -0.00557
Sb2 0.03781 -0.01143 -0.04072
Sb3 -0.01355 0.00181 0.00361
Sb4 -0.00056 0.00067 0.00182
Sb5 -0.00095 -0.00239 -0.00071
Sb6 0.00504 0.00050 0.00771
Sb7 -0.00145 0.00068 -0.00239
Sb8 0.00026 -0.00267 0.00097

O7 moved by -0.01500 -0.00001 0.00000
O1 -0.00292 0.00135 -0.00003
O2 -0.00343 -0.00077 -0.00155
O3 0.00675 0.00662 0.00300
O4 -0.00255 0.00780 -0.00275
O5 -0.00162 -0.00663 -0.00499
O6 -0.01546 0.00126 -0.00329
O7 0.18939 -0.04379 -0.03629
O8 -0.00919 -0.00171 0.00964
O9 -0.01092 -0.00207 0.02264
O10 0.00096 -0.00046 -0.00038
O11 -0.00003 -0.00299 0.00204
O12 -0.00183 0.00169 0.00090
O13 -0.00117 -0.00070 -0.00001
O14 -0.00103 -0.00046 0.00061
O15 0.00027 0.00086 -0.00004
O16 0.00018 -0.00082 0.00366
O17 0.00222 -0.00057 0.00086
O18 0.00193 -0.00078 -0.00166
Mg1 0.00389 0.00029 0.00092
Mg2 0.00870 -0.00023 -0.00088
Mg3 -0.00457 -0.00428 -0.00212
Mg4 -0.06059 0.03662 0.01473
Mg5 -0.04656 -0.01852 -0.04100
Mg6 0.00046 -0.00104 0.00254
Mg7 0.00043 0.00045 0.00033
Mg8 -0.00103 0.00069 -0.00159
Mg9 -0.00028 0.00211 -0.00117
Mg10 0.00109 0.00461 -0.00213
S1 -0.01651 -0.00258 -0.00255
S2 -0.00641 0.01370 0.00722
S3 -0.00018 -0.00108 -0.00156
S4 -0.00008 -0.00539 -0.00042
Sb1 -0.00436 -0.00238 0.00251
Sb2 -0.04005 0.01335 0.04401
Sb3 0.01211 0.00310 -0.00473
Sb4 0.00417 -0.00119 0.00240
Sb5 0.00243 0.00050 -0.00245
Sb6 -0.00325 0.00570 -0.00469
Sb7 -0.00219 -0.00016 -0.00181
Sb8 0.00118 -0.00211 0.00010

O7 moved by -0.00263 0.01477 -0.00001
O1 -0.00174 0.00172 -0.00049
O2 -0.00306 0.00000 -0.00247
O3 0.00242 0.01655 0.01513
O4 -0.01197 0.01614 -0.00491
O5 0.00799 0.01262 -0.00074
O6 -0.00085 -0.00468 -0.00136
O7 0.07721 -0.12360 -0.12375
O8 -0.00447 -0.00492 0.00269
O9 0.00193 -0.00898 -0.01215
O10 0.00354 -0.00026 0.00380
O11 0.00027 -0.00032 0.00071
O12 -0.00177 0.00147 0.00141
O13 -0.00146 -0.00022 0.00228
O14 -0.00045 -0.00123 0.00165
O15 0.00105 0.00038 0.00006
O16 -0.00019 -0.00193 0.00179
O17 0.00354 -0.00285 0.00172
O18 -0.00127 -0.00496 0.00014
Mg1 0.00040 0.00123 -0.00081
Mg2 -0.00110 0.00001 0.00196
Mg3 -0.00524 -0.01665 0.00749
Mg4 -0.04048 0.03918 0.01249
Mg5 0.00538 0.01461 0.01214
Mg6 0.00112 0.00081 0.00380
Mg7 0.00050 0.00134 -0.00156
Mg8 0.00141 0.00352 -0.00395
Mg9 -0.00014 0.00250 -0.00075
Mg10 0.00056 0.00526 0.00136
S1 -0.00209 -0.00233 0.00132
S2 -0.01062 0.01626 0.00571
S3 0.00022 -0.00009 -0.00144
S4 -0.00240 -0.00442 0.00171
Sb1 -0.00569 -0.00896 -0.00497
Sb2 -0.02197 0.05406 0.08395
Sb3 0.00499 0.00545 0.00156
Sb4 0.00630 -0.00617 0.00072
Sb5 0.00263 -0.00297 -0.00296
Sb6 -0.00128 0.00636 0.00233
Sb7 -0.00269 0.00007 -0.00334
Sb8 -0.00055 -0.00401 -0.00226

O7 moved by 0.00263 -0.01477 0.00001
O1 0.00250 -0.00040 -0.00071
O2 0.00113 -0.00055 0.00134
O3 0.00127 -0.01323 -0.01499
O4 0.01058 -0.01673 0.00417
O5 -0.00706 -0.01002 -0.00129
O6 0.00327 0.00291 0.00140
O7 -0.07124 0.12323 0.12555
O8 0.00168 0.00397 -0.00512
O9 -0.00284 0.01097 0.01230
O10 -0.00070 0.00115 -0.00139
O11 0.00067 -0.00173 -0.00072
O12 -0.00074 0.00033 -0.00146
O13 -0.00108 -0.00162 -0.00358
O14 -0.00033 -0.00012 -0.00044
O15 0.00012 0.00050 0.00058
O16 -0.00060 -0.00056 0.00028
O17 -0.00166 0.00337 -0.00066
O18 -0.00245 0.00180 -0.00010
Mg1 -0.00040 -0.00120 0.00080
Mg2 0.00170 -0.00442 -0.00163
Mg3 0.00599 0.00702 -0.00975
Mg4 0.03582 -0.03895 -0.01119
Mg5 -0.00603 -0.01828 -0.01304
Mg6 -0.00110 -0.00080 -0.00376
Mg7 0.00054 0.00027 0.00139
Mg8 -0.00085 -0.00021 0.00473
Mg9 -0.00043 0.00197 0.00044
Mg10 -0.00139 0.00431 0.00100
S1 0.00264 0.00521 0.00250
S2 0.01141 -0.00574 -0.00364
S3 -0.00068 -0.00274 -0.00234
S4 0.00182 -0.00629 -0.00390
Sb1 0.00383 0.00279 0.00186
Sb2 0.02069 -0.05163 -0.08246
Sb3 -0.00647 -0.00077 -0.00270
Sb4 -0.00262 0.00565 0.00347
Sb5 -0.00115 0.00108 -0.00019
Sb6 0.00309 -0.00025 0.00076
Sb7 -0.00092 0.00044 -0.00084
Sb8 0.00199 -0.00077 0.00334

O7 moved by -0.00432 -0.00296 0.01406
O1 -0.00143 0.00319 -0.00259
O2 -0.00286 -0.00206 -0.00282
O3 0.00457 0.02044 0.00897
O4 0.00365 -0.00331 -0.00411
O5 0.00105 0.00144 -0.00903
O6 0.00574 -0.00284 -0.00432
O7 0.07634 -0.09843 -0.30351
O8 -0.01655 -0.00177 0.01094
O9 -0.01955 -0.00982 0.01752
O10 0.00393 0.00288 0.00316
O11 -0.00001 -0.00356 0.00295
O12 -0.00283 0.00389 0.00295
O13 -0.00180 0.00171 0.00368
O14 -0.00065 -0.00152 0.00413
O15 0.00106 0.00029 0.00304
O16 -0.00247 0.00010 0.00940
O17 0.00401 -0.00089 0.00282
O18 -0.00116 -0.00220 0.01894
Mg1 0.00281 -0.00213 -0.00119
Mg2 0.00478 -0.00059 0.00653
Mg3 -0.00179 0.00073 0.00012
Mg4 -0.01514 0.00648 0.01734
Mg5 0.01566 0.00593 0.03766
Mg6 -0.00074 -0.00026 0.00094
Mg7 -0.00289 -0.00217 -0.00529
Mg8 0.00246 -0.00249 -0.00578
Mg9 0.00147 0.00118 -0.00344
Mg10 0.00143 0.00742 -0.00754
S1 -0.00055 0.00223 -0.00254
S2 -0.00981 0.01334 -0.00685
S3 0.00030 0.00091 0.00216
S4 -0.00370 -0.00379 0.00532
Sb1 -0.00746 -0.00812 0.00158
Sb2 -0.05113 0.05523 0.21666
Sb3 0.00395 0.00910 0.00519
Sb4 0.00156 -0.00016 0.00671
Sb5 0.00343 -0.00189 -0.00257
Sb6 0.00845 0.01391 -0.01542
Sb7 -0.00387 0.00142 -0.00632
Sb8 -0.00026 -0.00379 -0.00538

O7 moved by 0.00432 0.00296 -0.01406
O1 0.00222 -0.00184 0.00136
O2 0.00101 0.00155 0.00178
O3 -0.00082 -0.01718 -0.00914
O4 -0.00475 0.00228 0.00355
O5 -0.00034 0.00086 0.00693
O6 -0.00341 0.00106 0.00432
O7 -0.07980 0.10561 0.32053
O8 0.01344 0.00093 -0.01318
O9 0.01925 0.01217 -0.01807
O10 -0.00111 -0.00197 -0.00079
O11 0.00094 0.00158 -0.00294
O12 0.00032 -0.00207 -0.00301
O13 -0.00074 -0.00353 -0.00498
O14 -0.00014 0.00016 -0.00291
O15 0.00014 0.00058 -0.00238
O16 0.00166 -0.00257 -0.00730
O17 -0.00212 0.00139 -0.00169
O18 -0.00247 -0.00091 -0.01854
Mg1 -0.00278 0.00212 0.00124
Mg2 -0.00420 -0.00387 -0.00632
Mg3 0.00270 -0.01026 -0.00263
Mg4 0.01351 -0.00757 -0.01728
Mg5 -0.01476 -0.00838 -0.03739
Mg6 0.00071 0.00026 -0.00100
Mg7 0.00391 0.00374 0.00513
Mg8 -0.00191 0.00572 0.00658
Mg9 -0.00202 0.00329 0.00312
Mg10 -0.00228 0.00211 0.00997
S1 0.00113 0.00066 0.00640
S2 0.01046 -0.00271 0.00921
S3 -0.00078 -0.00379 -0.00594
S4 0.00317 -0.00695 -0.00755
Sb1 0.00563 0.00204 -0.00455
Sb2 0.05410 -0.06026 -0.23001
Sb3 -0.00537 -0.00443 -0.00627
Sb4 0.00201 -0.00033 -0.00251
Sb5 -0.00199 0.00001 -0.00066
Sb6 -0.00653 -0.00770 0.01831
Sb7 0.00023 -0.00089 0.00211
Sb8 0.00173 -0.00095 0.00651

O8 moved by 0.01500 0.00001 0.00000
O1 0.00088 -0.01439 0.00769
O2 -0.00014 -0.00104 0.00205
O3 0.01244 0.01876 -0.00180
O4 -0.00248 0.00102 0.00023
O5 0.00284 0.00053 -0.00298
O6 0.01647 0.00153 0.00793
O7 0.00902 -0.00084 -0.01343
O8 -0.18746 0.08932 -0.03244
O9 0.00096 0.00101 -0.00007
O10 0.00587 -0.00070 0.00042
O11 0.00018 -0.00017 0.00176
O12 -0.00074 -0.00837 -0.00842
O13 -0.00083 0.00132 0.00264
O14 0.00985 0.00236 -0.00745
O15 0.00355 -0.00036 0.00202
O16 -0.00813 0.00133 0.00955
O17 0.00005 0.00009 0.00127
O18 0.02983 -0.00753 0.01469
Mg1 0.02530 -0.00642 -0.00236
Mg2 -0.00199 0.00004 -0.00288
Mg3 0.00102 -0.00600 -0.00140
Mg4 0.01870 0.00559 -0.01071
Mg5 -0.01140 -0.00379 0.00626
Mg6 0.00025 0.00116 -0.00169
Mg7 -0.00511 -0.00255 -0.00430
Mg8 0.01452 -0.00223 -0.00081
Mg9 0.00313 0.00104 0.00213
Mg10 -0.00202 0.00493 -0.00255
S1 -0.00064 0.00077 0.00571
S2 0.00628 0.00500 0.00501
S3 0.00002 -0.00296 -0.00104
S4 0.00022 -0.00835 0.00140
Sb1 -0.00624 -0.00444 -0.00001
Sb2 -0.00188 0.00502 0.00466
Sb3 -0.00780 -0.00733 -0.01277
Sb4 0.00444 0.00050 -0.00039
Sb5 -0.00034 -0.00052 -0.00491
Sb6 0.07660 -0.06331 0.03768
Sb7 -0.00504 -0.00199 -0.00164
Sb8 -0.00020 0.00196 0.00091

O8 moved by -0.01500 -0.00001 0.00000
O1 -0.00002 0.01582 -0.00891
O2 -0.00174 0.00053 -0.00314
O3 -0.00877 -0.01549 0.00170
O4 0.00130 -0.00191 -0.00086
O5 -0.00206 0.00197 0.00091
O6 -0.01438 -0.00334 -0.00812
O7 -0.00646 0.00267 0.01457
O8 0.18615 -0.08963 0.02662
O9 -0.00189 0.00104 0.00003
O10 -0.00308 0.00167 0.00199
O11 0.00077 -0.00187 -0.00178
O12 -0.00163 0.01007 0.00828
O13 -0.00173 -0.00315 -0.00395
O14 -0.01070 -0.00374 0.00883
O15 -0.00240 0.00124 -0.00135
O16 0.00724 -0.00372 -0.00765
O17 0.00186 0.00045 -0.00018
O18 -0.03267 0.00410 -0.01403
Mg1 -0.02880 0.00852 0.00310
Mg2 0.00254 -0.00457 0.00323
Mg3 -0.00018 -0.00355 -0.00097
Mg4 -0.01997 -0.00700 0.01055
Mg5 0.01087 0.00045 -0.00704
Mg6 -0.00025 -0.00118 0.00168
Mg7 0.00618 0.00410 0.00411
Mg8 -0.01363 0.00595 0.00207
Mg9 -0.00376 0.00342 -0.00243
Mg10 0.00121 0.00463 0.00498
S1 0.00115 0.00212 -0.00193
S2 -0.00581 0.00571 -0.00285
S3 -0.00047 0.00011 -0.00278
S4 -0.00077 -0.00233 -0.00367
Sb1 0.00445 -0.00169 -0.00307
Sb2 0.00041 -0.00316 -0.00145
Sb3 0.00644 0.01229 0.01193
Sb4 -0.00082 -0.00098 0.00456
Sb5 0.00183 -0.00137 0.00174
Sb6 -0.07344 0.06597 -0.03235
Sb7 0.00141 0.00256 -0.00261
Sb8 0.00159 -0.00672 0.00020

O8 moved by -0.00263 0.01477 -0.00001
O1 -0.00942 0.03039 -0.02006
O2 -0.00240 0.00066 -0.00588
O3 0.02197 0.01776 0.00068
O4 0.00115 0.00033 -0.00386
O5 0.00050 0.00162 -0.00323
O6 -0.00608 -0.00500 -0.00351
O7 0.00111 -0.00298 0.00124
O8 0.11670 -0.22202 0.09284
O9 -0.00133 0.00033 -0.00139
O10 -0.00053 -0.00026 0.00369
O11 0.00046 -0.00229 -0.00157
O12 -0.01198 0.02072 0.02074
O13 -0.00044 -0.00185 0.00149
O14 -0.00257 -0.00424 0.00285
O15 -0.00105 0.00061 -0.00103
O16 0.00296 -0.01247 -0.01027
O17 0.00195 -0.00016 -0.00016
O18 -0.00966 -0.01966 0.00025
Mg1 -0.00692 0.01599 -0.00001
Mg2 0.00326 -0.00057 0.00424
Mg3 -0.00034 -0.00531 0.00085
Mg4 -0.00146 0.01823 -0.00722
Mg5 0.00072 0.00306 -0.00376
Mg6 -0.00015 0.00054 0.00234
Mg7 0.00352 0.00416 0.00136
Mg8 -0.01250 0.00923 -0.01355
Mg9 -0.00297 0.00661 -0.00249
Mg10 0.00149 0.00485 0.00539
S1 -0.00004 -0.00110 -0.00021
S2 0.00338 0.00485 0.00216
S3 -0.00125 0.00013 -0.00160
S4 -0.00031 0.00078 -0.00606
Sb1 -0.00464 -0.00719 -0.00249
Sb2 -0.00141 0.00227 0.00326
Sb3 -0.00231 0.01219 0.00028
Sb4 -0.00159 -0.00867 0.00855
Sb5 0.00406 -0.00360 -0.00132
Sb6 -0.08314 0.15523 -0.05918
Sb7 -0.00065 0.00010 -0.00176
Sb8 0.00189 -0.01326 -0.00163

O8 moved by 0.00263 -0.01477 0.00001
O1 0.00995 -0.02861 0.01850
O2 0.00050 -0.00121 0.00475
O3 -0.01808 -0.01455 -0.00082
O4 -0.00232 -0.00125 0.00322
O5 0.00030 0.00085 0.00113
O6 0.00873 0.00317 0.00364
O7 0.00133 0.00486 0.00020
O8 -0.12532 0.22665 -0.10137
O9 0.00038 0.00168 0.00142
O10 0.00337 0.00117 -0.00129
O11 0.00048 0.00026 0.00161
O12 0.00936 -0.01879 -0.02054
O13 -0.00210 0.00002 -0.00277
O14 0.00187 0.00291 -0.00174
O15 0.00225 0.00026 0.00167
O16 -0.00391 0.01032 0.01234
O17 -0.00006 0.00068 0.00125
O18 0.00589 0.01687 -0.00026
Mg1 0.00499 -0.01511 0.00044
Mg2 -0.00269 -0.00384 -0.00395
Mg3 0.00118 -0.00424 -0.00324
Mg4 0.00090 -0.01926 0.00621
Mg5 -0.00125 -0.00630 0.00301
Mg6 0.00016 -0.00049 -0.00235
Mg7 -0.00250 -0.00253 -0.00152
Mg8 0.01348 -0.00533 0.01495
Mg9 0.00241 -0.00210 0.00222
Mg10 -0.00232 0.00471 -0.00304
S1 0.00054 0.00399 0.00411
S2 -0.00284 0.00589 0.00006
S3 0.00075 -0.00302 -0.00216
S4 -0.00022 -0.01152 0.00391
Sb1 0.00283 0.00105 -0.00055
Sb2 -0.00004 -0.00043 -0.00014
Sb3 0.00072 -0.00768 -0.00155
Sb4 0.00519 0.00820 -0.00433
Sb5 -0.00261 0.00173 -0.00190
Sb6 0.09209 -0.15792 0.06863
Sb7 -0.00299 0.00036 -0.00242
Sb8 -0.00041 0.00856 0.00268

O8 moved by -0.00432 -0.00296 0.01406
O1 0.00714 -0.01428 0.00459
O2 -0.00003 -0.00127 0.00313
O3 -0.00792 -0.00863 -0.00486
O4 -0.00090 -0.00250 0.00284
O5 0.00037 0.00069 -0.00148
O6 0.00434 -0.00059 -0.00269
O7 -0.01115 0.00419 0.01433
O8 0.00508 0.10186 -0.17830
O9 -0.00207 -0.00107 0.00403
O10 -0.00038 0.00321 -0.00192
O11 0.00095 0.00097 0.00394
O12 -0.00767 0.01577 0.00607
O13 -0.00009 0.00128 0.00085
O14 -0.00893 -0.00277 0.00678
O15 0.00077 0.00009 0.00382
O16 0.01474 -0.01697 0.03818
O17 0.00045 -0.00057 0.00511
O18 0.00227 0.00617 -0.00712
Mg1 -0.01164 0.00108 0.01677
Mg2 -0.00156 -0.00163 -0.00116
Mg3 0.00137 -0.00416 -0.00417
Mg4 -0.01561 -0.01967 0.03787
Mg5 0.00306 -0.00261 0.00531
Mg6 0.00025 0.00125 -0.00441
Mg7 0.00020 -0.00194 -0.00037
Mg8 -0.00385 -0.00432 0.01463
Mg9 0.00411 -0.00151 -0.00721
Mg10 -0.00350 0.00536 -0.00653
S1 0.00320 0.00326 0.00941
S2 0.00173 0.00632 0.00299
S3 -0.00117 -0.00172 0.00052
S4 0.00058 -0.00704 0.00230
Sb1 0.00170 -0.00340 0.00136
Sb2 0.00184 -0.00021 -0.00791
Sb3 -0.00882 -0.00268 -0.00114
Sb4 0.00257 0.00260 -0.00183
Sb5 -0.00127 -0.00116 -0.00605
Sb6 0.02622 -0.05441 0.06047
Sb7 -0.00045 0.00419 -0.00710
Sb8 0.00408 -0.00320 -0.00100

O8 moved by 0.00432 0.00296 -0.01406
O1 -0.00643 0.01574 -0.00577
O2 -0.00186 0.00075 -0.00422
O3 0.01159 0.01175 0.00484
O4 -0.00028 0.00166 -0.00349
O5 0.00041 0.00182 -0.00056
O6 -0.00183 -0.00120 0.00282
O7 0.01394 -0.00238 -0.01325
O8 -0.01166 -0.10489 0.17946
O9 0.00115 0.00312 -0.00405
O10 0.00321 -0.00231 0.00433
O11 -0.00002 -0.00298 -0.00393
O12 0.00516 -0.01387 -0.00615
O13 -0.00245 -0.00312 -0.00219
O14 0.00801 0.00142 -0.00551
O15 0.00040 0.00080 -0.00320
O16 -0.01509 0.01413 -0.03510
O17 0.00143 0.00110 -0.00403
O18 -0.00615 -0.00929 0.00718
Mg1 0.01140 -0.00087 -0.01700
Mg2 0.00214 -0.00287 0.00145
Mg3 -0.00054 -0.00540 0.00179
Mg4 0.01633 0.02132 -0.04215
Mg5 -0.00363 -0.00068 -0.00618
Mg6 -0.00025 -0.00128 0.00442
Mg7 0.00087 0.00355 0.00026
Mg8 0.00460 0.00787 -0.01361
Mg9 -0.00467 0.00594 0.00688
Mg10 0.00267 0.00420 0.00894
S1 -0.00278 -0.00044 -0.00576
S2 -0.00116 0.00437 -0.00077
S3 0.00071 -0.00113 -0.00434
S4 -0.00113 -0.00367 -0.00456
Sb1 -0.00350 -0.00274 -0.00444
Sb2 -0.00334 0.00213 0.01117
Sb3 0.00750 0.00755 0.00001
Sb4 0.00107 -0.00311 0.00600
Sb5 0.00274 -0.00073 0.00289
Sb6 -0.02278 0.05894 -0.05726
Sb7 -0.00315 -0.00366 0.00293
Sb8 -0.00266 -0.00154 0.00213

O9 moved by 0.01500 0.00001 0.00000
O1 0.00221 0.00128 0.00080
O2 0.01015 0.01092 0.00387
O3 0.00144 -0.00036 -0.00094
O4 0.00583 -0.00409 -0.00205
O5 -0.00601 0.00321 0.00187
O6 0.00241 -0.00465 0.00521
O7 0.01167 0.00508 -0.01579
O8 0.00001 -0.00107 -0.00260
O9 -0.16410 -0.08756 0.02109
O10 0.00111 0.00040 0.00161
O11 -0.00753 -0.00243 -0.00003
O12 -0.00211 -0.00008 -0.00029
O13 -0.00078 -0.00102 -0.00102
O14 0.00032 -0.00052 0.00159
O15 0.00808 -0.00016 -0.00490
O16 -0.00150 -0.00139 -0.00069
O17 0.00805 0.00310 0.00540
O18 -0.00206 -0.00169 -0.00182
Mg1 -0.00045 0.00021 -0.00115
Mg2 0.01462 0.00017 0.00171
Mg3 0.01808 -0.00855 -0.00313
Mg4 -0.00666 0.00191 0.00050
Mg5 0.00505 0.00064 0.00242
Mg6 -0.00632 -0.00070 0.00166
Mg7 -0.00038 -0.00014 0.00031
Mg8 -0.00001 0.00218 0.00119
Mg9 0.00123 0.00354 -0.00153
Mg10 0.01599 0.00795 -0.00723
S1 0.01394 -0.00657 0.00573
S2 -0.01167 0.00579 -0.00356
S3 -0.00004 0.00119 0.00138
S4 -0.00367 -0.00844 -0.00405
Sb1 -0.00055 -0.00339 -0.00138
Sb2 0.09796 0.07643 0.00014
Sb3 0.00085 0.01080 -0.00345
Sb4 -0.00351 -0.00128 -0.00024
Sb5 0.00072 -0.00246 -0.00078
Sb6 0.00018 0.00205 0.00447
Sb7 -0.00708 0.00065 -0.00329
Sb8 0.00452 -0.00096 -0.00100

O9 moved by -0.01500 -0.00001 0.00000
O1 -0.00143 0.00007 -0.00200
O2 -0.01195 -0.01130 -0.00493
O3 0.00230 0.00353 0.00085
O4 -0.00703 0.00325 0.00143
O5 0.00682 -0.00089 -0.00418
O6 0.00006 0.00285 -0.00517
O7 -0.00923 -0.00347 0.01741
O8 -0.00284 0.00016 0.00022
O9 0.16560 0.09408 -0.02334
O10 0.00171 0.00053 0.00078
O11 0.00846 0.00017 0.00014
O12 -0.00039 0.00190 0.00025
O13 -0.00178 -0.00079 -0.00026
O14 -0.00109 -0.00081 -0.00039
O15 -0.00688 0.00106 0.00546
O16 0.00070 -0.00110 0.00281
O17 -0.00631 -0.00262 -0.00445
O18 -0.00167 -0.00146 0.00194
Mg1 0.00046 -0.00021 0.00114
Mg2 -0.01261 -0.00390 0.00024
Mg3 -0.01762 -0.00026 0.00095
Mg4 0.00561 -0.00351 -0.00036
Mg5 -0.00563 -0.00397 -0.00317
Mg6 0.00628 0.00067 -0.00164
Mg7 0.00143 0.00170 -0.00047
Mg8 0.00056 0.00109 -0.00042
Mg9 -0.00183 0.00091 0.00121
Mg10 -0.01688 0.00174 0.00916
S1 -0.01328 0.00932 -0.00194
S2 0.01232 0.00494 0.00581
S3 -0.00042 -0.00402 -0.00517
S4 0.00310 -0.00221 0.00188
Sb1 -0.00132 -0.00278 -0.00164
Sb2 -0.10299 -0.08022 0.00367
Sb3 -0.00224 -0.00606 0.00235
Sb4 0.00714 0.00079 0.00443
Sb5 0.00084 0.00061 -0.00237
Sb6 0.00167 0.00412 -0.00145
Sb7 0.00344 -0.00008 -0.00086
Sb8 -0.00310 -0.00382 0.00209

O9 moved by -0.00263 0.01477 -0.00001
O1 0.00091 -0.00065 0.00052
O2 0.00790 0.00633 0.00222
O3 0.00023 -0.00049 0.00013
O4 -0.00392 0.00092 0.00208
O5 -0.00301 0.01610 0.02466
O6 0.00091 -0.00304 -0.00342
O7 0.00258 -0.00920 -0.00900
O8 -0.00168 -0.00103 -0.00331
O9 -0.05743 -0.18765 0.01170
O10 0.00231 -0.00067 0.00323
O11 0.00052 0.03809 -0.02156
O12 -0.00185 0.00254 -0.00020
O13 0.00060 0.00015 -0.00248
O14 -0.00023 -0.00002 0.00009
O15 0.00274 -0.00058 -0.00095
O16 -0.00040 -0.00266 -0.00285
O17 -0.00242 -0.00386 -0.00055
O18 -0.00176 -0.00201 -0.00142
Mg1 -0.00014 0.00158 0.00051
Mg2 -0.00551 0.01188 -0.00493
Mg3 0.00364 -0.00078 -0.00524
Mg4 -0.00176 0.00426 0.00095
Mg5 0.00084 0.00259 0.00117
Mg6 -0.00058 0.00180 0.00081
Mg7 -0.00073 0.00099 -0.00022
Mg8 0.00085 0.00203 0.00179
Mg9 0.00420 0.00241 0.00396
Mg10 -0.00129 0.01764 -0.00127
S1 -0.00103 0.00096 0.00074
S2 -0.00330 0.01629 -0.00174
S3 -0.00003 0.00208 0.00023
S4 -0.00153 0.00200 0.00417
Sb1 0.00176 -0.00525 -0.00514
Sb2 0.06475 0.10377 0.00213
Sb3 0.00198 0.00176 0.00370
Sb4 0.00021 -0.00382 -0.00133
Sb5 -0.00591 -0.01494 -0.00051
Sb6 0.00071 0.00307 0.00451
Sb7 -0.00224 0.00107 -0.00182
Sb8 -0.00091 -0.00365 -0.00139

O9 moved by 0.00263 -0.01477 0.00001
O1 -0.00014 0.00198 -0.00174
O2 -0.00974 -0.00685 -0.00332
O3 0.00348 0.00364 -0.00023
O4 0.00269 -0.00181 -0.00271
O5 0.00383 -0.01362 -0.02651
O6 0.00160 0.00127 0.00346
O7 0.00000 0.01115 0.01036
O8 -0.00115 0.00011 0.00091
O9 0.06340 0.19129 -0.01298
O10 0.00054 0.00155 -0.00081
O11 0.00032 -0.03956 0.02107
O12 -0.00067 -0.00074 0.00014
O13 -0.00312 -0.00199 0.00115
O14 -0.00056 -0.00135 0.00114
O15 -0.00161 0.00146 0.00163
O16 -0.00038 0.00016 0.00498
O17 0.00433 0.00441 0.00162
O18 -0.00197 -0.00116 0.00152
Mg1 0.00014 -0.00156 -0.00051
Mg2 0.00608 -0.01632 0.00526
Mg3 -0.00436 -0.00615 0.00360
Mg4 0.00071 -0.00583 -0.00079
Mg5 -0.00140 -0.00586 -0.00191
Mg6 0.00061 -0.00178 -0.00078
Mg7 0.00177 0.00063 0.00004
Mg8 -0.00030 0.00128 -0.00101
Mg9 -0.00477 0.00209 -0.00426
Mg10 0.00044 -0.00825 0.00377
S1 0.00148 0.00197 0.00306
S2 0.00380 -0.00582 0.00402
S3 -0.00044 -0.00493 -0.00401
S4 0.00100 -0.01272 -0.00650
Sb1 -0.00362 -0.00088 0.00208
Sb2 -0.07143 -0.10651 0.00162
Sb3 -0.00349 0.00296 -0.00484
Sb4 0.00344 0.00331 0.00552
Sb5 0.00735 0.01305 -0.00266
Sb6 0.00114 0.00308 -0.00147
Sb7 -0.00137 -0.00059 -0.00240
Sb8 0.00237 -0.00112 0.00248

O9 moved by -0.00432 -0.00296 0.01406
O1 0.00125 0.00172 -0.00082
O2 -0.00596 -0.00398 -0.00641
O3 0.00040 0.00180 0.00223
O4 -0.00394 0.00156 -0.00184
O5 0.00057 0.01753 0.01617
O6 0.00746 -0.00454 0.00685
O7 -0.02411 -0.01408 0.01615
O8 -0.00188 -0.00148 0.00341
O9 0.08503 0.08336 -0.16943
O10 0.00299 -0.00051 0.00484
O11 0.00290 -0.02852 0.00772
O12 0.00001 0.00237 0.00257
O13 -0.00371 -0.00075 0.00226
O14 -0.00070 -0.00199 0.00297
O15 -0.00582 0.00112 0.00383
O16 0.00000 -0.00048 0.00997
O17 0.00405 0.00264 0.00002
O18 -0.00289 -0.00234 0.00394
Mg1 -0.00170 -0.00097 -0.00350
Mg2 0.00262 -0.00385 0.02162
Mg3 -0.00598 -0.00449 0.01591
Mg4 0.00521 -0.00448 -0.00119
Mg5 -0.00116 -0.00269 -0.01075
Mg6 0.00227 0.00000 0.00310
Mg7 0.00165 0.00189 -0.00295
Mg8 0.00127 0.00186 -0.00382
Mg9 -0.00427 0.00288 -0.00293
Mg10 -0.01872 -0.00900 0.05717
S1 -0.00153 0.00342 -0.00235
S2 0.00179 0.00020 0.00061
S3 0.00024 -0.00245 -0.00325
S4 0.00196 0.00156 0.00370
Sb1 0.00050 -0.00195 -0.00768
Sb2 -0.04441 -0.04180 0.03726
Sb3 -0.00577 0.00431 0.00048
Sb4 0.00410 -0.00036 0.00478
Sb5 0.00796 0.00396 0.00125
Sb6 0.00249 0.00438 -0.00648
Sb7 0.00069 -0.00148 -0.00431
Sb8 -0.00484 -0.00436 -0.00111

O9 moved by 0.00432 0.00296 -0.01406
O1 -0.00047 -0.00036 -0.00041
O2 0.00408 0.00347 0.00537
O3 0.00334 0.00137 -0.00235
O4 0.00280 -0.00246 0.00118
O5 0.00028 -0.01483 -0.01821
O6 -0.00486 0.00268 -0.00671
O7 0.02594 0.01549 -0.01439
O8 -0.00097 0.00058 -0.00583
O9 -0.08726 -0.08186 0.17647
O10 -0.00017 0.00143 -0.00246
O11 -0.00209 0.02678 -0.00773
O12 -0.00254 -0.00057 -0.00264
O13 0.00119 -0.00108 -0.00356
O14 -0.00008 0.00064 -0.00175
O15 0.00712 -0.00024 -0.00325
O16 -0.00081 -0.00201 -0.00800
O17 -0.00217 -0.00210 0.00112
O18 -0.00082 -0.00081 -0.00384
Mg1 0.00171 0.00096 0.00351
Mg2 -0.00155 -0.00044 -0.02121
Mg3 0.00679 -0.00494 -0.01838
Mg4 -0.00625 0.00286 0.00138
Mg5 0.00061 -0.00063 0.00992
Mg6 -0.00231 -0.00001 -0.00313
Mg7 -0.00063 -0.00032 0.00280
Mg8 -0.00073 0.00141 0.00463
Mg9 0.00374 0.00156 0.00261
Mg10 0.02040 0.02028 -0.06166
S1 0.00196 -0.00055 0.00615
S2 -0.00133 0.01049 0.00155
S3 -0.00071 -0.00039 -0.00050
S4 -0.00250 -0.01236 -0.00596
Sb1 -0.00235 -0.00420 0.00468
Sb2 0.04192 0.04214 -0.03470
Sb3 0.00434 0.00050 -0.00155
Sb4 -0.00049 -0.00015 -0.00057
Sb5 -0.00650 -0.00582 -0.00448
Sb6 -0.00065 0.00181 0.00958
Sb7 -0.00436 0.00202 0.00011
Sb8 0.00634 -0.00038 0.00220

Mg1 moved by 0.01500 0.00001 0.00000
O1 0.01167 -0.00067 -0.00033
O2 0.00099 0.00049 0.00263
O3 -0.01073 -0.00451 -0.00044
O4 -0.00295 0.00007 0.00070
O5 -0.00152 0.00293 -0.00716
O6 0.02789 0.00140 0.01075
O7 -0.00262 0.00064 0.00240
O8 0.02733 -0.00265 -0.00578
O9 -0.00093 0.00080 -0.00201
O10 0.02677 0.00016 -0.00275
O11 0.00002 -0.00124 -0.00200
O12 0.02580 0.00375 0.01156
O13 -0.00516 -0.00121 0.00107
O14 0.01077 -0.00218 0.00105
O15 -0.00181 0.00096 0.00135
O16 -0.00232 0.00047 -0.00516
O17 0.00290 0.00101 0.00374
O18 -0.01437 -0.00760 -0.00034
Mg1 -0.17823 0.00226 -0.02538
Mg2 -0.00528 -0.00600 0.00785
Mg3 0.00165 -0.00461 0.00100
Mg4 0.01201 0.00211 -0.01368
Mg5 0.02564 0.00396 0.00965
Mg6 0.00053 -0.00177 -0.00117
Mg7 0.01293 0.00369 -0.01357
Mg8 0.02671 0.00737 0.01076
Mg9 -0.00594 -0.00150 0.00748
Mg10 0.00083 0.00494 0.00340
S1 0.00293 0.00291 0.00103
S2 0.00027 0.00478 -0.00093
S3 0.00246 0.00005 -0.00278
S4 -0.00028 -0.00591 -0.00314
Sb1 0.01421 -0.01189 0.00699
Sb2 0.00045 0.00092 0.00193
Sb3 -0.01409 0.00579 0.00011
Sb4 0.00480 0.00283 -0.00224
Sb5 0.00193 -0.00095 -0.00125
Sb6 0.01614 -0.00586 0.01003
Sb7 0.00118 0.00336 -0.00645
Sb8 -0.01260 0.00089 0.00112

Mg1 moved by -0.00263 0.01477 -0.00001
O1 -0.00290 0.00987 0.00189
O2 0.00074 0.00031 0.00455
O3 0.00538 0.00565 0.00106
O4 -0.00448 0.00045 0.00368
O5 0.00320 0.00109 0.00438
O6 0.00658 0.01502 0.00630
O7 0.00165 0.00212 -0.00175
O8 -0.01262 0.01357 0.00115
O9 -0.00019 0.00266 -0.00027
O10 -0.01154 0.01536 0.00387
O11 0.00076 0.00063 -0.00026
O12 0.00438 0.01698 0.00672
O13 -0.00088 0.00029 -0.00303
O14 -0.00396 0.00790 0.00374
O15 -0.00331 0.00133 0.00433
O16 0.00237 -0.00140 0.00643
O17 0.00264 0.00084 0.00566
O18 0.00167 0.00249 0.00118
Mg1 0.03349 -0.11331 -0.03724
Mg2 -0.00272 -0.01185 -0.00625
Mg3 0.00035 -0.00481 -0.00303
Mg4 -0.00033 -0.01247 0.00345
Mg5 0.00056 -0.01377 -0.00244
Mg6 0.00030 -0.00374 -0.00282
Mg7 0.00078 -0.01089 0.00324
Mg8 0.00098 -0.01048 -0.00169
Mg9 -0.00332 -0.00731 -0.00662
Mg10 -0.00048 0.00474 -0.00064
S1 0.00124 0.00325 -0.00030
S2 -0.00214 0.00326 0.00000
S3 0.00076 0.00040 -0.00411
S4 -0.00271 -0.00743 -0.00222
Sb1 -0.01339 0.01049 -0.00809
Sb2 -0.00166 0.00178 0.00283
Sb3 0.00062 0.02172 0.01916
Sb4 0.00562 0.01062 -0.00690
Sb5 -0.00019 -0.00012 -0.00038
Sb6 -0.01138 0.01661 -0.00508
Sb7 0.00197 0.01111 -0.01104
Sb8 0.00217 0.01704 0.02055

Mg1 moved by -0.00432 -0.00296 0.01406
O1 -0.00062 0.00430 0.00792
O2 -0.00417 -0.00017 -0.01127
O3 0.00797 0.00315 0.00387
O4 0.00559 -0.00215 -0.00745
O5 -0.00432 0.00413 0.00249
O6 0.00806 0.00071 0.02303
O7 0.00156 -0.00016 -0.00113
O8 -0.01016 -0.00371 0.01565
O9 -0.00146 0.00106 -0.00308
O10 -0.00754 -0.00262 0.01802
O11 -0.00052 -0.00099 -0.00307
O12 0.00607 0.00309 0.02364
O13 -0.00097 -0.00199 -0.00240
O14 -0.00240 0.00124 0.01137
O15 0.00678 -0.00127 -0.00681
O16 -0.00516 0.00165 0.00459
O17 -0.00228 0.00036 -0.01020
O18 0.00431 -0.00001 0.00401
Mg1 0.02704 -0.01776 -0.14516
Mg2 0.00997 -0.00290 0.01996
Mg3 -0.00074 -0.00447 0.00208
Mg4 -0.01753 0.00303 0.00697
Mg5 0.00208 -0.00215 -0.00883
Mg6 -0.00149 0.00059 0.00881
Mg7 -0.01682 0.00467 0.00693
Mg8 0.00248 0.00112 -0.00810
Mg9 0.00961 0.00157 0.02000
Mg10 -0.00158 0.00508 0.00446
S1 0.00134 0.00016 -0.00267
S2 -0.00128 0.00408 -0.00103
S3 0.00085 -0.00276 -0.00646
S4 -0.00180 -0.00662 -0.00321
Sb1 -0.00244 -0.00272 -0.01090
Sb2 0.00008 -0.00020 0.00789
Sb3 -0.00114 0.01669 0.00645
Sb4 -0.00350 -0.00893 0.01672
Sb5 0.00154 -0.00207 0.00468
Sb6 -0.00065 0.00348 -0.00793
Sb7 -0.00720 -0.00850 0.01267
Sb8 0.00039 0.01195 0.00747

Mg2 moved by 0.01500 0.00001 0.00000
O1 0.01531 -0.00167 0.00503
O2 0.01850 0.00862 -0.00756
O3 -0.00641 -0.00035 0.00157
O4 -0.01126 0.00089 0.00247
O5 0.03927 -0.01461 -0.00825
O6 0.01947 -0.00294 -0.00259
O7 -0.00711 -0.00196 0.00226
O8 -0.00367 0.00217 -0.00332
O9 0.01242 -0.00272 0.00499
O10 0.00485 -0.00165 0.00649
O11 0.00200 0.00380 -0.00277
O12 -0.00143 0.00090 -0.00197
O13 -0.00127 -0.00076 0.00125
O14 -0.00020 -0.00136 0.00111
O15 0.00038 0.00122 0.00277
O16 -0.00050 -0.00167 -0.00072
O17 -0.00155 0.00081 0.00086
O18 -0.00314 -0.00299 0.00113
Mg1 -0.00565 -0.00406 0.00783
Mg2 -0.16715 -0.01559 0.01337
Mg3 0.02374 -0.01811 0.00926
Mg4 0.01774 -0.00488 0.00500
Mg5 0.01025 0.00838 -0.01911
Mg6 0.00970 0.00222 -0.01247
Mg7 0.00082 0.00179 -0.00177
Mg8 0.00224 0.00209 0.00055
Mg9 0.00037 0.00163 0.00073
Mg10 -0.00488 0.00330 0.00722
S1 0.00602 0.00786 -0.00219
S2 0.00209 0.00593 0.00117
S3 -0.00070 -0.00270 -0.00125
S4 0.00135 -0.00739 -0.00143
Sb1 0.00529 -0.00590 -0.01541
Sb2 0.01529 0.01692 0.00461
Sb3 -0.01273 -0.00541 0.00757
Sb4 0.02324 0.02791 -0.00076
Sb5 -0.00519 -0.00167 -0.00567
Sb6 0.00271 0.00386 0.00228
Sb7 -0.00050 0.00024 -0.00343
Sb8 0.00029 -0.00214 0.00115

Mg2 moved by -0.01500 -0.00001 0.00000
O1 -0.01317 0.00369 -0.00509
O2 -0.02021 -0.00860 0.00610
O3 0.01013 0.00347 -0.00166
O4 0.01010 -0.00185 -0.00312
O5 -0.04127 0.01943 0.00784
O6 -0.01689 0.00129 0.00245
O7 0.00974 0.00389 -0.00092
O8 0.00085 -0.00307 0.00090
O9 -0.01481 0.00417 -0.00639
O10 -0.00204 0.00257 -0.00411
O11 -0.00106 -0.00585 0.00281
O12 -0.00107 0.00091 0.00191
O13 -0.00128 -0.00107 -0.00254
O14 -0.00058 -0.00001 0.00012
O15 0.00081 -0.00035 -0.00213
O16 -0.00029 -0.00083 0.00278
O17 0.00343 -0.00028 0.00023
O18 -0.00059 -0.00016 -0.00104
Mg1 0.00557 0.00406 -0.00790
Mg2 0.17018 0.00754 -0.01374
Mg3 -0.02327 0.00886 -0.01187
Mg4 -0.01855 0.00327 -0.00470
Mg5 -0.01090 -0.01182 0.01868
Mg6 -0.00961 -0.00215 0.01226
Mg7 0.00023 -0.00019 0.00162
Mg8 -0.00169 0.00120 0.00024
Mg9 -0.00095 0.00285 -0.00105
Mg10 0.00408 0.00626 -0.00478
S1 -0.00510 -0.00529 0.00578
S2 -0.00153 0.00478 0.00103
S3 0.00023 -0.00016 -0.00255
S4 -0.00190 -0.00332 -0.00078
Sb1 -0.00718 -0.00021 0.01237
Sb2 -0.01687 -0.01518 -0.00161
Sb3 0.01114 0.01028 -0.00863
Sb4 -0.01952 -0.02790 0.00504
Sb5 0.00669 -0.00022 0.00249
Sb6 -0.00087 0.00230 0.00080
Sb7 -0.00313 0.00029 -0.00077
Sb8 0.00115 -0.00264 -0.00005

Mg2 moved by -0.00263 0.01477 -0.00001
O1 -0.00358 0.01521 -0.00104
O2 0.00460 0.02543 -0.01411
O3 0.00538 0.00422 -0.00376
O4 -0.00470 0.00283 0.00133
O5 -0.02753 0.02789 0.00754
O6 0.00573 0.01741 -0.01096
O7 0.00072 0.00328 0.00187
O8 0.00124 0.00112 0.00094
O9 -0.00085 0.01609 0.00089
O10 -0.00037 0.00497 -0.00313
O11 0.00151 -0.00147 0.00169
O12 -0.00126 0.00149 -0.00083
O13 -0.00115 -0.00065 -0.00198
O14 -0.00052 0.00019 0.00233
O15 -0.00014 0.00276 0.00053
O16 -0.00026 -0.00133 0.00134
O17 0.00082 0.00145 -0.00063
O18 -0.00268 -0.00065 0.00104
Mg1 -0.00273 -0.00950 -0.00542
Mg2 0.01895 -0.14956 0.02376
Mg3 -0.01618 -0.00294 -0.01080
Mg4 -0.00445 -0.00954 -0.00425
Mg5 0.00794 -0.01267 -0.00497
Mg6 0.00221 -0.00907 -0.00191
Mg7 0.00073 -0.00117 0.00016
Mg8 -0.00004 -0.00066 0.00137
Mg9 -0.00100 0.00069 -0.00043
Mg10 -0.00097 0.00082 0.00203
S1 0.00128 0.00276 0.00305
S2 -0.00131 -0.00093 0.00071
S3 -0.00061 -0.00241 -0.00152
S4 0.00050 -0.00674 -0.00132
Sb1 -0.00728 0.00452 0.01287
Sb2 0.00250 0.00591 0.00496
Sb3 -0.00722 0.03744 -0.00754
Sb4 0.03179 0.02216 0.00856
Sb5 -0.00197 0.00571 -0.00422
Sb6 0.00038 0.00536 0.00019
Sb7 -0.00140 0.00099 -0.00035
Sb8 0.00193 -0.00141 0.00204

Mg2 moved by 0.00263 -0.01477 0.00001
O1 0.00431 -0.01381 -0.00024
O2 -0.00539 -0.02439 0.01169
O3 -0.00165 -0.00108 0.00368
O4 0.00352 -0.00371 -0.00199
O5 0.02594 -0.02397 -0.00835
O6 -0.00349 -0.02084 0.01273
O7 0.00180 -0.00145 -0.00055
O8 -0.00409 -0.00204 -0.00336
O9 -0.00006 -0.01404 -0.00080
O10 0.00319 -0.00406 0.00551
O11 -0.00056 -0.00056 -0.00165
O12 -0.00125 0.00031 0.00079
O13 -0.00139 -0.00117 0.00070
O14 -0.00027 -0.00155 -0.00111
O15 0.00133 -0.00189 0.00011
O16 -0.00053 -0.00116 0.00073
O17 0.00105 -0.00094 0.00173
O18 -0.00105 -0.00251 -0.00094
Mg1 0.00270 0.00956 0.00534
Mg2 -0.01752 0.14451 -0.02514
Mg3 0.01680 -0.00671 0.00835
Mg4 0.00339 0.00801 0.00443
Mg5 -0.00842 0.00945 0.00411
Mg6 -0.00228 0.00909 0.00196
Mg7 0.00032 0.00277 -0.00032
Mg8 0.00059 0.00396 -0.00059
Mg9 0.00043 0.00379 0.00012
Mg10 0.00015 0.00872 0.00042
S1 -0.00033 -0.00046 0.00051
S2 0.00189 0.01165 0.00151
S3 0.00014 -0.00045 -0.00229
S4 -0.00104 -0.00398 -0.00089
Sb1 0.00534 -0.01065 -0.01588
Sb2 -0.00400 -0.00393 -0.00183
Sb3 0.00591 -0.03329 0.00674
Sb4 -0.02773 -0.02256 -0.00431
Sb5 0.00346 -0.00757 0.00098
Sb6 0.00147 0.00081 0.00288
Sb7 -0.00223 -0.00046 -0.00386
Sb8 -0.00048 -0.00337 -0.00094

Mg2 moved by -0.00432 -0.00296 0.01406
O1 -0.00413 -0.00847 0.01934
O2 -0.01273 -0.01577 0.03353
O3 0.00462 0.00244 -0.00120
O4 0.00411 -0.00100 0.00383
O5 -0.01972 0.00995 0.01866
O6 -0.01477 -0.00728 0.03124
O7 0.00511 0.00328 0.00704
O8 -0.00409 0.00177 -0.00242
O9 -0.00428 -0.00567 0.01848
O10 0.00283 -0.00167 -0.00647
O11 -0.00150 0.00119 -0.00181
O12 -0.00133 -0.00042 -0.00252
O13 -0.00034 -0.00142 -0.00407
O14 0.00008 0.00130 -0.00355
O15 0.00362 -0.00123 -0.00481
O16 -0.00044 -0.00108 -0.00151
O17 0.00068 -0.00105 -0.00075
O18 0.00005 -0.00005 -0.00225
Mg1 0.00965 -0.00165 0.01988
Mg2 0.06375 0.05608 -0.14567
Mg3 0.00663 -0.00817 -0.00888
Mg4 -0.00033 -0.00232 -0.00426
Mg5 -0.02202 -0.00991 0.01478
Mg6 -0.01389 -0.00087 0.00935
Mg7 -0.00038 -0.00055 0.00421
Mg8 -0.00030 0.00143 0.00312
Mg9 0.00048 0.00263 0.00165
Mg10 0.00451 0.00608 0.01456
S1 -0.00386 -0.00517 0.01353
S2 0.00301 0.00479 0.00528
S3 0.00009 -0.00054 -0.00391
S4 -0.00282 -0.00487 -0.00319
Sb1 -0.00939 0.00290 0.00788
Sb2 0.00041 0.00761 -0.00632
Sb3 0.01420 -0.01397 -0.01491
Sb4 -0.00951 -0.00404 -0.02007
Sb5 0.00330 -0.00543 0.00353
Sb6 0.00050 0.00089 0.00385
Sb7 -0.00405 0.00085 0.00116
Sb8 0.00225 -0.00058 0.00368

Mg2 moved by 0.00432 0.00296 -0.01406
O1 0.00509 0.00990 -0.02038
O2 0.01252 0.01809 -0.03655
O3 -0.00089 0.00069 0.00114
O4 -0.00531 0.00011 -0.00448
O5 0.01957 -0.00667 -0.02040
O6 0.01687 0.00293 -0.02871
O7 -0.00253 -0.00144 -0.00571
O8 0.00125 -0.00268 0.00003
O9 0.00298 0.00756 -0.01877
O10 0.00007 0.00250 0.00878
O11 0.00247 -0.00324 0.00183
O12 -0.00118 0.00222 0.00246
O13 -0.00219 -0.00042 0.00276
O14 -0.00087 -0.00265 0.00477
O15 -0.00250 0.00213 0.00552
O16 -0.00035 -0.00141 0.00358
O17 0.00118 0.00158 0.00182
O18 -0.00375 -0.00309 0.00235
Mg1 -0.00944 0.00157 -0.01953
Mg2 -0.06324 -0.06124 0.14505
Mg3 -0.00570 -0.00146 0.00659
Mg4 -0.00078 0.00075 0.00440
Mg5 0.02100 0.00642 -0.01528
Mg6 0.01420 0.00096 -0.00950
Mg7 0.00142 0.00215 -0.00435
Mg8 0.00084 0.00186 -0.00234
Mg9 -0.00105 0.00184 -0.00196
Mg10 -0.00551 0.00342 -0.01241
S1 0.00445 0.00799 -0.00983
S2 -0.00245 0.00593 -0.00305
S3 -0.00056 -0.00232 0.00010
S4 0.00227 -0.00585 0.00097
Sb1 0.00742 -0.00892 -0.01100
Sb2 -0.00182 -0.00568 0.00948
Sb3 -0.01565 0.01876 0.01373
Sb4 0.01297 0.00339 0.02434
Sb5 -0.00181 0.00360 -0.00672
Sb6 0.00133 0.00526 -0.00079
Sb7 0.00047 -0.00037 -0.00536
Sb8 -0.00079 -0.00419 -0.00257

Mg3 moved by 0.01500 0.00001 0.00000
O1 -0.00602 -0.00251 0.00292
O2 -0.01889 -0.00415 -0.00473
O3 0.00796 0.00311 0.00266
O4 0.05193 0.01066 -0.00805
O5 0.03222 -0.00544 0.02584
O6 -0.00102 0.00197 -0.00045
O7 0.00624 -0.00391 -0.00122
O8 -0.00081 -0.00112 -0.00014
O9 0.01761 0.00798 0.00012
O10 -0.00019 0.00209 -0.00220
O11 0.01689 0.00110 -0.01561
O12 -0.00015 0.00059 0.00095
O13 -0.00275 -0.00018 0.00101
O14 -0.00056 0.00037 -0.00058
O15 -0.00210 0.00106 0.00058
O16 0.00007 -0.00015 0.00344
O17 -0.00108 -0.00621 -0.00665
O18 -0.00163 -0.00093 0.00020
Mg1 0.00123 0.00015 -0.00082
Mg2 0.02396 -0.01499 0.01146
Mg3 -0.15824 -0.00314 -0.00073
Mg4 0.00275 0.00851 -0.00928
Mg5 -0.00222 -0.00487 0.00171
Mg6 0.01466 0.00353 0.00791
Mg7 0.00165 0.00018 0.00065
Mg8 -0.00016 0.00137 -0.00110
Mg9 -0.00472 0.00088 0.00355
Mg10 0.00419 0.00004 -0.00834
S1 -0.00098 -0.00038 0.00198
S2 0.00452 0.00350 0.00253
S3 0.00016 0.00179 -0.00538
S4 0.00135 -0.00566 0.00062
Sb1 -0.00742 -0.00217 0.00524
Sb2 -0.01315 0.00014 0.00472
Sb3 0.00002 0.00291 -0.00132
Sb4 0.02683 -0.00648 -0.00228
Sb5 0.00883 0.01013 -0.01033
Sb6 0.00062 0.00286 0.00007
Sb7 0.00095 0.00065 -0.00004
Sb8 -0.00252 -0.00326 0.00110

Mg3 moved by -0.01500 -0.00001 0.00000
O1 0.00678 0.00389 -0.00414
O2 0.01670 0.00358 0.00360
O3 -0.00427 0.00005 -0.00280
O4 -0.06015 -0.01205 0.00924
O5 -0.03097 0.00778 -0.02618
O6 0.00356 -0.00377 0.00051
O7 -0.00376 0.00573 0.00253
O8 -0.00202 0.00021 -0.00227
O9 -0.01808 -0.00655 -0.00027
O10 0.00304 -0.00120 0.00467
O11 -0.01599 -0.00300 0.01515
O12 -0.00238 0.00123 -0.00102
O13 0.00025 -0.00163 -0.00233
O14 -0.00022 -0.00174 0.00181
O15 0.00329 -0.00017 0.00008
O16 -0.00086 -0.00237 -0.00139
O17 0.00296 0.00681 0.00782
O18 -0.00210 -0.00224 -0.00010
Mg1 -0.00125 -0.00015 0.00083
Mg2 -0.02305 0.01012 -0.01085
Mg3 0.16558 -0.00471 -0.00483
Mg4 -0.00381 -0.01018 0.00952
Mg5 0.00166 0.00162 -0.00254
Mg6 -0.01486 -0.00363 -0.00802
Mg7 -0.00062 0.00142 -0.00083
Mg8 0.00072 0.00192 0.00190
Mg9 0.00423 0.00360 -0.00381
Mg10 -0.00509 0.00947 0.01065
S1 0.00147 0.00329 0.00181
S2 -0.00396 0.00711 -0.00035
S3 -0.00064 -0.00472 0.00165
S4 -0.00189 -0.00506 -0.00284
Sb1 0.00563 -0.00404 -0.00842
Sb2 0.01179 0.00189 -0.00147
Sb3 -0.00153 0.00186 0.00021
Sb4 -0.02331 0.00593 0.00662
Sb5 -0.00750 -0.01199 0.00702
Sb6 0.00123 0.00332 0.00299
Sb7 -0.00459 -0.00013 -0.00417
Sb8 0.00401 -0.00151 0.00000

Mg3 moved by -0.00263 0.01477 -0.00001
O1 0.00135 0.00086 -0.00101
O2 0.00088 0.00239 -0.00020
O3 0.00060 0.00225 0.00113
O4 -0.00680 0.01011 0.00058
O5 -0.00844 0.01360 -0.00774
O6 0.00186 -0.00647 -0.00088
O7 -0.00002 -0.01010 0.00406
O8 -0.00273 -0.00110 -0.00127
O9 -0.00695 0.00042 -0.00095
O10 0.00186 0.00025 0.00251
O11 0.00063 0.01201 -0.00878
O12 -0.00145 0.00085 0.00047
O13 -0.00082 -0.00052 0.00201
O14 -0.00022 0.00032 -0.00044
O15 0.00041 0.00122 -0.00022
O16 -0.00023 -0.00035 0.00062
O17 -0.00304 -0.00258 -0.00303
O18 -0.00210 -0.00175 0.00069
Mg1 -0.00005 -0.00001 0.00052
Mg2 -0.01704 -0.00044 -0.00946
Mg3 0.02862 -0.07080 0.01738
Mg4 0.00615 -0.00187 -0.00236
Mg5 -0.00303 0.00060 -0.00658
Mg6 0.00040 -0.00255 -0.00124
Mg7 0.00080 -0.00061 -0.00061
Mg8 0.00034 0.00153 -0.00056
Mg9 -0.00094 -0.00172 -0.00071
Mg10 -0.00585 0.00262 0.01258
S1 -0.00067 -0.00137 0.00329
S2 -0.00117 0.00773 0.00505
S3 0.00019 -0.00288 0.00002
S4 0.00030 -0.00783 -0.00160
Sb1 0.00151 -0.00526 -0.00015
Sb2 0.00041 0.04594 -0.00008
Sb3 0.00903 0.00786 0.00364
Sb4 -0.00417 -0.00043 0.00366
Sb5 0.00706 0.00415 -0.01112
Sb6 0.00159 0.00416 0.00146
Sb7 -0.00061 0.00108 -0.00026
Sb8 0.00231 -0.00132 -0.00042

Mg3 moved by 0.00263 -0.01477 0.00001
O1 -0.00060 0.00046 -0.00016
O2 -0.00278 -0.00291 -0.00091
O3 0.00310 0.00087 -0.00119
O4 0.00597 -0.01095 -0.00127
O5 0.00901 -0.01091 0.00531
O6 0.00063 0.00461 0.00091
O7 0.00264 0.01206 -0.00284
O8 -0.00011 0.00016 -0.00115
O9 0.00751 -0.00096 0.00035
O10 0.00098 0.00064 -0.00005
O11 0.00029 -0.01424 0.00907
O12 -0.00107 0.00096 -0.00053
O13 -0.00169 -0.00129 -0.00332
O14 -0.00056 -0.00168 0.00166
O15 0.00078 -0.00035 0.00085
O16 -0.00056 -0.00216 0.00143
O17 0.00495 0.00306 0.00412
O18 -0.00163 -0.00142 -0.00061
Mg1 0.00005 0.00005 -0.00051
Mg2 0.01777 -0.00389 0.00985
Mg3 -0.02978 0.06301 -0.01915
Mg4 -0.00724 0.00042 0.00252
Mg5 0.00250 -0.00381 0.00589
Mg6 -0.00033 0.00262 0.00131
Mg7 0.00023 0.00222 0.00044
Mg8 0.00022 0.00178 0.00135
Mg9 0.00041 0.00622 0.00049
Mg10 0.00505 0.00701 -0.01026
S1 0.00112 0.00419 0.00054
S2 0.00156 0.00417 -0.00262
S3 -0.00064 0.00003 -0.00379
S4 -0.00087 -0.00287 -0.00061
Sb1 -0.00334 -0.00103 -0.00306
Sb2 -0.00188 -0.04459 0.00310
Sb3 -0.01034 -0.00300 -0.00469
Sb4 0.00784 -0.00024 0.00048
Sb5 -0.00557 -0.00620 0.00788
Sb6 0.00024 0.00200 0.00163
Sb7 -0.00302 -0.00058 -0.00394
Sb8 -0.00086 -0.00346 0.00149

Mg3 moved by -0.00432 -0.00296 0.01406
O1 0.00010 0.00204 -0.00132
O2 0.00753 0.00098 0.00720
O3 0.00449 0.00344 -0.00884
O4 -0.02713 -0.00841 0.01746
O5 0.02247 -0.00718 0.04609
O6 -0.00014 0.00230 0.00035
O7 0.00078 0.01314 0.00400
O8 -0.00154 0.00180 -0.00417
O9 -0.00671 -0.00598 0.01563
O10 -0.00169 0.00334 -0.00602
O11 -0.01133 -0.00720 0.05960
O12 -0.00207 0.00127 -0.00438
O13 0.00225 -0.00049 -0.00939
O14 -0.00080 0.00053 -0.00171
O15 0.00200 -0.00045 0.00041
O16 0.00033 -0.00451 -0.00623
O17 -0.00432 -0.00539 -0.00053
O18 -0.00086 0.00004 -0.00287
Mg1 0.00167 -0.00142 0.00376
Mg2 0.00602 -0.00584 -0.00780
Mg3 0.04702 0.02512 -0.17691
Mg4 -0.01104 -0.00975 0.00612
Mg5 0.00150 -0.00985 0.00754
Mg6 0.00042 0.00005 -0.00740
Mg7 -0.00089 0.00101 0.00385
Mg8 -0.00110 0.00021 0.00777
Mg9 0.00689 0.00524 0.01427
Mg10 -0.00966 0.01596 0.00801
S1 0.00070 0.00240 0.00438
S2 0.00164 0.00526 0.00518
S3 -0.00197 0.00002 -0.00321
S4 -0.00317 -0.00240 -0.00267
Sb1 0.00209 0.00244 0.02407
Sb2 0.00421 -0.00071 -0.01114
Sb3 -0.00143 0.00246 -0.00198
Sb4 -0.00994 0.00442 0.00165
Sb5 -0.01777 -0.02407 0.00761
Sb6 0.00003 0.00211 0.00687
Sb7 -0.00134 0.00051 0.00009
Sb8 0.00276 -0.00242 0.00464

Mg3 moved by 0.00432 0.00296 -0.01406
O1 0.00068 -0.00071 0.00014
O2 -0.00948 -0.00150 -0.00835
O3 -0.00079 -0.00030 0.00860
O4 0.02431 0.00752 -0.01799
O5 -0.01950 0.00955 -0.04517
O6 0.00265 -0.00409 -0.00028
O7 0.00176 -0.01113 -0.00263
O8 -0.00126 -0.00270 0.00178
O9 0.00574 0.00807 -0.01570
O10 0.00450 -0.00244 0.00848
O11 0.01476 0.00688 -0.06643
O12 -0.00043 0.00054 0.00433
O13 -0.00474 -0.00131 0.00805
O14 0.00002 -0.00188 0.00292
O15 -0.00083 0.00133 0.00022
O16 -0.00113 0.00202 0.00833
O17 0.00624 0.00594 0.00158
O18 -0.00287 -0.00318 0.00297
Mg1 -0.00168 0.00143 -0.00378
Mg2 -0.00558 0.00145 0.00802
Mg3 -0.04956 -0.03643 0.17876
Mg4 0.00978 0.00805 -0.00592
Mg5 -0.00197 0.00648 -0.00825
Mg6 -0.00036 -0.00003 0.00747
Mg7 0.00194 0.00058 -0.00402
Mg8 0.00164 0.00306 -0.00696
Mg9 -0.00753 -0.00079 -0.01477
Mg10 0.00895 -0.00655 -0.00572
S1 -0.00022 0.00045 -0.00059
S2 -0.00107 0.00529 -0.00303
S3 0.00153 -0.00289 -0.00059
S4 0.00264 -0.00835 0.00046
Sb1 -0.00367 -0.00850 -0.02691
Sb2 -0.00559 0.00273 0.01424
Sb3 -0.00005 0.00229 0.00085
Sb4 0.01355 -0.00496 0.00249
Sb5 0.01940 0.02236 -0.01099
Sb6 0.00180 0.00405 -0.00382
Sb7 -0.00228 0.00001 -0.00428
Sb8 -0.00132 -0.00235 -0.00355

Mg4 moved by 0.01500 0.00001 0.00000
O1 0.02893 -0.00095 -0.00831
O2 -0.00239 0.00134 -0.00591
O3 0.01311 -0.00087 0.00191
O4 0.02001 -0.00365 -0.00476
O5 -0.00820 -0.00109 -0.00025
O6 -0.00671 -0.00270 0.00038
O7 0.06136 -0.02917 -0.00353
O8 0.01796 0.00172 -0.01173
O9 -0.00660 -0.00131 0.00375
O10 -0.00422 0.00249 -0.00047
O11 -0.00043 -0.00245 0.00064
O12 -0.00112 0.00200 0.00238
O13 -0.00118 -0.00092 -0.00425
O14 -0.00113 -0.00046 0.00117
O15 0.00067 0.00064 -0.00105
O16 0.00054 -0.00160 0.00350
O17 0.00229 -0.00009 0.00093
O18 0.00056 0.00278 -0.00420
Mg1 0.01240 0.00243 -0.01385
Mg2 0.01831 -0.00295 0.00576
Mg3 0.00370 0.00266 -0.00981
Mg4 -0.18450 0.05551 0.02342
Mg5 0.03007 -0.00850 0.01284
Mg6 -0.00263 -0.00214 0.00453
Mg7 0.00130 0.00017 0.00147
Mg8 -0.00692 -0.00126 0.00449
Mg9 0.00001 0.00249 -0.00098
Mg10 0.00072 0.00527 0.00012
S1 0.00261 -0.00311 0.00127
S2 -0.00463 0.00671 0.00021
S3 -0.00026 -0.00084 -0.00164
S4 -0.00166 -0.00478 -0.00005
Sb1 0.01185 0.00285 0.00161
Sb2 0.00818 -0.00926 -0.01762
Sb3 0.01036 0.01392 -0.00185
Sb4 -0.00696 -0.02369 0.01827
Sb5 0.00259 -0.00040 0.00123
Sb6 -0.00716 0.00219 0.00242
Sb7 -0.00259 0.00007 -0.00127
Sb8 0.00176 -0.00307 -0.00075

Mg4 moved by -0.01500 -0.00001 0.00000
O1 -0.03107 0.00435 0.00778
O2 0.00049 -0.00191 0.00485
O3 -0.00869 0.00463 -0.00133
O4 -0.02122 0.00266 0.00424
O5 0.00890 0.00347 -0.00187
O6 0.00926 0.00097 -0.00033
O7 -0.05481 0.02764 0.00336
O8 -0.02071 -0.00276 0.00951
O9 0.00566 0.00337 -0.00373
O10 0.00707 -0.00161 0.00285
O11 0.00138 0.00041 -0.00063
O12 -0.00140 -0.00018 -0.00244
O13 -0.00136 -0.00091 0.00295
O14 0.00034 -0.00090 0.00004
O15 0.00051 0.00024 0.00169
O16 -0.00131 -0.00090 -0.00139
O17 -0.00040 0.00061 0.00014
O18 -0.00426 -0.00589 0.00425
Mg1 -0.01254 -0.00243 0.01412
Mg2 -0.01798 -0.00145 -0.00556
Mg3 -0.00286 -0.01210 0.00730
Mg4 0.18136 -0.05585 -0.02359
Mg5 -0.02998 0.00501 -0.01329
Mg6 0.00269 0.00214 -0.00451
Mg7 -0.00026 0.00143 -0.00162
Mg8 0.00741 0.00453 -0.00382
Mg9 -0.00058 0.00198 0.00066
Mg10 -0.00155 0.00429 0.00224
S1 -0.00231 0.00587 0.00241
S2 0.00520 0.00398 0.00200
S3 -0.00021 -0.00202 -0.00216
S4 0.00111 -0.00594 -0.00215
Sb1 -0.01367 -0.00890 -0.00453
Sb2 -0.00960 0.01103 0.02080
Sb3 -0.01181 -0.00933 0.00071
Sb4 0.01080 0.02319 -0.01405
Sb5 -0.00112 -0.00147 -0.00443
Sb6 0.00889 0.00402 0.00057
Sb7 -0.00103 0.00045 -0.00292
Sb8 -0.00032 -0.00170 0.00185

Mg4 moved by -0.00263 0.01477 -0.00001
O1 -0.01363 0.01891 0.00409
O2 0.00560 0.00113 0.00787
O3 -0.00126 0.01372 0.00214
O4 -0.00060 0.01409 -0.00390
O5 0.00002 0.00261 0.00152
O6 0.00266 0.00254 0.00117
O7 -0.04218 0.03777 0.00423
O8 0.00121 0.01874 -0.01429
O9 0.00327 0.00695 -0.00254
O10 -0.00086 0.00285 -0.00181
O11 -0.00028 -0.00075 0.00078
O12 -0.00158 0.00291 -0.00238
O13 -0.00095 -0.00032 -0.00289
O14 -0.00118 0.00009 0.00140
O15 0.00095 0.00167 0.00108
O16 -0.00031 -0.00115 0.00536
O17 0.00035 0.00275 0.00204
O18 0.00132 0.00083 0.00350
Mg1 0.00072 -0.01162 0.00500
Mg2 -0.00691 -0.01161 -0.00567
Mg3 0.00905 -0.00559 -0.00612
Mg4 0.08578 -0.16312 0.02282
Mg5 -0.01116 -0.01195 -0.00696
Mg6 -0.00286 -0.00564 -0.00886
Mg7 -0.00023 -0.00197 0.00017
Mg8 -0.00046 -0.00849 0.00379
Mg9 0.00064 0.00039 -0.00151
Mg10 -0.00123 0.00317 0.00109
S1 -0.00237 0.00483 0.00165
S2 0.00002 0.00068 0.00134
S3 -0.00097 -0.00344 -0.00075
S4 0.00041 -0.00714 -0.00166
Sb1 0.00795 0.00530 0.00075
Sb2 -0.01184 0.00793 0.01847
Sb3 0.00898 0.01067 -0.00128
Sb4 -0.02349 0.05252 -0.01667
Sb5 -0.00153 0.00251 -0.00202
Sb6 -0.00328 0.01600 -0.01245
Sb7 -0.00225 0.00104 -0.00167
Sb8 0.00248 0.00021 0.00318

Mg4 moved by 0.00263 -0.01477 0.00001
O1 0.01258 -0.01635 -0.00494
O2 -0.00746 -0.00165 -0.00892
O3 0.00533 -0.01019 -0.00186
O4 -0.00040 -0.01371 0.00203
O5 0.00077 -0.00013 -0.00361
O6 -0.00015 -0.00434 -0.00112
O7 0.04823 -0.03784 -0.00407
O8 -0.00440 -0.02017 0.01286
O9 -0.00420 -0.00491 0.00253
O10 0.00370 -0.00195 0.00422
O11 0.00121 -0.00129 -0.00077
O12 -0.00093 -0.00109 0.00232
O13 -0.00159 -0.00151 0.00160
O14 0.00039 -0.00145 -0.00018
O15 0.00022 -0.00079 -0.00043
O16 -0.00046 -0.00136 -0.00325
O17 0.00154 -0.00221 -0.00095
O18 -0.00504 -0.00399 -0.00342
Mg1 -0.00066 0.01158 -0.00504
Mg2 0.00748 0.00711 0.00600
Mg3 -0.00820 -0.00399 0.00374
Mg4 -0.08805 0.16023 -0.02149
Mg5 0.01056 0.00877 0.00614
Mg6 0.00288 0.00561 0.00885
Mg7 0.00128 0.00358 -0.00033
Mg8 0.00101 0.01175 -0.00312
Mg9 -0.00121 0.00408 0.00120
Mg10 0.00039 0.00639 0.00128
S1 0.00280 -0.00208 0.00207
S2 0.00053 0.01000 0.00087
S3 0.00050 0.00058 -0.00305
S4 -0.00096 -0.00358 -0.00055
Sb1 -0.00977 -0.01144 -0.00376
Sb2 0.01048 -0.00606 -0.01530
Sb3 -0.01051 -0.00592 0.00016
Sb4 0.02643 -0.05191 0.02040
Sb5 0.00301 -0.00438 -0.00119
Sb6 0.00505 -0.00989 0.01569
Sb7 -0.00137 -0.00052 -0.00252
Sb8 -0.00104 -0.00498 -0.00208

Mg4 moved by -0.00432 -0.00296 0.01406
O1 -0.01240 -0.00473 0.01825
O2 -0.00577 0.00083 -0.00001
O3 -0.00340 -0.00346 0.01614
O4 -0.01445 -0.00084 0.02133
O5 0.00226 0.00343 0.00589
O6 0.00351 0.00232 0.00456
O7 -0.02125 0.01128 0.01620
O8 -0.01903 -0.01480 0.04238
O9 0.00116 0.00150 -0.00168
O10 -0.00023 -0.00003 0.00096
O11 0.00127 -0.00067 -0.00313
O12 0.00212 -0.00324 -0.00480
O13 -0.00176 -0.00252 -0.00468
O14 0.00125 0.00109 -0.00273
O15 -0.00002 0.00040 -0.00248
O16 -0.00057 -0.00086 -0.00734
O17 0.00047 -0.00138 -0.00507
O18 -0.00813 -0.00158 -0.00188
Mg1 -0.01709 0.00246 0.00680
Mg2 0.00044 -0.00345 -0.00412
Mg3 -0.01111 -0.01082 0.00502
Mg4 0.06365 0.03916 -0.14899
Mg5 0.00505 -0.00238 -0.01003
Mg6 0.00612 -0.00204 0.01410
Mg7 0.00187 0.00206 0.00268
Mg8 0.00660 0.00751 0.02333
Mg9 -0.00216 0.00248 0.00417
Mg10 0.00007 0.00457 0.00563
S1 -0.00225 -0.00354 0.01219
S2 0.00328 0.00347 0.00329
S3 0.00091 0.00032 -0.00557
S4 -0.00114 -0.00455 -0.00419
Sb1 0.00337 -0.00154 -0.00719
Sb2 -0.01115 0.01097 0.01380
Sb3 -0.00542 -0.00236 -0.01382
Sb4 0.02437 -0.01466 -0.01302
Sb5 0.00118 -0.00155 0.00271
Sb6 0.01065 -0.01143 0.01498
Sb7 -0.00067 -0.00045 0.00232
Sb8 -0.00160 -0.00096 0.00399

Mg4 moved by 0.00432 0.00296 -0.01406
O1 0.01305 0.00618 -0.01949
O2 0.00391 -0.00137 -0.00109
O3 0.00726 0.00678 -0.01606
O4 0.01374 0.00217 -0.02424
O5 -0.00150 -0.00094 -0.00800
O6 -0.00097 -0.00413 -0.00447
O7 0.02409 -0.00982 -0.01477
O8 0.01452 0.01080 -0.04038
O9 -0.00210 0.00056 0.00166
O10 0.00309 0.00092 0.00146
O11 -0.00034 -0.00137 0.00313
O12 -0.00459 0.00500 0.00469
O13 -0.00079 0.00067 0.00338
O14 -0.00203 -0.00245 0.00395
O15 0.00121 0.00048 0.00311
O16 -0.00020 -0.00162 0.00943
O17 0.00142 0.00192 0.00619
O18 0.00435 -0.00156 0.00196
Mg1 0.01677 -0.00244 -0.00667
Mg2 0.00019 -0.00103 0.00446
Mg3 0.01207 0.00140 -0.00747
Mg4 -0.06364 -0.03962 0.14627
Mg5 -0.00575 -0.00086 0.00914
Mg6 -0.00623 0.00213 -0.01427
Mg7 -0.00082 -0.00045 -0.00284
Mg8 -0.00588 -0.00411 -0.02207
Mg9 0.00158 0.00200 -0.00447
Mg10 -0.00090 0.00499 -0.00323
S1 0.00267 0.00636 -0.00858
S2 -0.00271 0.00723 -0.00109
S3 -0.00137 -0.00318 0.00175
S4 0.00059 -0.00616 0.00196
Sb1 -0.00527 -0.00465 0.00416
Sb2 0.00978 -0.00926 -0.01058
Sb3 0.00401 0.00714 0.01269
Sb4 -0.02074 0.01399 0.01744
Sb5 0.00030 -0.00032 -0.00589
Sb6 -0.00884 0.01743 -0.01179
Sb7 -0.00297 0.00095 -0.00651
Sb8 0.00302 -0.00378 -0.00288

Mg5 moved by 0.01500 0.00001 0.00000
O1 -0.00569 -0.00272 -0.00027
O2 -0.00180 -0.00139 0.00003
O3 0.01079 0.02339 0.00439
O4 -0.00332 0.00260 -0.00166
O5 0.01261 -0.00697 0.00020
O6 0.07313 -0.01457 -0.01614
O7 0.04747 0.01454 0.03292
O8 -0.01251 -0.00138 -0.00130
O9 0.00488 0.00311 0.00114
O10 0.01570 -0.01008 -0.00109
O11 0.00019 -0.00048 0.00109
O12 -0.00410 0.00082 0.00005
O13 0.00003 0.00047 0.00237
O14 -0.00139 0.00190 -0.00524
O15 0.00245 -0.00021 0.00163
O16 -0.00229 -0.00043 0.00400
O17 -0.00015 0.00018 -0.00016
O18 0.01903 0.01003 -0.02364
Mg1 0.02643 0.00552 0.01176
Mg2 0.01090 0.00800 -0.01756
Mg3 -0.00151 -0.00794 -0.00059
Mg4 0.02918 -0.00639 0.01367
Mg5 -0.21720 -0.01889 0.00442
Mg6 0.00051 0.00116 -0.00037
Mg7 -0.00667 -0.00123 0.00389
Mg8 0.00980 -0.00141 -0.01101
Mg9 0.00169 0.00227 -0.00014
Mg10 -0.00085 0.00476 -0.00041
S1 -0.00438 0.00034 0.00563
S2 0.00452 0.00553 0.00452
S3 -0.00063 -0.00242 -0.00233
S4 -0.00021 -0.00609 -0.00133
Sb1 -0.02948 -0.00467 -0.00182
Sb2 -0.00914 0.00542 0.01133
Sb3 0.01280 -0.01244 -0.00984
Sb4 0.00499 -0.00081 0.00192
Sb5 0.00061 -0.00113 -0.00394
Sb6 0.01362 0.01326 -0.00766
Sb7 -0.00393 -0.00110 -0.00068
Sb8 0.00391 -0.00056 0.00225

Mg5 moved by -0.01500 -0.00001 0.00000
O1 0.00644 0.00401 -0.00092
O2 -0.00008 0.00085 -0.00110
O3 -0.00786 -0.01985 -0.00439
O4 0.00214 -0.00349 0.00105
O5 -0.01170 0.00954 -0.00229
O6 -0.06380 0.01028 0.01408
O7 -0.04619 -0.01380 -0.03427
O8 0.00978 0.00058 -0.00118
O9 -0.00581 -0.00107 -0.00113
O10 -0.01246 0.01128 0.00379
O11 0.00075 -0.00155 -0.00109
O12 0.00160 0.00097 -0.00013
O13 -0.00257 -0.00229 -0.00367
O14 0.00062 -0.00322 0.00636
O15 -0.00125 0.00109 -0.00099
O16 0.00145 -0.00206 -0.00192
O17 0.00203 0.00035 0.00123
O18 -0.02276 -0.01363 0.02449
Mg1 -0.02593 -0.00538 -0.01149
Mg2 -0.01025 -0.01235 0.01758
Mg3 0.00237 -0.00164 -0.00176
Mg4 -0.03087 0.00498 -0.01391
Mg5 0.21123 0.01897 -0.00121
Mg6 -0.00052 -0.00116 0.00036
Mg7 0.00765 0.00282 -0.00416
Mg8 -0.00933 0.00478 0.01201
Mg9 -0.00225 0.00221 -0.00015
Mg10 0.00002 0.00479 0.00279
S1 0.00485 0.00252 -0.00183
S2 -0.00396 0.00522 -0.00228
S3 0.00016 -0.00046 -0.00146
S4 -0.00032 -0.00464 -0.00089
Sb1 0.02769 -0.00196 -0.00136
Sb2 0.00762 -0.00352 -0.00810
Sb3 -0.01410 0.01715 0.00866
Sb4 -0.00137 0.00032 0.00225
Sb5 0.00086 -0.00074 0.00074
Sb6 -0.01170 -0.00730 0.01092
Sb7 0.00028 0.00159 -0.00349
Sb8 -0.00249 -0.00420 -0.00116

Mg5 moved by -0.00263 0.01477 -0.00001
O1 0.00080 0.00322 0.00116
O2 -0.00232 -0.00005 0.00142
O3 0.00897 -0.00169 -0.00498
O4 0.00133 -0.00046 0.00270
O5 -0.00526 -0.01061 0.01021
O6 -0.02567 0.01672 0.00604
O7 0.01024 0.01813 0.01168
O8 -0.00156 0.00403 -0.00194
O9 0.00087 0.00530 0.00038
O10 -0.00496 0.00920 -0.00445
O11 0.00105 -0.00064 0.00032
O12 -0.00142 0.00190 -0.00202
O13 -0.00057 0.00088 -0.00478
O14 0.00107 0.00117 0.00412
O15 0.00092 0.00050 0.00180
O16 -0.00294 -0.00056 0.00474
O17 0.00096 0.00055 0.00125
O18 0.00384 0.02183 -0.02094
Mg1 0.00093 -0.01211 -0.00323
Mg2 0.00836 -0.01338 -0.00422
Mg3 -0.00245 -0.00260 -0.01056
Mg4 -0.01243 -0.01143 -0.00760
Mg5 0.01829 -0.12121 -0.01731
Mg6 -0.00008 -0.00191 -0.00098
Mg7 -0.00108 -0.00950 0.00213
Mg8 -0.00443 -0.00814 0.00889
Mg9 -0.00019 0.00000 -0.00072
Mg10 -0.00061 0.00461 -0.00015
S1 0.00137 0.00147 -0.00015
S2 0.00185 -0.00023 0.00027
S3 -0.00052 -0.00150 -0.00308
S4 -0.00112 -0.00623 -0.00199
Sb1 0.00441 0.07325 0.01651
Sb2 -0.00235 0.00326 0.01326
Sb3 -0.01305 0.01555 0.00599
Sb4 0.00132 0.00443 0.00024
Sb5 -0.00063 0.00051 0.00049
Sb6 0.01551 0.01117 -0.00485
Sb7 -0.00245 0.00374 -0.00436
Sb8 0.00403 0.00085 0.00470

Mg5 moved by 0.00263 -0.01477 0.00001
O1 -0.00002 -0.00185 -0.00237
O2 0.00043 -0.00048 -0.00249
O3 -0.00590 0.00581 0.00505
O4 -0.00248 -0.00041 -0.00332
O5 0.00605 0.01365 -0.01240
O6 0.02958 -0.01860 -0.00637
O7 -0.00758 -0.01590 -0.01023
O8 -0.00129 -0.00493 -0.00045
O9 -0.00179 -0.00322 -0.00041
O10 0.00803 -0.00768 0.00723
O11 -0.00012 -0.00138 -0.00030
O12 -0.00109 -0.00008 0.00196
O13 -0.00197 -0.00269 0.00347
O14 -0.00187 -0.00254 -0.00293
O15 0.00027 0.00038 -0.00115
O16 0.00211 -0.00193 -0.00263
O17 0.00092 -0.00002 -0.00017
O18 -0.00792 -0.02491 0.02159
Mg1 -0.00104 0.01207 0.00317
Mg2 -0.00785 0.00876 0.00459
Mg3 0.00327 -0.00697 0.00809
Mg4 0.01140 0.00966 0.00776
Mg5 -0.01956 0.11352 0.01529
Mg6 0.00008 0.00190 0.00097
Mg7 0.00210 0.01105 -0.00240
Mg8 0.00498 0.01134 -0.00809
Mg9 -0.00038 0.00447 0.00041
Mg10 -0.00023 0.00494 0.00253
S1 -0.00089 0.00138 0.00392
S2 -0.00133 0.01093 0.00200
S3 0.00005 -0.00137 -0.00072
S4 0.00060 -0.00450 -0.00021
Sb1 -0.00610 -0.07738 -0.01903
Sb2 0.00081 -0.00126 -0.01003
Sb3 0.01179 -0.01070 -0.00712
Sb4 0.00229 -0.00493 0.00395
Sb5 0.00210 -0.00238 -0.00370
Sb6 -0.01370 -0.00492 0.00796
Sb7 -0.00118 -0.00321 0.00020
Sb8 -0.00260 -0.00562 -0.00360

Mg5 moved by -0.00432 -0.00296 0.01406
O1 0.00331 0.00092 0.00190
O2 0.00057 0.00133 -0.00299
O3 -0.00108 -0.00955 0.01320
O4 -0.00318 0.00125 -0.00114
O5 -0.00129 0.02470 0.00856
O6 -0.02810 0.00278 0.01985
O7 0.02302 0.01157 0.04076
O8 0.00849 -0.00315 0.00621
O9 0.00018 0.00144 -0.00948
O10 -0.00315 -0.01153 0.01409
O11 0.00120 0.00019 -0.00410
O12 -0.00100 -0.00061 -0.00076
O13 0.00002 -0.00555 -0.00723
O14 -0.00410 0.00132 -0.00321
O15 -0.00033 0.00124 -0.00487
O16 0.00393 -0.00180 -0.00602
O17 -0.00072 0.00052 -0.00439
O18 -0.02986 -0.03356 0.08052
Mg1 0.00083 0.00039 -0.00873
Mg2 -0.02218 -0.01067 0.01460
Mg3 0.00359 -0.00971 0.00778
Mg4 0.00449 -0.00093 -0.00948
Mg5 0.06940 0.01542 -0.19355
Mg6 0.00012 -0.00084 0.00377
Mg7 0.00712 0.00756 0.02313
Mg8 -0.01277 0.01082 0.00725
Mg9 -0.00079 0.00364 0.00294
Mg10 -0.00163 0.00367 0.00865
S1 0.00065 0.00143 0.00036
S2 0.00112 0.00331 0.00023
S3 -0.00011 -0.00090 -0.00482
S4 -0.00100 -0.00521 -0.00400
Sb1 0.00686 -0.00110 -0.03016
Sb2 0.00351 0.01019 0.02254
Sb3 -0.00836 0.00748 0.00034
Sb4 0.00120 -0.00070 0.00120
Sb5 -0.00063 -0.00135 0.00433
Sb6 -0.02221 -0.00908 0.00417
Sb7 0.00069 -0.00292 0.00468
Sb8 0.00220 -0.00200 0.00388

Mg5 moved by 0.00432 0.00296 -0.01406
O1 -0.00255 0.00045 -0.00313
O2 -0.00248 -0.00187 0.00190
O3 0.00475 0.01273 -0.01316
O4 0.00202 -0.00213 0.00049
O5 0.00226 -0.02199 -0.01115
O6 0.03179 -0.00514 -0.01979
O7 -0.02174 -0.01051 -0.04033
O8 -0.01124 0.00223 -0.00856
O9 -0.00107 0.00065 0.00966
O10 0.00602 0.01255 -0.01143
O11 -0.00026 -0.00224 0.00411
O12 -0.00150 0.00242 0.00072
O13 -0.00256 0.00367 0.00589
O14 0.00326 -0.00267 0.00440
O15 0.00151 -0.00035 0.00550
O16 -0.00479 -0.00068 0.00812
O17 0.00261 0.00001 0.00546
O18 0.02260 0.02652 -0.07344
Mg1 -0.00098 -0.00040 0.00866
Mg2 0.02330 0.00640 -0.01455
Mg3 -0.00280 0.00027 -0.01023
Mg4 -0.00537 -0.00070 0.00971
Mg5 -0.06660 -0.01360 0.18633
Mg6 -0.00012 0.00084 -0.00376
Mg7 -0.00594 -0.00586 -0.02283
Mg8 0.01310 -0.00740 -0.00637
Mg9 0.00022 0.00084 -0.00324
Mg10 0.00081 0.00589 -0.00631
S1 -0.00019 0.00145 0.00340
S2 -0.00058 0.00740 0.00196
S3 -0.00037 -0.00197 0.00102
S4 0.00047 -0.00550 0.00180
Sb1 -0.00874 -0.00554 0.02711
Sb2 -0.00521 -0.00855 -0.01946
Sb3 0.00693 -0.00268 -0.00139
Sb4 0.00244 0.00020 0.00301
Sb5 0.00210 -0.00050 -0.00749
Sb6 0.02395 0.01513 -0.00100
Sb7 -0.00431 0.00341 -0.00883
Sb8 -0.00078 -0.00278 -0.00279

Mg6 moved by 0.01500 0.00001 0.00000
O1 0.00406 -0.00041 0.00210
O2 0.05052 -0.01505 -0.02019
O3 0.00127 0.00125 -0.00153
O4 0.03567 -0.00136 0.01473
O5 -0.00223 0.00162 -0.00015
O6 0.00065 -0.00129 0.00037
O7 0.00081 0.00196 -0.00006
O8 -0.00116 -0.00057 -0.00088
O9 -0.00675 -0.00067 0.00013
O10 0.00167 0.00034 0.00152
O11 -0.00586 -0.00277 0.00016
O12 -0.00185 0.00050 0.00032
O13 -0.00174 0.00012 -0.00134
O14 0.00327 -0.00177 0.00335
O15 0.03593 -0.00094 0.01381
O16 -0.00301 -0.00086 0.00193
O17 0.05533 -0.01673 -0.02152
O18 -0.00245 -0.00190 -0.00144
Mg1 0.00053 0.00039 -0.00134
Mg2 0.00990 0.00174 -0.01091
Mg3 0.01529 -0.00172 0.00450
Mg4 -0.00320 -0.00417 0.00513
Mg5 0.00024 -0.00163 -0.00010
Mg6 -0.17481 0.04025 0.01932
Mg7 -0.00212 -0.00260 0.00498
Mg8 0.00079 0.00165 0.00067
Mg9 0.00941 0.00623 -0.01145
Mg10 0.01423 0.00773 0.00667
S1 -0.00092 -0.00031 0.00377
S2 -0.00219 0.00586 -0.00057
S3 -0.00137 -0.00330 0.00001
S4 -0.00272 -0.00486 -0.00276
Sb1 -0.00044 -0.00304 -0.00146
Sb2 0.00553 -0.00358 0.00533
Sb3 0.00406 0.00282 -0.00113
Sb4 -0.02327 0.00024 -0.00589
Sb5 0.00699 -0.00534 0.00212
Sb6 0.00141 0.00313 0.00160
Sb7 -0.02695 0.00096 -0.00977
Sb8 0.00548 -0.00192 -0.00003

Mg6 moved by -0.00263 0.01477 -0.00001
O1 0.00061 0.00624 -0.00376
O2 -0.03264 0.02457 0.01889
O3 0.00058 0.00113 -0.00067
O4 -0.00351 0.01251 0.00348
O5 0.00149 0.00101 -0.00233
O6 -0.00097 0.00260 0.00205
O7 0.00235 0.00171 0.00101
O8 -0.00031 0.00028 0.00057
O9 -0.00005 0.00297 0.00012
O10 0.00253 0.00120 0.00299
O11 0.00090 0.00098 0.00012
O12 -0.00352 0.00444 0.00205
O13 -0.00018 -0.00011 -0.00028
O14 -0.00015 0.00491 -0.00258
O15 -0.00214 0.01349 0.00430
O16 0.00071 -0.00148 -0.00029
O17 -0.02879 0.02429 0.01849
O18 -0.00316 -0.00202 -0.00060
Mg1 -0.00183 -0.00412 -0.00054
Mg2 0.00079 -0.01158 -0.00006
Mg3 0.00131 -0.00727 -0.00146
Mg4 -0.00217 -0.00615 -0.00492
Mg5 0.00077 -0.00334 -0.00133
Mg6 0.07026 -0.11282 -0.09655
Mg7 -0.00113 -0.00466 -0.00508
Mg8 0.00133 -0.00006 -0.00056
Mg9 0.00015 -0.00721 -0.00029
Mg10 0.00056 0.00231 0.00094
S1 -0.00261 0.00578 0.00581
S2 -0.00143 0.00239 0.00063
S3 -0.00289 0.00359 0.00165
S4 -0.00201 -0.00836 -0.00158
Sb1 -0.00137 0.00048 -0.00182
Sb2 -0.00687 0.00610 -0.00018
Sb3 0.00693 0.00454 -0.00577
Sb4 0.00330 0.01517 0.03952
Sb5 -0.00546 0.00421 -0.00338
Sb6 0.00048 0.00666 0.00126
Sb7 -0.00031 0.01576 0.03490
Sb8 0.00842 -0.00012 -0.00475

Mg6 moved by -0.00432 -0.00296 0.01406
O1 0.00225 0.00284 -0.00800
O2 -0.03041 0.01281 0.03081
O3 0.00043 0.00243 -0.00359
O4 0.00730 0.00247 0.02822
O5 0.00167 0.00015 -0.00473
O6 0.00387 -0.00224 -0.00308
O7 -0.00117 0.00359 0.00171
O8 -0.00331 0.00138 -0.00616
O9 0.00303 0.00221 0.00374
O10 -0.00046 0.00228 -0.00374
O11 0.00396 0.00019 0.00374
O12 0.00135 -0.00045 -0.00313
O13 -0.00370 0.00176 0.00042
O14 0.00147 0.00156 -0.00675
O15 0.00760 0.00284 0.02780
O16 0.00087 -0.00234 -0.00267
O17 -0.02679 0.01198 0.03099
O18 -0.00329 -0.00072 -0.00351
Mg1 -0.00090 -0.00218 0.00840
Mg2 -0.01467 -0.00555 0.00893
Mg3 0.00288 -0.00514 -0.00806
Mg4 0.00498 -0.00630 0.01341
Mg5 -0.00100 -0.00229 0.00316
Mg6 0.06044 -0.07922 -0.19166
Mg7 0.00589 -0.00467 0.01307
Mg8 -0.00044 0.00099 0.00394
Mg9 -0.01492 -0.00106 0.00845
Mg10 0.00213 0.00443 -0.00567
S1 0.00208 0.00206 -0.00090
S2 0.00333 0.00508 0.00324
S3 0.00171 -0.00054 -0.00484
S4 0.00277 -0.00566 0.00103
Sb1 0.00091 -0.00306 0.00395
Sb2 -0.00253 0.00209 -0.00860
Sb3 -0.00732 0.00198 0.00650
Sb4 -0.00110 0.02793 0.03264
Sb5 -0.00104 0.00018 -0.01176
Sb6 0.00276 0.00309 0.00702
Sb7 -0.00477 0.02782 0.02816
Sb8 -0.00585 -0.00271 0.00753

S1 moved by 0.01500 0.00001 0.00000
O1 -0.00244 -0.00114 -0.00047
O2 -0.00299 -0.00223 -0.00002
O3 0.00284 0.00286 0.00062
O4 0.00282 0.00894 0.00091
O5 0.00136 0.00086 -0.00129
O6 0.01167 -0.00232 -0.01701
O7 0.01803 0.00149 0.00507
O8 -0.00232 -0.00091 0.00160
O9 0.01308 0.00225 0.00254
O10 0.00166 -0.00052 0.00007
O11 0.00067 -0.00076 0.00061
O12 -0.00114 0.00105 -0.00013
O13 -0.00132 -0.00046 0.00001
O14 -0.00025 0.00058 -0.00131
O15 -0.00055 0.00141 -0.00170
O16 -0.00013 -0.00125 0.00125
O17 0.00491 0.00235 -0.00315
O18 -0.00107 -0.00129 -0.00029
Mg1 0.00269 0.00149 0.00232
Mg2 0.00561 -0.00019 -0.00204
Mg3 -0.00081 -0.00591 -0.00131
Mg4 0.00203 -0.00288 -0.00214
Mg5 -0.00490 -0.00132 -0.00130
Mg6 -0.00112 -0.00307 0.00104
Mg7 0.00050 0.00005 0.00097
Mg8 -0.00012 0.00128 0.00034
Mg9 -0.00075 0.00177 -0.00005
Mg10 -0.00004 0.00527 -0.00046
S1 -0.07904 -0.03318 0.05230
S2 0.01009 0.01096 0.00169
S3 -0.00011 -0.00097 -0.00223
S4 0.00128 -0.00532 -0.00121
Sb1 -0.00122 -0.00379 -0.00101
Sb2 -0.01100 0.00057 0.00183
Sb3 0.02867 0.02449 -0.03890
Sb4 0.00365 -0.00112 0.00116
Sb5 0.00178 0.00008 -0.00213
Sb6 0.00048 0.00378 0.00102
Sb7 -0.00278 -0.00054 0.00146
Sb8 0.00029 -0.00238 0.00134

S1 moved by -0.01500 -0.00001 0.00000
O1 0.00323 0.00240 -0.00081
O2 0.00112 0.00158 -0.00108
O3 0.00087 0.00030 -0.00071
O4 -0.00402 -0.00973 -0.00152
O5 -0.00055 0.00164 -0.00077
O6 -0.00921 0.00054 0.01737
O7 -0.01518 0.00038 -0.00357
O8 -0.00053 0.00001 -0.00404
O9 -0.01414 -0.00005 -0.00258
O10 0.00117 0.00143 0.00233
O11 0.00029 -0.00125 -0.00061
O12 -0.00137 0.00075 0.00006
O13 -0.00122 -0.00137 -0.00130
O14 -0.00053 -0.00194 0.00252
O15 0.00170 -0.00055 0.00241
O16 -0.00066 -0.00124 0.00081
O17 -0.00294 -0.00177 0.00415
O18 -0.00266 -0.00187 0.00039
Mg1 -0.00270 -0.00150 -0.00230
Mg2 -0.00551 -0.00381 0.00265
Mg3 0.00165 -0.00365 -0.00106
Mg4 -0.00289 0.00149 0.00253
Mg5 0.00434 -0.00197 0.00051
Mg6 0.00117 0.00293 -0.00104
Mg7 0.00055 0.00155 -0.00114
Mg8 0.00068 0.00201 0.00045
Mg9 0.00018 0.00270 -0.00025
Mg10 -0.00085 0.00429 0.00282
S1 0.07965 0.03646 -0.05068
S2 -0.00960 -0.00042 0.00063
S3 -0.00036 -0.00190 -0.00158
S4 -0.00181 -0.00542 -0.00103
Sb1 -0.00062 -0.00236 -0.00206
Sb2 0.00957 0.00127 0.00132
Sb3 -0.03023 -0.02065 0.03900
Sb4 0.00004 0.00063 0.00303
Sb5 -0.00032 -0.00194 -0.00108
Sb6 0.00138 0.00238 0.00205
Sb7 -0.00083 0.00103 -0.00560
Sb8 0.00115 -0.00239 -0.00022

S1 moved by -0.00263 0.01477 -0.00001
O1 -0.00081 0.01147 0.00890
O2 -0.00422 0.01749 -0.00080
O3 0.00409 0.00414 0.00157
O4 0.00680 0.01148 0.00157
O5 -0.00086 0.00294 0.00097
O6 -0.00244 -0.01341 0.01116
O7 0.00224 -0.00225 0.00126
O8 -0.00193 -0.00304 -0.00055
O9 -0.01069 -0.00111 -0.00116
O10 -0.00014 0.00193 0.00089
O11 0.00298 0.00289 0.00044
O12 -0.00084 0.00076 0.00037
O13 -0.00159 0.00027 0.00184
O14 0.00034 0.00053 -0.00154
O15 0.00047 0.00323 -0.00743
O16 0.00004 -0.00140 0.00031
O17 0.00587 0.00200 -0.00487
O18 -0.00243 -0.00164 -0.00068
Mg1 0.00099 0.00184 -0.00087
Mg2 0.00550 0.00051 -0.00362
Mg3 -0.00118 -0.00768 -0.00136
Mg4 -0.00532 0.00232 -0.00545
Mg5 -0.00055 -0.00184 -0.00060
Mg6 -0.00143 0.00522 0.00074
Mg7 0.00111 -0.00098 0.00136
Mg8 -0.00062 0.00147 0.00063
Mg9 -0.00146 0.00111 0.00014
Mg10 0.00273 0.00382 0.00380
S1 -0.01960 -0.09225 0.04137
S2 0.01033 0.00826 0.00444
S3 0.00020 -0.00054 -0.00271
S4 -0.00065 -0.00610 -0.00086
Sb1 0.00020 -0.00789 -0.00253
Sb2 -0.00375 0.01013 0.00037
Sb3 0.01453 0.05234 -0.05238
Sb4 0.00046 -0.00952 -0.00151
Sb5 0.00277 0.00082 -0.00064
Sb6 0.00170 0.00415 0.00312
Sb7 -0.00329 0.00128 0.00375
Sb8 0.00044 -0.00273 0.00057

S1 moved by 0.00263 -0.01477 0.00001
O1 0.00157 -0.01005 -0.00997
O2 0.00226 -0.01774 -0.00031
O3 -0.00037 -0.00099 -0.00167
O4 -0.00787 -0.01223 -0.00219
O5 0.00164 -0.00044 -0.00304
O6 0.00502 0.01162 -0.01128
O7 0.00021 0.00408 0.00001
O8 -0.00091 0.00213 -0.00190
O9 0.00972 0.00308 0.00116
O10 0.00297 -0.00103 0.00150
O11 -0.00207 -0.00495 -0.00042
O12 -0.00167 0.00105 -0.00042
O13 -0.00094 -0.00211 -0.00318
O14 -0.00113 -0.00188 0.00273
O15 0.00068 -0.00231 0.00796
O16 -0.00083 -0.00110 0.00174
O17 -0.00388 -0.00144 0.00583
O18 -0.00129 -0.00152 0.00076
Mg1 -0.00097 -0.00181 0.00089
Mg2 -0.00550 -0.00438 0.00425
Mg3 0.00200 -0.00187 -0.00103
Mg4 0.00439 -0.00377 0.00575
Mg5 -0.00002 -0.00143 -0.00017
Mg6 0.00172 -0.00456 -0.00124
Mg7 -0.00007 0.00257 -0.00151
Mg8 0.00117 0.00182 0.00017
Mg9 0.00088 0.00334 -0.00044
Mg10 -0.00355 0.00576 -0.00143
S1 0.02111 0.09365 -0.03835
S2 -0.00985 0.00249 -0.00222
S3 -0.00067 -0.00231 -0.00109
S4 0.00009 -0.00460 -0.00134
Sb1 -0.00202 0.00173 -0.00052
Sb2 0.00230 -0.00823 0.00281
Sb3 -0.01678 -0.04801 0.05245
Sb4 0.00318 0.00903 0.00572
Sb5 -0.00132 -0.00283 -0.00263
Sb6 0.00014 0.00199 -0.00004
Sb7 -0.00033 -0.00072 -0.00786
Sb8 0.00100 -0.00204 0.00053

S1 moved by -0.00432 -0.00296 0.01406
O1 0.00212 0.00868 -0.00110
O2 0.00018 -0.00914 -0.00578
O3 0.00055 -0.00052 -0.00042
O4 -0.00420 -0.01101 -0.00559
O5 -0.00037 0.00136 -0.00288
O6 -0.01563 0.00686 0.01513
O7 -0.00029 0.00154 -0.00406
O8 0.00258 -0.00118 0.00617
O9 0.00084 0.00061 -0.00382
O10 0.00246 0.00090 0.00439
O11 0.00297 0.00068 -0.00017
O12 -0.00193 0.00241 0.00212
O13 -0.00150 -0.00091 0.00269
O14 -0.00183 -0.00443 0.00602
O15 0.00084 -0.00543 0.01180
O16 -0.00081 -0.00106 0.00511
O17 -0.00699 -0.00314 0.00829
O18 -0.00152 -0.00157 0.00277
Mg1 -0.00191 -0.00312 -0.00583
Mg2 -0.00651 -0.00262 0.01240
Mg3 0.00122 -0.00249 0.00166
Mg4 -0.00073 -0.00088 0.01229
Mg5 0.00478 -0.00302 -0.00076
Mg6 0.00252 0.00409 -0.00217
Mg7 0.00066 0.00252 -0.00405
Mg8 0.00018 0.00060 -0.00293
Mg9 0.00070 0.00308 -0.00197
Mg10 -0.00446 0.00604 -0.00089
S1 0.08036 0.07970 -0.14795
S2 -0.01297 0.00358 -0.00862
S3 -0.00067 -0.00258 -0.00105
S4 0.00167 -0.00540 0.00053
Sb1 -0.00157 0.00051 -0.00181
Sb2 0.00811 -0.00517 0.00859
Sb3 -0.04754 -0.06494 0.11083
Sb4 0.00043 0.00305 0.01020
Sb5 -0.00158 -0.00118 -0.00248
Sb6 -0.00160 0.00517 -0.00330
Sb7 0.00194 0.00215 -0.01141
Sb8 -0.00049 -0.00373 -0.00198

S1 moved by 0.00432 0.00296 -0.01406
O1 -0.00130 -0.00743 -0.00025
O2 -0.00205 0.00848 0.00476
O3 0.00313 0.00363 0.00028
O4 0.00294 0.01003 0.00502
O5 0.00117 0.00110 0.00076
O6 0.01771 -0.00851 -0.01471
O7 0.00263 0.00030 0.00533
O8 -0.00537 0.00031 -0.00851
O9 -0.00164 0.00145 0.00385
O10 0.00037 0.00003 -0.00199
O11 -0.00203 -0.00273 0.00018
O12 -0.00057 -0.00060 -0.00218
O13 -0.00105 -0.00089 -0.00395
O14 0.00107 0.00314 -0.00481
O15 0.00028 0.00647 -0.01133
O16 0.00002 -0.00145 -0.00303
O17 0.00907 0.00380 -0.00735
O18 -0.00221 -0.00158 -0.00268
Mg1 0.00187 0.00307 0.00589
Mg2 0.00674 -0.00158 -0.01198
Mg3 -0.00037 -0.00703 -0.00405
Mg4 -0.00002 -0.00049 -0.01178
Mg5 -0.00530 -0.00026 0.00003
Mg6 -0.00240 -0.00362 0.00192
Mg7 0.00040 -0.00094 0.00389
Mg8 0.00037 0.00268 0.00372
Mg9 -0.00129 0.00139 0.00164
Mg10 0.00365 0.00352 0.00322
S1 -0.07550 -0.07298 0.14543
S2 0.01345 0.00712 0.01079
S3 0.00020 -0.00029 -0.00274
S4 -0.00220 -0.00533 -0.00274
Sb1 -0.00024 -0.00659 -0.00121
Sb2 -0.00968 0.00695 -0.00551
Sb3 0.04215 0.06472 -0.10584
Sb4 0.00321 -0.00347 -0.00601
Sb5 0.00304 -0.00066 -0.00074
Sb6 0.00344 0.00101 0.00638
Sb7 -0.00561 -0.00172 0.00721
Sb8 0.00192 -0.00103 0.00308

S2 moved by 0.01500 0.00001 0.00000
O1 0.00132 0.00488 -0.00199
O2 0.00003 0.00130 0.00100
O3 0.00105 0.00024 -0.00203
O4 0.00666 0.00402 -0.00182
O5 0.00058 -0.00579 0.00041
O6 -0.00597 0.00636 0.00001
O7 0.00791 -0.00903 -0.01021
O8 0.00466 0.00380 0.00312
O9 -0.01241 -0.00470 -0.00323
O10 0.00190 0.00052 0.00227
O11 -0.00295 -0.00286 0.00102
O12 -0.00194 0.00172 0.00092
O13 -0.00150 -0.00311 -0.00486
O14 -0.00063 -0.00135 0.00414
O15 0.00210 0.00064 -0.00001
O16 -0.00084 -0.00145 0.00334
O17 0.00819 -0.00502 0.00761
O18 -0.00051 -0.00161 -0.00060
Mg1 0.00000 -0.00247 -0.00217
Mg2 0.00211 -0.00354 0.00336
Mg3 0.00464 -0.00547 0.00142
Mg4 -0.00544 -0.00193 0.00153
Mg5 0.00396 0.00073 0.00232
Mg6 -0.00246 -0.00219 0.00205
Mg7 -0.00087 0.00124 -0.00133
Mg8 0.00033 0.00078 -0.00056
Mg9 0.00132 0.00330 -0.00216
Mg10 0.00121 0.00565 -0.00123
S1 0.01016 0.01348 -0.00667
S2 -0.12408 -0.00068 -0.05798
S3 0.00130 -0.00153 0.00059
S4 -0.00282 -0.00472 -0.00010
Sb1 0.00101 -0.00243 -0.00062
Sb2 0.02569 -0.00657 0.02024
Sb3 0.07717 0.01567 0.04824
Sb4 -0.00131 -0.00157 0.00310
Sb5 0.00764 0.00268 0.00047
Sb6 -0.00341 0.00469 -0.00126
Sb7 -0.00540 -0.00129 -0.00594
Sb8 0.00160 -0.00241 -0.00238

S2 moved by -0.01500 -0.00001 0.00000
O1 -0.00054 -0.00359 0.00080
O2 -0.00193 -0.00186 -0.00214
O3 0.00268 0.00292 0.00194
O4 -0.00780 -0.00495 0.00119
O5 0.00015 0.00825 -0.00249
O6 0.00836 -0.00810 0.00002
O7 -0.00541 0.01097 0.01153
O8 -0.00743 -0.00468 -0.00546
O9 0.01158 0.00677 0.00324
O10 0.00091 0.00044 0.00012
O11 0.00382 0.00091 -0.00087
O12 -0.00057 0.00010 -0.00096
O13 -0.00105 0.00126 0.00353
O14 -0.00015 0.00000 -0.00292
O15 -0.00093 0.00023 0.00065
O16 0.00005 -0.00103 -0.00123
O17 -0.00629 0.00556 -0.00655
O18 -0.00320 -0.00154 0.00070
Mg1 0.00002 0.00246 0.00215
Mg2 -0.00152 -0.00092 -0.00303
Mg3 -0.00384 -0.00420 -0.00380
Mg4 0.00438 0.00034 -0.00136
Mg5 -0.00452 -0.00401 -0.00310
Mg6 0.00246 0.00217 -0.00203
Mg7 0.00191 0.00035 0.00118
Mg8 0.00022 0.00250 0.00133
Mg9 -0.00192 0.00117 0.00183
Mg10 -0.00203 0.00389 0.00360
S1 -0.00952 -0.01052 0.01042
S2 0.12156 0.00812 0.05808
S3 -0.00179 -0.00133 -0.00444
S4 0.00228 -0.00602 -0.00205
Sb1 -0.00282 -0.00378 -0.00242
Sb2 -0.02793 0.00951 -0.01765
Sb3 -0.07488 -0.00890 -0.04661
Sb4 0.00482 0.00116 0.00115
Sb5 -0.00595 -0.00454 -0.00383
Sb6 0.00522 0.00147 0.00427
Sb7 0.00178 0.00181 0.00174
Sb8 -0.00018 -0.00237 0.00348

S2 moved by -0.00263 0.01477 -0.00001
O1 0.00059 0.00251 -0.00085
O2 -0.00114 0.00111 0.00028
O3 0.00360 0.00419 0.00077
O4 0.00482 0.00683 0.00062
O5 -0.00624 0.01788 -0.00838
O6 0.01121 0.01012 0.01270
O7 -0.00837 0.01232 0.01049
O8 -0.00286 -0.00181 -0.00118
O9 0.00200 0.01325 -0.00244
O10 -0.00163 0.00605 -0.00048
O11 -0.00198 0.00610 0.00755
O12 -0.00092 0.00076 -0.00018
O13 -0.00119 0.00041 0.00195
O14 -0.00051 0.00022 -0.00089
O15 -0.00056 0.00095 0.00005
O16 -0.00011 -0.00047 0.00119
O17 -0.00293 0.00458 -0.00480
O18 -0.00243 -0.00089 0.00116
Mg1 -0.00056 -0.00173 -0.00157
Mg2 0.00051 -0.00818 -0.00214
Mg3 -0.00206 -0.00381 -0.00207
Mg4 0.00170 -0.00501 -0.00266
Mg5 -0.00088 -0.00759 -0.00415
Mg6 0.00092 -0.00249 -0.00112
Mg7 0.00134 -0.00094 0.00081
Mg8 -0.00044 0.00081 0.00029
Mg9 -0.00257 0.00033 -0.00027
Mg10 -0.00100 0.00210 0.00413
S1 0.00413 0.00317 0.00411
S2 0.01835 -0.11192 0.00020
S3 -0.00047 -0.00216 -0.00255
S4 0.00081 -0.00634 -0.00306
Sb1 -0.00091 -0.00832 0.00312
Sb2 -0.02441 0.03377 -0.01463
Sb3 0.00798 0.02879 0.00286
Sb4 0.00062 -0.00009 0.00234
Sb5 0.00127 0.00124 -0.00603
Sb6 0.00221 0.00389 0.00128
Sb7 0.00051 0.00205 0.00132
Sb8 0.00159 -0.00168 0.00222

S2 moved by 0.00263 -0.01477 0.00001
O1 0.00020 -0.00118 -0.00036
O2 -0.00073 -0.00165 -0.00138
O3 0.00011 -0.00104 -0.00085
O4 -0.00612 -0.00779 -0.00126
O5 0.00723 -0.01579 0.00653
O6 -0.00856 -0.01178 -0.01245
O7 0.01058 -0.01024 -0.00910
O8 -0.00003 0.00085 -0.00126
O9 -0.00304 -0.01101 0.00229
O10 0.00448 -0.00518 0.00290
O11 0.00296 -0.00819 -0.00773
O12 -0.00158 0.00105 0.00011
O13 -0.00135 -0.00224 -0.00324
O14 -0.00027 -0.00160 0.00211
O15 0.00175 -0.00008 0.00059
O16 -0.00068 -0.00203 0.00085
O17 0.00484 -0.00409 0.00592
O18 -0.00131 -0.00229 -0.00106
Mg1 0.00054 0.00177 0.00159
Mg2 0.00001 0.00375 0.00245
Mg3 0.00298 -0.00695 -0.00065
Mg4 -0.00272 0.00345 0.00283
Mg5 0.00032 0.00435 0.00335
Mg6 -0.00092 0.00254 0.00112
Mg7 -0.00029 0.00257 -0.00097
Mg8 0.00100 0.00250 0.00051
Mg9 0.00202 0.00418 -0.00003
Mg10 0.00015 0.00747 -0.00172
S1 -0.00363 -0.00038 -0.00026
S2 -0.01629 0.12197 0.00324
S3 -0.00002 -0.00071 -0.00131
S4 -0.00136 -0.00437 0.00084
Sb1 -0.00097 0.00218 -0.00625
Sb2 0.02143 -0.02995 0.01678
Sb3 -0.00926 -0.02407 -0.00403
Sb4 0.00305 -0.00043 0.00182
Sb5 0.00013 -0.00317 0.00288
Sb6 -0.00034 0.00226 0.00182
Sb7 -0.00416 -0.00155 -0.00555
Sb8 -0.00016 -0.00312 -0.00109

S2 moved by -0.00432 -0.00296 0.01406
O1 0.00134 0.00080 -0.00136
O2 -0.00177 -0.00107 -0.00324
O3 0.00016 0.00020 0.00007
O4 -0.00138 -0.00290 -0.00262
O5 0.00300 -0.00537 -0.00053
O6 0.00495 0.00388 0.00037
O7 -0.00475 0.00531 -0.00691
O8 0.00059 0.00010 0.00076
O9 -0.00151 -0.00309 -0.00105
O10 0.00428 -0.00506 0.00445
O11 -0.00073 0.00272 0.00312
O12 -0.00093 0.00178 0.00154
O13 -0.00184 0.00207 0.00693
O14 -0.00018 -0.00189 0.00303
O15 0.00044 0.00084 0.00019
O16 -0.00060 -0.00060 0.00357
O17 0.00359 -0.00148 0.00373
O18 -0.00257 -0.00150 0.00129
Mg1 -0.00180 -0.00024 -0.00197
Mg2 -0.00029 -0.00097 0.00370
Mg3 0.00087 -0.00094 0.00350
Mg4 -0.00022 0.00050 0.00212
Mg5 0.00166 -0.00145 -0.00044
Mg6 -0.00095 0.00050 0.00106
Mg7 0.00179 0.00066 -0.00271
Mg8 0.00020 0.00122 -0.00243
Mg9 -0.00065 0.00203 -0.00172
Mg10 0.00080 0.00485 0.00026
S1 -0.00322 0.00045 -0.00465
S2 -0.01775 0.01906 -0.04286
S3 -0.00077 -0.00104 -0.00093
S4 0.00126 -0.00703 0.00624
Sb1 -0.00001 0.00304 -0.00018
Sb2 0.01138 -0.01133 0.01966
Sb3 0.00885 0.00015 0.01717
Sb4 0.00108 0.00132 0.00483
Sb5 0.00003 -0.00516 -0.00485
Sb6 0.00055 0.00384 -0.00170
Sb7 -0.00267 -0.00004 -0.00476
Sb8 -0.00222 -0.00413 -0.00268

S2 moved by 0.00432 0.00296 -0.01406
O1 -0.00055 0.00056 0.00013
O2 -0.00013 0.00054 0.00216
O3 0.00353 0.00295 -0.00020
O4 0.00017 0.00198 0.00198
O5 -0.00215 0.00774 -0.00155
O6 -0.00240 -0.00571 -0.00037
O7 0.00730 -0.00347 0.00816
O8 -0.00344 -0.00101 -0.00318
O9 0.00053 0.00512 0.00103
O10 -0.00139 0.00585 -0.00203
O11 0.00165 -0.00480 -0.00309
O12 -0.00158 0.00002 -0.00160
O13 -0.00071 -0.00395 -0.00831
O14 -0.00060 0.00052 -0.00179
O15 0.00075 0.00003 0.00046
O16 -0.00020 -0.00189 -0.00149
O17 -0.00166 0.00198 -0.00259
O18 -0.00116 -0.00167 -0.00120
Mg1 0.00179 0.00027 0.00199
Mg2 0.00085 -0.00347 -0.00337
Mg3 -0.00010 -0.00850 -0.00577
Mg4 -0.00083 -0.00207 -0.00194
Mg5 -0.00220 -0.00180 -0.00031
Mg6 0.00095 -0.00047 -0.00107
Mg7 -0.00075 0.00096 0.00253
Mg8 0.00037 0.00209 0.00322
Mg9 0.00008 0.00246 0.00139
Mg10 -0.00162 0.00471 0.00209
S1 0.00371 0.00242 0.00845
S2 0.01857 -0.00826 0.04535
S3 0.00031 -0.00182 -0.00287
S4 -0.00179 -0.00363 -0.00867
Sb1 -0.00180 -0.00919 -0.00276
Sb2 -0.01309 0.01334 -0.01625
Sb3 -0.01059 0.00450 -0.01855
Sb4 0.00254 -0.00185 -0.00065
Sb5 0.00161 0.00335 0.00156
Sb6 0.00132 0.00229 0.00477
Sb7 -0.00098 0.00053 0.00052
Sb8 0.00369 -0.00063 0.00377

Sb1 moved by 0.01500 0.00001 0.00000
O1 -0.01371 0.00076 0.00150
O2 -0.00399 -0.00182 -0.00132
O3 0.15595 0.11019 0.01051
O4 -0.00458 0.00096 -0.00692
O5 0.04896 -0.03056 -0.05253
O6 -0.00149 0.00458 0.00363
O7 0.00470 -0.00331 -0.00615
O8 -0.00677 -0.00520 -0.00106
O9 -0.00009 0.00379 0.00219
O10 0.07713 -0.07694 0.03564
O11 -0.00027 -0.00136 0.00137
O12 -0.00933 0.00127 0.00127
O13 0.00285 -0.00239 0.00829
O14 -0.00210 0.00332 -0.00158
O15 0.00194 -0.00022 -0.00026
O16 -0.00137 -0.00145 0.00276
O17 0.00045 0.00008 -0.00090
O18 0.00397 -0.00660 0.00356
Mg1 0.01517 -0.00994 0.00097
Mg2 0.00645 -0.00756 -0.00805
Mg3 -0.00605 -0.00348 0.00021
Mg4 0.01222 0.01040 0.01096
Mg5 -0.02881 -0.00116 -0.00079
Mg6 0.00048 -0.00038 0.00202
Mg7 -0.00748 -0.00482 0.00662
Mg8 0.01288 0.01861 -0.01669
Mg9 0.00150 0.00200 -0.00009
Mg10 -0.00073 0.00541 0.00029
S1 -0.00006 0.00253 0.00130
S2 0.00219 0.00573 0.00275
S3 -0.00069 -0.00072 -0.00457
S4 -0.00458 -0.00483 -0.00273
Sb1 -0.28583 -0.01413 -0.00014
Sb2 -0.00195 -0.00009 0.00447
Sb3 0.00145 0.00442 -0.00552
Sb4 0.01560 0.00028 0.00506
Sb5 0.00209 -0.00271 -0.00481
Sb6 0.00260 0.00538 -0.00038
Sb7 -0.00294 0.00026 -0.00086
Sb8 0.01421 -0.00029 0.00999

Sb1 moved by -0.01500 -0.00001 0.00000
O1 0.01443 0.00063 -0.00261
O2 0.00216 0.00133 0.00027
O3 -0.16221 -0.11675 -0.01129
O4 0.00337 -0.00182 0.00636
O5 -0.04891 0.03268 0.04997
O6 0.00403 -0.00639 -0.00356
O7 -0.00221 0.00514 0.00748
O8 0.00392 0.00429 -0.00133
O9 -0.00086 -0.00182 -0.00227
O10 -0.07291 0.07400 -0.03089
O11 0.00121 -0.00066 -0.00139
O12 0.00688 0.00055 -0.00136
O13 -0.00544 0.00056 -0.00964
O14 0.00133 -0.00474 0.00283
O15 -0.00076 0.00109 0.00089
O16 0.00058 -0.00104 -0.00069
O17 0.00142 0.00044 0.00198
O18 -0.00773 0.00347 -0.00347
Mg1 -0.01517 0.00979 -0.00090
Mg2 -0.00602 0.00305 0.00829
Mg3 0.00700 -0.00608 -0.00246
Mg4 -0.01331 -0.01216 -0.01085
Mg5 0.02836 -0.00171 0.00000
Mg6 -0.00049 0.00035 -0.00203
Mg7 0.00857 0.00647 -0.00685
Mg8 -0.01243 -0.01556 0.01761
Mg9 -0.00208 0.00247 -0.00021
Mg10 -0.00012 0.00414 0.00211
S1 0.00054 0.00039 0.00246
S2 -0.00164 0.00499 -0.00050
S3 0.00022 -0.00214 0.00078
S4 0.00405 -0.00589 0.00052
Sb1 0.29341 0.02189 -0.00423
Sb2 0.00052 0.00199 -0.00127
Sb3 -0.00288 0.00038 0.00435
Sb4 -0.01200 -0.00073 -0.00100
Sb5 -0.00063 0.00082 0.00163
Sb6 -0.00077 0.00078 0.00343
Sb7 -0.00067 0.00028 -0.00335
Sb8 -0.01278 -0.00450 -0.00882

Sb1 moved by -0.00263 0.01477 -0.00001
O1 0.00363 0.00182 -0.00607
O2 0.00097 -0.00025 -0.00307
O3 0.07643 0.10934 0.00884
O4 -0.00189 0.00046 -0.00389
O5 -0.03476 0.08758 0.08778
O6 0.00678 -0.01309 -0.00425
O7 0.00000 -0.00436 -0.00496
O8 -0.00186 -0.00404 -0.00291
O9 -0.00085 -0.00176 0.00022
O10 -0.07186 0.15408 -0.05010
O11 -0.00044 -0.00115 0.00077
O12 0.00096 0.00275 0.00418
O13 -0.00456 0.00216 0.00902
O14 0.00042 -0.00714 0.00218
O15 0.00205 -0.00249 0.00134
O16 -0.00093 -0.00245 0.00131
O17 0.00009 -0.00323 0.00103
O18 -0.00624 -0.01122 0.00062
Mg1 -0.01133 0.01373 0.00012
Mg2 -0.00360 0.00584 0.00839
Mg3 0.00249 -0.00696 0.00426
Mg4 0.00303 0.00670 0.00360
Mg5 0.00328 0.07240 0.01716
Mg6 -0.00004 0.00368 0.00042
Mg7 0.00103 0.01456 -0.01394
Mg8 0.00816 0.00858 -0.00415
Mg9 0.00017 0.00471 -0.00172
Mg10 -0.00059 0.00571 0.00047
S1 -0.00041 -0.00372 0.00449
S2 0.00061 0.00009 0.00647
S3 0.00053 -0.00036 0.00124
S4 0.00209 -0.00435 0.00074
Sb1 0.03027 -0.43979 -0.05950
Sb2 -0.00435 0.00770 0.00369
Sb3 0.00410 0.01770 -0.00515
Sb4 0.00005 -0.00814 0.00454
Sb5 0.00297 -0.00467 -0.00653
Sb6 0.00285 0.00627 0.00303
Sb7 -0.00198 0.00616 -0.00096
Sb8 -0.00729 -0.01289 -0.00872

Sb1 moved by 0.00263 -0.01477 0.00001
O1 -0.00287 -0.00051 0.00482
O2 -0.00283 -0.00029 0.00194
O3 -0.07684 -0.10844 -0.00926
O4 0.00067 -0.00134 0.00319
O5 0.03669 -0.08626 -0.09404
O6 -0.00434 0.01128 0.00435
O7 0.00257 0.00615 0.00627
O8 -0.00102 0.00303 0.00050
O9 -0.00012 0.00369 -0.00025
O10 0.08206 -0.16289 0.05889
O11 0.00135 -0.00089 -0.00075
O12 -0.00347 -0.00097 -0.00421
O13 0.00202 -0.00407 -0.01019
O14 -0.00121 0.00574 -0.00097
O15 -0.00086 0.00336 -0.00069
O16 0.00015 -0.00006 0.00074
O17 0.00182 0.00374 0.00009
O18 0.00263 0.00814 -0.00057
Mg1 0.01148 -0.01373 -0.00004
Mg2 0.00417 -0.01018 -0.00814
Mg3 -0.00163 -0.00260 -0.00648
Mg4 -0.00406 -0.00816 -0.00337
Mg5 -0.00402 -0.07766 -0.01847
Mg6 0.00005 -0.00361 -0.00042
Mg7 0.00004 -0.01299 0.01395
Mg8 -0.00765 -0.00512 0.00492
Mg9 -0.00074 -0.00020 0.00141
Mg10 -0.00024 0.00386 0.00190
S1 0.00088 0.00653 -0.00067
S2 -0.00006 0.01049 -0.00406
S3 -0.00101 -0.00252 -0.00501
S4 -0.00260 -0.00636 -0.00289
Sb1 -0.03644 0.44898 0.05455
Sb2 0.00284 -0.00571 -0.00053
Sb3 -0.00544 -0.01295 0.00407
Sb4 0.00358 0.00753 -0.00028
Sb5 -0.00144 0.00274 0.00321
Sb6 -0.00108 -0.00016 0.00005
Sb7 -0.00166 -0.00573 -0.00328
Sb8 0.00863 0.00813 0.00971

Sb1 moved by -0.00432 -0.00296 0.01406
O1 0.00897 -0.00192 0.00439
O2 0.00349 0.00173 -0.00631
O3 -0.05583 -0.04514 0.02741
O4 -0.00569 -0.00113 -0.00072
O5 -0.05434 0.07668 0.16947
O6 0.00301 -0.00068 0.00608
O7 -0.00335 -0.00062 0.00500
O8 0.00181 0.00108 0.00230
O9 -0.00041 -0.00277 -0.00764
O10 0.02635 -0.06274 0.05888
O11 0.00367 0.00247 -0.00707
O12 -0.00179 0.00092 -0.00222
O13 0.00390 0.00073 -0.02030
O14 -0.00140 0.00255 -0.00144
O15 0.00004 0.00128 -0.00270
O16 0.00020 -0.00022 0.00036
O17 -0.00084 0.00126 -0.00405
O18 0.00100 0.00566 0.00138
Mg1 0.00530 -0.00437 -0.00828
Mg2 -0.01393 0.00919 0.00893
Mg3 0.00848 -0.00229 0.02514
Mg4 -0.00245 -0.00324 -0.00831
Mg5 0.00797 0.00033 -0.02888
Mg6 -0.00008 -0.00087 0.00470
Mg7 0.00397 -0.01345 0.01139
Mg8 -0.01420 -0.01296 0.00507
Mg9 -0.00027 0.00066 0.00241
Mg10 -0.00164 0.00405 0.00648
S1 0.00096 0.00125 0.00121
S2 0.00043 0.01083 0.00200
S3 -0.00074 -0.00047 -0.00633
S4 -0.00191 -0.00647 -0.00511
Sb1 0.08522 0.04236 -0.26772
Sb2 0.00479 -0.00037 0.00705
Sb3 -0.00891 -0.00840 0.00110
Sb4 -0.00293 -0.00127 0.00077
Sb5 -0.00422 -0.00033 0.01438
Sb6 -0.00181 0.00280 -0.00115
Sb7 -0.00044 0.00219 0.00338
Sb8 0.00761 0.00169 0.00895

Sb1 moved by 0.00432 0.00296 -0.01406
O1 -0.00827 0.00330 -0.00568
O2 -0.00541 -0.00225 0.00522
O3 0.05899 0.04770 -0.02861
O4 0.00455 0.00027 0.00005
O5 0.05903 -0.08165 -0.18352
O6 -0.00052 -0.00117 -0.00607
O7 0.00594 0.00240 -0.00380
O8 -0.00468 -0.00207 -0.00469
O9 -0.00055 0.00478 0.00761
O10 -0.02166 0.06170 -0.05621
O11 -0.00270 -0.00448 0.00707
O12 -0.00067 0.00090 0.00223
O13 -0.00635 -0.00251 0.01875
O14 0.00063 -0.00399 0.00271
O15 0.00111 -0.00036 0.00335
O16 -0.00098 -0.00225 0.00175
O17 0.00276 -0.00072 0.00519
O18 -0.00473 -0.00886 -0.00123
Mg1 -0.00541 0.00446 0.00833
Mg2 0.01457 -0.01376 -0.00870
Mg3 -0.00772 -0.00742 -0.02782
Mg4 0.00147 0.00172 0.00860
Mg5 -0.00857 -0.00315 0.02829
Mg6 0.00008 0.00086 -0.00472
Mg7 -0.00276 0.01488 -0.01157
Mg8 0.01455 0.01611 -0.00442
Mg9 -0.00033 0.00381 -0.00276
Mg10 0.00082 0.00547 -0.00411
S1 -0.00048 0.00163 0.00254
S2 0.00011 -0.00022 0.00012
S3 0.00025 -0.00241 0.00257
S4 0.00143 -0.00427 0.00294
Sb1 -0.09228 -0.03863 0.27794
Sb2 -0.00634 0.00233 -0.00390
Sb3 0.00763 0.01335 -0.00219
Sb4 0.00663 0.00074 0.00351
Sb5 0.00564 -0.00144 -0.01742
Sb6 0.00364 0.00337 0.00418
Sb7 -0.00317 -0.00168 -0.00756
Sb8 -0.00623 -0.00651 -0.00798

Sb2 moved by 0.01500 0.00001 0.00000
O1 -0.00178 -0.00037 -0.00002
O2 -0.00540 -0.00139 -0.00185
O3 0.00359 0.00601 0.00232
O4 0.00014 0.00599 0.00055
O5 0.00090 0.00276 -0.01005
O6 -0.00430 -0.00087 -0.00395
O7 0.04052 -0.01383 -0.04654
O8 -0.00258 -0.00133 0.00103
O9 0.10200 0.09125 0.00286
O10 0.00035 0.00363 -0.00059
O11 0.00041 -0.00774 0.00627
O12 0.00063 0.00263 0.00081
O13 -0.00295 0.00070 0.00208
O14 -0.00083 0.00175 -0.00390
O15 -0.00590 0.00157 0.00181
O16 0.00080 -0.00089 0.00452
O17 -0.00352 0.00396 -0.00950
O18 -0.00225 -0.00119 0.00293
Mg1 0.00120 -0.00072 0.00108
Mg2 0.01633 0.00407 0.00762
Mg3 -0.01202 -0.00591 0.00001
Mg4 0.00846 -0.01053 -0.01032
Mg5 -0.00873 -0.00477 0.00097
Mg6 0.00624 -0.00507 -0.00107
Mg7 0.00237 -0.00116 0.00053
Mg8 0.00016 0.00023 -0.00141
Mg9 -0.00619 -0.00156 -0.00007
Mg10 0.00771 0.01268 -0.01451
S1 -0.00999 -0.00340 0.00706
S2 0.02766 -0.01371 0.01898
S3 0.00081 0.00084 -0.00355
S4 0.00665 -0.00358 0.00045
Sb1 -0.00216 -0.00694 0.00318
Sb2 -0.19531 -0.06614 0.03505
Sb3 0.02142 0.00779 0.00300
Sb4 0.00353 0.00249 0.00290
Sb5 0.00884 -0.00059 -0.00453
Sb6 0.00230 0.00557 -0.00283
Sb7 0.00745 0.00253 0.00671
Sb8 -0.00655 -0.00480 0.00199

Sb2 moved by -0.01500 -0.00001 0.00000
O1 0.00257 0.00170 -0.00123
O2 0.00355 0.00083 0.00076
O3 0.00012 -0.00278 -0.00237
O4 -0.00137 -0.00686 -0.00121
O5 -0.00006 -0.00029 0.00803
O6 0.00689 -0.00095 0.00388
O7 -0.03734 0.01569 0.04799
O8 -0.00029 0.00045 -0.00342
O9 -0.09895 -0.08295 -0.00332
O10 0.00252 -0.00275 0.00302
O11 0.00052 0.00575 -0.00629
O12 -0.00315 -0.00082 -0.00085
O13 0.00043 -0.00254 -0.00335
O14 0.00005 -0.00314 0.00517
O15 0.00712 -0.00072 -0.00114
O16 -0.00161 -0.00159 -0.00243
O17 0.00539 -0.00354 0.01076
O18 -0.00147 -0.00198 -0.00276
Mg1 -0.00118 0.00074 -0.00107
Mg2 -0.01585 -0.00827 -0.00725
Mg3 0.01292 -0.00384 -0.00236
Mg4 -0.00932 0.00900 0.01066
Mg5 0.00802 0.00143 -0.00189
Mg6 -0.00628 0.00521 0.00105
Mg7 -0.00135 0.00278 -0.00072
Mg8 0.00041 0.00305 0.00218
Mg9 0.00569 0.00606 -0.00025
Mg10 -0.00862 -0.00304 0.01686
S1 0.01059 0.00639 -0.00354
S2 -0.02597 0.02323 -0.01583
S3 -0.00128 -0.00369 -0.00022
S4 -0.00695 -0.00716 -0.00280
Sb1 0.00030 0.00079 -0.00631
Sb2 0.18781 0.06297 -0.03252
Sb3 -0.02297 -0.00348 -0.00374
Sb4 0.00011 -0.00299 0.00129
Sb5 -0.00742 -0.00133 0.00129
Sb6 -0.00041 0.00061 0.00581
Sb7 -0.01116 -0.00204 -0.01105
Sb8 0.00800 0.00005 -0.00086

Sb2 moved by -0.00263 0.01477 -0.00001
O1 0.00089 -0.00082 -0.00155
O2 -0.00266 -0.00535 -0.00207
O3 0.00134 -0.00100 -0.00210
O4 0.00671 -0.01256 -0.00472
O5 0.00109 -0.01224 -0.00666
O6 -0.00360 0.00741 -0.00166
O7 -0.01778 0.05397 0.07728
O8 0.00278 0.00177 -0.00111
O9 0.06177 0.10716 0.00381
O10 0.00204 -0.00269 0.00089
O11 -0.00106 -0.01412 0.00058
O12 -0.00060 -0.00064 -0.00052
O13 -0.00239 -0.00347 -0.00302
O14 -0.00022 -0.00398 0.00515
O15 0.00195 -0.00079 0.00199
O16 -0.00148 -0.00111 0.00510
O17 0.00967 0.00822 0.00989
O18 -0.00145 -0.00156 -0.00212
Mg1 -0.00022 0.00094 -0.00123
Mg2 0.01327 0.00439 0.01230
Mg3 0.00180 0.04082 0.00610
Mg4 -0.01204 0.00605 0.01062
Mg5 0.00555 0.00188 0.01113
Mg6 -0.00554 0.00527 0.00095
Mg7 0.00071 0.00467 0.00004
Mg8 0.00011 0.00329 0.00048
Mg9 0.00004 0.00942 -0.00379
Mg10 0.00908 0.01049 -0.01562
S1 0.00163 0.01139 -0.00357
S2 -0.01155 0.03799 -0.01042
S3 0.00056 0.00012 -0.00118
S4 0.00207 -0.00285 -0.00413
Sb1 -0.00174 0.00412 -0.00274
Sb2 -0.03425 -0.24133 -0.07595
Sb3 -0.01879 -0.02105 -0.00624
Sb4 0.00154 0.00810 0.00467
Sb5 -0.00030 0.00684 0.00408
Sb6 -0.00103 -0.00133 0.00143
Sb7 -0.00875 -0.00551 -0.01126
Sb8 0.00084 -0.00190 0.00516

Sb2 moved by 0.00263 -0.01477 0.00001
O1 -0.00009 0.00222 0.00032
O2 0.00083 0.00488 0.00100
O3 0.00238 0.00422 0.00203
O4 -0.00774 0.01159 0.00397
O5 -0.00030 0.01467 0.00455
O6 0.00616 -0.00925 0.00175
O7 0.02022 -0.05253 -0.07394
O8 -0.00566 -0.00269 -0.00123
O9 -0.05716 -0.10005 -0.00421
O10 0.00081 0.00361 0.00154
O11 0.00193 0.01204 -0.00056
O12 -0.00193 0.00247 0.00048
O13 -0.00014 0.00165 0.00176
O14 -0.00056 0.00261 -0.00392
O15 -0.00075 0.00167 -0.00136
O16 0.00067 -0.00137 -0.00299
O17 -0.00784 -0.00735 -0.00889
O18 -0.00228 -0.00161 0.00232
Mg1 0.00022 -0.00097 0.00121
Mg2 -0.01269 -0.00893 -0.01202
Mg3 -0.00081 -0.04978 -0.00834
Mg4 0.01102 -0.00780 -0.01036
Mg5 -0.00618 -0.00529 -0.01201
Mg6 0.00544 -0.00528 -0.00097
Mg7 0.00031 -0.00310 -0.00024
Mg8 0.00045 -0.00002 0.00027
Mg9 -0.00061 -0.00495 0.00343
Mg10 -0.00984 -0.00097 0.01799
S1 -0.00127 -0.00856 0.00741
S2 0.01376 -0.02940 0.01370
S3 -0.00106 -0.00309 -0.00267
S4 -0.00266 -0.00790 0.00199
Sb1 -0.00012 -0.01028 -0.00035
Sb2 0.02556 0.24009 0.07642
Sb3 0.01751 0.02601 0.00518
Sb4 0.00197 -0.00860 -0.00043
Sb5 0.00181 -0.00871 -0.00728
Sb6 0.00291 0.00756 0.00153
Sb7 0.00507 0.00601 0.00703
Sb8 0.00062 -0.00285 -0.00412

Sb2 moved by -0.00432 -0.00296 0.01406
O1 0.00186 0.00105 -0.00104
O2 0.00366 0.00267 0.00589
O3 0.00100 -0.00534 -0.00684
O4 0.00250 -0.00543 0.00577
O5 -0.00359 -0.00079 0.00170
O6 -0.00657 -0.00283 -0.00135
O7 -0.04942 0.07100 0.23559
O8 0.00099 0.00151 -0.01011
O9 -0.04585 -0.04699 0.03389
O10 -0.00146 -0.00024 -0.00361
O11 0.00153 0.00497 0.00115
O12 -0.00053 -0.00283 -0.00384
O13 0.00030 -0.00209 -0.00200
O14 -0.00056 0.00215 -0.00590
O15 -0.00194 0.00166 0.00017
O16 0.00204 -0.00159 -0.00877
O17 -0.00924 -0.00060 -0.00462
O18 -0.00095 -0.00072 -0.00863
Mg1 -0.00004 0.00126 0.00651
Mg2 -0.00464 -0.00185 -0.01094
Mg3 0.00711 -0.01457 -0.01500
Mg4 -0.01915 0.01392 0.01078
Mg5 0.01041 0.01146 0.02339
Mg6 0.00255 -0.00049 -0.00914
Mg7 0.00254 0.00075 0.00481
Mg8 -0.00184 0.00337 0.00650
Mg9 -0.00225 -0.00110 0.00382
Mg10 -0.01296 -0.00926 0.01423
S1 0.00351 -0.00008 0.00819
S2 0.01211 -0.00726 0.01885
S3 -0.00121 -0.00160 -0.00237
S4 -0.00088 -0.01027 -0.00442
Sb1 0.00234 -0.00075 0.00395
Sb2 0.10012 -0.00181 -0.31019
Sb3 0.00558 0.00223 0.00269
Sb4 -0.00239 -0.00499 -0.00210
Sb5 -0.00438 0.00224 -0.01050
Sb6 -0.00215 -0.00198 0.01678
Sb7 0.00528 0.00157 0.00698
Sb8 0.00659 0.00366 0.00975

Sb2 moved by 0.00432 0.00296 -0.01406
O1 -0.00107 0.00029 -0.00014
O2 -0.00552 -0.00313 -0.00701
O3 0.00270 0.00849 0.00677
O4 -0.00370 0.00452 -0.00640
O5 0.00438 0.00321 -0.00367
O6 0.00898 0.00106 0.00147
O7 0.04756 -0.06195 -0.21729
O8 -0.00378 -0.00242 0.00778
O9 0.04612 0.05077 -0.03342
O10 0.00432 0.00112 0.00607
O11 -0.00059 -0.00695 -0.00124
O12 -0.00196 0.00469 0.00381
O13 -0.00287 0.00028 0.00069
O14 -0.00022 -0.00352 0.00716
O15 0.00315 -0.00079 0.00044
O16 -0.00285 -0.00093 0.01092
O17 0.01125 0.00111 0.00572
O18 -0.00276 -0.00245 0.00874
Mg1 0.00001 -0.00127 -0.00657
Mg2 0.00512 -0.00269 0.01116
Mg3 -0.00622 0.00492 0.01267
Mg4 0.01798 -0.01535 -0.01053
Mg5 -0.01086 -0.01455 -0.02399
Mg6 -0.00257 0.00047 0.00924
Mg7 -0.00148 0.00087 -0.00499
Mg8 0.00240 -0.00008 -0.00576
Mg9 0.00168 0.00563 -0.00414
Mg10 0.01235 0.01908 -0.01182
S1 -0.00304 0.00298 -0.00436
S2 -0.01116 0.01783 -0.01660
S3 0.00077 -0.00122 -0.00147
S4 0.00043 -0.00033 0.00221
Sb1 -0.00417 -0.00535 -0.00711
Sb2 -0.09888 -0.00548 0.29559
Sb3 -0.00709 0.00236 -0.00387
Sb4 0.00603 0.00451 0.00628
Sb5 0.00591 -0.00423 0.00748
Sb6 0.00396 0.00816 -0.01380
Sb7 -0.00898 -0.00108 -0.01126
Sb8 -0.00531 -0.00858 -0.00875

Sb3 moved by 0.01500 0.00001 0.00000
O1 0.00554 0.00236 -0.00304
O2 0.00050 -0.00394 -0.00114
O3 -0.00081 0.00083 0.00105
O4 -0.00778 -0.00460 0.00033
O5 0.00115 0.00091 0.00128
O6 0.08725 -0.09083 -0.03025
O7 -0.01157 0.00442 0.00246
O8 -0.00854 -0.00330 -0.01276
O9 0.00109 0.00407 -0.00427
O10 0.00052 0.00147 0.00476
O11 0.00427 -0.00200 -0.00499
O12 0.00016 -0.00056 -0.00129
O13 -0.00174 -0.00229 -0.00213
O14 0.00050 -0.00296 0.00412
O15 0.00002 -0.00191 0.00530
O16 -0.00095 -0.00170 -0.00360
O17 -0.00253 0.00051 0.00104
O18 -0.00925 -0.00326 0.00197
Mg1 -0.01342 -0.00103 -0.00476
Mg2 -0.01163 -0.01106 0.01062
Mg3 0.00118 0.00517 0.00041
Mg4 0.01059 0.01117 0.00094
Mg5 0.01320 -0.01177 -0.00654
Mg6 0.00478 0.00860 -0.00374
Mg7 0.00158 0.00278 -0.00181
Mg8 0.00350 0.00563 0.00381
Mg9 -0.00074 0.00338 0.00158
Mg10 -0.00367 0.00581 0.00258
S1 0.02979 0.02298 -0.03305
S2 0.07429 0.02674 0.03815
S3 -0.00067 -0.00178 -0.00340
S4 0.00061 -0.00431 -0.00376
Sb1 0.00126 0.00219 -0.00856
Sb2 0.02137 -0.01355 0.01201
Sb3 -0.20933 0.06361 0.02720
Sb4 0.01060 -0.00524 0.00053
Sb5 -0.00651 -0.00210 0.00228
Sb6 0.01448 -0.00264 0.01196
Sb7 0.00127 0.00150 -0.00720
Sb8 -0.00039 -0.00326 0.00192

Sb3 moved by -0.01500 -0.00001 0.00000
O1 -0.00472 -0.00095 0.00183
O2 -0.00237 0.00344 0.00006
O3 0.00444 0.00220 -0.00118
O4 0.00661 0.00373 -0.00095
O5 -0.00042 0.00161 -0.00340
O6 -0.08604 0.09337 0.03178
O7 0.01410 -0.00266 -0.00108
O8 0.00571 0.00232 0.01022
O9 -0.00201 -0.00204 0.00427
O10 0.00231 -0.00054 -0.00231
O11 -0.00335 -0.00003 0.00502
O12 -0.00263 0.00234 0.00122
O13 -0.00082 0.00046 0.00085
O14 -0.00128 0.00162 -0.00287
O15 0.00112 0.00281 -0.00468
O16 0.00017 -0.00080 0.00560
O17 0.00448 0.00007 0.00000
O18 0.00548 0.00006 -0.00190
Mg1 0.01327 0.00089 0.00463
Mg2 0.01224 0.00647 -0.01020
Mg3 -0.00036 -0.01479 -0.00279
Mg4 -0.01159 -0.01258 -0.00081
Mg5 -0.01370 0.00868 0.00582
Mg6 -0.00476 -0.00869 0.00375
Mg7 -0.00050 -0.00117 0.00165
Mg8 -0.00290 -0.00226 -0.00299
Mg9 0.00012 0.00108 -0.00188
Mg10 0.00286 0.00374 -0.00019
S1 -0.02911 -0.01934 0.03569
S2 -0.07776 -0.01796 -0.03872
S3 0.00020 -0.00106 -0.00041
S4 -0.00116 -0.00640 0.00156
Sb1 -0.00307 -0.00828 0.00557
Sb2 -0.02304 0.01541 -0.00905
Sb3 0.21296 -0.06183 -0.02577
Sb4 -0.00692 0.00459 0.00359
Sb5 0.00804 0.00025 -0.00546
Sb6 -0.01251 0.00872 -0.00871
Sb7 -0.00488 -0.00099 0.00304
Sb8 0.00179 -0.00152 -0.00081

Sb3 moved by -0.00263 0.01477 -0.00001
O1 -0.00474 -0.01419 0.00186
O2 -0.00047 -0.00317 -0.00058
O3 0.00014 -0.00271 -0.00032
O4 -0.00092 -0.00301 0.00023
O5 0.00207 -0.00726 -0.00026
O6 -0.11051 0.19224 0.05631
O7 0.00292 0.00332 0.00790
O8 -0.00978 0.00838 -0.00575
O9 0.00759 0.00137 0.00552
O10 0.00585 -0.00985 -0.00113
O11 0.00122 -0.00187 -0.00100
O12 -0.00128 -0.00113 -0.00175
O13 -0.00147 -0.00235 -0.00234
O14 -0.00016 0.00072 -0.00652
O15 0.00064 0.00006 -0.00110
O16 -0.00058 -0.00016 -0.00126
O17 -0.00183 0.00147 -0.00264
O18 0.00096 -0.00064 -0.00287
Mg1 0.00566 0.02021 0.02126
Mg2 -0.00543 0.03363 -0.01426
Mg3 0.00076 -0.00097 -0.00009
Mg4 0.00902 0.00743 0.00061
Mg5 -0.01728 0.01071 0.00382
Mg6 -0.00039 0.00072 0.00089
Mg7 -0.00033 0.00292 0.00204
Mg8 0.00150 0.00449 0.00152
Mg9 0.00003 0.00306 0.00173
Mg10 -0.00070 0.00551 0.00083
S1 0.01768 0.05224 -0.04268
S2 -0.00106 0.03008 0.00177
S3 -0.00015 -0.00171 -0.00314
S4 -0.00045 -0.00483 -0.00233
Sb1 0.00065 0.01166 -0.00776
Sb2 0.00090 -0.01915 -0.00336
Sb3 0.10267 -0.31947 -0.01256
Sb4 -0.00185 0.01078 0.00013
Sb5 -0.00038 -0.00065 0.00345
Sb6 0.00058 -0.00605 0.00249
Sb7 -0.00111 -0.00088 -0.00066
Sb8 0.00006 -0.00095 0.00198

Sb3 moved by 0.00263 -0.01477 0.00001
O1 0.00542 0.01539 -0.00302
O2 -0.00145 0.00266 -0.00045
O3 0.00361 0.00591 0.00020
O4 -0.00031 0.00213 -0.00081
O5 -0.00121 0.00973 -0.00184
O6 0.10365 -0.18029 -0.05032
O7 -0.00030 -0.00145 -0.00655
O8 0.00703 -0.00903 0.00345
O9 -0.00847 0.00069 -0.00545
O10 -0.00302 0.01079 0.00349
O11 -0.00026 -0.00019 0.00099
O12 -0.00124 0.00294 0.00167
O13 -0.00107 0.00051 0.00099
O14 -0.00063 -0.00202 0.00769
O15 0.00052 0.00084 0.00169
O16 -0.00020 -0.00235 0.00333
O17 0.00377 -0.00092 0.00366
O18 -0.00466 -0.00250 0.00295
Mg1 -0.00559 -0.02005 -0.02089
Mg2 0.00588 -0.03742 0.01422
Mg3 0.00000 -0.00850 -0.00235
Mg4 -0.00999 -0.00907 -0.00050
Mg5 0.01656 -0.01394 -0.00451
Mg6 0.00040 -0.00084 -0.00089
Mg7 0.00137 -0.00134 -0.00215
Mg8 -0.00096 -0.00123 -0.00071
Mg9 -0.00061 0.00141 -0.00203
Mg10 -0.00012 0.00404 0.00154
S1 -0.01642 -0.04863 0.04512
S2 0.00152 -0.01925 0.00041
S3 -0.00032 -0.00115 -0.00069
S4 -0.00010 -0.00589 0.00011
Sb1 -0.00256 -0.01785 0.00480
Sb2 -0.00242 0.02085 0.00656
Sb3 -0.09531 0.30862 0.00674
Sb4 0.00562 -0.01125 0.00396
Sb5 0.00183 -0.00117 -0.00660
Sb6 0.00117 0.01223 0.00051
Sb7 -0.00252 0.00138 -0.00347
Sb8 0.00139 -0.00381 -0.00083

Sb3 moved by -0.00432 -0.00296 0.01406
O1 -0.00344 -0.00083 0.00594
O2 -0.00107 0.00455 0.00112
O3 0.00296 0.00206 0.00091
O4 -0.00011 0.00717 0.00243
O5 0.00275 0.00060 0.00319
O6 -0.03530 0.03740 0.04153
O7 0.00893 0.00203 0.00614
O8 -0.00898 -0.00250 -0.00092
O9 -0.00525 0.00356 0.00119
O10 0.00114 0.00024 -0.00133
O11 -0.00233 -0.00261 -0.00074
O12 -0.00112 -0.00136 -0.00209
O13 -0.00067 -0.00278 -0.00619
O14 0.00102 0.00110 -0.00769
O15 0.00204 0.00097 -0.00418
O16 -0.00037 -0.00144 -0.00269
O17 0.00262 0.00021 -0.00430
O18 -0.00058 -0.00221 -0.00245
Mg1 0.00375 0.01531 0.00836
Mg2 0.01279 -0.01197 -0.01340
Mg3 -0.00064 -0.00488 -0.00275
Mg4 -0.00719 -0.00717 -0.01408
Mg5 -0.00985 0.00388 -0.00009
Mg6 -0.00198 -0.00804 0.00680
Mg7 -0.00086 0.00203 0.00360
Mg8 0.00058 0.00403 0.00378
Mg9 0.00036 0.00322 0.00253
Mg10 0.00120 0.00349 0.00489
S1 -0.04723 -0.06929 0.10394
S2 0.02045 0.00451 0.02256
S3 0.00061 -0.00111 -0.00346
S4 -0.00326 -0.00472 -0.00384
Sb1 -0.00660 -0.01305 0.00111
Sb2 -0.00506 0.00466 0.00245
Sb3 0.07050 0.03734 -0.17379
Sb4 0.00193 -0.00366 -0.00372
Sb5 0.00461 0.00401 0.00678
Sb6 0.00544 -0.00043 0.00763
Sb7 -0.00428 -0.00349 0.00775
Sb8 0.00248 -0.00084 0.00304

Sb3 moved by 0.00432 0.00296 -0.01406
O1 0.00425 0.00213 -0.00719
O2 -0.00081 -0.00516 -0.00227
O3 0.00076 0.00112 -0.00098
O4 -0.00108 -0.00819 -0.00310
O5 -0.00199 0.00198 -0.00521
O6 0.03785 -0.03862 -0.04205
O7 -0.00652 -0.00018 -0.00483
O8 0.00620 0.00156 -0.00141
O9 0.00440 -0.00150 -0.00123
O10 0.00167 0.00074 0.00379
O11 0.00332 0.00061 0.00072
O12 -0.00139 0.00318 0.00204
O13 -0.00186 0.00096 0.00491
O14 -0.00181 -0.00247 0.00885
O15 -0.00087 -0.00010 0.00481
O16 -0.00042 -0.00106 0.00478
O17 -0.00074 0.00034 0.00529
O18 -0.00312 -0.00096 0.00257
Mg1 -0.00376 -0.01526 -0.00850
Mg2 -0.01236 0.00750 0.01390
Mg3 0.00145 -0.00460 0.00039
Mg4 0.00619 0.00562 0.01434
Mg5 0.00939 -0.00718 -0.00079
Mg6 0.00203 0.00806 -0.00681
Mg7 0.00190 -0.00042 -0.00376
Mg8 -0.00005 -0.00075 -0.00301
Mg9 -0.00092 0.00126 -0.00283
Mg10 -0.00206 0.00608 -0.00251
S1 0.05160 0.07730 -0.10635
S2 -0.01981 0.00639 -0.02006
S3 -0.00109 -0.00175 -0.00037
S4 0.00274 -0.00600 0.00163
Sb1 0.00468 0.00667 -0.00422
Sb2 0.00363 -0.00297 0.00082
Sb3 -0.07591 -0.03838 0.17907
Sb4 0.00168 0.00333 0.00797
Sb5 -0.00320 -0.00597 -0.00999
Sb6 -0.00360 0.00663 -0.00461
Sb7 0.00067 0.00400 -0.01186
Sb8 -0.00105 -0.00396 -0.00193

Sb4 moved by 0.01500 0.00001 0.00000
O1 0.04844 0.04659 -0.03111
O2 0.09145 0.05359 0.06758
O3 -0.00534 0.00335 -0.00820
O4 0.10262 -0.07071 -0.04076
O5 -0.01449 0.00024 0.00212
O6 0.00021 -0.00403 -0.00069
O7 -0.00109 0.00502 0.00055
O8 0.00125 -0.00347 -0.00020
O9 -0.00580 -0.00158 0.00028
O10 -0.00185 0.00109 0.00176
O11 -0.00481 -0.00239 0.00080
O12 -0.00128 0.00090 0.00175
O13 -0.00090 -0.00175 -0.00291
O14 -0.00009 -0.00087 0.00128
O15 0.00347 -0.00260 -0.00379
O16 -0.00078 -0.00096 0.00092
O17 0.00238 0.00383 0.00649
O18 -0.00151 -0.00035 -0.00110
Mg1 0.00303 0.00442 -0.00392
Mg2 0.02165 0.03153 0.00188
Mg3 0.02555 -0.00649 -0.00647
Mg4 -0.00956 -0.02772 0.01578
Mg5 0.00293 -0.00160 -0.00005
Mg6 -0.02517 -0.00288 -0.01135
Mg7 -0.00025 0.00020 0.00079
Mg8 -0.00186 0.00062 0.00221
Mg9 0.00103 0.00289 -0.00203
Mg10 0.00237 0.00651 0.00291
S1 0.00205 0.00034 0.00075
S2 -0.00278 0.00353 -0.00102
S3 -0.00121 -0.00311 0.00151
S4 -0.00387 -0.00362 -0.00274
Sb1 0.01292 -0.00239 -0.00216
Sb2 0.00095 0.00107 -0.00238
Sb3 0.00805 0.00021 0.00186
Sb4 -0.25609 -0.02508 0.00319
Sb5 0.01007 -0.00632 0.00775
Sb6 -0.00023 0.00272 0.00256
Sb7 -0.00525 0.00039 -0.00294
Sb8 0.00381 -0.00113 -0.00090

Sb4 moved by -0.01500 -0.00001 0.00000
O1 -0.04710 -0.04591 0.03013
O2 -0.09622 -0.05716 -0.07390
O3 0.00908 -0.00013 0.00796
O4 -0.09819 0.06429 0.03641
O5 0.01537 0.00233 -0.00429
O6 0.00218 0.00227 0.00072
O7 0.00365 -0.00319 0.00076
O8 -0.00402 0.00249 -0.00217
O9 0.00485 0.00360 -0.00026
O10 0.00461 -0.00013 0.00060
O11 0.00571 0.00036 -0.00078
O12 -0.00123 0.00092 -0.00176
O13 -0.00164 -0.00007 0.00159
O14 -0.00069 -0.00049 -0.00006
O15 -0.00227 0.00345 0.00440
O16 -0.00001 -0.00154 0.00116
O17 -0.00049 -0.00333 -0.00540
O18 -0.00220 -0.00278 0.00119
Mg1 -0.00295 -0.00436 0.00382
Mg2 -0.02111 -0.03657 -0.00161
Mg3 -0.02459 -0.00320 0.00389
Mg4 0.00820 0.02605 -0.01558
Mg5 -0.00344 -0.00176 -0.00071
Mg6 0.02505 0.00305 0.01157
Mg7 0.00130 0.00138 -0.00093
Mg8 0.00235 0.00265 -0.00140
Mg9 -0.00161 0.00159 0.00171
Mg10 -0.00317 0.00307 -0.00052
S1 -0.00156 0.00247 0.00305
S2 0.00335 0.00709 0.00318
S3 0.00074 0.00024 -0.00525
S4 0.00331 -0.00709 0.00054
Sb1 -0.01468 -0.00372 -0.00071
Sb2 -0.00247 0.00089 0.00552
Sb3 -0.00947 0.00467 -0.00284
Sb4 0.25657 0.03427 0.00971
Sb5 -0.00854 0.00439 -0.01093
Sb6 0.00204 0.00344 0.00049
Sb7 0.00161 0.00014 -0.00126
Sb8 -0.00234 -0.00365 0.00197

Sb4 moved by -0.00263 0.01477 -0.00001
O1 0.03485 0.16173 -0.07557
O2 0.02295 0.06691 0.03778
O3 0.01005 0.00294 0.00738
O4 -0.07256 0.10327 0.03948
O5 -0.00061 0.00280 -0.00029
O6 0.00365 -0.00962 0.00061
O7 0.00258 -0.00556 -0.00016
O8 -0.00116 -0.00825 0.00006
O9 -0.00056 -0.00232 -0.00125
O10 -0.00026 -0.00019 0.00443
O11 0.00174 0.00013 -0.00169
O12 -0.00224 0.00097 0.00540
O13 -0.00092 -0.00088 0.00106
O14 -0.00054 -0.00101 0.00067
O15 -0.00046 0.00031 0.00057
O16 0.00052 -0.00376 -0.00131
O17 0.00149 -0.00321 -0.00197
O18 -0.00306 -0.00482 0.00008
Mg1 0.00251 0.01066 -0.00512
Mg2 0.02378 0.01909 0.01009
Mg3 -0.01007 -0.00568 0.00252
Mg4 -0.02172 0.05149 -0.01444
Mg5 -0.00141 0.00295 -0.00011
Mg6 0.00499 0.01617 0.03450
Mg7 0.00047 0.00165 -0.00086
Mg8 -0.00068 0.00509 -0.00297
Mg9 -0.00054 0.00285 0.00096
Mg10 -0.00050 0.00540 0.00148
S1 -0.00091 -0.00778 0.00330
S2 -0.00051 0.00561 0.00274
S3 -0.00084 -0.00026 -0.00050
S4 -0.00118 -0.00412 -0.00127
Sb1 -0.00285 -0.01096 -0.00398
Sb2 0.00168 0.00978 -0.00004
Sb3 -0.00715 0.01288 -0.00402
Sb4 0.01667 -0.41436 -0.03542
Sb5 0.00139 -0.00542 -0.00225
Sb6 0.00113 0.00906 0.00464
Sb7 -0.00109 -0.00001 -0.00154
Sb8 0.00140 -0.00352 -0.00297

Sb4 moved by 0.00263 -0.01477 0.00001
O1 -0.03807 -0.16931 0.08138
O2 -0.02559 -0.06743 -0.03962
O3 -0.00633 0.00008 -0.00749
O4 0.07791 -0.10919 -0.04390
O5 0.00135 -0.00034 -0.00173
O6 -0.00109 0.00774 -0.00055
O7 -0.00008 0.00737 0.00149
O8 -0.00170 0.00733 -0.00254
O9 -0.00040 0.00426 0.00126
O10 0.00309 0.00108 -0.00203
O11 -0.00082 -0.00214 0.00167
O12 -0.00026 0.00082 -0.00546
O13 -0.00162 -0.00095 -0.00236
O14 -0.00023 -0.00035 0.00053
O15 0.00167 0.00051 0.00003
O16 -0.00131 0.00127 0.00336
O17 0.00040 0.00369 0.00305
O18 -0.00067 0.00164 0.00000
Mg1 -0.00253 -0.01062 0.00518
Mg2 -0.02366 -0.02349 -0.00988
Mg3 0.01093 -0.00389 -0.00490
Mg4 0.02140 -0.05415 0.01509
Mg5 0.00083 -0.00618 -0.00065
Mg6 -0.00501 -0.01601 -0.03496
Mg7 0.00057 -0.00004 0.00072
Mg8 0.00124 -0.00175 0.00377
Mg9 -0.00003 0.00165 -0.00126
Mg10 -0.00029 0.00421 0.00095
S1 0.00144 0.01070 0.00056
S2 0.00110 0.00513 -0.00047
S3 0.00037 -0.00257 -0.00328
S4 0.00061 -0.00657 -0.00096
Sb1 0.00098 0.00477 0.00084
Sb2 -0.00310 -0.00785 0.00318
Sb3 0.00561 -0.00820 0.00284
Sb4 -0.01506 0.42907 0.03718
Sb5 0.00016 0.00341 -0.00088
Sb6 0.00075 -0.00296 -0.00155
Sb7 -0.00255 0.00052 -0.00267
Sb8 0.00002 -0.00125 0.00404

Sb4 moved by -0.00432 -0.00296 0.01406
O1 -0.05389 -0.13872 0.11550
O2 0.03059 0.03167 0.08438
O3 -0.00773 0.00256 -0.00035
O4 -0.05214 0.03516 0.05526
O5 0.00846 0.00102 0.00625
O6 0.00445 0.00740 0.00179
O7 0.00151 -0.00049 0.00510
O8 -0.00464 0.00779 -0.00519
O9 -0.00093 -0.00116 0.00139
O10 0.00326 0.00078 -0.00441
O11 0.00075 -0.00071 -0.00249
O12 0.00219 -0.00121 -0.00995
O13 -0.00172 -0.00190 -0.00484
O14 0.00027 0.00056 -0.00256
O15 0.00050 -0.00136 -0.00217
O16 -0.00026 -0.00143 -0.00259
O17 0.00112 -0.00276 -0.00242
O18 -0.00250 -0.00084 -0.00154
Mg1 -0.00555 -0.01287 0.01377
Mg2 -0.01405 -0.01182 -0.02436
Mg3 -0.00975 -0.00332 -0.00178
Mg4 0.02184 -0.01759 -0.01588
Mg5 -0.00124 -0.00439 -0.00190
Mg6 -0.00026 0.03155 0.03195
Mg7 0.00154 0.00134 0.00456
Mg8 0.00249 -0.00066 0.00725
Mg9 -0.00189 0.00333 0.00341
Mg10 0.00066 0.00621 0.00384
S1 -0.00099 0.00002 0.00910
S2 0.00236 0.00630 0.00458
S3 0.00347 0.00494 -0.01022
S4 -0.00257 -0.00354 -0.00376
Sb1 -0.00218 0.00110 -0.00075
Sb2 -0.00102 0.00173 -0.00020
Sb3 -0.00370 -0.00110 -0.00739
Sb4 0.07999 0.06602 -0.26618
Sb5 0.00594 -0.00558 0.00574
Sb6 0.00242 0.00333 0.00670
Sb7 -0.00164 0.00068 0.00027
Sb8 -0.00515 -0.00203 0.01013

Sb4 moved by 0.00432 0.00296 -0.01406
O1 0.05134 0.12946 -0.11090
O2 -0.03457 -0.03371 -0.08658
O3 0.01138 0.00060 0.00030
O4 0.05299 -0.03818 -0.05636
O5 -0.00762 0.00148 -0.00823
O6 -0.00195 -0.00922 -0.00171
O7 0.00105 0.00228 -0.00378
O8 0.00182 -0.00869 0.00281
O9 -0.00003 0.00315 -0.00141
O10 -0.00040 0.00013 0.00683
O11 0.00015 -0.00128 0.00244
O12 -0.00472 0.00306 0.00988
O13 -0.00080 0.00006 0.00351
O14 -0.00105 -0.00188 0.00378
O15 0.00071 0.00222 0.00276
O16 -0.00054 -0.00104 0.00467
O17 0.00075 0.00329 0.00346
O18 -0.00122 -0.00231 0.00164
Mg1 0.00552 0.01274 -0.01378
Mg2 0.01471 0.00744 0.02446
Mg3 0.01057 -0.00629 -0.00057
Mg4 -0.02283 0.01610 0.01578
Mg5 0.00068 0.00108 0.00108
Mg6 0.00022 -0.03218 -0.03220
Mg7 -0.00053 0.00021 -0.00473
Mg8 -0.00190 0.00391 -0.00644
Mg9 0.00136 0.00109 -0.00370
Mg10 -0.00147 0.00337 -0.00139
S1 0.00145 0.00282 -0.00526
S2 -0.00177 0.00442 -0.00234
S3 -0.00401 -0.00789 0.00654
S4 0.00196 -0.00718 0.00150
Sb1 0.00029 -0.00722 -0.00236
Sb2 -0.00047 0.00019 0.00344
Sb3 0.00227 0.00585 0.00620
Sb4 -0.07304 -0.05158 0.26654
Sb5 -0.00445 0.00362 -0.00882
Sb6 -0.00057 0.00287 -0.00360
Sb7 -0.00199 -0.00014 -0.00443
Sb8 0.00671 -0.00264 -0.00906
```

### The stretched cell

Its vectors, as rows in Å, are:

```
 7.9947  -0.0025   0.0009
-1.4171   8.0135   0.0069
-3.1275  -2.1525  10.2053
```

It returned this stress in GPa, positive in tension:

```
 0.4219  -0.0015  -0.0013
-0.0015   0.4136  -0.0005
-0.0013  -0.0005   0.4192
```

So its pressure is -0.4150 GPa from the relaxed cell's -0.0032, at a volume +1.20% from it. The largest force left on an atom is 4.9 meV/Å. Its displaced cells returned these forces in eV/Å, with the shifts in Å:

```
at rest
O1 0.00039 0.00067 -0.00056
O2 -0.00097 -0.00031 -0.00060
O3 0.00188 0.00157 0.00000
O4 -0.00066 -0.00047 -0.00033
O5 0.00046 0.00101 -0.00105
O6 0.00119 -0.00089 0.00006
O7 0.00111 0.00096 0.00070
O8 -0.00148 -0.00053 -0.00128
O9 -0.00042 0.00111 -0.00005
O10 0.00148 0.00053 0.00128
O11 0.00042 -0.00111 0.00005
O12 -0.00119 0.00089 -0.00006
O13 -0.00111 -0.00096 -0.00070
O14 -0.00039 -0.00067 0.00056
O15 0.00066 0.00047 0.00033
O16 -0.00046 -0.00101 0.00105
O17 0.00097 0.00031 0.00060
O18 -0.00188 -0.00157 0.00000
Mg1 0.00000 0.00000 0.00000
Mg2 0.00019 -0.00212 0.00016
Mg3 0.00047 -0.00435 -0.00111
Mg4 -0.00039 -0.00075 0.00008
Mg5 -0.00023 -0.00156 -0.00048
Mg6 0.00000 0.00000 0.00000
Mg7 0.00039 0.00075 -0.00008
Mg8 0.00023 0.00156 0.00048
Mg9 -0.00019 0.00212 -0.00016
Mg10 -0.00047 0.00435 0.00111
S1 0.00016 0.00122 0.00189
S2 0.00029 0.00484 0.00101
S3 -0.00016 -0.00122 -0.00189
S4 -0.00029 -0.00484 -0.00101
Sb1 -0.00109 -0.00290 -0.00154
Sb2 -0.00085 0.00081 0.00148
Sb3 -0.00051 0.00234 -0.00067
Sb4 0.00187 -0.00012 0.00213
Sb5 0.00085 -0.00081 -0.00148
Sb6 0.00109 0.00290 0.00154
Sb7 -0.00187 0.00012 -0.00213
Sb8 0.00051 -0.00234 0.00067

O1 moved by 0.01500 0.00000 0.00000
O1 -0.14423 -0.04022 0.03841
O2 -0.01069 -0.01148 0.01162
O3 0.02217 0.00587 0.00528
O4 0.01559 0.01033 -0.02212
O5 0.01926 -0.00253 0.00023
O6 0.00717 0.02062 0.00038
O7 0.00442 -0.00067 -0.00058
O8 -0.00096 -0.01040 0.00433
O9 0.00135 0.00192 0.00158
O10 0.01175 0.00015 -0.00451
O11 0.00115 -0.00080 -0.00001
O12 -0.00327 0.00061 -0.00015
O13 -0.00049 -0.00090 -0.00075
O14 -0.00060 0.00033 -0.00081
O15 0.00066 0.00061 0.00037
O16 -0.00039 -0.00087 0.00212
O17 0.00051 -0.00093 -0.00104
O18 -0.00019 -0.00114 0.00008
Mg1 0.01123 -0.00187 0.00191
Mg2 0.01281 -0.00441 -0.00230
Mg3 -0.00594 -0.00448 -0.00336
Mg4 0.03020 -0.00911 -0.00597
Mg5 -0.00624 -0.00213 0.00059
Mg6 0.00368 0.00088 0.00326
Mg7 -0.00035 -0.00019 0.00128
Mg8 -0.00087 0.00284 -0.00357
Mg9 0.00002 0.00202 0.00037
Mg10 -0.00065 0.00449 0.00063
S1 -0.00275 -0.00049 0.00249
S2 0.00118 0.00521 0.00233
S3 -0.00003 -0.00047 -0.00320
S4 -0.00052 -0.00501 -0.00090
Sb1 -0.01505 -0.00220 0.00338
Sb2 -0.00293 0.00098 0.00237
Sb3 0.00452 -0.00200 -0.00413
Sb4 0.04895 0.04475 -0.02891
Sb5 0.00043 -0.00074 -0.00177
Sb6 -0.00067 0.00346 0.00006
Sb7 -0.00157 -0.00001 -0.00136
Sb8 0.00132 -0.00200 0.00238

O1 moved by -0.01500 0.00000 0.00000
O1 0.14391 0.04443 -0.03718
O2 0.00885 0.01074 -0.01269
O3 -0.01809 -0.00273 -0.00511
O4 -0.01661 -0.01108 0.02082
O5 -0.01868 0.00461 -0.00245
O6 -0.00481 -0.02265 -0.00027
O7 -0.00220 0.00254 0.00194
O8 -0.00208 0.00936 -0.00690
O9 -0.00219 0.00028 -0.00170
O10 -0.00885 0.00088 0.00721
O11 -0.00029 -0.00140 0.00010
O12 0.00089 0.00118 -0.00002
O13 -0.00174 -0.00101 -0.00060
O14 -0.00018 -0.00167 0.00194
O15 0.00064 0.00035 0.00031
O16 -0.00054 -0.00115 -0.00002
O17 0.00143 0.00154 0.00224
O18 -0.00360 -0.00203 -0.00008
Mg1 -0.01128 0.00165 -0.00164
Mg2 -0.01381 -0.00052 0.00129
Mg3 0.00688 -0.00422 0.00120
Mg4 -0.02815 0.00561 0.00541
Mg5 0.00578 -0.00092 -0.00155
Mg6 -0.00361 -0.00089 -0.00328
Mg7 0.00113 0.00170 -0.00148
Mg8 0.00137 0.00031 0.00448
Mg9 -0.00039 0.00222 -0.00069
Mg10 -0.00031 0.00420 0.00159
S1 0.00307 0.00304 0.00132
S2 -0.00061 0.00447 -0.00033
S3 -0.00029 -0.00197 -0.00056
S4 -0.00005 -0.00467 -0.00111
Sb1 0.01290 -0.00369 -0.00653
Sb2 0.00124 0.00068 0.00061
Sb3 -0.00559 0.00665 0.00285
Sb4 -0.04577 -0.04486 0.03303
Sb5 0.00124 -0.00087 -0.00124
Sb6 0.00287 0.00235 0.00303
Sb7 -0.00217 0.00025 -0.00291
Sb8 -0.00032 -0.00267 -0.00105

O1 moved by -0.00261 0.01477 0.00001
O1 -0.01903 -0.22154 0.11592
O2 -0.00741 -0.01122 -0.01840
O3 -0.00271 -0.00320 0.00010
O4 0.00459 -0.01848 0.00086
O5 -0.00367 -0.00081 0.00071
O6 0.01454 0.02069 0.00059
O7 -0.00012 0.00196 0.00362
O8 -0.01636 0.02728 -0.01728
O9 -0.00021 -0.00038 0.00067
O10 0.00272 -0.00247 0.00045
O11 0.00040 -0.00053 -0.00119
O12 0.00004 -0.00250 -0.00467
O13 -0.00143 -0.00159 -0.00183
O14 0.00063 0.00026 -0.00215
O15 0.00138 -0.00123 -0.00186
O16 -0.00075 -0.00046 -0.00261
O17 0.00071 -0.00083 -0.00099
O18 -0.00375 -0.00233 -0.00110
Mg1 -0.00378 0.00855 0.00475
Mg2 -0.00520 0.01227 -0.00745
Mg3 -0.00172 -0.00466 -0.00024
Mg4 -0.00654 0.01704 -0.00226
Mg5 -0.00243 0.00057 -0.00100
Mg6 -0.00174 0.00541 0.00276
Mg7 0.00077 0.00177 0.00181
Mg8 0.00292 0.00384 0.00450
Mg9 -0.00091 0.00297 0.00182
Mg10 0.00066 0.00557 0.00312
S1 -0.00087 0.01181 0.01194
S2 0.00430 0.00746 0.00279
S3 0.00108 0.00005 -0.00497
S4 -0.00087 -0.00396 -0.00222
Sb1 0.00143 -0.00183 -0.00502
Sb2 -0.00135 -0.00074 0.00088
Sb3 -0.00006 -0.01107 -0.00401
Sb4 0.04025 0.17054 -0.08557
Sb5 0.00324 -0.00360 0.00155
Sb6 0.00532 -0.00289 0.00543
Sb7 -0.00213 -0.00021 -0.00109
Sb8 -0.00195 -0.00149 0.00167

O1 moved by 0.00261 -0.01477 -0.00001
O1 0.01437 0.21791 -0.11050
O2 0.00540 0.01027 0.01720
O3 0.00636 0.00632 -0.00012
O4 -0.00595 0.01717 -0.00136
O5 0.00469 0.00277 -0.00278
O6 -0.01244 -0.02261 -0.00045
O7 0.00236 -0.00003 -0.00222
O8 0.01365 -0.02872 0.01503
O9 -0.00061 0.00262 -0.00074
O10 0.00032 0.00355 0.00202
O11 0.00043 -0.00168 0.00127
O12 -0.00242 0.00429 0.00441
O13 -0.00078 -0.00033 0.00041
O14 -0.00141 -0.00157 0.00326
O15 -0.00006 0.00218 0.00251
O16 -0.00019 -0.00154 0.00476
O17 0.00123 0.00145 0.00219
O18 0.00001 -0.00077 0.00110
Mg1 0.00339 -0.00916 -0.00393
Mg2 0.00539 -0.01662 0.00759
Mg3 0.00265 -0.00404 -0.00200
Mg4 0.00798 -0.01972 0.00192
Mg5 0.00194 -0.00375 0.00004
Mg6 0.00173 -0.00542 -0.00277
Mg7 0.00001 -0.00031 -0.00195
Mg8 -0.00243 -0.00078 -0.00351
Mg9 0.00054 0.00125 -0.00213
Mg10 -0.00160 0.00313 -0.00090
S1 0.00119 -0.00944 -0.00827
S2 -0.00371 0.00220 -0.00077
S3 -0.00139 -0.00249 0.00118
S4 0.00028 -0.00573 0.00020
Sb1 -0.00362 -0.00388 0.00195
Sb2 -0.00040 0.00233 0.00210
Sb3 -0.00091 0.01574 0.00266
Sb4 -0.03267 -0.16257 0.08288
Sb5 -0.00154 0.00199 -0.00449
Sb6 -0.00313 0.00865 -0.00235
Sb7 -0.00162 0.00045 -0.00316
Sb8 0.00295 -0.00313 -0.00028

O1 moved by -0.00431 -0.00297 0.01406
O1 0.08462 0.16861 -0.22391
O2 0.01043 -0.01276 0.03546
O3 0.00475 0.00246 -0.00331
O4 -0.02557 -0.00530 0.01833
O5 -0.00323 0.00179 -0.00816
O6 -0.00530 -0.01950 -0.00588
O7 -0.00025 0.00130 -0.00167
O8 0.00946 -0.02022 0.00456
O9 0.00030 0.00243 -0.00024
O10 -0.00979 0.00200 0.00713
O11 0.00104 -0.00173 0.00289
O12 -0.00202 0.00305 0.01728
O13 -0.00119 0.00011 0.00321
O14 -0.00183 -0.00400 0.00411
O15 -0.00049 0.00225 0.00406
O16 -0.00005 -0.00167 0.00409
O17 0.00129 0.00184 0.00435
O18 -0.00110 -0.00186 0.00084
Mg1 -0.00290 0.00106 0.00960
Mg2 0.00064 -0.00450 0.02288
Mg3 0.00635 -0.00409 -0.00029
Mg4 -0.01550 0.00062 0.01960
Mg5 0.00242 -0.00005 0.00227
Mg6 0.00183 -0.00396 -0.00882
Mg7 0.00107 0.00169 -0.00394
Mg8 -0.00547 0.00301 -0.00406
Mg9 0.00039 0.00369 -0.00438
Mg10 -0.00184 0.00285 -0.00214
S1 0.00153 0.00881 0.00124
S2 -0.00197 0.00374 -0.00095
S3 -0.00228 -0.00407 0.00352
S4 0.00311 -0.00578 0.00234
Sb1 0.00487 -0.00810 0.00234
Sb2 0.00044 0.00031 0.00095
Sb3 -0.00469 0.00828 0.00728
Sb4 -0.04707 -0.12243 0.11334
Sb5 -0.00344 0.00310 -0.00876
Sb6 -0.00125 0.00513 -0.00128
Sb7 -0.00129 0.00048 -0.00553
Sb8 0.00397 -0.00864 -0.00837

O1 moved by 0.00431 0.00297 -0.01406
O1 -0.08596 -0.17549 0.22710
O2 -0.01274 0.01258 -0.03751
O3 -0.00109 0.00066 0.00324
O4 0.02490 0.00457 -0.01946
O5 0.00426 0.00021 0.00602
O6 0.00768 0.01769 0.00588
O7 0.00244 0.00064 0.00308
O8 -0.01233 0.01907 -0.00719
O9 -0.00112 -0.00022 0.00017
O10 0.01253 -0.00092 -0.00452
O11 -0.00020 -0.00049 -0.00279
O12 -0.00033 -0.00127 -0.01712
O13 -0.00102 -0.00203 -0.00460
O14 0.00103 0.00263 -0.00298
O15 0.00180 -0.00132 -0.00339
O16 -0.00088 -0.00036 -0.00199
O17 0.00065 -0.00124 -0.00314
O18 -0.00266 -0.00127 -0.00086
Mg1 0.00181 -0.00297 -0.00724
Mg2 -0.00068 0.00005 -0.02268
Mg3 -0.00541 -0.00460 -0.00197
Mg4 0.01496 -0.00236 -0.01926
Mg5 -0.00287 -0.00307 -0.00319
Mg6 -0.00181 0.00399 0.00879
Mg7 -0.00028 -0.00019 0.00377
Mg8 0.00587 0.00012 0.00504
Mg9 -0.00076 0.00058 0.00404
Mg10 0.00090 0.00585 0.00434
S1 -0.00122 -0.00632 0.00260
S2 0.00255 0.00593 0.00297
S3 0.00194 0.00163 -0.00725
S4 -0.00370 -0.00388 -0.00435
Sb1 -0.00697 0.00229 -0.00533
Sb2 -0.00213 0.00132 0.00197
Sb3 0.00364 -0.00365 -0.00859
Sb4 0.05394 0.13231 -0.11467
Sb5 0.00517 -0.00477 0.00581
Sb6 0.00345 0.00062 0.00440
Sb7 -0.00246 -0.00024 0.00124
Sb8 -0.00290 0.00390 0.00962

O2 moved by 0.01500 0.00000 0.00000
O1 -0.00947 -0.00756 0.00694
O2 -0.21000 -0.03063 -0.04700
O3 0.00655 0.00206 0.00122
O4 0.03940 -0.00381 0.01214
O5 0.01334 0.00138 -0.01502
O6 -0.00061 0.00027 -0.00112
O7 0.00356 -0.00078 -0.00092
O8 -0.00065 -0.00183 -0.00028
O9 0.01045 0.01183 0.00029
O10 0.00054 0.00139 0.00059
O11 0.00740 -0.00318 0.00489
O12 -0.00001 0.00053 0.00099
O13 -0.00227 0.00125 0.00251
O14 -0.00085 -0.00102 0.00068
O15 -0.00379 0.00156 0.00163
O16 -0.00012 -0.00037 0.00372
O17 0.00265 -0.00181 -0.00221
O18 -0.00136 -0.00059 0.00060
Mg1 0.00192 0.00201 -0.00238
Mg2 0.01926 0.00555 -0.00500
Mg3 -0.01709 -0.00559 0.00219
Mg4 -0.00185 0.00559 -0.00422
Mg5 -0.00105 -0.00307 0.00055
Mg6 0.05571 -0.02344 -0.02137
Mg7 0.00171 0.00040 -0.00026
Mg8 -0.00085 0.00140 -0.00160
Mg9 -0.00263 0.00157 -0.00125
Mg10 -0.00262 -0.00010 -0.00620
S1 -0.00197 -0.00221 0.00178
S2 0.00107 0.00483 0.00043
S3 0.00364 0.00413 -0.00775
S4 0.00651 -0.00740 0.00317
Sb1 -0.00413 -0.00163 0.00273
Sb2 -0.00508 -0.00174 0.00448
Sb3 0.00090 0.00294 -0.00032
Sb4 0.09786 0.04374 0.07815
Sb5 -0.00338 0.00698 -0.01147
Sb6 0.00062 0.00206 -0.00061
Sb7 -0.00040 0.00086 -0.00128
Sb8 -0.00292 -0.00558 0.00057

O2 moved by -0.01500 0.00000 0.00000
O1 0.01007 0.00892 -0.00833
O2 0.20205 0.03060 0.04233
O3 -0.00283 0.00106 -0.00119
O4 -0.03949 0.00268 -0.01227
O5 -0.01253 0.00060 0.01316
O6 0.00302 -0.00204 0.00123
O7 -0.00135 0.00266 0.00233
O8 -0.00232 0.00080 -0.00229
O9 -0.01138 -0.00978 -0.00040
O10 0.00243 -0.00034 0.00197
O11 -0.00672 0.00103 -0.00496
O12 -0.00238 0.00125 -0.00114
O13 0.00007 -0.00318 -0.00392
O14 0.00006 -0.00032 0.00043
O15 0.00509 -0.00056 -0.00087
O16 -0.00081 -0.00167 -0.00163
O17 -0.00072 0.00241 0.00341
O18 -0.00241 -0.00255 -0.00060
Mg1 -0.00195 -0.00204 0.00243
Mg2 -0.01919 -0.01067 0.00594
Mg3 0.01815 -0.00309 -0.00441
Mg4 0.00116 -0.00707 0.00434
Mg5 0.00058 -0.00002 -0.00152
Mg6 -0.05291 0.02123 0.01895
Mg7 -0.00093 0.00111 0.00009
Mg8 0.00133 0.00172 0.00257
Mg9 0.00228 0.00269 0.00096
Mg10 0.00166 0.00885 0.00848
S1 0.00227 0.00479 0.00195
S2 -0.00050 0.00486 0.00158
S3 -0.00394 -0.00654 0.00394
S4 -0.00711 -0.00227 -0.00519
Sb1 0.00195 -0.00419 -0.00586
Sb2 0.00340 0.00340 -0.00152
Sb3 -0.00198 0.00170 -0.00100
Sb4 -0.09136 -0.04127 -0.06911
Sb5 0.00506 -0.00878 0.00863
Sb6 0.00157 0.00375 0.00370
Sb7 -0.00331 -0.00062 -0.00298
Sb8 0.00393 0.00091 0.00077

O2 moved by -0.00261 0.01477 0.00001
O1 -0.00890 -0.01052 -0.02122
O2 0.00409 -0.12279 -0.03355
O3 0.00293 0.00108 -0.00022
O4 -0.01410 -0.01199 -0.01085
O5 0.00049 -0.00213 -0.00238
O6 0.00153 -0.00070 -0.00198
O7 0.00116 0.00143 -0.00065
O8 -0.00233 0.00035 -0.00250
O9 0.00833 0.00744 0.00104
O10 0.00152 -0.00008 0.00047
O11 0.00172 -0.00434 0.00155
O12 -0.00067 -0.00014 -0.00141
O13 -0.00017 -0.00414 -0.00274
O14 -0.00153 -0.00196 0.00150
O15 -0.00257 0.00569 0.01213
O16 -0.00089 0.00055 0.00207
O17 -0.00140 0.00071 0.00172
O18 -0.00071 -0.00125 0.00035
Mg1 0.00043 0.00050 0.00080
Mg2 0.00464 0.02177 -0.00726
Mg3 -0.00024 -0.00221 -0.00111
Mg4 0.00140 0.00010 0.00275
Mg5 -0.00119 -0.00115 0.00063
Mg6 -0.02483 0.02562 0.01640
Mg7 -0.00016 0.00327 -0.00131
Mg8 0.00033 0.00197 0.00109
Mg9 0.00075 0.00360 -0.00082
Mg10 -0.00643 0.00144 -0.00616
S1 -0.00121 0.01893 -0.00437
S2 0.00175 0.00664 0.00119
S3 0.00114 -0.00015 -0.00338
S4 -0.00626 -0.00107 -0.00424
Sb1 -0.00210 -0.00342 -0.00085
Sb2 -0.00116 -0.00384 0.00261
Sb3 -0.00468 -0.00120 0.00240
Sb4 0.04039 0.07025 0.05781
Sb5 0.00537 0.00532 0.00247
Sb6 0.00103 -0.00027 0.00201
Sb7 0.00136 -0.00261 -0.00489
Sb8 0.00114 -0.00071 0.00085

O2 moved by 0.00261 -0.01477 -0.00001
O1 0.00957 0.01196 0.02004
O2 -0.00722 0.12467 0.03222
O3 0.00083 0.00205 0.00020
O4 0.01268 0.01112 0.01007
O5 0.00051 0.00415 0.00018
O6 0.00084 -0.00106 0.00210
O7 0.00105 0.00052 0.00205
O8 -0.00062 -0.00137 -0.00006
O9 -0.00927 -0.00525 -0.00112
O10 0.00143 0.00115 0.00206
O11 -0.00087 0.00210 -0.00143
O12 -0.00171 0.00192 0.00128
O13 -0.00203 0.00219 0.00130
O14 0.00075 0.00064 -0.00039
O15 0.00391 -0.00473 -0.01157
O16 -0.00004 -0.00256 0.00003
O17 0.00335 -0.00008 -0.00051
O18 -0.00306 -0.00189 -0.00036
Mg1 -0.00046 -0.00055 -0.00077
Mg2 -0.00549 -0.02752 0.00900
Mg3 0.00120 -0.00648 -0.00114
Mg4 -0.00219 -0.00167 -0.00259
Mg5 0.00074 -0.00199 -0.00158
Mg6 0.02683 -0.02631 -0.01792
Mg7 0.00095 -0.00179 0.00114
Mg8 0.00014 0.00113 -0.00012
Mg9 -0.00113 0.00064 0.00048
Mg10 0.00553 0.00723 0.00843
S1 0.00157 -0.01678 0.00822
S2 -0.00119 0.00302 0.00083
S3 -0.00147 -0.00232 -0.00036
S4 0.00560 -0.00856 0.00217
Sb1 -0.00009 -0.00234 -0.00219
Sb2 -0.00054 0.00546 0.00033
Sb3 0.00372 0.00585 -0.00378
Sb4 -0.03603 -0.07073 -0.05294
Sb5 -0.00372 -0.00677 -0.00550
Sb6 0.00115 0.00607 0.00107
Sb7 -0.00512 0.00285 0.00063
Sb8 -0.00009 -0.00394 0.00048

O2 moved by -0.00431 -0.00297 0.01406
O1 0.01708 -0.00952 0.03845
O2 0.02114 -0.00234 -0.19098
O3 0.00255 0.00073 0.00310
O4 -0.00110 -0.00307 -0.01461
O5 -0.01187 0.00156 0.00906
O6 0.00059 -0.00425 0.00126
O7 0.00122 -0.00031 -0.00082
O8 0.00083 -0.00499 0.00216
O9 -0.00150 -0.00017 -0.00424
O10 0.00233 -0.00033 0.00620
O11 0.00245 0.00000 -0.00105
O12 -0.00345 0.00349 0.00551
O13 -0.00114 -0.00010 0.00114
O14 -0.00155 -0.00209 0.00322
O15 -0.00364 0.01021 0.01234
O16 -0.00036 -0.00092 0.00407
O17 -0.00172 0.00150 -0.00062
O18 -0.00149 -0.00225 0.00225
Mg1 0.00227 0.00465 -0.00806
Mg2 -0.01424 -0.02422 0.03457
Mg3 0.00230 -0.00473 0.00434
Mg4 -0.00537 0.00413 0.00143
Mg5 0.00075 0.00084 -0.00283
Mg6 -0.03167 0.01581 0.03120
Mg7 0.00045 0.00192 -0.00505
Mg8 -0.00010 0.00213 -0.00398
Mg9 0.00074 0.00101 -0.00111
Mg10 -0.00556 0.00163 0.00064
S1 0.00165 -0.00120 -0.00183
S2 0.00109 0.00552 -0.00073
S3 -0.00498 -0.00858 0.00554
S4 0.00477 -0.00847 0.00225
Sb1 -0.00058 -0.00563 -0.00945
Sb2 -0.00060 0.00091 0.00572
Sb3 -0.00080 0.00293 -0.00004
Sb4 0.03235 0.02313 0.08674
Sb5 -0.00759 0.00238 -0.00529
Sb6 -0.00004 0.00404 -0.00267
Sb7 0.00260 -0.00097 -0.00346
Sb8 0.00218 -0.00435 -0.00435

O2 moved by 0.00431 0.00297 -0.01406
O1 -0.01571 0.01059 -0.03857
O2 -0.02568 0.00526 0.18710
O3 0.00120 0.00241 -0.00311
O4 -0.00056 0.00209 0.01389
O5 0.01259 0.00042 -0.01110
O6 0.00182 0.00244 -0.00116
O7 0.00098 0.00224 0.00220
O8 -0.00378 0.00390 -0.00474
O9 0.00070 0.00243 0.00417
O10 0.00060 0.00139 -0.00366
O11 -0.00164 -0.00223 0.00117
O12 0.00109 -0.00173 -0.00564
O13 -0.00108 -0.00180 -0.00250
O14 0.00077 0.00075 -0.00211
O15 0.00499 -0.00941 -0.01182
O16 -0.00057 -0.00110 -0.00198
O17 0.00368 -0.00089 0.00187
O18 -0.00228 -0.00089 -0.00227
Mg1 -0.00225 -0.00463 0.00809
Mg2 0.01298 0.01711 -0.03244
Mg3 -0.00131 -0.00395 -0.00659
Mg4 0.00457 -0.00566 -0.00118
Mg5 -0.00121 -0.00394 0.00189
Mg6 0.03381 -0.01746 -0.03221
Mg7 0.00034 -0.00042 0.00492
Mg8 0.00054 0.00100 0.00495
Mg9 -0.00112 0.00326 0.00078
Mg10 0.00465 0.00708 0.00155
S1 -0.00134 0.00378 0.00555
S2 -0.00052 0.00415 0.00276
S3 0.00473 0.00626 -0.00942
S4 -0.00539 -0.00115 -0.00430
Sb1 -0.00156 -0.00018 0.00639
Sb2 -0.00109 0.00069 -0.00280
Sb3 -0.00027 0.00176 -0.00125
Sb4 -0.02680 -0.02210 -0.08146
Sb5 0.00942 -0.00412 0.00237
Sb6 0.00222 0.00176 0.00578
Sb7 -0.00637 0.00120 -0.00083
Sb8 -0.00115 -0.00032 0.00570

O3 moved by 0.01500 0.00000 0.00000
O1 0.02036 -0.00038 0.00841
O2 0.00373 0.00159 0.00193
O3 -0.27039 -0.14637 0.01805
O4 -0.00092 -0.00191 0.00872
O5 0.02317 0.00469 -0.02619
O6 0.00481 -0.00264 -0.00088
O7 -0.00388 0.00071 0.00206
O8 0.00918 0.02172 -0.00435
O9 -0.00083 -0.00061 -0.00210
O10 0.03401 -0.00229 0.01534
O11 0.00023 -0.00101 -0.00115
O12 0.00938 0.00004 -0.00605
O13 -0.00486 -0.00104 -0.00144
O14 0.00130 -0.00230 0.00158
O15 -0.00007 0.00116 0.00067
O16 -0.00077 -0.00042 -0.00136
O17 0.00150 0.00159 0.00146
O18 -0.00933 -0.00801 0.00144
Mg1 -0.01274 0.00159 0.00296
Mg2 -0.00813 0.00009 0.00108
Mg3 0.00674 -0.00447 0.00361
Mg4 0.00979 -0.00303 -0.00364
Mg5 0.00947 0.00763 0.00117
Mg6 -0.00060 -0.00139 -0.00201
Mg7 0.00295 0.00449 -0.00541
Mg8 0.02157 0.01072 -0.01847
Mg9 -0.00145 0.00112 0.00123
Mg10 -0.00025 0.00415 0.00224
S1 0.00118 0.00362 0.00135
S2 -0.00055 0.00646 -0.00062
S3 0.00062 -0.00163 -0.00133
S4 0.00101 -0.00516 -0.00139
Sb1 0.16200 0.10680 0.00858
Sb2 0.00084 0.00056 0.00104
Sb3 -0.00300 0.00029 -0.00052
Sb4 -0.00545 0.00655 -0.00856
Sb5 0.00045 -0.00051 -0.00049
Sb6 0.00689 -0.00079 0.00575
Sb7 -0.00153 -0.00093 -0.00293
Sb8 -0.00642 -0.00070 0.00023

O3 moved by -0.01500 0.00000 0.00000
O1 -0.01989 0.00172 -0.00971
O2 -0.00566 -0.00221 -0.00319
O3 0.26315 0.14194 -0.01831
O4 -0.00028 0.00093 -0.00935
O5 -0.02171 -0.00247 0.02346
O6 -0.00243 0.00081 0.00099
O7 0.00605 0.00139 -0.00046
O8 -0.01218 -0.02305 0.00182
O9 -0.00004 0.00279 0.00200
O10 -0.03008 0.00338 -0.01234
O11 0.00063 -0.00120 0.00123
O12 -0.01177 0.00173 0.00604
O13 0.00263 -0.00088 -0.00012
O14 -0.00210 0.00092 -0.00045
O15 0.00137 -0.00020 -0.00001
O16 -0.00014 -0.00160 0.00345
O17 0.00045 -0.00098 -0.00025
O18 0.00551 0.00512 -0.00154
Mg1 0.01273 -0.00151 -0.00296
Mg2 0.00851 -0.00430 -0.00073
Mg3 -0.00575 -0.00420 -0.00585
Mg4 -0.01127 0.00078 0.00289
Mg5 -0.00914 -0.01136 -0.00228
Mg6 0.00059 0.00139 0.00201
Mg7 -0.00208 -0.00297 0.00524
Mg8 -0.02114 -0.00813 0.02043
Mg9 0.00107 0.00315 -0.00156
Mg10 -0.00069 0.00454 -0.00001
S1 -0.00085 -0.00118 0.00241
S2 0.00112 0.00323 0.00262
S3 -0.00095 -0.00081 -0.00242
S4 -0.00157 -0.00451 -0.00061
Sb1 -0.15432 -0.10338 -0.01108
Sb2 -0.00251 0.00106 0.00185
Sb3 0.00197 0.00437 -0.00079
Sb4 0.00915 -0.00684 0.01296
Sb5 0.00123 -0.00109 -0.00242
Sb6 -0.00481 0.00652 -0.00267
Sb7 -0.00220 0.00117 -0.00133
Sb8 0.00741 -0.00403 0.00103

O3 moved by -0.00261 0.01477 0.00001
O1 0.00118 -0.00317 -0.00071
O2 -0.00130 -0.00104 -0.00186
O3 -0.09535 -0.14473 0.02011
O4 -0.00106 -0.00333 -0.00227
O5 -0.00259 -0.01421 -0.00712
O6 -0.00091 -0.00033 0.00118
O7 -0.00316 0.01499 0.02169
O8 0.01339 0.01425 -0.00285
O9 -0.00227 -0.00110 -0.00059
O10 -0.01033 -0.01870 0.00107
O11 0.00034 -0.00158 -0.00070
O12 -0.00060 -0.00210 -0.00002
O13 -0.00124 -0.00441 -0.00214
O14 -0.00024 -0.00108 0.00006
O15 -0.00043 0.00113 -0.00158
O16 0.00117 -0.00083 -0.00277
O17 0.00185 0.00058 0.00015
O18 -0.00698 0.02498 -0.01416
Mg1 -0.00380 0.00288 -0.00013
Mg2 -0.00036 0.00004 0.00090
Mg3 0.00099 -0.00333 0.00087
Mg4 -0.00546 0.01067 -0.00379
Mg5 0.01995 -0.00393 -0.00588
Mg6 -0.00022 -0.00011 0.00107
Mg7 0.00418 0.00338 0.00269
Mg8 0.00776 0.02499 -0.01734
Mg9 -0.00135 0.00308 0.00091
Mg10 0.00014 0.00436 0.00284
S1 0.00124 0.00338 0.00090
S2 -0.00096 0.00702 0.00003
S3 -0.00004 -0.00123 -0.00186
S4 -0.00051 -0.00407 -0.00062
Sb1 0.08359 0.10749 0.00943
Sb2 0.00331 -0.00102 -0.00475
Sb3 -0.00063 -0.00144 -0.00111
Sb4 0.00473 0.00051 0.00594
Sb5 0.00130 -0.00079 -0.00071
Sb6 -0.00472 -0.00676 0.00485
Sb7 -0.00080 -0.00256 -0.00143
Sb8 0.00021 -0.00191 -0.00031

O3 moved by 0.00261 -0.01477 -0.00001
O1 -0.00029 0.00449 -0.00035
O2 -0.00065 0.00041 0.00066
O3 0.09553 0.14857 -0.02028
O4 -0.00021 0.00235 0.00170
O5 0.00334 0.01609 0.00505
O6 0.00331 -0.00145 -0.00107
O7 0.00541 -0.01324 -0.02056
O8 -0.01657 -0.01542 0.00031
O9 0.00144 0.00334 0.00050
O10 0.01313 0.01964 0.00152
O11 0.00052 -0.00063 0.00079
O12 -0.00172 0.00388 -0.00015
O13 -0.00099 0.00249 0.00060
O14 -0.00053 -0.00024 0.00106
O15 0.00174 -0.00017 0.00226
O16 -0.00212 -0.00116 0.00490
O17 0.00010 0.00005 0.00107
O18 0.00335 -0.02861 0.01449
Mg1 0.00380 -0.00295 0.00012
Mg2 0.00073 -0.00434 -0.00060
Mg3 -0.00005 -0.00536 -0.00312
Mg4 0.00423 -0.01253 0.00346
Mg5 -0.01958 -0.00021 0.00471
Mg6 0.00021 0.00009 -0.00109
Mg7 -0.00339 -0.00194 -0.00285
Mg8 -0.00768 -0.02176 0.01888
Mg9 0.00098 0.00114 -0.00123
Mg10 -0.00109 0.00431 -0.00063
S1 -0.00091 -0.00092 0.00285
S2 0.00155 0.00265 0.00198
S3 -0.00028 -0.00122 -0.00192
S4 -0.00007 -0.00562 -0.00140
Sb1 -0.08200 -0.11163 -0.01234
Sb2 -0.00502 0.00263 0.00771
Sb3 -0.00041 0.00607 -0.00018
Sb4 -0.00098 -0.00062 -0.00167
Sb5 0.00037 -0.00080 -0.00221
Sb6 0.00697 0.01253 -0.00178
Sb7 -0.00296 0.00279 -0.00285
Sb8 0.00080 -0.00270 0.00166

O3 moved by -0.00431 -0.00297 0.01406
O1 -0.00135 0.00274 -0.00501
O2 -0.00129 -0.00077 0.00227
O3 0.12547 0.10184 -0.17134
O4 0.00769 -0.00324 0.01259
O5 -0.03344 -0.00825 0.01539
O6 -0.00021 0.00029 -0.00132
O7 0.00058 0.01218 0.00724
O8 -0.00972 -0.01058 -0.00528
O9 -0.00079 0.00204 0.00272
O10 0.00723 0.00778 -0.00581
O11 -0.00126 -0.00279 0.00359
O12 -0.00991 0.00246 0.00450
O13 0.00157 0.00023 0.01855
O14 -0.00090 -0.00109 0.00098
O15 0.00188 -0.00043 0.00221
O16 -0.00140 -0.00255 0.00322
O17 0.00119 0.00027 0.00295
O18 0.00298 -0.01827 0.00264
Mg1 0.00451 -0.00008 0.00303
Mg2 0.00445 -0.00654 -0.00157
Mg3 0.00093 -0.00299 -0.01067
Mg4 -0.00195 -0.00092 0.01832
Mg5 -0.00313 -0.00828 0.01367
Mg6 -0.00114 -0.00037 -0.00378
Mg7 -0.00516 0.00155 -0.00157
Mg8 -0.03271 -0.03130 0.07837
Mg9 0.00147 0.00336 -0.00257
Mg10 -0.00054 0.00507 -0.00238
S1 0.00025 0.00160 0.00241
S2 -0.00101 0.00441 0.00142
S3 -0.00078 -0.00185 0.00036
S4 -0.00129 -0.00391 0.00028
Sb1 -0.05844 -0.04816 0.02726
Sb2 0.00007 -0.00034 -0.00350
Sb3 0.00125 0.00367 0.00067
Sb4 -0.00381 0.00303 0.00355
Sb5 0.00359 -0.00254 -0.00995
Sb6 0.00370 0.00721 0.00189
Sb7 -0.00325 0.00088 -0.00393
Sb8 0.00465 -0.00535 -0.00140

O3 moved by 0.00431 0.00297 -0.01406
O1 0.00218 -0.00141 0.00391
O2 -0.00065 0.00016 -0.00348
O3 -0.11895 -0.09477 0.16390
O4 -0.00915 0.00231 -0.01348
O5 0.03534 0.01041 -0.01788
O6 0.00258 -0.00206 0.00145
O7 0.00161 -0.01029 -0.00576
O8 0.00673 0.00946 0.00266
O9 -0.00006 0.00016 -0.00280
O10 -0.00446 -0.00673 0.00820
O11 0.00208 0.00056 -0.00348
O12 0.00739 -0.00067 -0.00456
O13 -0.00373 -0.00217 -0.01963
O14 0.00010 -0.00023 0.00012
O15 -0.00055 0.00136 -0.00155
O16 0.00048 0.00051 -0.00112
O17 0.00075 0.00034 -0.00174
O18 -0.00666 0.01505 -0.00271
Mg1 -0.00444 0.00007 -0.00303
Mg2 -0.00407 0.00230 0.00188
Mg3 -0.00001 -0.00569 0.00849
Mg4 0.00084 -0.00081 -0.01818
Mg5 0.00282 0.00498 -0.01467
Mg6 0.00114 0.00039 0.00378
Mg7 0.00587 -0.00004 0.00144
Mg8 0.02963 0.03064 -0.07043
Mg9 -0.00182 0.00091 0.00224
Mg10 -0.00041 0.00364 0.00458
S1 0.00007 0.00082 0.00138
S2 0.00160 0.00527 0.00062
S3 0.00046 -0.00058 -0.00413
S4 0.00067 -0.00575 -0.00230
Sb1 0.05655 0.04272 -0.02934
Sb2 -0.00175 0.00196 0.00642
Sb3 -0.00228 0.00100 -0.00202
Sb4 0.00756 -0.00327 0.00066
Sb5 -0.00186 0.00087 0.00693
Sb6 -0.00154 -0.00142 0.00122
Sb7 -0.00050 -0.00064 -0.00033
Sb8 -0.00356 0.00065 0.00274

O4 moved by 0.01500 0.00000 0.00000
O1 0.01637 0.00890 -0.02059
O2 0.03787 -0.00676 0.00966
O3 0.00151 0.00106 0.00877
O4 -0.27614 0.04654 0.03859
O5 0.01527 0.00184 0.00591
O6 0.00518 0.00047 0.00142
O7 0.00318 -0.00997 0.00340
O8 -0.00341 0.00093 -0.00199
O9 0.00601 -0.00112 -0.00210
O10 0.00447 -0.00067 0.00213
O11 0.00796 0.00247 -0.00399
O12 -0.00164 0.00112 -0.00179
O13 -0.00074 -0.00046 -0.00007
O14 -0.00038 0.00006 -0.00051
O15 -0.00032 0.00226 0.00310
O16 -0.00012 -0.00197 -0.00044
O17 -0.00349 -0.00375 -0.00618
O18 -0.00261 -0.00280 0.00081
Mg1 -0.00243 -0.00438 0.00506
Mg2 -0.01065 -0.00825 0.00071
Mg3 0.05792 -0.00076 -0.01116
Mg4 0.02038 0.00243 -0.00744
Mg5 -0.00293 -0.00011 -0.00372
Mg6 0.03440 0.00259 0.01678
Mg7 0.00044 0.00115 -0.00067
Mg8 0.00214 0.00219 0.00022
Mg9 -0.00033 0.00135 0.00287
Mg10 -0.00326 0.00367 0.00156
S1 0.00349 0.00912 0.00081
S2 0.00674 0.01101 0.00363
S3 -0.00131 -0.00151 -0.00196
S4 0.00110 -0.00573 -0.00089
Sb1 -0.00513 -0.00483 -0.00871
Sb2 -0.00027 0.00822 0.00645
Sb3 -0.00746 0.00080 -0.00237
Sb4 0.10018 -0.05590 -0.03382
Sb5 -0.00544 -0.00091 -0.00583
Sb6 0.00240 0.00451 0.00184
Sb7 0.00097 -0.00046 -0.00151
Sb8 0.00007 -0.00234 0.00202

O4 moved by -0.01500 0.00000 0.00000
O1 -0.01583 -0.00755 0.01991
O2 -0.04102 0.00651 -0.01114
O3 0.00215 0.00205 -0.00880
O4 0.27532 -0.05320 -0.03961
O5 -0.01416 0.00020 -0.00785
O6 -0.00277 -0.00229 -0.00130
O7 -0.00102 0.01182 -0.00195
O8 0.00045 -0.00198 -0.00059
O9 -0.00680 0.00323 0.00198
O10 -0.00153 0.00172 0.00044
O11 -0.00709 -0.00464 0.00399
O12 -0.00075 0.00067 0.00168
O13 -0.00146 -0.00147 -0.00135
O14 -0.00040 -0.00140 0.00163
O15 0.00164 -0.00132 -0.00243
O16 -0.00081 -0.00006 0.00253
O17 0.00539 0.00439 0.00747
O18 -0.00117 -0.00034 -0.00082
Mg1 0.00242 0.00439 -0.00505
Mg2 0.01095 0.00404 -0.00041
Mg3 -0.05014 -0.00734 0.00715
Mg4 -0.02100 -0.00394 0.00760
Mg5 0.00247 -0.00298 0.00274
Mg6 -0.03509 -0.00302 -0.01837
Mg7 0.00033 0.00035 0.00051
Mg8 -0.00168 0.00092 0.00076
Mg9 -0.00001 0.00291 -0.00317
Mg10 0.00230 0.00505 0.00070
S1 -0.00311 -0.00664 0.00294
S2 -0.00612 -0.00130 -0.00160
S3 0.00097 -0.00097 -0.00175
S4 -0.00172 -0.00392 -0.00115
Sb1 0.00300 -0.00098 0.00552
Sb2 -0.00139 -0.00649 -0.00349
Sb3 0.00640 0.00385 0.00103
Sb4 -0.10190 0.06087 0.04153
Sb5 0.00714 -0.00080 0.00293
Sb6 -0.00021 0.00129 0.00125
Sb7 -0.00474 0.00069 -0.00277
Sb8 0.00100 -0.00233 -0.00068

O4 moved by -0.00261 0.01477 0.00001
O1 0.00820 -0.01684 -0.00238
O2 -0.01100 -0.01138 -0.00872
O3 0.00053 -0.00142 -0.00555
O4 0.09967 -0.14402 -0.03521
O5 -0.00513 -0.00092 -0.00303
O6 -0.00112 0.00033 -0.00072
O7 -0.00732 0.01726 -0.00188
O8 0.00019 0.00005 -0.00264
O9 -0.00508 0.00207 0.00145
O10 0.00016 0.00073 0.00056
O11 -0.00149 -0.00292 0.00099
O12 -0.00060 0.00016 0.00015
O13 -0.00156 -0.00121 -0.00117
O14 -0.00027 -0.00248 0.00231
O15 0.00259 -0.00110 -0.00036
O16 -0.00113 -0.00017 0.00237
O17 0.00279 0.00643 0.01353
O18 -0.00108 -0.00058 -0.00071
Mg1 0.00100 0.00187 -0.00231
Mg2 0.00353 0.00266 0.00057
Mg3 0.00142 0.00774 -0.00164
Mg4 -0.00765 0.00980 0.00432
Mg5 0.00308 -0.00123 0.00284
Mg6 -0.00781 0.01254 0.00132
Mg7 0.00058 0.00198 0.00036
Mg8 -0.00076 0.00148 0.00117
Mg9 0.00062 0.00477 -0.00164
Mg10 0.00063 0.00541 0.00055
S1 0.00855 0.01266 -0.00322
S2 0.00299 0.01140 0.00101
S3 0.00099 0.00161 -0.00708
S4 -0.00031 -0.00407 -0.00045
Sb1 0.00103 -0.00151 -0.00052
Sb2 0.00524 -0.01094 -0.00491
Sb3 -0.00314 -0.00057 0.00545
Sb4 -0.08460 0.10597 0.04813
Sb5 0.00307 -0.00180 0.00063
Sb6 0.00029 -0.00030 0.00152
Sb7 -0.00537 -0.00037 -0.00513
Sb8 -0.00173 -0.00313 0.00008

O4 moved by 0.00261 -0.01477 -0.00001
O1 -0.00723 0.01795 0.00118
O2 0.00911 0.01056 0.00742
O3 0.00321 0.00458 0.00547
O4 -0.09451 0.14103 0.02975
O5 0.00599 0.00296 0.00088
O6 0.00348 -0.00207 0.00085
O7 0.00969 -0.01558 0.00339
O8 -0.00314 -0.00111 0.00012
O9 0.00428 0.00016 -0.00155
O10 0.00279 0.00034 0.00198
O11 0.00227 0.00068 -0.00086
O12 -0.00179 0.00163 -0.00026
O13 -0.00066 -0.00071 -0.00022
O14 -0.00052 0.00115 -0.00119
O15 -0.00127 0.00206 0.00104
O16 0.00019 -0.00183 -0.00024
O17 -0.00084 -0.00577 -0.01239
O18 -0.00268 -0.00254 0.00071
Mg1 -0.00099 -0.00191 0.00230
Mg2 -0.00316 -0.00695 -0.00025
Mg3 -0.00075 -0.01647 -0.00050
Mg4 0.00655 -0.01262 -0.00266
Mg5 -0.00355 -0.00193 -0.00382
Mg6 0.00780 -0.01248 -0.00129
Mg7 0.00021 -0.00050 -0.00053
Mg8 0.00121 0.00162 -0.00021
Mg9 -0.00098 -0.00054 0.00127
Mg10 -0.00158 0.00326 0.00167
S1 -0.00829 -0.01030 0.00699
S2 -0.00234 -0.00172 0.00102
S3 -0.00132 -0.00407 0.00329
S4 -0.00028 -0.00562 -0.00156
Sb1 -0.00317 -0.00424 -0.00253
Sb2 -0.00702 0.01264 0.00794
Sb3 0.00217 0.00520 -0.00681
Sb4 0.08220 -0.10221 -0.04043
Sb5 -0.00136 0.00022 -0.00358
Sb6 0.00188 0.00609 0.00152
Sb7 0.00162 0.00061 0.00085
Sb8 0.00278 -0.00155 0.00124

O4 moved by -0.00431 -0.00297 0.01406
O1 -0.02692 -0.00100 0.01879
O2 -0.00009 -0.00393 -0.01475
O3 0.01081 0.00192 0.01394
O4 0.10640 -0.01167 -0.15381
O5 -0.00101 0.00133 -0.00501
O6 -0.00066 -0.00369 -0.00080
O7 0.00437 -0.00270 -0.00358
O8 -0.00072 -0.00440 0.00190
O9 -0.00312 0.00359 -0.00128
O10 0.00234 -0.00022 0.00486
O11 -0.00647 -0.00397 0.00281
O12 -0.00258 0.00219 0.00357
O13 -0.00086 -0.00125 0.00197
O14 -0.00040 -0.00261 0.00384
O15 0.00317 0.00001 0.00034
O16 -0.00142 -0.00025 0.00413
O17 0.00320 0.01178 0.01498
O18 -0.00150 -0.00315 0.00148
Mg1 0.00153 0.00506 -0.00719
Mg2 0.00563 0.00101 0.00530
Mg3 -0.02401 -0.00837 0.01733
Mg4 -0.00964 -0.00680 0.02175
Mg5 -0.00129 0.00059 -0.00070
Mg6 0.00115 0.00151 0.02453
Mg7 -0.00094 0.00090 -0.00310
Mg8 0.00106 0.00298 -0.00409
Mg9 0.00200 0.00251 -0.00514
Mg10 0.00042 0.00388 0.00116
S1 -0.00144 -0.00177 -0.00118
S2 -0.00364 0.00209 -0.00222
S3 -0.00191 -0.00902 0.00817
S4 -0.00109 -0.00501 -0.00148
Sb1 -0.00638 -0.00692 -0.00258
Sb2 -0.00155 -0.00302 0.00644
Sb3 0.00281 0.00403 0.00152
Sb4 -0.05119 0.03191 0.05776
Sb5 0.00385 0.00122 0.00006
Sb6 0.00034 0.00387 -0.00153
Sb7 -0.00594 0.00002 -0.00553
Sb8 0.00567 -0.00265 -0.00265

O4 moved by 0.00431 0.00297 -0.01406
O1 0.02681 0.00235 -0.01938
O2 -0.00160 0.00324 0.01355
O3 -0.00688 0.00120 -0.01370
O4 -0.10547 0.01177 0.15127
O5 0.00189 0.00068 0.00283
O6 0.00305 0.00185 0.00090
O7 -0.00218 0.00468 0.00495
O8 -0.00224 0.00331 -0.00446
O9 0.00231 -0.00140 0.00121
O10 0.00061 0.00129 -0.00231
O11 0.00742 0.00179 -0.00274
O12 0.00020 -0.00042 -0.00368
O13 -0.00136 -0.00066 -0.00335
O14 -0.00039 0.00128 -0.00274
O15 -0.00188 0.00094 0.00034
O16 0.00050 -0.00178 -0.00204
O17 -0.00128 -0.01134 -0.01393
O18 -0.00227 0.00000 -0.00149
Mg1 -0.00153 -0.00503 0.00719
Mg2 -0.00526 -0.00528 -0.00491
Mg3 0.02659 -0.00030 -0.01957
Mg4 0.00846 0.00319 -0.01954
Mg5 0.00082 -0.00369 -0.00021
Mg6 -0.00222 -0.00207 -0.02564
Mg7 0.00173 0.00061 0.00294
Mg8 -0.00060 0.00015 0.00504
Mg9 -0.00239 0.00176 0.00486
Mg10 -0.00138 0.00481 0.00104
S1 0.00182 0.00430 0.00491
S2 0.00423 0.00755 0.00425
S3 0.00159 0.00668 -0.01204
S4 0.00052 -0.00466 -0.00051
Sb1 0.00418 0.00108 -0.00043
Sb2 -0.00016 0.00467 -0.00355
Sb3 -0.00386 0.00066 -0.00283
Sb4 0.05306 -0.03045 -0.05302
Sb5 -0.00218 -0.00287 -0.00307
Sb6 0.00184 0.00194 0.00463
Sb7 0.00221 0.00020 0.00125
Sb8 -0.00469 -0.00203 0.00397

O5 moved by 0.01500 0.00000 0.00000
O1 0.01955 -0.00026 0.00110
O2 0.01203 0.00199 -0.00930
O3 0.02410 0.00251 -0.02922
O4 0.01399 -0.00352 0.00193
O5 -0.16785 0.07050 0.04795
O6 0.00407 -0.01178 0.00146
O7 0.00302 0.00871 0.00363
O8 0.00090 -0.00004 -0.00047
O9 -0.00676 -0.00325 -0.00260
O10 -0.00629 0.00296 0.01466
O11 -0.00073 -0.00134 0.00013
O12 0.00014 0.00091 -0.00019
O13 -0.00164 -0.00086 -0.00302
O14 -0.00032 -0.00094 0.00096
O15 0.00100 -0.00014 -0.00072
O16 -0.00034 -0.00079 0.00085
O17 0.00131 -0.00007 0.00073
O18 -0.00218 0.00005 -0.00077
Mg1 -0.00171 0.00244 -0.00503
Mg2 0.04058 -0.02287 -0.01244
Mg3 0.03279 -0.00722 0.03006
Mg4 -0.00879 -0.00256 -0.00089
Mg5 0.01102 -0.00561 0.00096
Mg6 -0.00266 0.00069 0.00071
Mg7 0.00127 0.00092 0.00010
Mg8 -0.00167 -0.00122 0.00390
Mg9 -0.00031 0.00223 -0.00021
Mg10 0.00003 0.00461 0.00209
S1 0.00110 0.00007 0.00118
S2 0.00041 -0.00127 0.00198
S3 0.00012 -0.00073 -0.00219
S4 -0.00077 -0.00460 -0.00135
Sb1 0.04804 -0.03032 -0.05291
Sb2 -0.00028 0.00145 -0.00236
Sb3 0.00026 0.00413 0.00232
Sb4 -0.01335 -0.00367 0.00531
Sb5 0.00202 -0.00162 0.00127
Sb6 0.00017 0.00219 0.00173
Sb7 -0.00226 0.00093 -0.00190
Sb8 0.00001 -0.00260 0.00055

O5 moved by -0.01500 0.00000 0.00000
O1 -0.01839 0.00152 -0.00215
O2 -0.01385 -0.00258 0.00790
O3 -0.02078 0.00053 0.02999
O4 -0.01544 0.00257 -0.00271
O5 0.16611 -0.06583 -0.04739
O6 -0.00176 0.00999 -0.00133
O7 -0.00078 -0.00683 -0.00223
O8 -0.00383 -0.00105 -0.00207
O9 0.00588 0.00551 0.00260
O10 0.00912 -0.00192 -0.01224
O11 0.00157 -0.00088 -0.00005
O12 -0.00255 0.00088 0.00009
O13 -0.00057 -0.00105 0.00161
O14 -0.00047 -0.00039 0.00015
O15 0.00032 0.00108 0.00137
O16 -0.00058 -0.00123 0.00126
O17 0.00063 0.00067 0.00045
O18 -0.00156 -0.00318 0.00075
Mg1 0.00176 -0.00240 0.00496
Mg2 -0.03752 0.01616 0.01104
Mg3 -0.03221 -0.00132 -0.03405
Mg4 0.00798 0.00114 0.00102
Mg5 -0.01155 0.00230 -0.00181
Mg6 0.00265 -0.00067 -0.00066
Mg7 -0.00051 0.00054 -0.00023
Mg8 0.00210 0.00432 -0.00294
Mg9 -0.00006 0.00202 -0.00011
Mg10 -0.00096 0.00409 0.00013
S1 -0.00078 0.00235 0.00259
S2 0.00020 0.01093 0.00004
S3 -0.00044 -0.00169 -0.00160
S4 0.00017 -0.00507 -0.00067
Sb1 -0.04947 0.02462 0.05005
Sb2 -0.00144 0.00016 0.00531
Sb3 -0.00125 0.00054 -0.00368
Sb4 0.01701 0.00333 -0.00101
Sb5 -0.00030 -0.00002 -0.00419
Sb6 0.00198 0.00361 0.00134
Sb7 -0.00149 -0.00067 -0.00234
Sb8 0.00104 -0.00207 0.00080

O5 moved by -0.00261 0.01477 0.00001
O1 -0.00645 -0.00156 -0.00161
O2 -0.00291 -0.00378 0.00101
O3 0.00155 -0.01314 -0.00675
O4 -0.00237 -0.00174 -0.00052
O5 0.09563 -0.12237 -0.10345
O6 -0.01212 0.02132 -0.00354
O7 0.00834 0.01186 0.00520
O8 -0.00263 -0.00045 -0.00217
O9 0.00269 0.01675 0.02048
O10 0.00589 -0.01114 -0.01878
O11 0.00043 -0.00254 0.00048
O12 -0.00136 0.00062 -0.00025
O13 -0.00145 -0.00175 0.00087
O14 -0.00027 -0.00005 -0.00003
O15 -0.00035 0.00125 0.00117
O16 -0.00027 -0.00110 0.00125
O17 0.00155 0.00206 0.00122
O18 -0.00126 -0.00157 -0.00124
Mg1 0.00181 -0.00022 0.00436
Mg2 -0.02174 0.02369 0.00960
Mg3 -0.01117 0.00693 -0.01405
Mg4 -0.00101 0.00062 0.00212
Mg5 -0.01061 -0.01620 0.01937
Mg6 0.00084 -0.00023 -0.00115
Mg7 -0.00014 0.00084 0.00009
Mg8 0.00145 0.00294 -0.00035
Mg9 -0.00053 0.00202 -0.00018
Mg10 0.00053 0.00544 -0.00196
S1 -0.00038 0.00298 0.00233
S2 -0.00594 0.02032 -0.00410
S3 -0.00024 -0.00150 -0.00163
S4 -0.00036 -0.00415 -0.00018
Sb1 -0.04079 0.08260 0.09930
Sb2 0.00035 -0.01215 -0.00210
Sb3 -0.00093 -0.00629 -0.00382
Sb4 0.00352 0.00205 0.00141
Sb5 0.00103 -0.00051 -0.00219
Sb6 0.00108 0.00184 0.00220
Sb7 -0.00158 -0.00236 -0.00288
Sb8 0.00015 -0.00133 0.00045

O5 moved by 0.00261 -0.01477 -0.00001
O1 0.00719 0.00295 0.00049
O2 0.00085 0.00317 -0.00213
O3 0.00237 0.01625 0.00649
O4 0.00113 0.00078 -0.00013
O5 -0.09679 0.12666 0.09917
O6 0.01477 -0.02347 0.00375
O7 -0.00626 -0.01002 -0.00382
O8 -0.00030 -0.00058 -0.00037
O9 -0.00352 -0.01457 -0.02084
O10 -0.00285 0.01217 0.02127
O11 0.00041 0.00031 -0.00034
O12 -0.00102 0.00116 0.00012
O13 -0.00077 -0.00018 -0.00227
O14 -0.00052 -0.00127 0.00115
O15 0.00165 -0.00029 -0.00050
O16 -0.00066 -0.00091 0.00086
O17 0.00038 -0.00141 -0.00002
O18 -0.00252 -0.00155 0.00125
Mg1 -0.00182 0.00016 -0.00438
Mg2 0.02474 -0.02942 -0.01062
Mg3 0.01230 -0.01592 0.01204
Mg4 0.00021 -0.00220 -0.00198
Mg5 0.01015 0.01258 -0.02020
Mg6 -0.00083 0.00019 0.00112
Mg7 0.00091 0.00063 -0.00024
Mg8 -0.00099 0.00014 0.00134
Mg9 0.00014 0.00221 -0.00015
Mg10 -0.00147 0.00323 0.00417
S1 0.00071 -0.00052 0.00142
S2 0.00639 -0.01044 0.00599
S3 -0.00008 -0.00095 -0.00215
S4 -0.00022 -0.00553 -0.00185
Sb1 0.03773 -0.08800 -0.09875
Sb2 -0.00202 0.01372 0.00509
Sb3 -0.00012 0.01096 0.00253
Sb4 0.00027 -0.00220 0.00288
Sb5 0.00067 -0.00107 -0.00079
Sb6 0.00110 0.00397 0.00087
Sb7 -0.00216 0.00259 -0.00138
Sb8 0.00088 -0.00332 0.00090

O5 moved by -0.00431 -0.00297 0.01406
O1 -0.00317 0.00329 -0.00719
O2 -0.01784 -0.00390 0.00710
O3 -0.02896 -0.00574 0.01852
O4 0.00146 0.00003 -0.00310
O5 0.08264 -0.08714 -0.32971
O6 0.00456 -0.00616 -0.00582
O7 0.00261 -0.00295 -0.00790
O8 -0.00384 -0.00316 -0.00275
O9 0.00375 0.02385 0.01900
O10 0.01078 -0.00797 0.03669
O11 -0.00087 -0.00487 0.00795
O12 -0.00112 0.00150 0.00274
O13 -0.00335 -0.00056 0.00748
O14 0.00056 -0.00406 0.00319
O15 -0.00064 0.00151 0.00338
O16 -0.00074 -0.00092 0.00377
O17 0.00326 0.00149 0.00454
O18 -0.00417 -0.00615 0.00110
Mg1 -0.00564 0.00335 0.00334
Mg2 -0.01371 0.00395 0.01995
Mg3 0.01634 -0.00719 0.04283
Mg4 0.00330 0.00216 0.00781
Mg5 -0.00035 0.01456 0.00648
Mg6 0.00152 -0.00129 -0.00372
Mg7 0.00252 0.00518 -0.00713
Mg8 0.00349 0.00618 -0.00599
Mg9 -0.00176 0.00208 -0.00325
Mg10 0.00143 0.00404 -0.00521
S1 -0.00026 0.00309 0.00050
S2 0.00235 -0.00230 0.00095
S3 -0.00006 -0.00202 0.00202
S4 0.00200 -0.00458 0.00214
Sb1 -0.05939 0.07110 0.18380
Sb2 -0.00934 -0.00378 0.00257
Sb3 0.00139 0.00454 0.00392
Sb4 0.00950 0.00178 0.00985
Sb5 0.00380 0.00393 -0.01012
Sb6 0.00297 0.00396 0.00110
Sb7 -0.00190 -0.00168 -0.00618
Sb8 -0.00311 -0.00516 -0.00462

O5 moved by 0.00431 0.00297 -0.01406
O1 0.00380 -0.00196 0.00606
O2 0.01616 0.00330 -0.00838
O3 0.03188 0.00882 -0.01805
O4 -0.00266 -0.00101 0.00251
O5 -0.07574 0.08342 0.31698
O6 -0.00229 0.00457 0.00589
O7 -0.00031 0.00501 0.00934
O8 0.00086 0.00208 0.00016
O9 -0.00466 -0.02193 -0.01919
O10 -0.00756 0.00887 -0.03313
O11 0.00170 0.00266 -0.00792
O12 -0.00126 0.00028 -0.00285
O13 0.00113 -0.00136 -0.00885
O14 -0.00134 0.00268 -0.00207
O15 0.00195 -0.00056 -0.00270
O16 -0.00019 -0.00111 -0.00167
O17 -0.00130 -0.00088 -0.00330
O18 0.00040 0.00299 -0.00113
Mg1 0.00564 -0.00333 -0.00324
Mg2 0.01509 -0.00907 -0.01988
Mg3 -0.01775 -0.00136 -0.04797
Mg4 -0.00412 -0.00366 -0.00758
Mg5 -0.00028 -0.01803 -0.00697
Mg6 -0.00153 0.00130 0.00369
Mg7 -0.00172 -0.00366 0.00694
Mg8 -0.00303 -0.00304 0.00694
Mg9 0.00140 0.00218 0.00292
Mg10 -0.00237 0.00468 0.00741
S1 0.00058 -0.00065 0.00329
S2 -0.00176 0.01193 0.00110
S3 -0.00026 -0.00042 -0.00576
S4 -0.00258 -0.00508 -0.00414
Sb1 0.05329 -0.06973 -0.17477
Sb2 0.00763 0.00537 0.00028
Sb3 -0.00238 0.00009 -0.00529
Sb4 -0.00577 -0.00198 -0.00564
Sb5 -0.00211 -0.00561 0.00717
Sb6 -0.00079 0.00184 0.00201
Sb7 -0.00185 0.00191 0.00189
Sb8 0.00411 0.00045 0.00593

O6 moved by 0.01500 0.00000 0.00000
O1 0.00637 0.01549 -0.00253
O2 -0.00279 -0.00029 -0.00180
O3 0.00550 0.00009 -0.00069
O4 0.00331 -0.00210 -0.00144
O5 0.00339 -0.01209 0.00071
O6 -0.22454 0.09350 0.04927
O7 0.01807 0.00187 0.01119
O8 0.01308 -0.00484 0.00552
O9 0.00067 0.00102 0.00669
O10 0.00203 -0.01036 -0.00773
O11 -0.00036 -0.00183 0.00093
O12 -0.00135 0.00156 0.00086
O13 -0.00055 -0.00139 -0.00227
O14 -0.00247 0.00023 -0.00082
O15 0.00021 0.00100 -0.00117
O16 0.00087 -0.00095 0.00157
O17 0.00216 0.00106 -0.00130
O18 0.00868 0.00087 -0.00544
Mg1 0.02555 0.00912 0.01610
Mg2 0.01835 0.00551 -0.00929
Mg3 -0.00181 -0.00409 -0.00328
Mg4 -0.00842 -0.00071 -0.00003
Mg5 0.06294 -0.01503 -0.01352
Mg6 -0.00061 -0.00240 0.00205
Mg7 0.00055 0.00041 0.00347
Mg8 -0.00259 0.00092 -0.00019
Mg9 -0.00040 0.00209 -0.00030
Mg10 0.00066 0.00435 0.00061
S1 0.01055 -0.00066 -0.01308
S2 -0.00738 0.01361 0.00417
S3 -0.00006 -0.00083 -0.00249
S4 -0.00095 -0.00463 -0.00086
Sb1 -0.00388 0.00226 0.00044
Sb2 -0.00622 -0.00533 -0.00993
Sb3 0.08473 -0.09004 -0.03231
Sb4 0.00093 0.00195 0.00565
Sb5 0.00262 0.00017 -0.00005
Sb6 -0.00673 0.00362 -0.00120
Sb7 -0.00187 -0.00093 0.00124
Sb8 0.00173 -0.00215 0.00122

O6 moved by -0.01500 0.00000 0.00000
O1 -0.00561 -0.01401 0.00141
O2 0.00084 -0.00036 0.00061
O3 -0.00174 0.00310 0.00070
O4 -0.00464 0.00116 0.00078
O5 -0.00244 0.01419 -0.00286
O6 0.23274 -0.09481 -0.05096
O7 -0.01614 0.00004 -0.00998
O8 -0.01570 0.00376 -0.00788
O9 -0.00146 0.00121 -0.00679
O10 0.00099 0.01144 0.01031
O11 0.00120 -0.00038 -0.00082
O12 -0.00105 0.00023 -0.00098
O13 -0.00166 -0.00052 0.00089
O14 0.00169 -0.00154 0.00188
O15 0.00111 -0.00005 0.00184
O16 -0.00182 -0.00108 0.00058
O17 -0.00021 -0.00043 0.00250
O18 -0.01247 -0.00402 0.00551
Mg1 -0.02529 -0.00855 -0.01511
Mg2 -0.01818 -0.00982 0.00973
Mg3 0.00276 -0.00463 0.00107
Mg4 0.00766 -0.00084 0.00023
Mg5 -0.07012 0.01436 0.01481
Mg6 0.00062 0.00240 -0.00208
Mg7 0.00021 0.00107 -0.00365
Mg8 0.00306 0.00216 0.00112
Mg9 0.00004 0.00216 -0.00004
Mg10 -0.00160 0.00434 0.00158
S1 -0.01020 0.00300 0.01659
S2 0.00794 -0.00387 -0.00217
S3 -0.00026 -0.00162 -0.00127
S4 0.00036 -0.00505 -0.00115
Sb1 0.00168 -0.00807 -0.00352
Sb2 0.00447 0.00700 0.01299
Sb3 -0.08500 0.09105 0.02957
Sb4 0.00281 -0.00214 -0.00140
Sb5 -0.00092 -0.00178 -0.00293
Sb6 0.00893 0.00227 0.00424
Sb7 -0.00189 0.00114 -0.00549
Sb8 -0.00070 -0.00252 0.00011

O6 moved by -0.00261 0.01477 0.00001
O1 0.02076 0.02354 -0.00785
O2 0.00048 0.00006 -0.00349
O3 -0.00045 0.00206 0.00090
O4 0.00003 0.00122 -0.00234
O5 -0.01085 0.02394 -0.00601
O6 0.12972 -0.27002 -0.07738
O7 -0.00404 -0.00358 -0.00486
O8 -0.00166 -0.00342 -0.00215
O9 -0.00425 -0.00189 -0.00664
O10 -0.00814 0.02088 0.01997
O11 -0.00035 0.00041 0.00130
O12 -0.00051 0.00183 0.00238
O13 -0.00197 -0.00044 0.00259
O14 -0.00031 -0.00424 0.00218
O15 0.00095 -0.00031 0.00187
O16 -0.00068 -0.00129 0.00154
O17 0.00042 -0.00091 0.00331
O18 -0.00451 -0.00513 0.00165
Mg1 -0.00305 0.01398 0.00163
Mg2 -0.00515 0.01556 -0.00023
Mg3 0.00358 -0.00914 0.00250
Mg4 -0.00071 0.00262 0.00362
Mg5 -0.02370 0.01651 0.00573
Mg6 -0.00022 0.00403 -0.00107
Mg7 0.00143 0.00309 -0.00431
Mg8 0.00070 0.00268 -0.00088
Mg9 -0.00014 0.00274 -0.00137
Mg10 -0.00099 0.00430 0.00142
S1 -0.00312 -0.01160 0.00953
S2 0.00908 0.01465 0.01010
S3 0.00000 -0.00135 -0.00022
S4 0.00060 -0.00483 0.00018
Sb1 0.00501 -0.01477 -0.00246
Sb2 0.00013 0.01046 0.00328
Sb3 -0.09915 0.17939 0.04849
Sb4 -0.00099 -0.00930 0.00750
Sb5 0.00222 -0.00233 -0.00534
Sb6 0.00277 0.00475 0.00249
Sb7 -0.00190 0.00047 -0.00492
Sb8 -0.00103 -0.00461 -0.00260

O6 moved by 0.00261 -0.01477 -0.00001
O1 -0.01978 -0.02218 0.00677
O2 -0.00242 -0.00069 0.00226
O3 0.00421 0.00102 -0.00088
O4 -0.00131 -0.00223 0.00165
O5 0.01159 -0.02163 0.00381
O6 -0.13536 0.27867 0.08468
O7 0.00638 0.00548 0.00637
O8 -0.00140 0.00242 -0.00043
O9 0.00344 0.00407 0.00662
O10 0.01102 -0.01971 -0.01710
O11 0.00120 -0.00265 -0.00123
O12 -0.00187 -0.00007 -0.00251
O13 -0.00025 -0.00150 -0.00400
O14 -0.00047 0.00296 -0.00124
O15 0.00036 0.00126 -0.00125
O16 -0.00024 -0.00073 0.00053
O17 0.00153 0.00154 -0.00217
O18 0.00084 0.00200 -0.00172
Mg1 0.00351 -0.01374 -0.00101
Mg2 0.00590 -0.01812 -0.00136
Mg3 -0.00266 0.00051 -0.00470
Mg4 -0.00006 -0.00406 -0.00350
Mg5 0.02174 -0.01956 -0.00626
Mg6 0.00022 -0.00405 0.00112
Mg7 -0.00067 -0.00155 0.00420
Mg8 -0.00023 0.00048 0.00185
Mg9 -0.00022 0.00153 0.00108
Mg10 0.00006 0.00440 0.00080
S1 0.00341 0.01432 -0.00582
S2 -0.00866 -0.00520 -0.00833
S3 -0.00032 -0.00108 -0.00358
S4 -0.00119 -0.00483 -0.00220
Sb1 -0.00715 0.00904 -0.00071
Sb2 -0.00182 -0.00896 -0.00041
Sb3 0.10693 -0.18766 -0.05582
Sb4 0.00471 0.00918 -0.00324
Sb5 -0.00052 0.00070 0.00243
Sb6 -0.00063 0.00095 0.00061
Sb7 -0.00187 -0.00029 0.00074
Sb8 0.00204 -0.00006 0.00395

O6 moved by -0.00431 -0.00297 0.01406
O1 -0.00533 -0.00814 -0.00408
O2 -0.00177 -0.00252 0.00079
O3 0.00031 0.00287 -0.00141
O4 -0.00080 -0.00081 -0.00013
O5 0.00311 -0.00260 -0.00678
O6 0.09522 -0.04648 -0.14204
O7 -0.00004 0.00078 -0.00512
O8 0.00102 -0.00038 -0.00414
O9 0.00467 -0.00069 0.00669
O10 -0.00490 0.01867 0.00811
O11 0.00057 -0.00141 0.00193
O12 -0.00041 0.00297 0.00131
O13 -0.00197 0.00032 0.00211
O14 0.00021 -0.00458 0.01705
O15 -0.00090 0.00037 0.00362
O16 -0.00098 -0.00118 0.00350
O17 0.00171 -0.00079 0.00633
O18 -0.01049 -0.00258 0.00404
Mg1 0.00104 0.00058 0.02018
Mg2 -0.00668 -0.01741 0.02807
Mg3 0.00010 -0.00431 -0.00118
Mg4 0.00259 -0.00018 0.00432
Mg5 -0.03178 0.00313 0.01947
Mg6 0.00058 0.00193 -0.00305
Mg7 0.00237 -0.00142 -0.00482
Mg8 0.00117 -0.00033 -0.00013
Mg9 -0.00194 0.00091 -0.00311
Mg10 0.00018 0.00504 -0.00275
S1 -0.01835 0.01207 0.01626
S2 0.00092 0.01170 0.00093
S3 -0.00030 -0.00092 0.00012
S4 0.00060 -0.00486 0.00047
Sb1 0.00187 -0.00573 0.00453
Sb2 -0.00301 -0.00137 0.00175
Sb3 -0.03524 0.03873 0.04145
Sb4 0.00219 0.00140 0.00151
Sb5 0.00083 -0.00115 -0.00473
Sb6 0.00454 0.00640 0.00127
Sb7 -0.00027 0.00576 -0.01084
Sb8 -0.00065 -0.00376 -0.00152

O6 moved by 0.00431 0.00297 -0.01406
O1 0.00607 0.00944 0.00306
O2 -0.00015 0.00193 -0.00198
O3 0.00346 0.00027 0.00141
O4 -0.00052 -0.00012 -0.00051
O5 -0.00214 0.00455 0.00467
O6 -0.09275 0.04125 0.14348
O7 0.00233 0.00114 0.00654
O8 -0.00405 -0.00063 0.00152
O9 -0.00561 0.00294 -0.00689
O10 0.00783 -0.01746 -0.00552
O11 0.00027 -0.00079 -0.00183
O12 -0.00197 -0.00118 -0.00144
O13 -0.00025 -0.00223 -0.00350
O14 -0.00096 0.00324 -0.01566
O15 0.00219 0.00059 -0.00293
O16 0.00006 -0.00085 -0.00140
O17 0.00026 0.00141 -0.00508
O18 0.00659 -0.00055 -0.00401
Mg1 -0.00038 0.00003 -0.01953
Mg2 0.00736 0.01584 -0.03008
Mg3 0.00085 -0.00441 -0.00107
Mg4 -0.00337 -0.00132 -0.00417
Mg5 0.02997 -0.00564 -0.02053
Mg6 -0.00058 -0.00194 0.00302
Mg7 -0.00156 0.00287 0.00464
Mg8 -0.00070 0.00344 0.00110
Mg9 0.00154 0.00332 0.00277
Mg10 -0.00113 0.00365 0.00498
S1 0.01918 -0.00983 -0.01290
S2 -0.00029 -0.00206 0.00116
S3 -0.00002 -0.00151 -0.00388
S4 -0.00119 -0.00482 -0.00249
Sb1 -0.00406 -0.00006 -0.00757
Sb2 0.00129 0.00306 0.00113
Sb3 0.03410 -0.03443 -0.04220
Sb4 0.00155 -0.00165 0.00271
Sb5 0.00088 -0.00047 0.00175
Sb6 -0.00232 -0.00058 0.00185
Sb7 -0.00346 -0.00549 0.00653
Sb8 0.00167 -0.00092 0.00287

O7 moved by 0.01500 0.00000 0.00000
O1 0.00370 0.00002 -0.00112
O2 0.00148 0.00019 0.00038
O3 -0.00307 -0.00368 -0.00320
O4 0.00148 -0.00874 0.00205
O5 0.00235 0.00878 0.00272
O6 0.01845 -0.00317 0.00363
O7 -0.17853 0.04062 0.03357
O8 0.00568 0.00063 -0.01152
O9 0.00973 0.00424 -0.02287
O10 0.00188 0.00149 0.00286
O11 0.00085 0.00078 -0.00193
O12 -0.00064 0.00013 -0.00096
O13 -0.00120 -0.00119 -0.00141
O14 0.00023 -0.00089 0.00063
O15 0.00101 0.00008 0.00062
O16 -0.00100 -0.00145 -0.00158
O17 -0.00018 0.00104 0.00037
O18 -0.00563 -0.00235 0.00150
Mg1 -0.00386 -0.00038 -0.00103
Mg2 -0.00823 -0.00430 0.00128
Mg3 0.00546 -0.00474 -0.00028
Mg4 0.05350 -0.03224 -0.01230
Mg5 0.04563 0.01474 0.04138
Mg6 -0.00051 0.00094 -0.00245
Mg7 0.00048 0.00110 -0.00050
Mg8 0.00150 0.00251 0.00244
Mg9 -0.00016 0.00226 0.00083
Mg10 -0.00195 0.00446 0.00442
S1 0.01618 0.00519 0.00578
S2 0.00667 -0.00341 -0.00506
S3 -0.00019 -0.00149 -0.00214
S4 -0.00058 -0.00475 -0.00161
Sb1 0.00238 -0.00351 -0.00553
Sb2 0.03796 -0.01191 -0.04034
Sb3 -0.01311 0.00197 0.00367
Sb4 -0.00060 0.00084 0.00192
Sb5 -0.00073 -0.00215 -0.00050
Sb6 0.00500 0.00039 0.00759
Sb7 -0.00156 0.00055 -0.00242
Sb8 0.00012 -0.00258 0.00107

O7 moved by -0.01500 0.00000 0.00000
O1 -0.00292 0.00136 0.00000
O2 -0.00343 -0.00079 -0.00160
O3 0.00686 0.00677 0.00315
O4 -0.00273 0.00780 -0.00274
O5 -0.00144 -0.00670 -0.00483
O6 -0.01576 0.00137 -0.00337
O7 0.18450 -0.04344 -0.03600
O8 -0.00870 -0.00170 0.00914
O9 -0.01058 -0.00189 0.02240
O10 0.00107 -0.00041 -0.00029
O11 -0.00001 -0.00299 0.00201
O12 -0.00175 0.00168 0.00086
O13 -0.00101 -0.00072 0.00001
O14 -0.00102 -0.00045 0.00051
O15 0.00030 0.00087 0.00003
O16 0.00007 -0.00058 0.00371
O17 0.00215 -0.00044 0.00083
O18 0.00186 -0.00078 -0.00153
Mg1 0.00386 0.00035 0.00099
Mg2 0.00859 -0.00002 -0.00092
Mg3 -0.00450 -0.00388 -0.00196
Mg4 -0.05820 0.03429 0.01402
Mg5 -0.04509 -0.01683 -0.03976
Mg6 0.00050 -0.00097 0.00248
Mg7 0.00030 0.00039 0.00032
Mg8 -0.00105 0.00059 -0.00150
Mg9 -0.00020 0.00199 -0.00117
Mg10 0.00102 0.00424 -0.00222
S1 -0.01614 -0.00280 -0.00214
S2 -0.00613 0.01291 0.00698
S3 -0.00012 -0.00092 -0.00161
S4 -0.00006 -0.00491 -0.00037
Sb1 -0.00454 -0.00228 0.00244
Sb2 -0.04040 0.01358 0.04337
Sb3 0.01209 0.00285 -0.00502
Sb4 0.00432 -0.00108 0.00236
Sb5 0.00244 0.00051 -0.00243
Sb6 -0.00286 0.00544 -0.00455
Sb7 -0.00220 -0.00030 -0.00185
Sb8 0.00090 -0.00211 0.00023

O7 moved by -0.00261 0.01477 0.00001
O1 -0.00178 0.00149 -0.00044
O2 -0.00312 -0.00025 -0.00263
O3 0.00240 0.01662 0.01536
O4 -0.01185 0.01563 -0.00490
O5 0.00785 0.01201 -0.00093
O6 -0.00092 -0.00485 -0.00140
O7 0.07575 -0.12162 -0.12245
O8 -0.00448 -0.00487 0.00264
O9 0.00166 -0.00924 -0.01197
O10 0.00364 -0.00032 0.00385
O11 0.00027 -0.00043 0.00069
O12 -0.00172 0.00149 0.00141
O13 -0.00132 -0.00024 0.00229
O14 -0.00045 -0.00125 0.00156
O15 0.00109 0.00038 0.00009
O16 -0.00028 -0.00170 0.00180
O17 0.00335 -0.00260 0.00161
O18 -0.00131 -0.00490 0.00022
Mg1 0.00042 0.00130 -0.00078
Mg2 -0.00118 0.00030 0.00205
Mg3 -0.00512 -0.01610 0.00771
Mg4 -0.03796 0.03731 0.01184
Mg5 0.00445 0.01425 0.01124
Mg6 0.00112 0.00090 0.00376
Mg7 0.00039 0.00129 -0.00159
Mg8 0.00141 0.00344 -0.00393
Mg9 -0.00007 0.00238 -0.00076
Mg10 0.00054 0.00482 0.00117
S1 -0.00214 -0.00261 0.00140
S2 -0.01047 0.01560 0.00541
S3 0.00026 0.00005 -0.00145
S4 -0.00228 -0.00377 0.00170
Sb1 -0.00600 -0.00866 -0.00495
Sb2 -0.02204 0.05499 0.08422
Sb3 0.00529 0.00552 0.00141
Sb4 0.00633 -0.00571 0.00090
Sb5 0.00270 -0.00291 -0.00291
Sb6 -0.00096 0.00621 0.00216
Sb7 -0.00273 0.00001 -0.00333
Sb8 -0.00072 -0.00395 -0.00205

O7 moved by 0.00261 -0.01477 -0.00001
O1 0.00254 -0.00018 -0.00066
O2 0.00113 -0.00039 0.00138
O3 0.00133 -0.01332 -0.01510
O4 0.01033 -0.01630 0.00413
O5 -0.00679 -0.00989 -0.00113
O6 0.00322 0.00311 0.00150
O7 -0.07026 0.12148 0.12456
O8 0.00157 0.00377 -0.00523
O9 -0.00248 0.01142 0.01203
O10 -0.00068 0.00135 -0.00128
O11 0.00058 -0.00180 -0.00062
O12 -0.00066 0.00030 -0.00152
O13 -0.00089 -0.00168 -0.00369
O14 -0.00034 -0.00008 -0.00045
O15 0.00021 0.00057 0.00057
O16 -0.00065 -0.00032 0.00030
O17 -0.00142 0.00321 -0.00043
O18 -0.00246 0.00176 -0.00029
Mg1 -0.00042 -0.00127 0.00078
Mg2 0.00158 -0.00448 -0.00170
Mg3 0.00598 0.00733 -0.00981
Mg4 0.03371 -0.03708 -0.01058
Mg5 -0.00502 -0.01773 -0.01233
Mg6 -0.00110 -0.00088 -0.00371
Mg7 0.00040 0.00022 0.00143
Mg8 -0.00094 -0.00030 0.00488
Mg9 -0.00030 0.00187 0.00044
Mg10 -0.00148 0.00388 0.00103
S1 0.00253 0.00506 0.00239
S2 0.01130 -0.00612 -0.00353
S3 -0.00057 -0.00245 -0.00231
S4 0.00167 -0.00589 -0.00371
Sb1 0.00380 0.00286 0.00182
Sb2 0.02058 -0.05286 -0.08311
Sb3 -0.00635 -0.00094 -0.00278
Sb4 -0.00253 0.00547 0.00335
Sb5 -0.00099 0.00127 -0.00001
Sb6 0.00311 -0.00046 0.00096
Sb7 -0.00101 0.00023 -0.00092
Sb8 0.00174 -0.00073 0.00336

O7 moved by -0.00431 -0.00297 0.01406
O1 -0.00141 0.00329 -0.00260
O2 -0.00284 -0.00202 -0.00280
O3 0.00457 0.02061 0.00909
O4 0.00345 -0.00315 -0.00409
O5 0.00109 0.00101 -0.00907
O6 0.00593 -0.00293 -0.00435
O7 0.07459 -0.09710 -0.30023
O8 -0.01575 -0.00156 0.01042
O9 -0.01934 -0.00988 0.01749
O10 0.00401 0.00297 0.00319
O11 -0.00003 -0.00361 0.00298
O12 -0.00275 0.00390 0.00290
O13 -0.00169 0.00170 0.00371
O14 -0.00066 -0.00156 0.00399
O15 0.00106 0.00027 0.00306
O16 -0.00251 0.00038 0.00950
O17 0.00388 -0.00075 0.00295
O18 -0.00137 -0.00206 0.01820
Mg1 0.00276 -0.00207 -0.00110
Mg2 0.00464 -0.00047 0.00656
Mg3 -0.00171 0.00123 0.00025
Mg4 -0.01406 0.00559 0.01737
Mg5 0.01519 0.00534 0.03785
Mg6 -0.00068 -0.00020 0.00083
Mg7 -0.00290 -0.00213 -0.00521
Mg8 0.00240 -0.00256 -0.00568
Mg9 0.00149 0.00106 -0.00342
Mg10 0.00138 0.00703 -0.00772
S1 -0.00081 0.00188 -0.00248
S2 -0.00982 0.01295 -0.00717
S3 0.00025 0.00079 0.00175
S4 -0.00350 -0.00307 0.00501
Sb1 -0.00764 -0.00805 0.00166
Sb2 -0.05043 0.05571 0.21435
Sb3 0.00387 0.00907 0.00486
Sb4 0.00166 -0.00025 0.00657
Sb5 0.00351 -0.00183 -0.00257
Sb6 0.00848 0.01310 -0.01481
Sb7 -0.00386 0.00129 -0.00629
Sb8 -0.00047 -0.00391 -0.00492

O7 moved by 0.00431 0.00297 -0.01406
O1 0.00221 -0.00195 0.00147
O2 0.00094 0.00143 0.00164
O3 -0.00078 -0.01736 -0.00914
O4 -0.00467 0.00206 0.00350
O5 -0.00024 0.00083 0.00694
O6 -0.00373 0.00118 0.00441
O7 -0.07837 0.10439 0.31692
O8 0.01254 0.00057 -0.01282
O9 0.01914 0.01240 -0.01812
O10 -0.00107 -0.00191 -0.00067
O11 0.00086 0.00144 -0.00288
O12 0.00036 -0.00211 -0.00302
O13 -0.00052 -0.00361 -0.00510
O14 -0.00013 0.00022 -0.00288
O15 0.00027 0.00067 -0.00238
O16 0.00156 -0.00238 -0.00737
O17 -0.00193 0.00134 -0.00169
O18 -0.00231 -0.00103 -0.01793
Mg1 -0.00273 0.00205 0.00115
Mg2 -0.00426 -0.00377 -0.00633
Mg3 0.00273 -0.00989 -0.00259
Mg4 0.01267 -0.00657 -0.01728
Mg5 -0.01416 -0.00762 -0.03763
Mg6 0.00066 0.00020 -0.00088
Mg7 0.00366 0.00360 0.00504
Mg8 -0.00194 0.00563 0.00665
Mg9 -0.00184 0.00318 0.00309
Mg10 -0.00234 0.00165 0.00998
S1 0.00125 0.00059 0.00631
S2 0.01051 -0.00337 0.00933
S3 -0.00058 -0.00325 -0.00551
S4 0.00293 -0.00662 -0.00704
Sb1 0.00546 0.00232 -0.00466
Sb2 0.05313 -0.06102 -0.22760
Sb3 -0.00487 -0.00450 -0.00617
Sb4 0.00203 0.00004 -0.00231
Sb5 -0.00184 0.00020 -0.00043
Sb6 -0.00622 -0.00726 0.01773
Sb7 0.00010 -0.00104 0.00202
Sb8 0.00152 -0.00075 0.00628

O8 moved by 0.01500 0.00000 0.00000
O1 0.00098 -0.01446 0.00804
O2 -0.00014 -0.00103 0.00195
O3 0.01254 0.01872 -0.00190
O4 -0.00259 0.00087 0.00017
O5 0.00282 0.00025 -0.00300
O6 0.01540 0.00151 0.00757
O7 0.00831 -0.00083 -0.01264
O8 -0.18650 0.08816 -0.03459
O9 0.00096 0.00105 -0.00012
O10 0.00608 -0.00060 0.00057
O11 0.00009 -0.00031 0.00172
O12 -0.00060 -0.00879 -0.00876
O13 -0.00071 0.00130 0.00262
O14 0.00987 0.00237 -0.00747
O15 0.00364 -0.00034 0.00202
O16 -0.00821 0.00211 0.00904
O17 0.00004 0.00019 0.00122
O18 0.03061 -0.00796 0.01501
Mg1 0.02440 -0.00568 -0.00217
Mg2 -0.00215 0.00006 -0.00276
Mg3 0.00107 -0.00545 -0.00125
Mg4 0.01856 0.00480 -0.00978
Mg5 -0.01129 -0.00370 0.00623
Mg6 0.00026 0.00107 -0.00162
Mg7 -0.00533 -0.00265 -0.00436
Mg8 0.01539 -0.00138 0.00021
Mg9 0.00320 0.00087 0.00227
Mg10 -0.00208 0.00453 -0.00262
S1 -0.00068 0.00058 0.00547
S2 0.00583 0.00450 0.00462
S3 0.00015 -0.00261 -0.00114
S4 0.00015 -0.00771 0.00109
Sb1 -0.00631 -0.00405 -0.00015
Sb2 -0.00199 0.00471 0.00453
Sb3 -0.00689 -0.00664 -0.01192
Sb4 0.00443 0.00080 -0.00042
Sb5 -0.00005 -0.00050 -0.00455
Sb6 0.07633 -0.06359 0.03730
Sb7 -0.00505 -0.00210 -0.00152
Sb8 -0.00054 0.00190 0.00107

O8 moved by -0.01500 0.00000 0.00000
O1 -0.00013 0.01586 -0.00917
O2 -0.00181 0.00042 -0.00317
O3 -0.00882 -0.01547 0.00190
O4 0.00128 -0.00183 -0.00083
O5 -0.00191 0.00178 0.00090
O6 -0.01338 -0.00330 -0.00768
O7 -0.00607 0.00275 0.01389
O8 0.18513 -0.08867 0.02867
O9 -0.00179 0.00117 0.00000
O10 -0.00316 0.00171 0.00199
O11 0.00075 -0.00191 -0.00165
O12 -0.00164 0.01047 0.00857
O13 -0.00153 -0.00322 -0.00401
O14 -0.01073 -0.00373 0.00874
O15 -0.00236 0.00128 -0.00132
O16 0.00720 -0.00403 -0.00710
O17 0.00193 0.00044 0.00000
O18 -0.03347 0.00455 -0.01446
Mg1 -0.02791 0.00774 0.00288
Mg2 0.00250 -0.00435 0.00312
Mg3 -0.00013 -0.00324 -0.00096
Mg4 -0.01955 -0.00612 0.00965
Mg5 0.01085 0.00053 -0.00718
Mg6 -0.00026 -0.00109 0.00162
Mg7 0.00613 0.00409 0.00416
Mg8 -0.01459 0.00497 0.00125
Mg9 -0.00364 0.00337 -0.00258
Mg10 0.00117 0.00416 0.00488
S1 0.00104 0.00188 -0.00171
S2 -0.00531 0.00517 -0.00265
S3 -0.00046 0.00018 -0.00265
S4 -0.00074 -0.00193 -0.00316
Sb1 0.00419 -0.00172 -0.00294
Sb2 0.00029 -0.00310 -0.00156
Sb3 0.00594 0.01150 0.01082
Sb4 -0.00069 -0.00100 0.00466
Sb5 0.00177 -0.00114 0.00162
Sb6 -0.07295 0.06599 -0.03202
Sb7 0.00131 0.00239 -0.00280
Sb8 0.00152 -0.00657 0.00028

O8 moved by -0.00261 0.01477 0.00001
O1 -0.00954 0.02979 -0.02029
O2 -0.00242 0.00044 -0.00599
O3 0.02215 0.01734 0.00049
O4 0.00112 0.00011 -0.00385
O5 0.00056 0.00129 -0.00329
O6 -0.00547 -0.00498 -0.00318
O7 0.00094 -0.00282 0.00144
O8 0.11497 -0.22246 0.09004
O9 -0.00126 0.00046 -0.00144
O10 -0.00046 -0.00054 0.00379
O11 0.00044 -0.00243 -0.00160
O12 -0.01207 0.02102 0.02116
O13 -0.00024 -0.00202 0.00144
O14 -0.00251 -0.00427 0.00270
O15 -0.00103 0.00060 -0.00112
O16 0.00321 -0.01261 -0.01078
O17 0.00198 -0.00014 -0.00024
O18 -0.01027 -0.01996 -0.00001
Mg1 -0.00649 0.01591 -0.00021
Mg2 0.00315 -0.00025 0.00416
Mg3 -0.00030 -0.00479 0.00103
Mg4 -0.00208 0.01733 -0.00551
Mg5 0.00084 0.00342 -0.00403
Mg6 -0.00016 0.00068 0.00241
Mg7 0.00350 0.00433 0.00145
Mg8 -0.01181 0.01050 -0.01240
Mg9 -0.00301 0.00678 -0.00240
Mg10 0.00156 0.00442 0.00559
S1 -0.00012 -0.00128 0.00004
S2 0.00303 0.00436 0.00195
S3 -0.00122 0.00022 -0.00153
S4 -0.00034 0.00129 -0.00532
Sb1 -0.00486 -0.00680 -0.00252
Sb2 -0.00135 0.00195 0.00296
Sb3 -0.00195 0.01122 -0.00013
Sb4 -0.00157 -0.00822 0.00876
Sb5 0.00404 -0.00338 -0.00130
Sb6 -0.08205 0.15657 -0.05893
Sb7 -0.00077 -0.00008 -0.00171
Sb8 0.00186 -0.01301 -0.00163

O8 moved by 0.00261 -0.01477 -0.00001
O1 0.01008 -0.02805 0.01884
O2 0.00046 -0.00108 0.00475
O3 -0.01822 -0.01416 -0.00052
O4 -0.00242 -0.00109 0.00319
O5 0.00038 0.00071 0.00116
O6 0.00799 0.00318 0.00336
O7 0.00117 0.00479 0.00008
O8 -0.12372 0.22713 -0.09891
O9 0.00041 0.00173 0.00138
O10 0.00343 0.00159 -0.00125
O11 0.00041 0.00021 0.00172
O12 0.00959 -0.01912 -0.02101
O13 -0.00197 0.00010 -0.00283
O14 0.00181 0.00295 -0.00168
O15 0.00237 0.00034 0.00177
O16 -0.00430 0.01092 0.01291
O17 -0.00005 0.00075 0.00145
O18 0.00646 0.01720 -0.00011
Mg1 0.00460 -0.01507 0.00061
Mg2 -0.00277 -0.00394 -0.00384
Mg3 0.00125 -0.00389 -0.00325
Mg4 0.00173 -0.01831 0.00459
Mg5 -0.00128 -0.00650 0.00311
Mg6 0.00016 -0.00064 -0.00242
Mg7 -0.00274 -0.00281 -0.00161
Mg8 0.01276 -0.00673 0.01401
Mg9 0.00266 -0.00250 0.00212
Mg10 -0.00251 0.00428 -0.00341
S1 0.00047 0.00374 0.00383
S2 -0.00245 0.00533 0.00007
S3 0.00088 -0.00269 -0.00220
S4 -0.00023 -0.01098 0.00336
Sb1 0.00271 0.00102 -0.00054
Sb2 -0.00033 -0.00036 -0.00008
Sb3 0.00080 -0.00678 -0.00136
Sb4 0.00529 0.00803 -0.00447
Sb5 -0.00235 0.00176 -0.00167
Sb6 0.09129 -0.15975 0.06846
Sb7 -0.00300 0.00027 -0.00254
Sb8 -0.00081 0.00840 0.00293

O8 moved by -0.00431 -0.00297 0.01406
O1 0.00739 -0.01465 0.00506
O2 -0.00001 -0.00122 0.00318
O3 -0.00852 -0.00913 -0.00473
O4 -0.00105 -0.00244 0.00288
O5 0.00044 0.00048 -0.00134
O6 0.00419 -0.00055 -0.00255
O7 -0.01076 0.00432 0.01381
O8 0.00302 0.10004 -0.17469
O9 -0.00196 -0.00100 0.00402
O10 -0.00029 0.00339 -0.00194
O11 0.00084 0.00073 0.00386
O12 -0.00764 0.01615 0.00612
O13 0.00006 0.00122 0.00073
O14 -0.00884 -0.00265 0.00654
O15 0.00082 0.00017 0.00379
O16 0.01408 -0.01668 0.03653
O17 0.00042 -0.00044 0.00512
O18 0.00236 0.00628 -0.00738
Mg1 -0.01133 0.00064 0.01676
Mg2 -0.00168 -0.00160 -0.00122
Mg3 0.00142 -0.00370 -0.00416
Mg4 -0.01409 -0.01705 0.03505
Mg5 0.00316 -0.00267 0.00525
Mg6 0.00028 0.00118 -0.00448
Mg7 0.00007 -0.00202 -0.00030
Mg8 -0.00341 -0.00380 0.01564
Mg9 0.00416 -0.00166 -0.00727
Mg10 -0.00360 0.00480 -0.00663
S1 0.00307 0.00300 0.00902
S2 0.00164 0.00579 0.00280
S3 -0.00111 -0.00153 0.00049
S4 0.00056 -0.00641 0.00218
Sb1 0.00167 -0.00318 0.00126
Sb2 0.00173 -0.00031 -0.00772
Sb3 -0.00804 -0.00246 -0.00121
Sb4 0.00264 0.00283 -0.00191
Sb5 -0.00101 -0.00099 -0.00572
Sb6 0.02613 -0.05563 0.06105
Sb7 -0.00050 0.00398 -0.00704
Sb8 0.00370 -0.00327 -0.00083

O8 moved by 0.00431 0.00297 -0.01406
O1 -0.00670 0.01610 -0.00614
O2 -0.00193 0.00061 -0.00439
O3 0.01225 0.01224 0.00482
O4 -0.00026 0.00153 -0.00356
O5 0.00049 0.00155 -0.00074
O6 -0.00180 -0.00122 0.00273
O7 0.01320 -0.00242 -0.01262
O8 -0.00963 -0.10294 0.17561
O9 0.00113 0.00323 -0.00412
O10 0.00324 -0.00235 0.00450
O11 0.00000 -0.00292 -0.00377
O12 0.00526 -0.01428 -0.00626
O13 -0.00228 -0.00315 -0.00217
O14 0.00792 0.00132 -0.00537
O15 0.00048 0.00079 -0.00314
O16 -0.01458 0.01431 -0.03347
O17 0.00151 0.00105 -0.00392
O18 -0.00630 -0.00937 0.00732
Mg1 0.01110 -0.00044 -0.01699
Mg2 0.00206 -0.00267 0.00153
Mg3 -0.00048 -0.00500 0.00195
Mg4 0.01500 0.01860 -0.03923
Mg5 -0.00364 -0.00044 -0.00628
Mg6 -0.00028 -0.00121 0.00450
Mg7 0.00074 0.00353 0.00018
Mg8 0.00408 0.00717 -0.01448
Mg9 -0.00452 0.00586 0.00692
Mg10 0.00266 0.00389 0.00887
S1 -0.00281 -0.00060 -0.00538
S2 -0.00104 0.00386 -0.00078
S3 0.00080 -0.00089 -0.00428
S4 -0.00115 -0.00325 -0.00424
Sb1 -0.00381 -0.00259 -0.00436
Sb2 -0.00346 0.00198 0.01074
Sb3 0.00713 0.00722 -0.00015
Sb4 0.00112 -0.00306 0.00616
Sb5 0.00271 -0.00065 0.00279
Sb6 -0.02232 0.05973 -0.05779
Sb7 -0.00322 -0.00373 0.00280
Sb8 -0.00270 -0.00138 0.00219

O9 moved by 0.01500 0.00000 0.00000
O1 0.00216 0.00118 0.00086
O2 0.00998 0.01063 0.00387
O3 0.00150 -0.00038 -0.00091
O4 0.00575 -0.00408 -0.00202
O5 -0.00584 0.00296 0.00181
O6 0.00224 -0.00461 0.00507
O7 0.01121 0.00477 -0.01573
O8 -0.00010 -0.00114 -0.00262
O9 -0.16015 -0.08687 0.02268
O10 0.00114 0.00050 0.00161
O11 -0.00722 -0.00238 0.00006
O12 -0.00196 -0.00003 -0.00032
O13 -0.00069 -0.00104 -0.00105
O14 0.00034 -0.00054 0.00145
O15 0.00819 -0.00009 -0.00492
O16 -0.00161 -0.00120 -0.00068
O17 0.00796 0.00285 0.00543
O18 -0.00208 -0.00169 -0.00187
Mg1 -0.00043 0.00022 -0.00109
Mg2 0.01301 -0.00045 0.00003
Mg3 0.01722 -0.00674 -0.00277
Mg4 -0.00654 0.00196 0.00051
Mg5 0.00501 0.00071 0.00245
Mg6 -0.00625 -0.00063 0.00156
Mg7 -0.00040 -0.00016 0.00043
Mg8 -0.00006 0.00210 0.00127
Mg9 0.00120 0.00344 -0.00151
Mg10 0.01610 0.00751 -0.00712
S1 0.01362 -0.00670 0.00591
S2 -0.01203 0.00556 -0.00383
S3 -0.00004 0.00102 0.00093
S4 -0.00350 -0.00773 -0.00353
Sb1 -0.00068 -0.00317 -0.00140
Sb2 0.09700 0.07530 -0.00026
Sb3 0.00122 0.01082 -0.00352
Sb4 -0.00337 -0.00107 -0.00026
Sb5 0.00084 -0.00233 -0.00086
Sb6 0.00037 0.00198 0.00438
Sb7 -0.00713 0.00058 -0.00329
Sb8 0.00402 -0.00109 -0.00075

O9 moved by -0.01500 0.00000 0.00000
O1 -0.00138 0.00014 -0.00195
O2 -0.01184 -0.01110 -0.00505
O3 0.00229 0.00352 0.00093
O4 -0.00707 0.00316 0.00138
O5 0.00679 -0.00110 -0.00414
O6 0.00010 0.00283 -0.00498
O7 -0.00909 -0.00306 0.01743
O8 -0.00285 0.00008 0.00009
O9 0.16168 0.09350 -0.02495
O10 0.00180 0.00058 0.00093
O11 0.00805 -0.00006 0.00012
O12 -0.00041 0.00183 0.00023
O13 -0.00155 -0.00087 -0.00033
O14 -0.00111 -0.00077 -0.00036
O15 -0.00686 0.00106 0.00552
O16 0.00068 -0.00082 0.00284
O17 -0.00616 -0.00228 -0.00435
O18 -0.00169 -0.00144 0.00187
Mg1 0.00044 -0.00023 0.00108
Mg2 -0.01128 -0.00310 0.00184
Mg3 -0.01664 -0.00125 0.00075
Mg4 0.00575 -0.00345 -0.00036
Mg5 -0.00550 -0.00386 -0.00337
Mg6 0.00621 0.00060 -0.00155
Mg7 0.00119 0.00162 -0.00059
Mg8 0.00052 0.00101 -0.00033
Mg9 -0.00161 0.00078 0.00117
Mg10 -0.01709 0.00133 0.00888
S1 -0.01311 0.00903 -0.00215
S2 0.01272 0.00411 0.00589
S3 -0.00027 -0.00343 -0.00470
S4 0.00289 -0.00189 0.00156
Sb1 -0.00153 -0.00263 -0.00165
Sb2 -0.10212 -0.07920 0.00389
Sb3 -0.00220 -0.00617 0.00218
Sb4 0.00712 0.00085 0.00451
Sb5 0.00095 0.00072 -0.00206
Sb6 0.00182 0.00383 -0.00133
Sb7 0.00337 -0.00030 -0.00094
Sb8 -0.00302 -0.00360 0.00207

O9 moved by -0.00261 0.01477 0.00001
O1 0.00089 -0.00078 0.00055
O2 0.00779 0.00603 0.00224
O3 0.00027 -0.00061 0.00012
O4 -0.00394 0.00073 0.00205
O5 -0.00274 0.01554 0.02443
O6 0.00091 -0.00323 -0.00339
O7 0.00235 -0.00946 -0.00922
O8 -0.00177 -0.00107 -0.00341
O9 -0.05785 -0.18282 0.01347
O10 0.00233 -0.00066 0.00314
O11 0.00058 0.03697 -0.02059
O12 -0.00178 0.00246 -0.00026
O13 0.00069 0.00006 -0.00252
O14 -0.00023 -0.00007 -0.00002
O15 0.00282 -0.00061 -0.00094
O16 -0.00049 -0.00244 -0.00294
O17 -0.00232 -0.00371 -0.00047
O18 -0.00176 -0.00201 -0.00150
Mg1 -0.00011 0.00163 0.00058
Mg2 -0.00591 0.01213 -0.00522
Mg3 0.00521 -0.00272 -0.00576
Mg4 -0.00170 0.00443 0.00106
Mg5 0.00090 0.00266 0.00128
Mg6 -0.00058 0.00191 0.00073
Mg7 -0.00080 0.00098 -0.00015
Mg8 0.00081 0.00198 0.00183
Mg9 0.00418 0.00230 0.00392
Mg10 -0.00121 0.01742 -0.00166
S1 -0.00114 0.00058 0.00070
S2 -0.00355 0.01564 -0.00200
S3 -0.00001 0.00200 -0.00010
S4 -0.00151 0.00237 0.00355
Sb1 0.00158 -0.00481 -0.00525
Sb2 0.06366 0.10318 0.00204
Sb3 0.00225 0.00192 0.00364
Sb4 0.00026 -0.00350 -0.00130
Sb5 -0.00563 -0.01456 -0.00027
Sb6 0.00088 0.00282 0.00459
Sb7 -0.00232 0.00098 -0.00185
Sb8 -0.00104 -0.00365 -0.00112

O9 moved by 0.00261 -0.01477 -0.00001
O1 -0.00012 0.00210 -0.00167
O2 -0.00969 -0.00664 -0.00346
O3 0.00349 0.00374 -0.00010
O4 0.00258 -0.00168 -0.00271
O5 0.00369 -0.01353 -0.02630
O6 0.00147 0.00148 0.00348
O7 -0.00010 0.01150 0.01068
O8 -0.00118 0.00001 0.00086
O9 0.06376 0.18685 -0.01487
O10 0.00064 0.00170 -0.00057
O11 0.00017 -0.03865 0.02021
O12 -0.00062 -0.00067 0.00014
O13 -0.00288 -0.00199 0.00110
O14 -0.00056 -0.00128 0.00115
O15 -0.00156 0.00155 0.00164
O16 -0.00044 0.00041 0.00510
O17 0.00428 0.00434 0.00167
O18 -0.00201 -0.00114 0.00150
Mg1 0.00011 -0.00161 -0.00058
Mg2 0.00629 -0.01633 0.00558
Mg3 -0.00570 -0.00352 0.00423
Mg4 0.00092 -0.00590 -0.00090
Mg5 -0.00136 -0.00576 -0.00220
Mg6 0.00060 -0.00189 -0.00071
Mg7 0.00157 0.00053 -0.00004
Mg8 -0.00034 0.00116 -0.00088
Mg9 -0.00455 0.00198 -0.00424
Mg10 0.00026 -0.00890 0.00396
S1 0.00145 0.00193 0.00307
S2 0.00409 -0.00621 0.00408
S3 -0.00031 -0.00442 -0.00366
S4 0.00094 -0.01204 -0.00567
Sb1 -0.00377 -0.00096 0.00216
Sb2 -0.07053 -0.10621 0.00154
Sb3 -0.00334 0.00270 -0.00501
Sb4 0.00351 0.00327 0.00555
Sb5 0.00729 0.01292 -0.00266
Sb6 0.00131 0.00296 -0.00153
Sb7 -0.00141 -0.00077 -0.00243
Sb8 0.00208 -0.00103 0.00245

O9 moved by -0.00431 -0.00297 0.01406
O1 0.00125 0.00173 -0.00078
O2 -0.00591 -0.00398 -0.00647
O3 0.00042 0.00178 0.00226
O4 -0.00396 0.00153 -0.00187
O5 0.00074 0.01675 0.01531
O6 0.00726 -0.00445 0.00680
O7 -0.02399 -0.01358 0.01637
O8 -0.00193 -0.00158 0.00335
O9 0.08542 0.08463 -0.16689
O10 0.00299 -0.00052 0.00481
O11 0.00274 -0.02762 0.00721
O12 -0.00001 0.00222 0.00248
O13 -0.00344 -0.00084 0.00221
O14 -0.00071 -0.00200 0.00296
O15 -0.00589 0.00109 0.00392
O16 -0.00002 -0.00026 0.01042
O17 0.00398 0.00254 0.00005
O18 -0.00295 -0.00235 0.00390
Mg1 -0.00171 -0.00095 -0.00350
Mg2 0.00162 -0.00418 0.02104
Mg3 -0.00575 -0.00444 0.01601
Mg4 0.00538 -0.00447 -0.00125
Mg5 -0.00121 -0.00263 -0.01060
Mg6 0.00225 -0.00003 0.00319
Mg7 0.00148 0.00188 -0.00303
Mg8 0.00123 0.00185 -0.00371
Mg9 -0.00409 0.00287 -0.00291
Mg10 -0.01850 -0.00953 0.05604
S1 -0.00151 0.00326 -0.00234
S2 0.00194 -0.00036 0.00070
S3 0.00032 -0.00214 -0.00310
S4 0.00201 0.00149 0.00305
Sb1 0.00025 -0.00163 -0.00752
Sb2 -0.04473 -0.04234 0.03754
Sb3 -0.00554 0.00420 0.00025
Sb4 0.00411 -0.00025 0.00480
Sb5 0.00777 0.00405 0.00107
Sb6 0.00272 0.00403 -0.00649
Sb7 0.00063 -0.00164 -0.00435
Sb8 -0.00465 -0.00415 -0.00091

O9 moved by 0.00431 0.00297 -0.01406
O1 -0.00047 -0.00039 -0.00035
O2 0.00398 0.00338 0.00531
O3 0.00337 0.00137 -0.00227
O4 0.00269 -0.00250 0.00119
O5 0.00025 -0.01454 -0.01740
O6 -0.00479 0.00261 -0.00660
O7 0.02550 0.01509 -0.01452
O8 -0.00105 0.00053 -0.00592
O9 -0.08747 -0.08291 0.17368
O10 -0.00004 0.00159 -0.00228
O11 -0.00202 0.02568 -0.00712
O12 -0.00239 -0.00044 -0.00261
O13 0.00124 -0.00107 -0.00360
O14 -0.00007 0.00067 -0.00184
O15 0.00732 -0.00015 -0.00331
O16 -0.00093 -0.00175 -0.00842
O17 -0.00203 -0.00190 0.00122
O18 -0.00080 -0.00078 -0.00391
Mg1 0.00173 0.00094 0.00352
Mg2 -0.00076 0.00011 -0.02058
Mg3 0.00666 -0.00411 -0.01831
Mg4 -0.00616 0.00295 0.00144
Mg5 0.00075 -0.00052 0.00961
Mg6 -0.00229 0.00002 -0.00322
Mg7 -0.00072 -0.00041 0.00287
Mg8 -0.00078 0.00125 0.00469
Mg9 0.00377 0.00135 0.00257
Mg10 0.02006 0.01999 -0.06059
S1 0.00179 -0.00081 0.00611
S2 -0.00144 0.01001 0.00127
S3 -0.00064 -0.00028 -0.00063
S4 -0.00259 -0.01124 -0.00511
Sb1 -0.00244 -0.00416 0.00449
Sb2 0.04196 0.04234 -0.03517
Sb3 0.00452 0.00052 -0.00155
Sb4 -0.00038 0.00002 -0.00053
Sb5 -0.00609 -0.00566 -0.00406
Sb6 -0.00054 0.00179 0.00961
Sb7 -0.00443 0.00191 0.00009
Sb8 0.00573 -0.00051 0.00224

Mg1 moved by 0.01500 0.00000 0.00000
O1 0.01171 -0.00091 -0.00003
O2 0.00095 0.00048 0.00255
O3 -0.01090 -0.00458 -0.00041
O4 -0.00306 0.00010 0.00067
O5 -0.00127 0.00253 -0.00725
O6 0.02640 0.00001 0.00844
O7 -0.00276 0.00071 0.00240
O8 0.02638 -0.00249 -0.00575
O9 -0.00086 0.00093 -0.00205
O10 0.02594 0.00043 -0.00261
O11 -0.00001 -0.00129 -0.00196
O12 0.02444 0.00229 0.00914
O13 -0.00497 -0.00123 0.00097
O14 0.01080 -0.00240 0.00125
O15 -0.00179 0.00106 0.00135
O16 -0.00220 0.00055 -0.00521
O17 0.00292 0.00110 0.00378
O18 -0.01458 -0.00765 -0.00042
Mg1 -0.17354 0.00446 -0.02192
Mg2 -0.00539 -0.00587 0.00777
Mg3 0.00175 -0.00417 0.00113
Mg4 0.01199 0.00220 -0.01353
Mg5 0.02534 0.00422 0.00920
Mg6 0.00053 -0.00183 -0.00115
Mg7 0.01265 0.00367 -0.01343
Mg8 0.02630 0.00745 0.01047
Mg9 -0.00584 -0.00159 0.00739
Mg10 0.00082 0.00451 0.00337
S1 0.00288 0.00278 0.00099
S2 0.00013 0.00423 -0.00100
S3 0.00256 0.00035 -0.00279
S4 -0.00045 -0.00541 -0.00301
Sb1 0.01390 -0.01178 0.00721
Sb2 0.00034 0.00071 0.00186
Sb3 -0.01314 0.00609 0.00038
Sb4 0.00482 0.00291 -0.00218
Sb5 0.00203 -0.00092 -0.00108
Sb6 0.01617 -0.00611 0.01027
Sb7 0.00108 0.00317 -0.00646
Sb8 -0.01208 0.00128 0.00163

Mg1 moved by -0.00261 0.01477 0.00001
O1 -0.00316 0.00980 0.00246
O2 0.00068 0.00043 0.00449
O3 0.00562 0.00582 0.00113
O4 -0.00454 0.00054 0.00369
O5 0.00316 0.00097 0.00433
O6 0.00533 0.01422 0.00452
O7 0.00142 0.00222 -0.00162
O8 -0.01177 0.01355 0.00090
O9 -0.00013 0.00280 -0.00028
O10 -0.01051 0.01545 0.00374
O11 0.00072 0.00058 -0.00018
O12 0.00324 0.01618 0.00486
O13 -0.00079 0.00031 -0.00300
O14 -0.00422 0.00788 0.00418
O15 -0.00325 0.00149 0.00437
O16 0.00220 -0.00104 0.00642
O17 0.00263 0.00104 0.00573
O18 0.00187 0.00268 0.00114
Mg1 0.03451 -0.10982 -0.03288
Mg2 -0.00281 -0.01180 -0.00608
Mg3 0.00041 -0.00445 -0.00300
Mg4 -0.00028 -0.01244 0.00356
Mg5 0.00078 -0.01370 -0.00246
Mg6 0.00029 -0.00386 -0.00289
Mg7 0.00057 -0.01096 0.00334
Mg8 0.00112 -0.01058 -0.00154
Mg9 -0.00321 -0.00749 -0.00646
Mg10 -0.00052 0.00424 -0.00078
S1 0.00119 0.00317 -0.00033
S2 -0.00217 0.00271 -0.00027
S3 0.00086 0.00076 -0.00411
S4 -0.00278 -0.00693 -0.00229
Sb1 -0.01354 0.01042 -0.00818
Sb2 -0.00176 0.00156 0.00276
Sb3 0.00067 0.02084 0.01830
Sb4 0.00568 0.01044 -0.00694
Sb5 -0.00006 -0.00008 -0.00021
Sb6 -0.01120 0.01617 -0.00514
Sb7 0.00191 0.01065 -0.01115
Sb8 0.00180 0.01624 0.01990

Mg1 moved by -0.00431 -0.00297 0.01406
O1 -0.00035 0.00465 0.00733
O2 -0.00419 -0.00036 -0.01133
O3 0.00798 0.00306 0.00385
O4 0.00564 -0.00222 -0.00749
O5 -0.00417 0.00384 0.00242
O6 0.00654 -0.00075 0.02111
O7 0.00133 -0.00012 -0.00101
O8 -0.00992 -0.00403 0.01559
O9 -0.00136 0.00121 -0.00310
O10 -0.00716 -0.00280 0.01812
O11 -0.00052 -0.00102 -0.00300
O12 0.00462 0.00156 0.02164
O13 -0.00087 -0.00204 -0.00237
O14 -0.00213 0.00165 0.01067
O15 0.00696 -0.00127 -0.00683
O16 -0.00515 0.00184 0.00455
O17 -0.00224 0.00026 -0.01014
O18 0.00427 -0.00008 0.00388
Mg1 0.02844 -0.01411 -0.13832
Mg2 0.00982 -0.00269 0.01956
Mg3 -0.00072 -0.00404 0.00220
Mg4 -0.01716 0.00318 0.00668
Mg5 0.00199 -0.00209 -0.00889
Mg6 -0.00153 0.00066 0.00892
Mg7 -0.01670 0.00471 0.00662
Mg8 0.00231 0.00101 -0.00799
Mg9 0.00966 0.00155 0.01958
Mg10 -0.00167 0.00464 0.00442
S1 0.00126 -0.00011 -0.00264
S2 -0.00127 0.00356 -0.00118
S3 0.00092 -0.00260 -0.00640
S4 -0.00184 -0.00609 -0.00316
Sb1 -0.00242 -0.00251 -0.01070
Sb2 -0.00007 -0.00028 0.00755
Sb3 -0.00107 0.01621 0.00613
Sb4 -0.00340 -0.00876 0.01680
Sb5 0.00161 -0.00189 0.00457
Sb6 -0.00029 0.00333 -0.00771
Sb7 -0.00721 -0.00860 0.01268
Sb8 0.00004 0.01156 0.00738

Mg2 moved by 0.01500 0.00000 0.00000
O1 0.01438 -0.00204 0.00416
O2 0.01836 0.00850 -0.00759
O3 -0.00644 -0.00048 0.00158
O4 -0.01144 0.00097 0.00248
O5 0.03816 -0.01454 -0.00720
O6 0.01949 -0.00321 -0.00242
O7 -0.00726 -0.00189 0.00228
O8 -0.00380 0.00207 -0.00345
O9 0.01103 -0.00321 0.00346
O10 0.00489 -0.00174 0.00646
O11 0.00182 0.00357 -0.00272
O12 -0.00141 0.00090 -0.00198
O13 -0.00109 -0.00084 0.00111
O14 -0.00019 -0.00138 0.00109
O15 0.00050 0.00125 0.00279
O16 -0.00059 -0.00137 -0.00075
O17 -0.00149 0.00083 0.00096
O18 -0.00315 -0.00298 0.00106
Mg1 -0.00566 -0.00405 0.00778
Mg2 -0.16179 -0.01502 0.01407
Mg3 0.02334 -0.01735 0.00915
Mg4 0.01756 -0.00485 0.00488
Mg5 0.00975 0.00828 -0.01857
Mg6 0.00951 0.00211 -0.01224
Mg7 0.00065 0.00177 -0.00186
Mg8 0.00228 0.00201 0.00063
Mg9 0.00053 0.00152 0.00070
Mg10 -0.00500 0.00277 0.00704
S1 0.00577 0.00797 -0.00215
S2 0.00229 0.00527 0.00123
S3 -0.00063 -0.00242 -0.00114
S4 0.00119 -0.00683 -0.00126
Sb1 0.00506 -0.00535 -0.01546
Sb2 0.01476 0.01683 0.00428
Sb3 -0.01250 -0.00521 0.00738
Sb4 0.02342 0.02792 -0.00066
Sb5 -0.00477 -0.00157 -0.00527
Sb6 0.00282 0.00361 0.00233
Sb7 -0.00058 0.00016 -0.00342
Sb8 0.00023 -0.00201 0.00125

Mg2 moved by -0.01500 0.00000 0.00000
O1 -0.01225 0.00401 -0.00416
O2 -0.02010 -0.00856 0.00600
O3 0.01021 0.00358 -0.00156
O4 0.01016 -0.00199 -0.00315
O5 -0.03994 0.01886 0.00667
O6 -0.01703 0.00157 0.00235
O7 0.00956 0.00390 -0.00084
O8 0.00085 -0.00312 0.00087
O9 -0.01325 0.00489 -0.00485
O10 -0.00196 0.00281 -0.00393
O11 -0.00099 -0.00580 0.00283
O12 -0.00097 0.00088 0.00186
O13 -0.00113 -0.00108 -0.00250
O14 -0.00060 0.00003 0.00003
O15 0.00082 -0.00031 -0.00213
O16 -0.00034 -0.00065 0.00286
O17 0.00342 -0.00021 0.00025
O18 -0.00063 -0.00016 -0.00108
Mg1 0.00558 0.00406 -0.00785
Mg2 0.16446 0.00718 -0.01438
Mg3 -0.02274 0.00896 -0.01158
Mg4 -0.01813 0.00335 -0.00457
Mg5 -0.01029 -0.01153 0.01796
Mg6 -0.00942 -0.00205 0.01203
Mg7 0.00014 -0.00028 0.00169
Mg8 -0.00182 0.00112 0.00033
Mg9 -0.00090 0.00273 -0.00103
Mg10 0.00409 0.00592 -0.00477
S1 -0.00501 -0.00581 0.00572
S2 -0.00170 0.00440 0.00078
S3 0.00031 -0.00002 -0.00263
S4 -0.00178 -0.00284 -0.00075
Sb1 -0.00729 -0.00038 0.01240
Sb2 -0.01657 -0.01535 -0.00151
Sb3 0.01133 0.00999 -0.00868
Sb4 -0.01957 -0.02764 0.00499
Sb5 0.00650 -0.00006 0.00232
Sb6 -0.00063 0.00218 0.00077
Sb7 -0.00317 0.00009 -0.00084
Sb8 0.00079 -0.00267 0.00008

Mg2 moved by -0.00261 0.01477 0.00001
O1 -0.00387 0.01532 -0.00130
O2 0.00422 0.02503 -0.01378
O3 0.00550 0.00449 -0.00370
O4 -0.00482 0.00300 0.00141
O5 -0.02675 0.02782 0.00664
O6 0.00543 0.01691 -0.00998
O7 0.00046 0.00348 0.00196
O8 0.00109 0.00125 0.00079
O9 -0.00122 0.01627 0.00049
O10 -0.00035 0.00535 -0.00303
O11 0.00149 -0.00152 0.00182
O12 -0.00119 0.00149 -0.00087
O13 -0.00098 -0.00070 -0.00202
O14 -0.00053 0.00029 0.00225
O15 -0.00008 0.00285 0.00059
O16 -0.00034 -0.00102 0.00133
O17 0.00084 0.00160 -0.00051
O18 -0.00266 -0.00053 0.00096
Mg1 -0.00271 -0.00956 -0.00527
Mg2 0.01808 -0.14755 0.02300
Mg3 -0.01555 -0.00274 -0.01072
Mg4 -0.00419 -0.00966 -0.00428
Mg5 0.00785 -0.01253 -0.00501
Mg6 0.00219 -0.00913 -0.00202
Mg7 0.00059 -0.00128 0.00023
Mg8 -0.00013 -0.00082 0.00155
Mg9 -0.00091 0.00054 -0.00046
Mg10 -0.00108 0.00031 0.00189
S1 0.00160 0.00244 0.00300
S2 -0.00149 -0.00151 0.00043
S3 -0.00057 -0.00217 -0.00150
S4 0.00041 -0.00627 -0.00128
Sb1 -0.00752 0.00425 0.01328
Sb2 0.00259 0.00567 0.00488
Sb3 -0.00648 0.03685 -0.00742
Sb4 0.03196 0.02184 0.00862
Sb5 -0.00171 0.00554 -0.00387
Sb6 0.00056 0.00503 0.00022
Sb7 -0.00144 0.00074 -0.00046
Sb8 0.00171 -0.00138 0.00214

Mg2 moved by 0.00261 -0.01477 -0.00001
O1 0.00461 -0.01393 0.00012
O2 -0.00508 -0.02413 0.01128
O3 -0.00173 -0.00137 0.00373
O4 0.00352 -0.00395 -0.00209
O5 0.02528 -0.02431 -0.00751
O6 -0.00331 -0.02029 0.01175
O7 0.00174 -0.00157 -0.00054
O8 -0.00406 -0.00231 -0.00336
O9 0.00040 -0.01405 -0.00050
O10 0.00329 -0.00429 0.00557
O11 -0.00064 -0.00069 -0.00170
O12 -0.00119 0.00029 0.00076
O13 -0.00124 -0.00122 0.00064
O14 -0.00026 -0.00163 -0.00112
O15 0.00140 -0.00191 0.00008
O16 -0.00059 -0.00100 0.00078
O17 0.00109 -0.00099 0.00173
O18 -0.00111 -0.00261 -0.00097
Mg1 0.00268 0.00962 0.00520
Mg2 -0.01679 0.14266 -0.02433
Mg3 0.01629 -0.00604 0.00844
Mg4 0.00340 0.00823 0.00446
Mg5 -0.00824 0.00948 0.00399
Mg6 -0.00226 0.00915 0.00207
Mg7 0.00020 0.00278 -0.00040
Mg8 0.00059 0.00394 -0.00060
Mg9 0.00053 0.00371 0.00013
Mg10 0.00014 0.00837 0.00040
S1 -0.00082 -0.00055 0.00055
S2 0.00210 0.01118 0.00159
S3 0.00025 -0.00026 -0.00228
S4 -0.00099 -0.00340 -0.00073
Sb1 0.00524 -0.01000 -0.01631
Sb2 -0.00431 -0.00394 -0.00199
Sb3 0.00559 -0.03279 0.00638
Sb4 -0.02779 -0.02197 -0.00430
Sb5 0.00344 -0.00715 0.00087
Sb6 0.00163 0.00077 0.00287
Sb7 -0.00230 -0.00049 -0.00382
Sb8 -0.00069 -0.00331 -0.00081

Mg2 moved by -0.00431 -0.00297 0.01406
O1 -0.00465 -0.00873 0.01903
O2 -0.01240 -0.01528 0.03325
O3 0.00469 0.00249 -0.00102
O4 0.00418 -0.00118 0.00377
O5 -0.01831 0.00917 0.01807
O6 -0.01470 -0.00618 0.03034
O7 0.00500 0.00335 0.00714
O8 -0.00400 0.00159 -0.00251
O9 -0.00520 -0.00601 0.01780
O10 0.00305 -0.00149 -0.00635
O11 -0.00149 0.00112 -0.00176
O12 -0.00125 -0.00042 -0.00250
O13 -0.00020 -0.00146 -0.00407
O14 0.00006 0.00134 -0.00360
O15 0.00366 -0.00113 -0.00480
O16 -0.00049 -0.00091 -0.00152
O17 0.00074 -0.00092 -0.00073
O18 0.00000 -0.00007 -0.00228
Mg1 0.00956 -0.00154 0.01946
Mg2 0.06254 0.05531 -0.14113
Mg3 0.00646 -0.00776 -0.00871
Mg4 -0.00022 -0.00224 -0.00420
Mg5 -0.02126 -0.00963 0.01422
Mg6 -0.01357 -0.00079 0.00916
Mg7 -0.00050 -0.00064 0.00426
Mg8 -0.00038 0.00135 0.00319
Mg9 0.00054 0.00250 0.00164
Mg10 0.00443 0.00554 0.01443
S1 -0.00381 -0.00556 0.01341
S2 0.00306 0.00425 0.00510
S3 0.00020 -0.00031 -0.00384
S4 -0.00272 -0.00435 -0.00298
Sb1 -0.00959 0.00306 0.00768
Sb2 0.00035 0.00746 -0.00669
Sb3 0.01416 -0.01396 -0.01499
Sb4 -0.00952 -0.00369 -0.02015
Sb5 0.00319 -0.00509 0.00335
Sb6 0.00065 0.00080 0.00382
Sb7 -0.00408 0.00063 0.00111
Sb8 0.00185 -0.00063 0.00363

Mg2 moved by 0.00431 0.00297 -0.01406
O1 0.00562 0.01014 -0.01996
O2 0.01215 0.01748 -0.03639
O3 -0.00092 0.00063 0.00106
O4 -0.00551 0.00022 -0.00445
O5 0.01839 -0.00642 -0.01988
O6 0.01667 0.00191 -0.02780
O7 -0.00274 -0.00142 -0.00571
O8 0.00104 -0.00266 -0.00004
O9 0.00401 0.00809 -0.01819
O10 -0.00002 0.00247 0.00881
O11 0.00235 -0.00335 0.00186
O12 -0.00114 0.00220 0.00239
O13 -0.00201 -0.00047 0.00267
O14 -0.00086 -0.00267 0.00471
O15 -0.00240 0.00210 0.00553
O16 -0.00043 -0.00111 0.00363
O17 0.00118 0.00154 0.00192
O18 -0.00375 -0.00306 0.00228
Mg1 -0.00935 0.00146 -0.01911
Mg2 -0.06233 -0.06023 0.14064
Mg3 -0.00542 -0.00101 0.00658
Mg4 -0.00063 0.00077 0.00435
Mg5 0.02035 0.00631 -0.01490
Mg6 0.01387 0.00089 -0.00929
Mg7 0.00128 0.00214 -0.00441
Mg8 0.00083 0.00177 -0.00224
Mg9 -0.00091 0.00175 -0.00197
Mg10 -0.00553 0.00310 -0.01244
S1 0.00424 0.00796 -0.00974
S2 -0.00246 0.00542 -0.00306
S3 -0.00052 -0.00212 0.00006
S4 0.00213 -0.00533 0.00096
Sb1 0.00729 -0.00871 -0.01082
Sb2 -0.00199 -0.00578 0.00961
Sb3 -0.01519 0.01865 0.01358
Sb4 0.01310 0.00332 0.02449
Sb5 -0.00147 0.00351 -0.00631
Sb6 0.00152 0.00499 -0.00074
Sb7 0.00038 -0.00042 -0.00537
Sb8 -0.00082 -0.00404 -0.00228

Mg3 moved by 0.01500 0.00000 0.00000
O1 -0.00603 -0.00267 0.00304
O2 -0.01874 -0.00417 -0.00491
O3 0.00811 0.00320 0.00275
O4 0.04993 0.00994 -0.00766
O5 0.03322 -0.00526 0.02668
O6 -0.00108 0.00188 -0.00045
O7 0.00606 -0.00380 -0.00114
O8 -0.00088 -0.00121 -0.00023
O9 0.01675 0.00938 0.00026
O10 -0.00014 0.00230 -0.00215
O11 0.01700 0.00116 -0.01516
O12 -0.00007 0.00057 0.00091
O13 -0.00257 -0.00019 0.00098
O14 -0.00056 0.00044 -0.00071
O15 -0.00212 0.00111 0.00058
O16 0.00003 0.00008 0.00345
O17 -0.00118 -0.00611 -0.00682
O18 -0.00166 -0.00091 0.00014
Mg1 0.00128 0.00017 -0.00084
Mg2 0.02339 -0.01442 0.01116
Mg3 -0.15584 -0.00430 -0.00243
Mg4 0.00270 0.00859 -0.00932
Mg5 -0.00214 -0.00484 0.00160
Mg6 0.01463 0.00355 0.00798
Mg7 0.00156 0.00008 0.00070
Mg8 -0.00026 0.00127 -0.00098
Mg9 -0.00469 0.00070 0.00348
Mg10 0.00423 -0.00035 -0.00846
S1 -0.00114 -0.00064 0.00205
S2 0.00433 0.00345 0.00231
S3 0.00023 0.00197 -0.00547
S4 0.00141 -0.00520 0.00066
Sb1 -0.00761 -0.00227 0.00542
Sb2 -0.01295 -0.00025 0.00493
Sb3 0.00032 0.00278 -0.00149
Sb4 0.02683 -0.00592 -0.00221
Sb5 0.00869 0.00995 -0.00998
Sb6 0.00081 0.00271 0.00015
Sb7 0.00092 0.00047 -0.00001
Sb8 -0.00276 -0.00325 0.00117

Mg3 moved by -0.01500 0.00000 0.00000
O1 0.00679 0.00404 -0.00416
O2 0.01650 0.00352 0.00366
O3 -0.00438 -0.00006 -0.00277
O4 -0.05814 -0.01137 0.00880
O5 -0.03177 0.00714 -0.02698
O6 0.00349 -0.00365 0.00058
O7 -0.00391 0.00570 0.00255
O8 -0.00208 0.00016 -0.00233
O9 -0.01712 -0.00772 -0.00049
O10 0.00311 -0.00127 0.00478
O11 -0.01619 -0.00324 0.01478
O12 -0.00233 0.00123 -0.00103
O13 0.00040 -0.00171 -0.00240
O14 -0.00022 -0.00179 0.00184
O15 0.00344 -0.00015 0.00010
O16 -0.00096 -0.00212 -0.00137
O17 0.00311 0.00679 0.00811
O18 -0.00211 -0.00224 -0.00014
Mg1 -0.00129 -0.00017 0.00084
Mg2 -0.02270 0.00979 -0.01054
Mg3 0.16311 -0.00282 -0.00304
Mg4 -0.00350 -0.01016 0.00956
Mg5 0.00167 0.00175 -0.00260
Mg6 -0.01483 -0.00364 -0.00809
Mg7 -0.00079 0.00142 -0.00089
Mg8 0.00072 0.00184 0.00195
Mg9 0.00440 0.00356 -0.00376
Mg10 -0.00524 0.00899 0.01060
S1 0.00147 0.00311 0.00170
S2 -0.00374 0.00616 -0.00031
S3 -0.00056 -0.00447 0.00178
S4 -0.00200 -0.00448 -0.00269
Sb1 0.00548 -0.00357 -0.00863
Sb2 0.01136 0.00203 -0.00192
Sb3 -0.00142 0.00189 0.00015
Sb4 -0.02319 0.00564 0.00663
Sb5 -0.00712 -0.01156 0.00690
Sb6 0.00137 0.00311 0.00294
Sb7 -0.00468 -0.00023 -0.00427
Sb8 0.00384 -0.00142 0.00015

Mg3 moved by -0.00261 0.01477 0.00001
O1 0.00136 0.00090 -0.00101
O2 0.00086 0.00228 -0.00025
O3 0.00066 0.00226 0.00113
O4 -0.00666 0.01036 0.00051
O5 -0.00818 0.01308 -0.00751
O6 0.00184 -0.00618 -0.00075
O7 -0.00015 -0.00994 0.00420
O8 -0.00267 -0.00107 -0.00127
O9 -0.00540 -0.00166 -0.00138
O10 0.00195 0.00031 0.00245
O11 0.00057 0.01212 -0.00883
O12 -0.00139 0.00090 0.00049
O13 -0.00072 -0.00059 0.00196
O14 -0.00022 0.00038 -0.00049
O15 0.00046 0.00131 -0.00021
O16 -0.00030 -0.00007 0.00060
O17 -0.00306 -0.00227 -0.00309
O18 -0.00211 -0.00170 0.00065
Mg1 -0.00005 -0.00009 0.00050
Mg2 -0.01669 -0.00058 -0.00934
Mg3 0.02658 -0.06129 0.01893
Mg4 0.00623 -0.00195 -0.00232
Mg5 -0.00295 0.00041 -0.00639
Mg6 0.00036 -0.00265 -0.00130
Mg7 0.00066 -0.00072 -0.00065
Mg8 0.00030 0.00140 -0.00052
Mg9 -0.00092 -0.00191 -0.00083
Mg10 -0.00588 0.00194 0.01242
S1 -0.00070 -0.00151 0.00328
S2 -0.00067 0.00060 0.00355
S3 0.00032 -0.00258 0.00017
S4 0.00029 -0.00736 -0.00140
Sb1 0.00119 -0.00469 0.00005
Sb2 0.00027 0.04497 -0.00040
Sb3 0.00874 0.00749 0.00318
Sb4 -0.00412 -0.00013 0.00376
Sb5 0.00704 0.00456 -0.01081
Sb6 0.00170 0.00401 0.00146
Sb7 -0.00066 0.00094 -0.00027
Sb8 0.00212 -0.00127 -0.00030

Mg3 moved by 0.00261 -0.01477 -0.00001
O1 -0.00061 0.00040 -0.00007
O2 -0.00282 -0.00290 -0.00099
O3 0.00309 0.00084 -0.00107
O4 0.00566 -0.01129 -0.00123
O5 0.00888 -0.01089 0.00503
O6 0.00052 0.00434 0.00082
O7 0.00244 0.01198 -0.00289
O8 -0.00028 -0.00002 -0.00132
O9 0.00594 0.00147 0.00074
O10 0.00102 0.00073 0.00016
O11 0.00027 -0.01453 0.00915
O12 -0.00100 0.00089 -0.00061
O13 -0.00146 -0.00131 -0.00336
O14 -0.00057 -0.00173 0.00161
O15 0.00086 -0.00038 0.00087
O16 -0.00063 -0.00198 0.00148
O17 0.00502 0.00284 0.00430
O18 -0.00165 -0.00145 -0.00068
Mg1 0.00005 0.00013 -0.00050
Mg2 0.01722 -0.00351 0.00975
Mg3 -0.02749 0.05465 -0.02041
Mg4 -0.00706 0.00060 0.00248
Mg5 0.00251 -0.00344 0.00553
Mg6 -0.00028 0.00272 0.00137
Mg7 0.00012 0.00223 0.00048
Mg8 0.00016 0.00174 0.00148
Mg9 0.00059 0.00619 0.00060
Mg10 0.00498 0.00683 -0.01027
S1 0.00101 0.00390 0.00052
S2 0.00110 0.00983 -0.00142
S3 -0.00062 0.00017 -0.00391
S4 -0.00090 -0.00229 -0.00061
Sb1 -0.00335 -0.00123 -0.00329
Sb2 -0.00197 -0.04385 0.00317
Sb3 -0.00962 -0.00273 -0.00446
Sb4 0.00792 -0.00026 0.00045
Sb5 -0.00533 -0.00636 0.00781
Sb6 0.00048 0.00179 0.00166
Sb7 -0.00309 -0.00071 -0.00400
Sb8 -0.00109 -0.00342 0.00161

Mg3 moved by -0.00431 -0.00297 0.01406
O1 0.00012 0.00214 -0.00132
O2 0.00740 0.00097 0.00720
O3 0.00454 0.00358 -0.00883
O4 -0.02618 -0.00815 0.01759
O5 0.02286 -0.00660 0.04613
O6 -0.00025 0.00235 0.00036
O7 0.00055 0.01326 0.00407
O8 -0.00155 0.00182 -0.00429
O9 -0.00641 -0.00638 0.01561
O10 -0.00162 0.00366 -0.00586
O11 -0.01126 -0.00769 0.05848
O12 -0.00197 0.00122 -0.00444
O13 0.00243 -0.00064 -0.00956
O14 -0.00082 0.00059 -0.00181
O15 0.00198 -0.00036 0.00045
O16 0.00026 -0.00430 -0.00622
O17 -0.00439 -0.00525 -0.00055
O18 -0.00086 0.00009 -0.00295
Mg1 0.00170 -0.00146 0.00382
Mg2 0.00582 -0.00587 -0.00768
Mg3 0.04502 0.02556 -0.17553
Mg4 -0.01078 -0.00975 0.00615
Mg5 0.00145 -0.00959 0.00721
Mg6 0.00044 -0.00002 -0.00760
Mg7 -0.00104 0.00095 0.00397
Mg8 -0.00119 0.00010 0.00792
Mg9 0.00693 0.00506 0.01421
Mg10 -0.00977 0.01548 0.00790
S1 0.00065 0.00218 0.00421
S2 0.00148 0.00452 0.00505
S3 -0.00190 0.00018 -0.00319
S4 -0.00325 -0.00175 -0.00263
Sb1 0.00212 0.00215 0.02405
Sb2 0.00432 -0.00093 -0.01113
Sb3 -0.00121 0.00228 -0.00203
Sb4 -0.00978 0.00431 0.00171
Sb5 -0.01713 -0.02353 0.00796
Sb6 0.00019 0.00187 0.00685
Sb7 -0.00136 0.00032 0.00008
Sb8 0.00243 -0.00238 0.00469

Mg3 moved by 0.00431 0.00297 -0.01406
O1 0.00066 -0.00083 0.00025
O2 -0.00939 -0.00158 -0.00847
O3 -0.00079 -0.00047 0.00870
O4 0.02325 0.00719 -0.01813
O5 -0.01974 0.00854 -0.04532
O6 0.00262 -0.00412 -0.00022
O7 0.00166 -0.01116 -0.00260
O8 -0.00138 -0.00287 0.00174
O9 0.00555 0.00864 -0.01576
O10 0.00455 -0.00261 0.00848
O11 0.01458 0.00724 -0.06513
O12 -0.00041 0.00057 0.00433
O13 -0.00460 -0.00125 0.00813
O14 0.00004 -0.00193 0.00292
O15 -0.00069 0.00131 0.00021
O16 -0.00120 0.00229 0.00836
O17 0.00637 0.00589 0.00172
O18 -0.00292 -0.00321 0.00294
Mg1 -0.00171 0.00146 -0.00384
Mg2 -0.00557 0.00171 0.00793
Mg3 -0.04747 -0.03612 0.17751
Mg4 0.00978 0.00816 -0.00595
Mg5 -0.00184 0.00640 -0.00809
Mg6 -0.00038 0.00003 0.00767
Mg7 0.00183 0.00055 -0.00414
Mg8 0.00164 0.00300 -0.00694
Mg9 -0.00737 -0.00083 -0.01473
Mg10 0.00896 -0.00694 -0.00577
S1 -0.00032 0.00025 -0.00044
S2 -0.00088 0.00503 -0.00308
S3 0.00162 -0.00263 -0.00057
S4 0.00268 -0.00795 0.00061
Sb1 -0.00402 -0.00784 -0.02691
Sb2 -0.00593 0.00269 0.01399
Sb3 0.00015 0.00238 0.00067
Sb4 0.01351 -0.00458 0.00250
Sb5 0.01898 0.02205 -0.01110
Sb6 0.00198 0.00392 -0.00378
Sb7 -0.00238 -0.00008 -0.00434
Sb8 -0.00141 -0.00230 -0.00337

Mg4 moved by 0.01500 0.00000 0.00000
O1 0.02812 -0.00056 -0.00801
O2 -0.00249 0.00123 -0.00603
O3 0.01276 -0.00120 0.00144
O4 0.02002 -0.00408 -0.00434
O5 -0.00796 -0.00114 -0.00013
O6 -0.00683 -0.00261 0.00040
O7 0.05894 -0.02720 -0.00279
O8 0.01761 0.00085 -0.01054
O9 -0.00657 -0.00130 0.00373
O10 -0.00424 0.00267 -0.00039
O11 -0.00037 -0.00245 0.00069
O12 -0.00103 0.00199 0.00232
O13 -0.00101 -0.00095 -0.00416
O14 -0.00114 -0.00041 0.00110
O15 0.00071 0.00067 -0.00103
O16 0.00043 -0.00139 0.00353
O17 0.00229 -0.00003 0.00098
O18 0.00064 0.00274 -0.00424
Mg1 0.01225 0.00234 -0.01366
Mg2 0.01792 -0.00279 0.00565
Mg3 0.00357 0.00301 -0.00965
Mg4 -0.17926 0.05505 0.02188
Mg5 0.02936 -0.00837 0.01265
Mg6 -0.00260 -0.00209 0.00445
Mg7 0.00120 0.00008 0.00151
Mg8 -0.00704 -0.00136 0.00460
Mg9 0.00007 0.00237 -0.00099
Mg10 0.00070 0.00483 0.00003
S1 0.00220 -0.00357 0.00107
S2 -0.00480 0.00634 0.00001
S3 -0.00019 -0.00068 -0.00170
S4 -0.00161 -0.00423 -0.00005
Sb1 0.01172 0.00277 0.00137
Sb2 0.00827 -0.00933 -0.01757
Sb3 0.01047 0.01343 -0.00205
Sb4 -0.00661 -0.02341 0.01835
Sb5 0.00258 -0.00029 0.00120
Sb6 -0.00686 0.00223 0.00232
Sb7 -0.00263 -0.00009 -0.00137
Sb8 0.00141 -0.00306 -0.00056

Mg4 moved by -0.01500 0.00000 0.00000
O1 -0.03023 0.00390 0.00757
O2 0.00053 -0.00189 0.00484
O3 -0.00829 0.00492 -0.00076
O4 -0.02135 0.00303 0.00378
O5 0.00881 0.00306 -0.00202
O6 0.00925 0.00090 -0.00029
O7 -0.05276 0.02587 0.00274
O8 -0.02050 -0.00202 0.00816
O9 0.00572 0.00354 -0.00380
O10 0.00721 -0.00164 0.00293
O11 0.00122 0.00023 -0.00059
O12 -0.00137 -0.00019 -0.00244
O13 -0.00120 -0.00097 0.00277
O14 0.00034 -0.00092 0.00001
O15 0.00060 0.00028 0.00170
O16 -0.00135 -0.00063 -0.00138
O17 -0.00035 0.00064 0.00021
O18 -0.00438 -0.00584 0.00418
Mg1 -0.01238 -0.00234 0.01392
Mg2 -0.01777 -0.00139 -0.00543
Mg3 -0.00262 -0.01159 0.00730
Mg4 0.17642 -0.05542 -0.02201
Mg5 -0.02921 0.00506 -0.01327
Mg6 0.00265 0.00210 -0.00442
Mg7 -0.00041 0.00141 -0.00167
Mg8 0.00745 0.00446 -0.00376
Mg9 -0.00044 0.00188 0.00066
Mg10 -0.00165 0.00386 0.00217
S1 -0.00205 0.00592 0.00259
S2 0.00540 0.00331 0.00200
S3 -0.00013 -0.00175 -0.00207
S4 0.00102 -0.00544 -0.00195
Sb1 -0.01387 -0.00846 -0.00431
Sb2 -0.00991 0.01086 0.02051
Sb3 -0.01151 -0.00893 0.00068
Sb4 0.01056 0.02319 -0.01406
Sb5 -0.00089 -0.00133 -0.00416
Sb6 0.00893 0.00362 0.00069
Sb7 -0.00111 0.00034 -0.00289
Sb8 -0.00039 -0.00161 0.00190

Mg4 moved by -0.00261 0.01477 0.00001
O1 -0.01282 0.01874 0.00395
O2 0.00554 0.00141 0.00783
O3 -0.00165 0.01355 0.00176
O4 -0.00104 0.01252 -0.00197
O5 0.00010 0.00246 0.00150
O6 0.00266 0.00277 0.00132
O7 -0.03968 0.03609 0.00364
O8 0.00042 0.01776 -0.01225
O9 0.00331 0.00717 -0.00260
O10 -0.00084 0.00313 -0.00173
O11 -0.00032 -0.00081 0.00088
O12 -0.00154 0.00296 -0.00236
O13 -0.00077 -0.00036 -0.00287
O14 -0.00120 0.00016 0.00136
O15 0.00104 0.00175 0.00112
O16 -0.00043 -0.00082 0.00537
O17 0.00039 0.00283 0.00217
O18 0.00135 0.00100 0.00338
Mg1 0.00076 -0.01161 0.00505
Mg2 -0.00696 -0.01167 -0.00565
Mg3 0.00917 -0.00527 -0.00613
Mg4 0.08434 -0.15633 0.02005
Mg5 -0.01100 -0.01188 -0.00713
Mg6 -0.00287 -0.00575 -0.00886
Mg7 -0.00040 -0.00207 0.00019
Mg8 -0.00052 -0.00864 0.00426
Mg9 0.00078 0.00023 -0.00156
Mg10 -0.00134 0.00267 0.00096
S1 -0.00277 0.00460 0.00139
S2 0.00011 0.00002 0.00118
S3 -0.00089 -0.00315 -0.00067
S4 0.00031 -0.00667 -0.00162
Sb1 0.00775 0.00527 0.00070
Sb2 -0.01199 0.00772 0.01821
Sb3 0.00870 0.01006 -0.00162
Sb4 -0.02330 0.05127 -0.01657
Sb5 -0.00136 0.00253 -0.00185
Sb6 -0.00303 0.01536 -0.01229
Sb7 -0.00229 0.00081 -0.00177
Sb8 0.00226 0.00018 0.00321

Mg4 moved by 0.00261 -0.01477 -0.00001
O1 0.01181 -0.01623 -0.00472
O2 -0.00745 -0.00201 -0.00901
O3 0.00576 -0.01003 -0.00138
O4 -0.00011 -0.01227 0.00016
O5 0.00082 -0.00045 -0.00364
O6 -0.00027 -0.00455 -0.00121
O7 0.04526 -0.03596 -0.00334
O8 -0.00369 -0.01929 0.01058
O9 -0.00415 -0.00495 0.00250
O10 0.00381 -0.00209 0.00430
O11 0.00115 -0.00142 -0.00079
O12 -0.00084 -0.00117 0.00223
O13 -0.00144 -0.00156 0.00149
O14 0.00040 -0.00150 -0.00023
O15 0.00026 -0.00080 -0.00045
O16 -0.00048 -0.00122 -0.00323
O17 0.00155 -0.00221 -0.00096
O18 -0.00511 -0.00413 -0.00341
Mg1 -0.00070 0.01158 -0.00509
Mg2 0.00733 0.00740 0.00600
Mg3 -0.00821 -0.00345 0.00391
Mg4 -0.08625 0.15347 -0.01875
Mg5 0.01050 0.00887 0.00614
Mg6 0.00289 0.00572 0.00886
Mg7 0.00119 0.00357 -0.00036
Mg8 0.00098 0.01172 -0.00342
Mg9 -0.00115 0.00402 0.00123
Mg10 0.00039 0.00602 0.00124
S1 0.00305 -0.00229 0.00231
S2 0.00047 0.00961 0.00083
S3 0.00057 0.00071 -0.00309
S4 -0.00090 -0.00300 -0.00039
Sb1 -0.00990 -0.01104 -0.00373
Sb2 0.01040 -0.00609 -0.01527
Sb3 -0.00981 -0.00540 0.00026
Sb4 0.02637 -0.05040 0.02038
Sb5 0.00306 -0.00415 -0.00112
Sb6 0.00514 -0.00961 0.01555
Sb7 -0.00145 -0.00058 -0.00250
Sb8 -0.00124 -0.00486 -0.00188

Mg4 moved by -0.00431 -0.00297 0.01406
O1 -0.01192 -0.00504 0.01825
O2 -0.00579 0.00067 -0.00009
O3 -0.00377 -0.00375 0.01589
O4 -0.01406 0.00126 0.01905
O5 0.00233 0.00318 0.00591
O6 0.00338 0.00230 0.00462
O7 -0.02051 0.01054 0.01628
O8 -0.01796 -0.01264 0.03918
O9 0.00122 0.00169 -0.00176
O10 -0.00019 0.00005 0.00112
O11 0.00130 -0.00070 -0.00313
O12 0.00218 -0.00336 -0.00482
O13 -0.00159 -0.00259 -0.00470
O14 0.00130 0.00111 -0.00281
O15 0.00001 0.00048 -0.00251
O16 -0.00059 -0.00073 -0.00754
O17 0.00050 -0.00127 -0.00510
O18 -0.00837 -0.00170 -0.00201
Mg1 -0.01691 0.00263 0.00648
Mg2 0.00033 -0.00336 -0.00406
Mg3 -0.01106 -0.01030 0.00512
Mg4 0.06086 0.03542 -0.14281
Mg5 0.00531 -0.00236 -0.01008
Mg6 0.00606 -0.00197 0.01391
Mg7 0.00179 0.00206 0.00270
Mg8 0.00659 0.00781 0.02325
Mg9 -0.00213 0.00243 0.00421
Mg10 0.00007 0.00412 0.00568
S1 -0.00259 -0.00382 0.01199
S2 0.00308 0.00281 0.00309
S3 0.00099 0.00052 -0.00552
S4 -0.00116 -0.00405 -0.00394
Sb1 0.00313 -0.00140 -0.00731
Sb2 -0.01111 0.01055 0.01348
Sb3 -0.00458 -0.00202 -0.01346
Sb4 0.02436 -0.01398 -0.01283
Sb5 0.00121 -0.00144 0.00274
Sb6 0.01080 -0.01160 0.01524
Sb7 -0.00074 -0.00066 0.00230
Sb8 -0.00176 -0.00088 0.00399

Mg4 moved by 0.00431 0.00297 -0.01406
O1 0.01257 0.00647 -0.01938
O2 0.00387 -0.00130 -0.00113
O3 0.00767 0.00703 -0.01571
O4 0.01320 -0.00015 -0.02185
O5 -0.00143 -0.00117 -0.00805
O6 -0.00097 -0.00409 -0.00448
O7 0.02305 -0.00900 -0.01478
O8 0.01341 0.00870 -0.03742
O9 -0.00206 0.00056 0.00165
O10 0.00317 0.00099 0.00145
O11 -0.00047 -0.00152 0.00321
O12 -0.00453 0.00509 0.00466
O13 -0.00063 0.00066 0.00331
O14 -0.00208 -0.00244 0.00393
O15 0.00130 0.00047 0.00317
O16 -0.00032 -0.00129 0.00966
O17 0.00144 0.00190 0.00634
O18 0.00453 -0.00142 0.00198
Mg1 0.01660 -0.00261 -0.00636
Mg2 0.00010 -0.00089 0.00442
Mg3 0.01213 0.00174 -0.00741
Mg4 -0.06066 -0.03581 0.14008
Mg5 -0.00591 -0.00070 0.00902
Mg6 -0.00616 0.00206 -0.01407
Mg7 -0.00099 -0.00055 -0.00286
Mg8 -0.00595 -0.00457 -0.02183
Mg9 0.00175 0.00182 -0.00453
Mg10 -0.00101 0.00457 -0.00345
S1 0.00286 0.00622 -0.00840
S2 -0.00248 0.00685 -0.00108
S3 -0.00130 -0.00296 0.00173
S4 0.00057 -0.00561 0.00191
Sb1 -0.00536 -0.00443 0.00425
Sb2 0.00951 -0.00908 -0.01050
Sb3 0.00359 0.00671 0.01210
Sb4 -0.02061 0.01359 0.01732
Sb5 0.00050 -0.00018 -0.00569
Sb6 -0.00865 0.01724 -0.01201
Sb7 -0.00302 0.00088 -0.00656
Sb8 0.00277 -0.00377 -0.00264

Mg5 moved by 0.01500 0.00000 0.00000
O1 -0.00563 -0.00265 -0.00026
O2 -0.00178 -0.00144 -0.00004
O3 0.01081 0.02347 0.00431
O4 -0.00336 0.00241 -0.00166
O5 0.01181 -0.00749 0.00055
O6 0.07107 -0.01342 -0.01600
O7 0.04588 0.01326 0.03169
O8 -0.01250 -0.00136 -0.00127
O9 0.00484 0.00318 0.00096
O10 0.01668 -0.00914 -0.00003
O11 0.00013 -0.00057 0.00114
O12 -0.00401 0.00085 0.00006
O13 0.00016 0.00046 0.00230
O14 -0.00150 0.00188 -0.00535
O15 0.00257 -0.00019 0.00167
O16 -0.00238 -0.00011 0.00414
O17 -0.00012 0.00021 -0.00010
O18 0.01946 0.00984 -0.02379
Mg1 0.02606 0.00560 0.01150
Mg2 0.01024 0.00789 -0.01699
Mg3 -0.00142 -0.00747 -0.00057
Mg4 0.02858 -0.00640 0.01364
Mg5 -0.21237 -0.01891 0.00474
Mg6 0.00051 0.00120 -0.00040
Mg7 -0.00688 -0.00130 0.00390
Mg8 0.00972 -0.00179 -0.01084
Mg9 0.00187 0.00212 -0.00017
Mg10 -0.00096 0.00433 -0.00055
S1 -0.00450 -0.00001 0.00566
S2 0.00468 0.00497 0.00447
S3 -0.00055 -0.00216 -0.00226
S4 -0.00019 -0.00559 -0.00118
Sb1 -0.02925 -0.00398 -0.00192
Sb2 -0.00926 0.00539 0.01097
Sb3 0.01256 -0.01251 -0.01022
Sb4 0.00493 -0.00059 0.00194
Sb5 0.00075 -0.00099 -0.00379
Sb6 0.01386 0.01293 -0.00776
Sb7 -0.00396 -0.00127 -0.00064
Sb8 0.00346 -0.00066 0.00216

Mg5 moved by -0.01500 0.00000 0.00000
O1 0.00639 0.00392 -0.00083
O2 -0.00015 0.00082 -0.00116
O3 -0.00781 -0.01997 -0.00421
O4 0.00204 -0.00337 0.00102
O5 -0.01076 0.00959 -0.00268
O6 -0.06200 0.00927 0.01398
O7 -0.04485 -0.01235 -0.03285
O8 0.00964 0.00041 -0.00137
O9 -0.00567 -0.00096 -0.00104
O10 -0.01330 0.01052 0.00291
O11 0.00071 -0.00164 -0.00105
O12 0.00164 0.00091 -0.00020
O13 -0.00238 -0.00237 -0.00370
O14 0.00073 -0.00318 0.00637
O15 -0.00124 0.00114 -0.00099
O16 0.00140 -0.00191 -0.00204
O17 0.00206 0.00041 0.00129
O18 -0.02326 -0.01342 0.02458
Mg1 -0.02557 -0.00545 -0.01124
Mg2 -0.00980 -0.01202 0.01705
Mg3 0.00239 -0.00125 -0.00162
Mg4 -0.02999 0.00510 -0.01386
Mg5 0.20657 0.01894 -0.00185
Mg6 -0.00051 -0.00119 0.00039
Mg7 0.00761 0.00278 -0.00418
Mg8 -0.00934 0.00499 0.01200
Mg9 -0.00223 0.00213 -0.00014
Mg10 0.00002 0.00436 0.00277
S1 0.00483 0.00244 -0.00189
S2 -0.00407 0.00473 -0.00242
S3 0.00023 -0.00029 -0.00151
S4 -0.00038 -0.00409 -0.00084
Sb1 0.02712 -0.00228 -0.00127
Sb2 0.00752 -0.00374 -0.00797
Sb3 -0.01343 0.01713 0.00881
Sb4 -0.00119 0.00038 0.00230
Sb5 0.00095 -0.00063 0.00082
Sb6 -0.01161 -0.00734 0.01105
Sb7 0.00019 0.00148 -0.00360
Sb8 -0.00246 -0.00401 -0.00083

Mg5 moved by -0.00261 0.01477 0.00001
O1 0.00084 0.00330 0.00123
O2 -0.00233 0.00004 0.00139
O3 0.00929 -0.00194 -0.00478
O4 0.00124 -0.00037 0.00272
O5 -0.00542 -0.01238 0.01140
O6 -0.02417 0.01653 0.00594
O7 0.00885 0.01766 0.01073
O8 -0.00164 0.00422 -0.00211
O9 0.00093 0.00538 0.00032
O10 -0.00412 0.01062 -0.00326
O11 0.00101 -0.00069 0.00044
O12 -0.00131 0.00190 -0.00204
O13 -0.00038 0.00084 -0.00481
O14 0.00104 0.00142 0.00399
O15 0.00095 0.00063 0.00179
O16 -0.00288 -0.00026 0.00473
O17 0.00100 0.00072 0.00134
O18 0.00351 0.02148 -0.01986
Mg1 0.00120 -0.01211 -0.00317
Mg2 0.00815 -0.01321 -0.00418
Mg3 -0.00245 -0.00246 -0.01034
Mg4 -0.01208 -0.01137 -0.00765
Mg5 0.01718 -0.11733 -0.01886
Mg6 -0.00009 -0.00201 -0.00103
Mg7 -0.00122 -0.00961 0.00255
Mg8 -0.00479 -0.00815 0.00923
Mg9 -0.00010 -0.00018 -0.00073
Mg10 -0.00067 0.00412 -0.00025
S1 0.00134 0.00143 -0.00019
S2 0.00181 -0.00071 -0.00009
S3 -0.00044 -0.00122 -0.00305
S4 -0.00112 -0.00574 -0.00195
Sb1 0.00466 0.07181 0.01525
Sb2 -0.00247 0.00301 0.01303
Sb3 -0.01277 0.01513 0.00604
Sb4 0.00142 0.00433 0.00021
Sb5 -0.00051 0.00067 0.00062
Sb6 0.01546 0.01045 -0.00476
Sb7 -0.00247 0.00336 -0.00445
Sb8 0.00354 0.00067 0.00462

Mg5 moved by 0.00261 -0.01477 -0.00001
O1 -0.00006 -0.00195 -0.00235
O2 0.00038 -0.00066 -0.00258
O3 -0.00617 0.00603 0.00496
O4 -0.00252 -0.00057 -0.00336
O5 0.00630 0.01479 -0.01353
O6 0.02788 -0.01837 -0.00620
O7 -0.00649 -0.01536 -0.00916
O8 -0.00134 -0.00527 -0.00043
O9 -0.00175 -0.00312 -0.00043
O10 0.00735 -0.00891 0.00624
O11 -0.00017 -0.00151 -0.00034
O12 -0.00107 -0.00011 0.00192
O13 -0.00183 -0.00274 0.00341
O14 -0.00184 -0.00276 -0.00290
O15 0.00037 0.00032 -0.00111
O16 0.00191 -0.00177 -0.00259
O17 0.00094 -0.00010 -0.00014
O18 -0.00760 -0.02450 0.02031
Mg1 -0.00131 0.01206 0.00311
Mg2 -0.00783 0.00882 0.00456
Mg3 0.00337 -0.00625 0.00804
Mg4 0.01132 0.00971 0.00781
Mg5 -0.01835 0.10993 0.01659
Mg6 0.00009 0.00200 0.00102
Mg7 0.00198 0.01105 -0.00283
Mg8 0.00524 0.01117 -0.00825
Mg9 -0.00026 0.00442 0.00040
Mg10 -0.00028 0.00456 0.00247
S1 -0.00102 0.00099 0.00393
S2 -0.00126 0.01037 0.00217
S3 0.00012 -0.00122 -0.00072
S4 0.00055 -0.00395 -0.00006
Sb1 -0.00668 -0.07563 -0.01781
Sb2 0.00069 -0.00127 -0.01003
Sb3 0.01193 -0.01037 -0.00740
Sb4 0.00231 -0.00455 0.00405
Sb5 0.00221 -0.00228 -0.00359
Sb6 -0.01331 -0.00455 0.00790
Sb7 -0.00128 -0.00311 0.00021
Sb8 -0.00252 -0.00534 -0.00329

Mg5 moved by -0.00431 -0.00297 0.01406
O1 0.00323 0.00088 0.00195
O2 0.00053 0.00120 -0.00299
O3 -0.00108 -0.00939 0.01334
O4 -0.00318 0.00121 -0.00114
O5 -0.00063 0.02558 0.00685
O6 -0.02763 0.00232 0.02029
O7 0.02232 0.01103 0.04100
O8 0.00844 -0.00350 0.00610
O9 0.00037 0.00177 -0.00917
O10 -0.00268 -0.01088 0.01507
O11 0.00115 0.00005 -0.00406
O12 -0.00087 -0.00071 -0.00080
O13 0.00019 -0.00566 -0.00728
O14 -0.00413 0.00125 -0.00331
O15 -0.00027 0.00128 -0.00490
O16 0.00380 -0.00168 -0.00619
O17 -0.00064 0.00049 -0.00434
O18 -0.02997 -0.03239 0.07981
Mg1 0.00058 0.00038 -0.00874
Mg2 -0.02151 -0.01035 0.01417
Mg3 0.00362 -0.00900 0.00766
Mg4 0.00475 -0.00096 -0.00946
Mg5 0.06854 0.01383 -0.19257
Mg6 0.00010 -0.00082 0.00385
Mg7 0.00703 0.00787 0.02296
Mg8 -0.01265 0.01108 0.00708
Mg9 -0.00072 0.00364 0.00294
Mg10 -0.00164 0.00319 0.00866
S1 0.00059 0.00132 0.00030
S2 0.00115 0.00258 0.00013
S3 -0.00003 -0.00076 -0.00468
S4 -0.00095 -0.00471 -0.00376
Sb1 0.00636 -0.00191 -0.02989
Sb2 0.00284 0.00978 0.02221
Sb3 -0.00796 0.00765 0.00044
Sb4 0.00129 -0.00052 0.00126
Sb5 -0.00055 -0.00114 0.00434
Sb6 -0.02216 -0.00904 0.00448
Sb7 0.00060 -0.00306 0.00465
Sb8 0.00178 -0.00190 0.00374

Mg5 moved by 0.00431 0.00297 -0.01406
O1 -0.00247 0.00046 -0.00308
O2 -0.00248 -0.00183 0.00178
O3 0.00479 0.01254 -0.01319
O4 0.00189 -0.00216 0.00046
O5 0.00169 -0.02349 -0.00939
O6 0.03125 -0.00466 -0.02021
O7 -0.02142 -0.00990 -0.04057
O8 -0.01132 0.00242 -0.00861
O9 -0.00116 0.00051 0.00926
O10 0.00567 0.01205 -0.01227
O11 -0.00030 -0.00229 0.00415
O12 -0.00151 0.00249 0.00069
O13 -0.00239 0.00370 0.00584
O14 0.00328 -0.00258 0.00440
O15 0.00158 -0.00032 0.00556
O16 -0.00480 -0.00033 0.00834
O17 0.00258 0.00013 0.00554
O18 0.02262 0.02550 -0.07284
Mg1 -0.00072 -0.00038 0.00867
Mg2 0.02241 0.00629 -0.01410
Mg3 -0.00271 0.00042 -0.00995
Mg4 -0.00538 -0.00057 0.00970
Mg5 -0.06554 -0.01181 0.18524
Mg6 -0.00010 0.00082 -0.00384
Mg7 -0.00612 -0.00626 -0.02268
Mg8 0.01289 -0.00784 -0.00604
Mg9 0.00035 0.00062 -0.00326
Mg10 0.00071 0.00550 -0.00647
S1 -0.00028 0.00113 0.00343
S2 -0.00057 0.00709 0.00187
S3 -0.00029 -0.00168 0.00091
S4 0.00038 -0.00496 0.00175
Sb1 -0.00858 -0.00435 0.02684
Sb2 -0.00477 -0.00838 -0.01937
Sb3 0.00696 -0.00294 -0.00173
Sb4 0.00247 0.00030 0.00302
Sb5 0.00225 -0.00046 -0.00727
Sb6 0.02424 0.01473 -0.00128
Sb7 -0.00434 0.00327 -0.00887
Sb8 -0.00077 -0.00279 -0.00242

Mg6 moved by 0.01500 0.00000 0.00000
O1 0.00404 -0.00045 0.00226
O2 0.05186 -0.01582 -0.02117
O3 0.00129 0.00125 -0.00145
O4 0.03455 -0.00205 0.01248
O5 -0.00219 0.00138 -0.00016
O6 0.00057 -0.00122 0.00041
O7 0.00060 0.00200 0.00003
O8 -0.00122 -0.00065 -0.00093
O9 -0.00663 -0.00056 0.00009
O10 0.00173 0.00041 0.00163
O11 -0.00584 -0.00284 0.00021
O12 -0.00180 0.00055 0.00031
O13 -0.00162 0.00008 -0.00134
O14 0.00325 -0.00180 0.00340
O15 0.03494 -0.00154 0.01166
O16 -0.00311 -0.00063 0.00196
O17 0.05677 -0.01743 -0.02246
O18 -0.00248 -0.00188 -0.00148
Mg1 0.00053 0.00039 -0.00138
Mg2 0.00961 0.00182 -0.01063
Mg3 0.01532 -0.00137 0.00456
Mg4 -0.00303 -0.00413 0.00507
Mg5 0.00028 -0.00155 -0.00021
Mg6 -0.17443 0.04344 0.02537
Mg7 -0.00222 -0.00266 0.00492
Mg8 0.00074 0.00156 0.00073
Mg9 0.00932 0.00608 -0.01118
Mg10 0.01415 0.00722 0.00657
S1 -0.00088 -0.00083 0.00393
S2 -0.00210 0.00534 -0.00066
S3 -0.00117 -0.00339 0.00019
S4 -0.00267 -0.00433 -0.00266
Sb1 -0.00059 -0.00283 -0.00154
Sb2 0.00508 -0.00342 0.00491
Sb3 0.00415 0.00275 -0.00114
Sb4 -0.02326 0.00028 -0.00603
Sb5 0.00678 -0.00494 0.00193
Sb6 0.00159 0.00297 0.00155
Sb7 -0.02705 0.00072 -0.00998
Sb8 0.00515 -0.00191 0.00020

Mg6 moved by -0.00261 0.01477 0.00001
O1 0.00062 0.00642 -0.00377
O2 -0.03339 0.02505 0.01936
O3 0.00062 0.00128 -0.00062
O4 -0.00402 0.01279 0.00298
O5 0.00159 0.00085 -0.00237
O6 -0.00104 0.00277 0.00204
O7 0.00213 0.00183 0.00111
O8 -0.00047 0.00034 0.00041
O9 0.00006 0.00318 0.00010
O10 0.00250 0.00140 0.00298
O11 0.00091 0.00100 0.00019
O12 -0.00346 0.00458 0.00198
O13 -0.00007 -0.00007 -0.00027
O14 -0.00014 0.00512 -0.00269
O15 -0.00253 0.01382 0.00380
O16 0.00067 -0.00116 -0.00029
O17 -0.02950 0.02490 0.01907
O18 -0.00316 -0.00185 -0.00066
Mg1 -0.00189 -0.00425 -0.00049
Mg2 0.00060 -0.01154 -0.00008
Mg3 0.00141 -0.00693 -0.00147
Mg4 -0.00199 -0.00621 -0.00481
Mg5 0.00085 -0.00335 -0.00140
Mg6 0.07312 -0.11011 -0.09849
Mg7 -0.00121 -0.00481 -0.00497
Mg8 0.00132 -0.00024 -0.00045
Mg9 0.00017 -0.00739 -0.00033
Mg10 0.00055 0.00179 0.00076
S1 -0.00331 0.00435 0.00658
S2 -0.00157 0.00182 0.00036
S3 -0.00346 0.00252 0.00250
S4 -0.00219 -0.00787 -0.00166
Sb1 -0.00150 0.00045 -0.00175
Sb2 -0.00664 0.00550 -0.00017
Sb3 0.00732 0.00435 -0.00557
Sb4 0.00337 0.01471 0.03944
Sb5 -0.00500 0.00385 -0.00313
Sb6 0.00069 0.00627 0.00136
Sb7 -0.00036 0.01503 0.03475
Sb8 0.00839 -0.00022 -0.00431

Mg6 moved by -0.00431 -0.00297 0.01406
O1 0.00224 0.00301 -0.00803
O2 -0.03195 0.01370 0.03170
O3 0.00044 0.00242 -0.00360
O4 0.00569 0.00181 0.02662
O5 0.00174 -0.00005 -0.00478
O6 0.00378 -0.00221 -0.00306
O7 -0.00125 0.00359 0.00163
O8 -0.00329 0.00138 -0.00627
O9 0.00295 0.00217 0.00373
O10 -0.00032 0.00242 -0.00369
O11 0.00378 -0.00003 0.00381
O12 0.00138 -0.00044 -0.00316
O13 -0.00345 0.00168 0.00024
O14 0.00145 0.00175 -0.00688
O15 0.00617 0.00227 0.02625
O16 0.00080 -0.00205 -0.00269
O17 -0.02818 0.01291 0.03195
O18 -0.00332 -0.00070 -0.00362
Mg1 -0.00087 -0.00222 0.00851
Mg2 -0.01448 -0.00546 0.00870
Mg3 0.00302 -0.00471 -0.00815
Mg4 0.00500 -0.00627 0.01318
Mg5 -0.00099 -0.00224 0.00314
Mg6 0.06527 -0.08128 -0.18947
Mg7 0.00565 -0.00475 0.01284
Mg8 -0.00051 0.00088 0.00409
Mg9 -0.01454 -0.00121 0.00821
Mg10 0.00215 0.00399 -0.00593
S1 0.00241 0.00284 -0.00132
S2 0.00340 0.00458 0.00318
S3 0.00218 0.00063 -0.00521
S4 0.00280 -0.00510 0.00117
Sb1 0.00066 -0.00287 0.00398
Sb2 -0.00250 0.00198 -0.00820
Sb3 -0.00716 0.00195 0.00615
Sb4 -0.00117 0.02772 0.03308
Sb5 -0.00078 0.00033 -0.01113
Sb6 0.00285 0.00292 0.00707
Sb7 -0.00495 0.02732 0.02853
Sb8 -0.00611 -0.00265 0.00741

S1 moved by 0.01500 0.00000 0.00000
O1 -0.00252 -0.00095 -0.00034
O2 -0.00308 -0.00216 -0.00004
O3 0.00290 0.00284 0.00068
O4 0.00264 0.00870 0.00088
O5 0.00141 0.00063 -0.00129
O6 0.01154 -0.00234 -0.01695
O7 0.01741 0.00146 0.00475
O8 -0.00234 -0.00098 0.00148
O9 0.01289 0.00224 0.00249
O10 0.00178 -0.00048 0.00014
O11 0.00055 -0.00092 0.00062
O12 -0.00109 0.00107 -0.00014
O13 -0.00114 -0.00055 -0.00017
O14 -0.00027 0.00061 -0.00138
O15 -0.00050 0.00144 -0.00164
O16 -0.00019 -0.00104 0.00124
O17 0.00480 0.00233 -0.00304
O18 -0.00110 -0.00131 -0.00037
Mg1 0.00271 0.00152 0.00233
Mg2 0.00534 0.00029 -0.00187
Mg3 -0.00083 -0.00544 -0.00122
Mg4 0.00183 -0.00322 -0.00260
Mg5 -0.00490 -0.00119 -0.00137
Mg6 -0.00100 -0.00369 0.00137
Mg7 0.00036 0.00000 0.00097
Mg8 -0.00016 0.00120 0.00042
Mg9 -0.00066 0.00162 -0.00003
Mg10 -0.00010 0.00490 -0.00054
S1 -0.07770 -0.03232 0.05249
S2 0.01020 0.01030 0.00168
S3 0.00000 -0.00075 -0.00223
S4 0.00117 -0.00481 -0.00104
Sb1 -0.00147 -0.00365 -0.00107
Sb2 -0.01139 0.00075 0.00181
Sb3 0.02943 0.02461 -0.03888
Sb4 0.00367 -0.00109 0.00113
Sb5 0.00188 -0.00016 -0.00216
Sb6 0.00062 0.00364 0.00103
Sb7 -0.00272 -0.00073 0.00148
Sb8 0.00005 -0.00237 0.00140

S1 moved by -0.01500 0.00000 0.00000
O1 0.00331 0.00218 -0.00083
O2 0.00115 0.00142 -0.00118
O3 0.00086 0.00030 -0.00067
O4 -0.00396 -0.00955 -0.00152
O5 -0.00047 0.00140 -0.00081
O6 -0.00921 0.00059 0.01736
O7 -0.01491 0.00050 -0.00316
O8 -0.00063 -0.00007 -0.00407
O9 -0.01384 0.00014 -0.00262
O10 0.00117 0.00154 0.00242
O11 0.00032 -0.00127 -0.00054
O12 -0.00129 0.00071 0.00002
O13 -0.00107 -0.00137 -0.00121
O14 -0.00052 -0.00194 0.00250
O15 0.00178 -0.00051 0.00237
O16 -0.00074 -0.00098 0.00086
O17 -0.00278 -0.00166 0.00415
O18 -0.00268 -0.00183 0.00037
Mg1 -0.00273 -0.00152 -0.00231
Mg2 -0.00543 -0.00407 0.00249
Mg3 0.00178 -0.00325 -0.00099
Mg4 -0.00242 0.00193 0.00300
Mg5 0.00443 -0.00193 0.00040
Mg6 0.00106 0.00356 -0.00136
Mg7 0.00043 0.00150 -0.00114
Mg8 0.00062 0.00192 0.00054
Mg9 0.00028 0.00262 -0.00029
Mg10 -0.00089 0.00380 0.00274
S1 0.07822 0.03521 -0.05090
S2 -0.00967 -0.00081 0.00045
S3 -0.00032 -0.00169 -0.00155
S4 -0.00174 -0.00488 -0.00099
Sb1 -0.00070 -0.00214 -0.00203
Sb2 0.00971 0.00084 0.00110
Sb3 -0.03061 -0.02089 0.03878
Sb4 0.00014 0.00088 0.00313
Sb5 -0.00019 -0.00145 -0.00081
Sb6 0.00158 0.00215 0.00206
Sb7 -0.00100 0.00095 -0.00570
Sb8 0.00098 -0.00230 -0.00005

S1 moved by -0.00261 0.01477 0.00001
O1 -0.00085 0.01129 0.00907
O2 -0.00408 0.01738 -0.00075
O3 0.00407 0.00391 0.00156
O4 0.00659 0.01084 0.00137
O5 -0.00083 0.00263 0.00093
O6 -0.00240 -0.01391 0.01112
O7 0.00218 -0.00227 0.00121
O8 -0.00197 -0.00308 -0.00064
O9 -0.01051 -0.00115 -0.00116
O10 0.00005 0.00191 0.00097
O11 0.00258 0.00245 0.00040
O12 -0.00082 0.00080 0.00037
O13 -0.00138 0.00017 0.00149
O14 0.00032 0.00051 -0.00158
O15 0.00058 0.00312 -0.00709
O16 -0.00004 -0.00119 0.00028
O17 0.00561 0.00199 -0.00458
O18 -0.00242 -0.00168 -0.00075
Mg1 0.00108 0.00198 -0.00088
Mg2 0.00575 0.00049 -0.00374
Mg3 -0.00115 -0.00719 -0.00128
Mg4 -0.00538 0.00240 -0.00550
Mg5 -0.00063 -0.00161 -0.00059
Mg6 -0.00176 0.00400 0.00136
Mg7 0.00092 -0.00096 0.00134
Mg8 -0.00062 0.00146 0.00066
Mg9 -0.00129 0.00104 0.00016
Mg10 0.00263 0.00344 0.00366
S1 -0.01898 -0.08871 0.04054
S2 0.01071 0.00769 0.00474
S3 0.00028 -0.00026 -0.00263
S4 -0.00062 -0.00547 -0.00070
Sb1 -0.00014 -0.00755 -0.00255
Sb2 -0.00365 0.01013 0.00019
Sb3 0.01461 0.05224 -0.05198
Sb4 0.00033 -0.00918 -0.00120
Sb5 0.00250 0.00001 -0.00119
Sb6 0.00186 0.00401 0.00319
Sb7 -0.00334 0.00106 0.00356
Sb8 0.00020 -0.00276 0.00063

S1 moved by 0.00261 -0.01477 -0.00001
O1 0.00161 -0.00989 -0.01004
O2 0.00207 -0.01772 -0.00048
O3 -0.00030 -0.00079 -0.00156
O4 -0.00779 -0.01167 -0.00201
O5 0.00174 -0.00060 -0.00304
O6 0.00485 0.01215 -0.01118
O7 -0.00006 0.00418 0.00016
O8 -0.00099 0.00202 -0.00197
O9 0.00963 0.00330 0.00107
O10 0.00290 -0.00086 0.00157
O11 -0.00177 -0.00469 -0.00030
O12 -0.00156 0.00099 -0.00049
O13 -0.00083 -0.00209 -0.00292
O14 -0.00111 -0.00184 0.00267
O15 0.00071 -0.00213 0.00766
O16 -0.00089 -0.00083 0.00181
O17 -0.00357 -0.00134 0.00567
O18 -0.00135 -0.00145 0.00072
Mg1 -0.00106 -0.00196 0.00089
Mg2 -0.00594 -0.00415 0.00438
Mg3 0.00208 -0.00150 -0.00095
Mg4 0.00471 -0.00375 0.00580
Mg5 0.00015 -0.00149 -0.00035
Mg6 0.00202 -0.00340 -0.00182
Mg7 -0.00014 0.00245 -0.00149
Mg8 0.00109 0.00166 0.00031
Mg9 0.00091 0.00319 -0.00048
Mg10 -0.00356 0.00526 -0.00145
S1 0.02034 0.08973 -0.03760
S2 -0.01019 0.00201 -0.00270
S3 -0.00060 -0.00216 -0.00115
S4 0.00002 -0.00419 -0.00130
Sb1 -0.00202 0.00175 -0.00052
Sb2 0.00197 -0.00848 0.00275
Sb3 -0.01644 -0.04802 0.05180
Sb4 0.00342 0.00897 0.00547
Sb5 -0.00081 -0.00174 -0.00183
Sb6 0.00032 0.00177 -0.00008
Sb7 -0.00040 -0.00078 -0.00775
Sb8 0.00082 -0.00192 0.00071

S1 moved by -0.00431 -0.00297 0.01406
O1 0.00215 0.00871 -0.00108
O2 0.00025 -0.00932 -0.00571
O3 0.00059 -0.00035 -0.00039
O4 -0.00420 -0.01075 -0.00544
O5 -0.00024 0.00111 -0.00292
O6 -0.01554 0.00711 0.01486
O7 -0.00071 0.00165 -0.00392
O8 0.00228 -0.00107 0.00569
O9 0.00114 0.00077 -0.00379
O10 0.00238 0.00103 0.00440
O11 0.00259 0.00027 -0.00018
O12 -0.00187 0.00235 0.00201
O13 -0.00129 -0.00095 0.00234
O14 -0.00181 -0.00444 0.00595
O15 0.00091 -0.00525 0.01141
O16 -0.00092 -0.00077 0.00499
O17 -0.00656 -0.00302 0.00802
O18 -0.00153 -0.00151 0.00268
Mg1 -0.00196 -0.00317 -0.00580
Mg2 -0.00658 -0.00265 0.01229
Mg3 0.00139 -0.00206 0.00162
Mg4 -0.00063 -0.00099 0.01215
Mg5 0.00491 -0.00300 -0.00090
Mg6 0.00270 0.00530 -0.00256
Mg7 0.00048 0.00251 -0.00403
Mg8 0.00017 0.00052 -0.00269
Mg9 0.00088 0.00299 -0.00191
Mg10 -0.00461 0.00570 -0.00097
S1 0.07996 0.07787 -0.14448
S2 -0.01321 0.00333 -0.00914
S3 -0.00062 -0.00233 -0.00110
S4 0.00162 -0.00478 0.00046
Sb1 -0.00156 0.00056 -0.00174
Sb2 0.00783 -0.00556 0.00824
Sb3 -0.04756 -0.06493 0.11017
Sb4 0.00066 0.00308 0.00999
Sb5 -0.00148 -0.00133 -0.00224
Sb6 -0.00129 0.00478 -0.00320
Sb7 0.00183 0.00223 -0.01142
Sb8 -0.00057 -0.00363 -0.00167

S1 moved by 0.00431 0.00297 -0.01406
O1 -0.00133 -0.00748 -0.00017
O2 -0.00218 0.00858 0.00457
O3 0.00312 0.00344 0.00037
O4 0.00281 0.00972 0.00484
O5 0.00118 0.00087 0.00077
O6 0.01751 -0.00874 -0.01439
O7 0.00273 0.00028 0.00529
O8 -0.00520 0.00004 -0.00820
O9 -0.00185 0.00147 0.00374
O10 0.00058 0.00005 -0.00185
O11 -0.00175 -0.00250 0.00028
O12 -0.00051 -0.00056 -0.00214
O13 -0.00093 -0.00095 -0.00371
O14 0.00104 0.00317 -0.00484
O15 0.00034 0.00635 -0.01090
O16 -0.00001 -0.00125 -0.00288
O17 0.00869 0.00376 -0.00695
O18 -0.00226 -0.00162 -0.00270
Mg1 0.00191 0.00312 0.00585
Mg2 0.00662 -0.00132 -0.01185
Mg3 -0.00043 -0.00660 -0.00384
Mg4 0.00014 -0.00028 -0.01164
Mg5 -0.00534 -0.00012 0.00000
Mg6 -0.00259 -0.00488 0.00234
Mg7 0.00032 -0.00103 0.00386
Mg8 0.00029 0.00259 0.00365
Mg9 -0.00127 0.00125 0.00157
Mg10 0.00369 0.00300 0.00314
S1 -0.07523 -0.07157 0.14205
S2 0.01374 0.00632 0.01111
S3 0.00030 -0.00012 -0.00267
S4 -0.00220 -0.00491 -0.00247
Sb1 -0.00059 -0.00628 -0.00129
Sb2 -0.00962 0.00710 -0.00541
Sb3 0.04256 0.06467 -0.10552
Sb4 0.00309 -0.00322 -0.00573
Sb5 0.00318 -0.00026 -0.00074
Sb6 0.00346 0.00103 0.00630
Sb7 -0.00562 -0.00208 0.00716
Sb8 0.00158 -0.00105 0.00301

S2 moved by 0.01500 0.00000 0.00000
O1 0.00129 0.00486 -0.00179
O2 -0.00019 0.00131 0.00082
O3 0.00105 0.00015 -0.00194
O4 0.00580 0.00335 -0.00174
O5 0.00054 -0.00526 -0.00015
O6 -0.00653 0.00679 -0.00005
O7 0.00749 -0.00890 -0.01028
O8 0.00412 0.00325 0.00268
O9 -0.01274 -0.00494 -0.00330
O10 0.00191 0.00057 0.00233
O11 -0.00280 -0.00288 0.00119
O12 -0.00185 0.00169 0.00087
O13 -0.00138 -0.00302 -0.00465
O14 -0.00063 -0.00130 0.00399
O15 0.00206 0.00070 -0.00004
O16 -0.00094 -0.00116 0.00334
O17 0.00778 -0.00451 0.00708
O18 -0.00059 -0.00156 -0.00066
Mg1 -0.00015 -0.00255 -0.00225
Mg2 0.00219 -0.00359 0.00342
Mg3 0.00449 -0.00460 0.00135
Mg4 -0.00550 -0.00183 0.00127
Mg5 0.00414 0.00078 0.00228
Mg6 -0.00239 -0.00234 0.00210
Mg7 -0.00092 0.00113 -0.00133
Mg8 0.00033 0.00072 -0.00039
Mg9 0.00129 0.00309 -0.00210
Mg10 0.00124 0.00525 -0.00135
S1 0.01018 0.01364 -0.00686
S2 -0.12071 -0.00256 -0.05625
S3 0.00129 -0.00129 0.00056
S4 -0.00284 -0.00415 -0.00005
Sb1 0.00075 -0.00201 -0.00069
Sb2 0.02591 -0.00589 0.02003
Sb3 0.07668 0.01567 0.04818
Sb4 -0.00102 -0.00179 0.00300
Sb5 0.00758 0.00248 0.00050
Sb6 -0.00297 0.00428 -0.00117
Sb7 -0.00530 -0.00124 -0.00580
Sb8 0.00135 -0.00237 -0.00214

S2 moved by -0.01500 0.00000 0.00000
O1 -0.00051 -0.00359 0.00070
O2 -0.00177 -0.00195 -0.00208
O3 0.00272 0.00299 0.00195
O4 -0.00706 -0.00433 0.00109
O5 0.00033 0.00724 -0.00197
O6 0.00879 -0.00851 0.00014
O7 -0.00531 0.01093 0.01169
O8 -0.00702 -0.00428 -0.00518
O9 0.01201 0.00720 0.00323
O10 0.00102 0.00053 0.00022
O11 0.00359 0.00074 -0.00098
O12 -0.00054 0.00010 -0.00097
O13 -0.00085 0.00109 0.00324
O14 -0.00016 -0.00004 -0.00286
O15 -0.00076 0.00024 0.00071
O16 0.00000 -0.00085 -0.00120
O17 -0.00583 0.00514 -0.00590
O18 -0.00316 -0.00156 0.00065
Mg1 0.00017 0.00253 0.00223
Mg2 -0.00180 -0.00064 -0.00308
Mg3 -0.00357 -0.00423 -0.00356
Mg4 0.00470 0.00034 -0.00108
Mg5 -0.00461 -0.00389 -0.00323
Mg6 0.00239 0.00232 -0.00208
Mg7 0.00171 0.00036 0.00116
Mg8 0.00013 0.00239 0.00133
Mg9 -0.00168 0.00115 0.00175
Mg10 -0.00217 0.00343 0.00356
S1 -0.00969 -0.01111 0.01059
S2 0.11829 0.00900 0.05617
S3 -0.00163 -0.00115 -0.00438
S4 0.00227 -0.00554 -0.00191
Sb1 -0.00290 -0.00384 -0.00238
Sb2 -0.02837 0.00856 -0.01765
Sb3 -0.07405 -0.00899 -0.04684
Sb4 0.00466 0.00165 0.00132
Sb5 -0.00568 -0.00410 -0.00362
Sb6 0.00511 0.00152 0.00420
Sb7 0.00156 0.00148 0.00153
Sb8 -0.00036 -0.00232 0.00348

S2 moved by -0.00261 0.01477 0.00001
O1 0.00060 0.00261 -0.00081
O2 -0.00111 0.00121 0.00023
O3 0.00361 0.00428 0.00091
O4 0.00423 0.00645 0.00051
O5 -0.00546 0.01624 -0.00740
O6 0.01121 0.00928 0.01245
O7 -0.00821 0.01223 0.01073
O8 -0.00280 -0.00175 -0.00118
O9 0.00240 0.01331 -0.00245
O10 -0.00143 0.00613 -0.00023
O11 -0.00188 0.00587 0.00699
O12 -0.00087 0.00078 -0.00017
O13 -0.00098 0.00047 0.00212
O14 -0.00051 0.00029 -0.00090
O15 -0.00047 0.00104 0.00007
O16 -0.00015 -0.00026 0.00113
O17 -0.00272 0.00443 -0.00443
O18 -0.00243 -0.00086 0.00113
Mg1 -0.00056 -0.00175 -0.00158
Mg2 0.00024 -0.00811 -0.00220
Mg3 -0.00152 -0.00957 -0.00334
Mg4 0.00200 -0.00506 -0.00273
Mg5 -0.00088 -0.00745 -0.00446
Mg6 0.00091 -0.00250 -0.00110
Mg7 0.00122 -0.00104 0.00077
Mg8 -0.00053 0.00069 0.00032
Mg9 -0.00240 0.00019 -0.00029
Mg10 -0.00113 0.00160 0.00415
S1 0.00392 0.00283 0.00433
S2 0.01610 -0.10303 0.00064
S3 -0.00039 -0.00184 -0.00239
S4 0.00084 -0.00600 -0.00287
Sb1 -0.00116 -0.00836 0.00296
Sb2 -0.02404 0.03328 -0.01455
Sb3 0.00833 0.02964 0.00288
Sb4 0.00065 -0.00021 0.00237
Sb5 0.00133 0.00105 -0.00630
Sb6 0.00230 0.00380 0.00129
Sb7 0.00044 0.00173 0.00122
Sb8 0.00132 -0.00164 0.00216

S2 moved by 0.00261 -0.01477 -0.00001
O1 0.00019 -0.00130 -0.00030
O2 -0.00082 -0.00184 -0.00145
O3 0.00014 -0.00115 -0.00088
O4 -0.00566 -0.00748 -0.00118
O5 0.00657 -0.01458 0.00550
O6 -0.00869 -0.01094 -0.01215
O7 0.01011 -0.01008 -0.00926
O8 -0.00020 0.00064 -0.00142
O9 -0.00334 -0.01090 0.00221
O10 0.00441 -0.00512 0.00281
O11 0.00276 -0.00815 -0.00708
O12 -0.00151 0.00099 0.00005
O13 -0.00123 -0.00239 -0.00351
O14 -0.00027 -0.00165 0.00202
O15 0.00180 -0.00011 0.00060
O16 -0.00078 -0.00178 0.00094
O17 0.00469 -0.00385 0.00567
O18 -0.00134 -0.00229 -0.00114
Mg1 0.00055 0.00179 0.00159
Mg2 0.00008 0.00391 0.00253
Mg3 0.00255 0.00007 0.00090
Mg4 -0.00276 0.00361 0.00291
Mg5 0.00041 0.00439 0.00349
Mg6 -0.00091 0.00256 0.00110
Mg7 -0.00043 0.00256 -0.00093
Mg8 0.00100 0.00245 0.00065
Mg9 0.00205 0.00409 -0.00003
Mg10 0.00016 0.00711 -0.00191
S1 -0.00357 -0.00048 -0.00050
S2 -0.01403 0.11158 0.00247
S3 0.00005 -0.00060 -0.00143
S4 -0.00143 -0.00366 0.00085
Sb1 -0.00105 0.00259 -0.00612
Sb2 0.02084 -0.02967 0.01649
Sb3 -0.00916 -0.02498 -0.00427
Sb4 0.00313 -0.00003 0.00186
Sb5 0.00030 -0.00274 0.00339
Sb6 -0.00009 0.00199 0.00183
Sb7 -0.00420 -0.00150 -0.00551
Sb8 -0.00032 -0.00306 -0.00081

S2 moved by -0.00431 -0.00297 0.01406
O1 0.00132 0.00083 -0.00128
O2 -0.00174 -0.00107 -0.00313
O3 0.00027 0.00028 0.00012
O4 -0.00128 -0.00270 -0.00244
O5 0.00258 -0.00477 -0.00083
O6 0.00466 0.00390 0.00034
O7 -0.00475 0.00518 -0.00709
O8 0.00039 -0.00001 0.00057
O9 -0.00159 -0.00307 -0.00100
O10 0.00394 -0.00444 0.00428
O11 -0.00047 0.00201 0.00248
O12 -0.00091 0.00181 0.00144
O13 -0.00163 0.00186 0.00634
O14 -0.00019 -0.00181 0.00289
O15 0.00055 0.00083 0.00018
O16 -0.00070 -0.00038 0.00351
O17 0.00346 -0.00134 0.00353
O18 -0.00256 -0.00141 0.00122
Mg1 -0.00172 -0.00036 -0.00202
Mg2 -0.00027 -0.00095 0.00364
Mg3 0.00078 -0.00069 0.00356
Mg4 -0.00016 0.00049 0.00208
Mg5 0.00172 -0.00161 -0.00054
Mg6 -0.00097 0.00038 0.00106
Mg7 0.00154 0.00057 -0.00261
Mg8 0.00020 0.00109 -0.00221
Mg9 -0.00045 0.00191 -0.00163
Mg10 0.00068 0.00451 0.00012
S1 -0.00321 0.00055 -0.00497
S2 -0.01675 0.01815 -0.04164
S3 -0.00060 -0.00079 -0.00106
S4 0.00118 -0.00642 0.00646
Sb1 -0.00008 0.00278 -0.00053
Sb2 0.01074 -0.01114 0.01981
Sb3 0.00898 -0.00007 0.01775
Sb4 0.00121 0.00137 0.00469
Sb5 0.00017 -0.00486 -0.00458
Sb6 0.00077 0.00354 -0.00157
Sb7 -0.00275 -0.00003 -0.00463
Sb8 -0.00233 -0.00412 -0.00231

S2 moved by 0.00431 0.00297 -0.01406
O1 -0.00052 0.00050 0.00015
O2 -0.00021 0.00044 0.00193
O3 0.00347 0.00285 -0.00014
O4 -0.00006 0.00171 0.00178
O5 -0.00160 0.00667 -0.00128
O6 -0.00223 -0.00570 -0.00029
O7 0.00698 -0.00326 0.00843
O8 -0.00336 -0.00105 -0.00315
O9 0.00070 0.00528 0.00089
O10 -0.00093 0.00539 -0.00170
O11 0.00131 -0.00426 -0.00237
O12 -0.00148 -0.00003 -0.00155
O13 -0.00059 -0.00382 -0.00781
O14 -0.00059 0.00045 -0.00176
O15 0.00077 0.00012 0.00050
O16 -0.00024 -0.00164 -0.00139
O17 -0.00148 0.00193 -0.00227
O18 -0.00122 -0.00173 -0.00123
Mg1 0.00171 0.00038 0.00204
Mg2 0.00063 -0.00327 -0.00329
Mg3 0.00011 -0.00791 -0.00567
Mg4 -0.00063 -0.00195 -0.00189
Mg5 -0.00218 -0.00147 -0.00038
Mg6 0.00097 -0.00035 -0.00106
Mg7 -0.00076 0.00094 0.00242
Mg8 0.00028 0.00205 0.00317
Mg9 0.00008 0.00236 0.00129
Mg10 -0.00162 0.00418 0.00207
S1 0.00354 0.00189 0.00874
S2 0.01762 -0.00838 0.04396
S3 0.00029 -0.00165 -0.00270
S4 -0.00175 -0.00320 -0.00869
Sb1 -0.00206 -0.00856 -0.00246
Sb2 -0.01267 0.01289 -0.01665
Sb3 -0.01030 0.00461 -0.01936
Sb4 0.00253 -0.00163 -0.00045
Sb5 0.00168 0.00328 0.00153
Sb6 0.00143 0.00223 0.00467
Sb7 -0.00102 0.00024 0.00033
Sb8 0.00338 -0.00054 0.00363

Sb1 moved by 0.01500 0.00000 0.00000
O1 -0.01362 0.00078 0.00155
O2 -0.00398 -0.00185 -0.00132
O3 0.15506 0.10884 0.01042
O4 -0.00473 0.00095 -0.00687
O5 0.04884 -0.03038 -0.05299
O6 -0.00157 0.00479 0.00358
O7 0.00454 -0.00339 -0.00613
O8 -0.00673 -0.00530 -0.00097
O9 0.00000 0.00387 0.00207
O10 0.07675 -0.07618 0.03539
O11 -0.00030 -0.00145 0.00148
O12 -0.00900 0.00124 0.00126
O13 0.00280 -0.00234 0.00803
O14 -0.00215 0.00328 -0.00164
O15 0.00196 -0.00010 -0.00020
O16 -0.00137 -0.00118 0.00274
O17 0.00049 0.00016 -0.00078
O18 0.00395 -0.00645 0.00354
Mg1 0.01503 -0.00999 0.00111
Mg2 0.00629 -0.00752 -0.00812
Mg3 -0.00601 -0.00320 0.00047
Mg4 0.01238 0.01039 0.01087
Mg5 -0.02836 -0.00060 -0.00099
Mg6 0.00050 -0.00034 0.00195
Mg7 -0.00749 -0.00479 0.00668
Mg8 0.01291 0.01831 -0.01674
Mg9 0.00154 0.00188 -0.00015
Mg10 -0.00075 0.00491 0.00020
S1 -0.00022 0.00213 0.00142
S2 0.00212 0.00510 0.00268
S3 -0.00064 -0.00052 -0.00441
S4 -0.00433 -0.00434 -0.00249
Sb1 -0.28346 -0.01315 0.00136
Sb2 -0.00218 -0.00012 0.00425
Sb3 0.00146 0.00391 -0.00512
Sb4 0.01550 0.00044 0.00481
Sb5 0.00222 -0.00247 -0.00472
Sb6 0.00259 0.00531 -0.00034
Sb7 -0.00286 0.00001 -0.00092
Sb8 0.01280 -0.00067 0.00906

Sb1 moved by -0.01500 0.00000 0.00000
O1 0.01434 0.00059 -0.00257
O2 0.00210 0.00127 0.00015
O3 -0.16126 -0.11533 -0.01105
O4 0.00340 -0.00189 0.00628
O5 -0.04867 0.03205 0.05042
O6 0.00399 -0.00658 -0.00345
O7 -0.00238 0.00532 0.00756
O8 0.00377 0.00424 -0.00158
O9 -0.00085 -0.00171 -0.00223
O10 -0.07253 0.07349 -0.03055
O11 0.00114 -0.00075 -0.00141
O12 0.00666 0.00056 -0.00141
O13 -0.00506 0.00042 -0.00948
O14 0.00138 -0.00468 0.00278
O15 -0.00065 0.00104 0.00086
O16 0.00044 -0.00084 -0.00064
O17 0.00144 0.00045 0.00198
O18 -0.00775 0.00335 -0.00356
Mg1 -0.01503 0.00983 -0.00103
Mg2 -0.00606 0.00324 0.00838
Mg3 0.00708 -0.00549 -0.00256
Mg4 -0.01321 -0.01204 -0.01075
Mg5 0.02801 -0.00211 0.00004
Mg6 -0.00050 0.00031 -0.00197
Mg7 0.00831 0.00633 -0.00691
Mg8 -0.01256 -0.01543 0.01784
Mg9 -0.00191 0.00236 -0.00017
Mg10 -0.00020 0.00377 0.00204
S1 0.00055 0.00035 0.00232
S2 -0.00154 0.00457 -0.00065
S3 0.00032 -0.00191 0.00066
S4 0.00375 -0.00534 0.00047
Sb1 0.29083 0.02107 -0.00576
Sb2 0.00051 0.00176 -0.00129
Sb3 -0.00248 0.00079 0.00373
Sb4 -0.01179 -0.00062 -0.00067
Sb5 -0.00053 0.00084 0.00178
Sb6 -0.00042 0.00049 0.00342
Sb7 -0.00087 0.00026 -0.00336
Sb8 -0.01179 -0.00403 -0.00766

Sb1 moved by -0.00261 0.01477 0.00001
O1 0.00356 0.00178 -0.00591
O2 0.00083 -0.00036 -0.00305
O3 0.07577 0.10881 0.00893
O4 -0.00187 0.00031 -0.00379
O5 -0.03458 0.08646 0.08870
O6 0.00672 -0.01289 -0.00427
O7 -0.00009 -0.00417 -0.00497
O8 -0.00173 -0.00386 -0.00287
O9 -0.00078 -0.00141 0.00039
O10 -0.07164 0.15550 -0.05041
O11 -0.00038 -0.00128 0.00064
O12 0.00083 0.00284 0.00402
O13 -0.00427 0.00213 0.00837
O14 0.00045 -0.00706 0.00228
O15 0.00201 -0.00235 0.00131
O16 -0.00100 -0.00218 0.00140
O17 0.00023 -0.00300 0.00110
O18 -0.00645 -0.01096 0.00061
Mg1 -0.01134 0.01346 0.00005
Mg2 -0.00334 0.00558 0.00842
Mg3 0.00227 -0.00616 0.00384
Mg4 0.00291 0.00650 0.00344
Mg5 0.00376 0.07092 0.01589
Mg6 -0.00001 0.00346 0.00043
Mg7 0.00110 0.01407 -0.01392
Mg8 0.00797 0.00797 -0.00400
Mg9 0.00022 0.00444 -0.00167
Mg10 -0.00062 0.00533 0.00036
S1 -0.00052 -0.00375 0.00433
S2 0.00088 -0.00059 0.00593
S3 0.00066 -0.00009 0.00102
S4 0.00178 -0.00377 0.00062
Sb1 0.02995 -0.43773 -0.05862
Sb2 -0.00446 0.00743 0.00371
Sb3 0.00354 0.01683 -0.00477
Sb4 0.00019 -0.00756 0.00454
Sb5 0.00290 -0.00443 -0.00589
Sb6 0.00317 0.00613 0.00285
Sb7 -0.00207 0.00581 -0.00143
Sb8 -0.00656 -0.01216 -0.00759

Sb1 moved by 0.00261 -0.01477 -0.00001
O1 -0.00280 -0.00050 0.00477
O2 -0.00275 -0.00027 0.00180
O3 -0.07606 -0.10787 -0.00922
O4 0.00051 -0.00126 0.00306
O5 0.03657 -0.08545 -0.09480
O6 -0.00441 0.01111 0.00443
O7 0.00234 0.00605 0.00638
O8 -0.00126 0.00270 0.00030
O9 -0.00009 0.00352 -0.00051
O10 0.08191 -0.16431 0.05942
O11 0.00119 -0.00094 -0.00054
O12 -0.00322 -0.00107 -0.00411
O13 0.00206 -0.00413 -0.00963
O14 -0.00124 0.00568 -0.00117
O15 -0.00070 0.00329 -0.00064
O16 0.00008 0.00015 0.00069
O17 0.00173 0.00359 0.00014
O18 0.00279 0.00789 -0.00067
Mg1 0.01149 -0.01346 0.00003
Mg2 0.00372 -0.00969 -0.00815
Mg3 -0.00130 -0.00253 -0.00589
Mg4 -0.00369 -0.00786 -0.00321
Mg5 -0.00442 -0.07597 -0.01733
Mg6 0.00002 -0.00340 -0.00042
Mg7 -0.00029 -0.01260 0.01392
Mg8 -0.00754 -0.00468 0.00493
Mg9 -0.00059 -0.00016 0.00134
Mg10 -0.00032 0.00338 0.00185
S1 0.00083 0.00613 -0.00054
S2 -0.00029 0.01013 -0.00373
S3 -0.00098 -0.00236 -0.00477
S4 -0.00233 -0.00589 -0.00258
Sb1 -0.03639 0.44715 0.05336
Sb2 0.00272 -0.00569 -0.00079
Sb3 -0.00447 -0.01216 0.00344
Sb4 0.00355 0.00724 -0.00021
Sb5 -0.00114 0.00275 0.00282
Sb6 -0.00106 -0.00038 0.00026
Sb7 -0.00169 -0.00565 -0.00287
Sb8 0.00749 0.00750 0.00881

Sb1 moved by -0.00431 -0.00297 0.01406
O1 0.00886 -0.00208 0.00454
O2 0.00366 0.00156 -0.00628
O3 -0.05537 -0.04460 0.02783
O4 -0.00575 -0.00130 -0.00071
O5 -0.05442 0.07573 0.17356
O6 0.00282 -0.00084 0.00629
O7 -0.00348 -0.00052 0.00520
O8 0.00155 0.00091 0.00201
O9 -0.00038 -0.00281 -0.00754
O10 0.02623 -0.06335 0.05962
O11 0.00351 0.00244 -0.00706
O12 -0.00160 0.00084 -0.00225
O13 0.00400 0.00047 -0.01964
O14 -0.00138 0.00275 -0.00159
O15 0.00022 0.00129 -0.00267
O16 0.00012 -0.00005 0.00019
O17 -0.00073 0.00112 -0.00385
O18 0.00110 0.00574 0.00110
Mg1 0.00559 -0.00436 -0.00805
Mg2 -0.01411 0.00979 0.00885
Mg3 0.00877 -0.00169 0.02536
Mg4 -0.00248 -0.00318 -0.00842
Mg5 0.00771 -0.00062 -0.02871
Mg6 -0.00015 -0.00078 0.00476
Mg7 0.00363 -0.01335 0.01161
Mg8 -0.01435 -0.01280 0.00546
Mg9 -0.00011 0.00060 0.00238
Mg10 -0.00165 0.00363 0.00639
S1 0.00087 0.00105 0.00125
S2 0.00038 0.01023 0.00162
S3 -0.00066 -0.00020 -0.00622
S4 -0.00189 -0.00592 -0.00487
Sb1 0.08553 0.04382 -0.27214
Sb2 0.00429 -0.00016 0.00648
Sb3 -0.00763 -0.00724 0.00055
Sb4 -0.00317 -0.00112 0.00067
Sb5 -0.00403 -0.00043 0.01380
Sb6 -0.00158 0.00240 -0.00080
Sb7 -0.00064 0.00157 0.00279
Sb8 0.00672 0.00145 0.00848

Sb1 moved by 0.00431 0.00297 -0.01406
O1 -0.00816 0.00344 -0.00573
O2 -0.00564 -0.00218 0.00507
O3 0.05855 0.04714 -0.02891
O4 0.00449 0.00037 0.00001
O5 0.05931 -0.08117 -0.18809
O6 -0.00045 -0.00098 -0.00622
O7 0.00573 0.00238 -0.00389
O8 -0.00454 -0.00205 -0.00455
O9 -0.00048 0.00500 0.00744
O10 -0.02140 0.06240 -0.05677
O11 -0.00263 -0.00463 0.00714
O12 -0.00074 0.00096 0.00219
O13 -0.00613 -0.00234 0.01801
O14 0.00060 -0.00417 0.00276
O15 0.00105 -0.00031 0.00335
O16 -0.00104 -0.00195 0.00195
O17 0.00270 -0.00049 0.00510
O18 -0.00488 -0.00891 -0.00107
Mg1 -0.00569 0.00443 0.00810
Mg2 0.01456 -0.01414 -0.00860
Mg3 -0.00790 -0.00715 -0.02788
Mg4 0.00176 0.00176 0.00872
Mg5 -0.00822 -0.00205 0.02793
Mg6 0.00015 0.00077 -0.00478
Mg7 -0.00269 0.01468 -0.01179
Mg8 0.01461 0.01578 -0.00463
Mg9 -0.00029 0.00363 -0.00275
Mg10 0.00072 0.00504 -0.00419
S1 -0.00055 0.00140 0.00248
S2 0.00020 -0.00067 0.00033
S3 0.00032 -0.00225 0.00249
S4 0.00136 -0.00378 0.00289
Sb1 -0.09296 -0.03961 0.28272
Sb2 -0.00606 0.00186 -0.00356
Sb3 0.00674 0.01208 -0.00187
Sb4 0.00699 0.00087 0.00367
Sb5 0.00568 -0.00110 -0.01661
Sb6 0.00375 0.00341 0.00385
Sb7 -0.00309 -0.00133 -0.00706
Sb8 -0.00576 -0.00617 -0.00726

Sb2 moved by 0.01500 0.00000 0.00000
O1 -0.00169 -0.00020 -0.00002
O2 -0.00519 -0.00138 -0.00186
O3 0.00355 0.00613 0.00247
O4 -0.00012 0.00586 0.00043
O5 0.00107 0.00232 -0.00963
O6 -0.00411 -0.00085 -0.00393
O7 0.04060 -0.01371 -0.04549
O8 -0.00264 -0.00124 0.00099
O9 0.10107 0.08988 0.00205
O10 0.00059 0.00359 -0.00032
O11 0.00036 -0.00765 0.00602
O12 0.00057 0.00260 0.00082
O13 -0.00268 0.00062 0.00202
O14 -0.00079 0.00167 -0.00364
O15 -0.00561 0.00160 0.00187
O16 0.00068 -0.00062 0.00465
O17 -0.00326 0.00413 -0.00886
O18 -0.00227 -0.00117 0.00290
Mg1 0.00119 -0.00071 0.00104
Mg2 0.01581 0.00428 0.00757
Mg3 -0.01165 -0.00547 0.00044
Mg4 0.00879 -0.01046 -0.01010
Mg5 -0.00870 -0.00467 0.00029
Mg6 0.00591 -0.00479 -0.00097
Mg7 0.00211 -0.00119 0.00040
Mg8 0.00014 0.00016 -0.00135
Mg9 -0.00579 -0.00147 -0.00017
Mg10 0.00740 0.01208 -0.01411
S1 -0.01033 -0.00345 0.00683
S2 0.02799 -0.01378 0.01848
S3 0.00087 0.00065 -0.00365
S4 0.00645 -0.00316 0.00052
Sb1 -0.00245 -0.00678 0.00271
Sb2 -0.19408 -0.06447 0.03465
Sb3 0.02145 0.00724 0.00316
Sb4 0.00353 0.00226 0.00296
Sb5 0.00833 -0.00042 -0.00440
Sb6 0.00249 0.00521 -0.00276
Sb7 0.00682 0.00199 0.00603
Sb8 -0.00639 -0.00466 0.00198

Sb2 moved by -0.01500 0.00000 0.00000
O1 0.00248 0.00150 -0.00113
O2 0.00329 0.00074 0.00066
O3 0.00020 -0.00292 -0.00241
O4 -0.00124 -0.00680 -0.00112
O5 -0.00009 -0.00032 0.00757
O6 0.00658 -0.00094 0.00391
O7 -0.03776 0.01566 0.04705
O8 -0.00036 0.00020 -0.00354
O9 -0.09806 -0.08152 -0.00264
O10 0.00241 -0.00257 0.00290
O11 0.00047 0.00549 -0.00596
O12 -0.00297 -0.00081 -0.00092
O13 0.00048 -0.00255 -0.00339
O14 0.00001 -0.00304 0.00481
O15 0.00696 -0.00068 -0.00118
O16 -0.00163 -0.00139 -0.00253
O17 0.00519 -0.00362 0.01024
O18 -0.00148 -0.00197 -0.00284
Mg1 -0.00118 0.00073 -0.00103
Mg2 -0.01552 -0.00825 -0.00717
Mg3 0.01266 -0.00341 -0.00262
Mg4 -0.00939 0.00904 0.01045
Mg5 0.00808 0.00151 -0.00138
Mg6 -0.00595 0.00493 0.00095
Mg7 -0.00136 0.00270 -0.00060
Mg8 0.00034 0.00296 0.00228
Mg9 0.00548 0.00575 -0.00017
Mg10 -0.00841 -0.00330 0.01631
S1 0.01078 0.00601 -0.00333
S2 -0.02627 0.02224 -0.01555
S3 -0.00120 -0.00308 -0.00010
S4 -0.00681 -0.00654 -0.00266
Sb1 0.00025 0.00100 -0.00586
Sb2 0.18653 0.06119 -0.03230
Sb3 -0.02259 -0.00302 -0.00414
Sb4 0.00022 -0.00248 0.00130
Sb5 -0.00668 -0.00124 0.00141
Sb6 -0.00026 0.00060 0.00578
Sb7 -0.01065 -0.00178 -0.01044
Sb8 0.00742 0.00000 -0.00061

Sb2 moved by -0.00261 0.01477 0.00001
O1 0.00091 -0.00068 -0.00147
O2 -0.00273 -0.00519 -0.00211
O3 0.00134 -0.00106 -0.00209
O4 0.00656 -0.01213 -0.00454
O5 0.00100 -0.01207 -0.00689
O6 -0.00393 0.00772 -0.00161
O7 -0.01836 0.05505 0.07832
O8 0.00255 0.00143 -0.00128
O9 0.06111 0.10689 0.00309
O10 0.00196 -0.00251 0.00095
O11 -0.00111 -0.01400 0.00070
O12 -0.00055 -0.00075 -0.00055
O13 -0.00214 -0.00355 -0.00311
O14 -0.00026 -0.00387 0.00486
O15 0.00171 -0.00074 0.00198
O16 -0.00146 -0.00093 0.00524
O17 0.00943 0.00720 0.00958
O18 -0.00153 -0.00159 -0.00216
Mg1 -0.00031 0.00084 -0.00120
Mg2 0.01331 0.00436 0.01227
Mg3 0.00155 0.04034 0.00576
Mg4 -0.01192 0.00603 0.01028
Mg5 0.00569 0.00185 0.01089
Mg6 -0.00519 0.00479 0.00093
Mg7 0.00060 0.00450 0.00004
Mg8 0.00007 0.00323 0.00068
Mg9 0.00006 0.00896 -0.00362
Mg10 0.00878 0.01033 -0.01539
S1 0.00190 0.01132 -0.00368
S2 -0.01071 0.03711 -0.00986
S3 0.00028 -0.00060 -0.00175
S4 0.00177 -0.00268 -0.00402
Sb1 -0.00179 0.00418 -0.00229
Sb2 -0.03319 -0.23911 -0.07579
Sb3 -0.01852 -0.02123 -0.00640
Sb4 0.00138 0.00769 0.00477
Sb5 -0.00003 0.00697 0.00405
Sb6 -0.00076 -0.00135 0.00128
Sb7 -0.00824 -0.00518 -0.01074
Sb8 0.00078 -0.00159 0.00489

Sb2 moved by 0.00261 -0.01477 -0.00001
O1 -0.00011 0.00205 0.00034
O2 0.00085 0.00463 0.00091
O3 0.00242 0.00426 0.00213
O4 -0.00773 0.01110 0.00378
O5 -0.00006 0.01403 0.00474
O6 0.00637 -0.00954 0.00176
O7 0.02044 -0.05348 -0.07474
O8 -0.00555 -0.00249 -0.00121
O9 -0.05643 -0.09955 -0.00363
O10 0.00101 0.00358 0.00163
O11 0.00189 0.01174 -0.00059
O12 -0.00185 0.00255 0.00046
O13 -0.00007 0.00164 0.00175
O14 -0.00052 0.00252 -0.00373
O15 -0.00037 0.00169 -0.00133
O16 0.00051 -0.00107 -0.00309
O17 -0.00754 -0.00628 -0.00844
O18 -0.00224 -0.00155 0.00224
Mg1 0.00031 -0.00086 0.00118
Mg2 -0.01292 -0.00866 -0.01197
Mg3 -0.00047 -0.04844 -0.00785
Mg4 0.01116 -0.00767 -0.01002
Mg5 -0.00623 -0.00509 -0.01193
Mg6 0.00510 -0.00480 -0.00095
Mg7 0.00017 -0.00303 -0.00024
Mg8 0.00040 -0.00014 0.00025
Mg9 -0.00042 -0.00471 0.00324
Mg10 -0.00965 -0.00167 0.01760
S1 -0.00169 -0.00893 0.00748
S2 0.01293 -0.02958 0.01291
S3 -0.00062 -0.00193 -0.00205
S4 -0.00240 -0.00702 0.00207
Sb1 -0.00041 -0.00997 -0.00082
Sb2 0.02434 0.23756 0.07595
Sb3 0.01767 0.02610 0.00511
Sb4 0.00226 -0.00791 -0.00046
Sb5 0.00177 -0.00859 -0.00701
Sb6 0.00298 0.00721 0.00170
Sb7 0.00445 0.00540 0.00644
Sb8 0.00026 -0.00308 -0.00361

Sb2 moved by -0.00431 -0.00297 0.01406
O1 0.00179 0.00077 -0.00089
O2 0.00358 0.00263 0.00554
O3 0.00106 -0.00536 -0.00669
O4 0.00238 -0.00549 0.00556
O5 -0.00343 -0.00088 0.00212
O6 -0.00685 -0.00276 -0.00132
O7 -0.04910 0.07103 0.23286
O8 0.00096 0.00126 -0.00991
O9 -0.04560 -0.04644 0.03448
O10 -0.00120 -0.00020 -0.00332
O11 0.00130 0.00485 0.00094
O12 -0.00053 -0.00276 -0.00379
O13 0.00050 -0.00216 -0.00214
O14 -0.00053 0.00204 -0.00569
O15 -0.00162 0.00162 0.00007
O16 0.00191 -0.00137 -0.00881
O17 -0.00874 -0.00017 -0.00439
O18 -0.00092 -0.00082 -0.00846
Mg1 0.00004 0.00133 0.00632
Mg2 -0.00482 -0.00172 -0.01122
Mg3 0.00742 -0.01409 -0.01476
Mg4 -0.01892 0.01387 0.01061
Mg5 0.01020 0.01136 0.02321
Mg6 0.00232 -0.00040 -0.00873
Mg7 0.00231 0.00072 0.00473
Mg8 -0.00186 0.00329 0.00648
Mg9 -0.00198 -0.00094 0.00365
Mg10 -0.01268 -0.00948 0.01428
S1 0.00353 -0.00043 0.00806
S2 0.01178 -0.00780 0.01902
S3 -0.00120 -0.00174 -0.00227
S4 -0.00088 -0.01002 -0.00427
Sb1 0.00208 -0.00044 0.00354
Sb2 0.09900 -0.00226 -0.30722
Sb3 0.00598 0.00205 0.00248
Sb4 -0.00208 -0.00427 -0.00190
Sb5 -0.00408 0.00222 -0.00981
Sb6 -0.00204 -0.00167 0.01620
Sb7 0.00468 0.00121 0.00644
Sb8 0.00624 0.00343 0.00899

Sb2 moved by 0.00431 0.00297 -0.01406
O1 -0.00100 0.00055 -0.00020
O2 -0.00549 -0.00318 -0.00678
O3 0.00269 0.00848 0.00673
O4 -0.00370 0.00452 -0.00622
O5 0.00436 0.00284 -0.00413
O6 0.00913 0.00101 0.00150
O7 0.04695 -0.06186 -0.21480
O8 -0.00387 -0.00232 0.00742
O9 0.04602 0.05048 -0.03413
O10 0.00418 0.00123 0.00593
O11 -0.00046 -0.00702 -0.00094
O12 -0.00183 0.00459 0.00369
O13 -0.00274 0.00026 0.00073
O14 -0.00024 -0.00340 0.00684
O15 0.00296 -0.00069 0.00056
O16 -0.00286 -0.00068 0.01099
O17 0.01079 0.00077 0.00561
O18 -0.00284 -0.00233 0.00846
Mg1 -0.00006 -0.00133 -0.00638
Mg2 0.00511 -0.00259 0.01145
Mg3 -0.00642 0.00532 0.01259
Mg4 0.01800 -0.01521 -0.01036
Mg5 -0.01057 -0.01428 -0.02398
Mg6 -0.00234 0.00038 0.00882
Mg7 -0.00151 0.00079 -0.00491
Mg8 0.00234 -0.00017 -0.00557
Mg9 0.00160 0.00524 -0.00399
Mg10 0.01195 0.01842 -0.01203
S1 -0.00321 0.00291 -0.00427
S2 -0.01079 0.01731 -0.01695
S3 0.00091 -0.00066 -0.00155
S4 0.00037 0.00047 0.00226
Sb1 -0.00425 -0.00530 -0.00672
Sb2 -0.09806 -0.00539 0.29274
Sb3 -0.00707 0.00246 -0.00389
Sb4 0.00584 0.00407 0.00615
Sb5 0.00583 -0.00396 0.00702
Sb6 0.00420 0.00748 -0.01320
Sb7 -0.00850 -0.00099 -0.01077
Sb8 -0.00538 -0.00824 -0.00774

Sb3 moved by 0.01500 0.00000 0.00000
O1 0.00547 0.00203 -0.00317
O2 0.00048 -0.00430 -0.00129
O3 -0.00064 0.00096 0.00100
O4 -0.00758 -0.00439 0.00028
O5 0.00119 0.00075 0.00110
O6 0.08546 -0.08837 -0.02912
O7 -0.01150 0.00460 0.00231
O8 -0.00789 -0.00308 -0.01193
O9 0.00129 0.00425 -0.00422
O10 0.00044 0.00171 0.00465
O11 0.00394 -0.00207 -0.00460
O12 0.00004 -0.00046 -0.00121
O13 -0.00150 -0.00228 -0.00215
O14 0.00042 -0.00301 0.00400
O15 0.00017 -0.00189 0.00521
O16 -0.00098 -0.00147 -0.00308
O17 -0.00242 0.00035 0.00131
O18 -0.00882 -0.00311 0.00192
Mg1 -0.01268 -0.00104 -0.00469
Mg2 -0.01171 -0.01044 0.01049
Mg3 0.00134 0.00510 0.00043
Mg4 0.01062 0.01068 0.00147
Mg5 0.01279 -0.01171 -0.00658
Mg6 0.00466 0.00876 -0.00380
Mg7 0.00131 0.00269 -0.00181
Mg8 0.00321 0.00519 0.00352
Mg9 -0.00049 0.00329 0.00143
Mg10 -0.00376 0.00539 0.00237
S1 0.03030 0.02271 -0.03306
S2 0.07370 0.02606 0.03772
S3 -0.00062 -0.00160 -0.00327
S4 0.00056 -0.00385 -0.00358
Sb1 0.00090 0.00155 -0.00764
Sb2 0.02106 -0.01368 0.01201
Sb3 -0.20632 0.06023 0.02481
Sb4 0.00938 -0.00410 0.00094
Sb5 -0.00603 -0.00176 0.00241
Sb6 0.01344 -0.00210 0.01101
Sb7 0.00105 0.00149 -0.00717
Sb8 -0.00027 -0.00305 0.00198

Sb3 moved by -0.01500 0.00000 0.00000
O1 -0.00464 -0.00064 0.00205
O2 -0.00240 0.00371 0.00009
O3 0.00433 0.00206 -0.00101
O4 0.00628 0.00345 -0.00093
O5 -0.00031 0.00130 -0.00326
O6 -0.08428 0.09075 0.03065
O7 0.01370 -0.00275 -0.00084
O8 0.00494 0.00196 0.00924
O9 -0.00212 -0.00204 0.00414
O10 0.00251 -0.00063 -0.00204
O11 -0.00311 -0.00015 0.00471
O12 -0.00239 0.00223 0.00109
O13 -0.00073 0.00036 0.00077
O14 -0.00121 0.00169 -0.00285
O15 0.00110 0.00287 -0.00456
O16 0.00006 -0.00055 0.00513
O17 0.00442 0.00031 -0.00015
O18 0.00501 -0.00006 -0.00195
Mg1 0.01254 0.00091 0.00456
Mg2 0.01212 0.00608 -0.01005
Mg3 -0.00041 -0.01385 -0.00265
Mg4 -0.01136 -0.01200 -0.00133
Mg5 -0.01320 0.00878 0.00570
Mg6 -0.00464 -0.00885 0.00380
Mg7 -0.00049 -0.00119 0.00165
Mg8 -0.00271 -0.00200 -0.00254
Mg9 0.00007 0.00095 -0.00174
Mg10 0.00284 0.00330 -0.00015
S1 -0.02973 -0.01946 0.03564
S2 -0.07704 -0.01832 -0.03845
S3 0.00031 -0.00082 -0.00052
S4 -0.00115 -0.00581 0.00158
Sb1 -0.00304 -0.00728 0.00462
Sb2 -0.02296 0.01530 -0.00929
Sb3 0.21019 -0.05842 -0.02356
Sb4 -0.00560 0.00376 0.00326
Sb5 0.00778 0.00016 -0.00536
Sb6 -0.01114 0.00783 -0.00775
Sb7 -0.00478 -0.00126 0.00294
Sb8 0.00126 -0.00165 -0.00065

Sb3 moved by -0.00261 0.01477 0.00001
O1 -0.00481 -0.01381 0.00190
O2 -0.00063 -0.00302 -0.00037
O3 0.00032 -0.00243 -0.00026
O4 -0.00097 -0.00294 0.00024
O5 0.00213 -0.00727 -0.00031
O6 -0.10736 0.18924 0.05481
O7 0.00291 0.00349 0.00812
O8 -0.00926 0.00745 -0.00565
O9 0.00767 0.00167 0.00545
O10 0.00583 -0.00963 -0.00114
O11 0.00105 -0.00205 -0.00091
O12 -0.00122 -0.00112 -0.00178
O13 -0.00127 -0.00239 -0.00255
O14 -0.00021 0.00065 -0.00637
O15 0.00072 0.00011 -0.00104
O16 -0.00063 0.00002 -0.00107
O17 -0.00160 0.00137 -0.00243
O18 0.00097 -0.00060 -0.00286
Mg1 0.00587 0.01943 0.02074
Mg2 -0.00527 0.03316 -0.01416
Mg3 0.00072 -0.00076 -0.00023
Mg4 0.00874 0.00693 0.00063
Mg5 -0.01718 0.01043 0.00388
Mg6 -0.00039 0.00054 0.00088
Mg7 -0.00048 0.00280 0.00205
Mg8 0.00136 0.00422 0.00163
Mg9 0.00019 0.00294 0.00167
Mg10 -0.00079 0.00508 0.00076
S1 0.01772 0.05200 -0.04246
S2 -0.00071 0.03048 0.00187
S3 -0.00012 -0.00157 -0.00312
S4 -0.00047 -0.00430 -0.00230
Sb1 0.00007 0.01109 -0.00699
Sb2 0.00034 -0.01953 -0.00384
Sb3 0.09849 -0.31403 -0.01199
Sb4 -0.00077 0.01021 0.00000
Sb5 -0.00025 -0.00028 0.00337
Sb6 0.00056 -0.00578 0.00238
Sb7 -0.00123 -0.00095 -0.00064
Sb8 -0.00004 -0.00087 0.00211

Sb3 moved by 0.00261 -0.01477 -0.00001
O1 0.00548 0.01499 -0.00297
O2 -0.00135 0.00241 -0.00078
O3 0.00348 0.00560 0.00026
O4 -0.00038 0.00199 -0.00085
O5 -0.00114 0.00927 -0.00181
O6 0.10066 -0.17747 -0.04880
O7 -0.00062 -0.00153 -0.00667
O8 0.00638 -0.00827 0.00318
O9 -0.00846 0.00058 -0.00546
O10 -0.00287 0.01071 0.00366
O11 -0.00019 -0.00020 0.00099
O12 -0.00117 0.00290 0.00164
O13 -0.00094 0.00046 0.00111
O14 -0.00059 -0.00193 0.00743
O15 0.00057 0.00087 0.00166
O16 -0.00029 -0.00204 0.00317
O17 0.00359 -0.00073 0.00358
O18 -0.00471 -0.00251 0.00282
Mg1 -0.00579 -0.01927 -0.02038
Mg2 0.00552 -0.03672 0.01415
Mg3 0.00015 -0.00785 -0.00204
Mg4 -0.00945 -0.00847 -0.00051
Mg5 0.01654 -0.01348 -0.00473
Mg6 0.00040 -0.00066 -0.00087
Mg7 0.00126 -0.00132 -0.00217
Mg8 -0.00092 -0.00113 -0.00065
Mg9 -0.00057 0.00130 -0.00199
Mg10 -0.00014 0.00361 0.00144
S1 -0.01661 -0.04882 0.04490
S2 0.00119 -0.02071 0.00011
S3 -0.00021 -0.00086 -0.00068
S4 -0.00012 -0.00537 0.00028
Sb1 -0.00232 -0.01691 0.00400
Sb2 -0.00208 0.02098 0.00680
Sb3 -0.09096 0.30334 0.00597
Sb4 0.00464 -0.01041 0.00416
Sb5 0.00193 -0.00129 -0.00629
Sb6 0.00153 0.01159 0.00064
Sb7 -0.00253 0.00117 -0.00357
Sb8 0.00107 -0.00380 -0.00073

Sb3 moved by -0.00431 -0.00297 0.01406
O1 -0.00347 -0.00066 0.00592
O2 -0.00118 0.00449 0.00088
O3 0.00313 0.00213 0.00104
O4 0.00004 0.00677 0.00220
O5 0.00269 0.00027 0.00305
O6 -0.03425 0.03587 0.04134
O7 0.00882 0.00199 0.00605
O8 -0.00848 -0.00260 -0.00102
O9 -0.00522 0.00365 0.00104
O10 0.00130 0.00012 -0.00113
O11 -0.00214 -0.00253 -0.00066
O12 -0.00106 -0.00129 -0.00201
O13 -0.00055 -0.00274 -0.00585
O14 0.00092 0.00104 -0.00743
O15 0.00205 0.00099 -0.00396
O16 -0.00038 -0.00130 -0.00255
O17 0.00250 0.00027 -0.00409
O18 -0.00059 -0.00227 -0.00245
Mg1 0.00383 0.01479 0.00821
Mg2 0.01257 -0.01169 -0.01329
Mg3 -0.00065 -0.00458 -0.00262
Mg4 -0.00701 -0.00703 -0.01384
Mg5 -0.00991 0.00416 -0.00004
Mg6 -0.00184 -0.00773 0.00668
Mg7 -0.00088 0.00193 0.00348
Mg8 0.00045 0.00387 0.00362
Mg9 0.00038 0.00308 0.00240
Mg10 0.00112 0.00304 0.00477
S1 -0.04747 -0.06912 0.10359
S2 0.02076 0.00389 0.02328
S3 0.00066 -0.00093 -0.00332
S4 -0.00315 -0.00431 -0.00349
Sb1 -0.00615 -0.01187 0.00047
Sb2 -0.00475 0.00458 0.00236
Sb3 0.06833 0.03805 -0.17278
Sb4 0.00208 -0.00337 -0.00320
Sb5 0.00448 0.00362 0.00593
Sb6 0.00506 -0.00017 0.00725
Sb7 -0.00416 -0.00352 0.00727
Sb8 0.00210 -0.00086 0.00291

Sb3 moved by 0.00431 0.00297 -0.01406
O1 0.00427 0.00194 -0.00707
O2 -0.00075 -0.00518 -0.00214
O3 0.00064 0.00102 -0.00101
O4 -0.00136 -0.00784 -0.00290
O5 -0.00179 0.00182 -0.00511
O6 0.03668 -0.03705 -0.04178
O7 -0.00673 -0.00005 -0.00464
O8 0.00556 0.00152 -0.00147
O9 0.00446 -0.00140 -0.00116
O10 0.00164 0.00100 0.00374
O11 0.00303 0.00034 0.00072
O12 -0.00133 0.00309 0.00191
O13 -0.00166 0.00083 0.00449
O14 -0.00170 -0.00239 0.00849
O15 -0.00075 -0.00005 0.00462
O16 -0.00055 -0.00072 0.00467
O17 -0.00056 0.00037 0.00521
O18 -0.00316 -0.00087 0.00246
Mg1 -0.00385 -0.01475 -0.00835
Mg2 -0.01233 0.00746 0.01381
Mg3 0.00157 -0.00405 0.00043
Mg4 0.00628 0.00559 0.01411
Mg5 0.00953 -0.00728 -0.00101
Mg6 0.00189 0.00776 -0.00670
Mg7 0.00166 -0.00042 -0.00365
Mg8 0.00000 -0.00076 -0.00268
Mg9 -0.00075 0.00117 -0.00272
Mg10 -0.00209 0.00567 -0.00256
S1 0.05171 0.07664 -0.10591
S2 -0.02009 0.00597 -0.02098
S3 -0.00099 -0.00150 -0.00048
S4 0.00260 -0.00536 0.00148
Sb1 0.00391 0.00589 -0.00360
Sb2 0.00308 -0.00314 0.00068
Sb3 -0.07334 -0.03915 0.17770
Sb4 0.00165 0.00330 0.00751
Sb5 -0.00284 -0.00531 -0.00890
Sb6 -0.00287 0.00600 -0.00419
Sb7 0.00043 0.00375 -0.01146
Sb8 -0.00109 -0.00385 -0.00156

Sb4 moved by 0.01500 0.00000 0.00000
O1 0.04804 0.04568 -0.03018
O2 0.09223 0.05365 0.06905
O3 -0.00541 0.00321 -0.00803
O4 0.10324 -0.07006 -0.04099
O5 -0.01467 0.00001 0.00217
O6 0.00020 -0.00393 -0.00055
O7 -0.00134 0.00502 0.00061
O8 0.00111 -0.00359 -0.00031
O9 -0.00567 -0.00148 0.00022
O10 -0.00174 0.00112 0.00185
O11 -0.00485 -0.00250 0.00085
O12 -0.00118 0.00088 0.00166
O13 -0.00078 -0.00177 -0.00289
O14 -0.00009 -0.00087 0.00123
O15 0.00352 -0.00258 -0.00380
O16 -0.00085 -0.00078 0.00096
O17 0.00243 0.00384 0.00658
O18 -0.00154 -0.00039 -0.00113
Mg1 0.00299 0.00441 -0.00387
Mg2 0.02167 0.03173 0.00186
Mg3 0.02555 -0.00610 -0.00632
Mg4 -0.00914 -0.02756 0.01582
Mg5 0.00285 -0.00150 -0.00014
Mg6 -0.02522 -0.00283 -0.01149
Mg7 -0.00037 0.00017 0.00079
Mg8 -0.00187 0.00058 0.00228
Mg9 0.00111 0.00280 -0.00201
Mg10 0.00234 0.00609 0.00288
S1 0.00193 -0.00006 0.00086
S2 -0.00254 0.00303 -0.00096
S3 -0.00102 -0.00287 0.00150
S4 -0.00373 -0.00308 -0.00262
Sb1 0.01260 -0.00217 -0.00254
Sb2 0.00078 0.00070 -0.00230
Sb3 0.00700 0.00096 0.00161
Sb4 -0.25539 -0.02562 0.00130
Sb5 0.00961 -0.00574 0.00720
Sb6 0.00008 0.00253 0.00246
Sb7 -0.00529 0.00026 -0.00300
Sb8 0.00344 -0.00117 -0.00065

Sb4 moved by -0.01500 0.00000 0.00000
O1 -0.04668 -0.04496 0.02927
O2 -0.09699 -0.05731 -0.07551
O3 0.00919 -0.00002 0.00790
O4 -0.09884 0.06359 0.03658
O5 0.01569 0.00208 -0.00438
O6 0.00207 0.00219 0.00064
O7 0.00357 -0.00310 0.00079
O8 -0.00400 0.00247 -0.00222
O9 0.00482 0.00368 -0.00028
O10 0.00462 -0.00001 0.00066
O11 0.00566 0.00028 -0.00074
O12 -0.00120 0.00091 -0.00173
O13 -0.00143 -0.00014 0.00148
O14 -0.00070 -0.00046 -0.00011
O15 -0.00219 0.00350 0.00443
O16 -0.00007 -0.00124 0.00116
O17 -0.00048 -0.00324 -0.00537
O18 -0.00221 -0.00271 0.00111
Mg1 -0.00291 -0.00435 0.00378
Mg2 -0.02133 -0.03655 -0.00157
Mg3 -0.02448 -0.00272 0.00391
Mg4 0.00804 0.02598 -0.01561
Mg5 -0.00328 -0.00168 -0.00079
Mg6 0.02509 0.00299 0.01170
Mg7 0.00115 0.00130 -0.00094
Mg8 0.00227 0.00252 -0.00131
Mg9 -0.00148 0.00146 0.00167
Mg10 -0.00325 0.00263 -0.00065
S1 -0.00160 0.00245 0.00290
S2 0.00314 0.00655 0.00293
S3 0.00070 0.00042 -0.00522
S4 0.00313 -0.00658 0.00060
Sb1 -0.01470 -0.00358 -0.00036
Sb2 -0.00252 0.00100 0.00520
Sb3 -0.00799 0.00381 -0.00284
Sb4 0.25580 0.03503 0.01176
Sb5 -0.00785 0.00407 -0.01015
Sb6 0.00207 0.00327 0.00062
Sb7 0.00154 -0.00002 -0.00126
Sb8 -0.00239 -0.00352 0.00196

Sb4 moved by -0.00261 0.01477 0.00001
O1 0.03437 0.16265 -0.07523
O2 0.02408 0.06795 0.03954
O3 0.00974 0.00295 0.00708
O4 -0.07254 0.10266 0.03960
O5 -0.00036 0.00268 -0.00036
O6 0.00339 -0.00927 0.00050
O7 0.00246 -0.00518 -0.00028
O8 -0.00106 -0.00797 0.00020
O9 -0.00047 -0.00204 -0.00126
O10 -0.00018 -0.00015 0.00443
O11 0.00175 0.00010 -0.00164
O12 -0.00221 0.00108 0.00528
O13 -0.00075 -0.00086 0.00102
O14 -0.00057 -0.00099 0.00070
O15 -0.00040 0.00039 0.00063
O16 0.00039 -0.00338 -0.00108
O17 0.00144 -0.00293 -0.00190
O18 -0.00299 -0.00464 0.00006
Mg1 0.00247 0.01033 -0.00515
Mg2 0.02356 0.01871 0.01013
Mg3 -0.00957 -0.00500 0.00251
Mg4 -0.02145 0.05017 -0.01406
Mg5 -0.00125 0.00281 -0.00018
Mg6 0.00485 0.01555 0.03403
Mg7 0.00031 0.00151 -0.00096
Mg8 -0.00075 0.00474 -0.00293
Mg9 -0.00037 0.00264 0.00086
Mg10 -0.00060 0.00495 0.00132
S1 -0.00109 -0.00779 0.00316
S2 -0.00089 0.00476 0.00235
S3 -0.00083 -0.00014 -0.00030
S4 -0.00105 -0.00375 -0.00099
Sb1 -0.00296 -0.01033 -0.00381
Sb2 0.00122 0.00908 0.00017
Sb3 -0.00573 0.01217 -0.00375
Sb4 0.01541 -0.41367 -0.03724
Sb5 0.00123 -0.00499 -0.00228
Sb6 0.00116 0.00864 0.00409
Sb7 -0.00115 -0.00007 -0.00156
Sb8 0.00135 -0.00336 -0.00269

Sb4 moved by 0.00261 -0.01477 -0.00001
O1 -0.03755 -0.17027 0.08115
O2 -0.02679 -0.06854 -0.04151
O3 -0.00597 0.00005 -0.00708
O4 0.07764 -0.10847 -0.04397
O5 0.00124 -0.00070 -0.00170
O6 -0.00096 0.00742 -0.00039
O7 -0.00029 0.00708 0.00170
O8 -0.00193 0.00691 -0.00283
O9 -0.00040 0.00417 0.00118
O10 0.00313 0.00119 -0.00187
O11 -0.00093 -0.00229 0.00171
O12 -0.00017 0.00069 -0.00539
O13 -0.00147 -0.00106 -0.00241
O14 -0.00021 -0.00036 0.00040
O15 0.00173 0.00051 -0.00001
O16 -0.00132 0.00136 0.00317
O17 0.00050 0.00350 0.00311
O18 -0.00079 0.00148 -0.00009
Mg1 -0.00249 -0.01030 0.00522
Mg2 -0.02366 -0.02289 -0.00991
Mg3 0.01053 -0.00370 -0.00473
Mg4 0.02139 -0.05271 0.01472
Mg5 0.00076 -0.00587 -0.00075
Mg6 -0.00488 -0.01538 -0.03449
Mg7 0.00047 0.00000 0.00081
Mg8 0.00122 -0.00158 0.00389
Mg9 0.00000 0.00163 -0.00118
Mg10 -0.00031 0.00378 0.00094
S1 0.00147 0.01028 0.00067
S2 0.00150 0.00493 -0.00028
S3 0.00052 -0.00226 -0.00345
S4 0.00045 -0.00590 -0.00103
Sb1 0.00075 0.00452 0.00066
Sb2 -0.00288 -0.00740 0.00273
Sb3 0.00461 -0.00758 0.00235
Sb4 -0.01357 0.42843 0.03898
Sb5 0.00054 0.00324 -0.00062
Sb6 0.00106 -0.00290 -0.00098
Sb7 -0.00261 0.00030 -0.00271
Sb8 -0.00034 -0.00132 0.00400

Sb4 moved by -0.00431 -0.00297 0.01406
O1 -0.05281 -0.13807 0.11472
O2 0.03137 0.03216 0.08634
O3 -0.00747 0.00260 -0.00008
O4 -0.05238 0.03461 0.05568
O5 0.00850 0.00082 0.00642
O6 0.00436 0.00746 0.00178
O7 0.00142 -0.00035 0.00506
O8 -0.00476 0.00783 -0.00541
O9 -0.00097 -0.00112 0.00132
O10 0.00345 0.00099 -0.00417
O11 0.00073 -0.00080 -0.00244
O12 0.00216 -0.00126 -0.00985
O13 -0.00154 -0.00191 -0.00484
O14 0.00028 0.00060 -0.00261
O15 0.00056 -0.00127 -0.00221
O16 -0.00031 -0.00127 -0.00260
O17 0.00120 -0.00267 -0.00244
O18 -0.00252 -0.00078 -0.00157
Mg1 -0.00552 -0.01289 0.01380
Mg2 -0.01408 -0.01155 -0.02444
Mg3 -0.00972 -0.00285 -0.00165
Mg4 0.02189 -0.01729 -0.01578
Mg5 -0.00119 -0.00433 -0.00198
Mg6 -0.00039 0.03147 0.03239
Mg7 0.00134 0.00122 0.00455
Mg8 0.00250 -0.00076 0.00736
Mg9 -0.00176 0.00317 0.00340
Mg10 0.00066 0.00581 0.00380
S1 -0.00109 0.00008 0.00884
S2 0.00226 0.00580 0.00427
S3 0.00358 0.00504 -0.01023
S4 -0.00251 -0.00302 -0.00350
Sb1 -0.00257 0.00110 -0.00091
Sb2 -0.00102 0.00186 -0.00026
Sb3 -0.00297 -0.00136 -0.00695
Sb4 0.07808 0.06483 -0.26753
Sb5 0.00569 -0.00527 0.00548
Sb6 0.00254 0.00276 0.00621
Sb7 -0.00174 0.00052 0.00027
Sb8 -0.00528 -0.00192 0.00978

Sb4 moved by 0.00431 0.00297 -0.01406
O1 0.05034 0.12886 -0.11007
O2 -0.03545 -0.03434 -0.08870
O3 0.01116 0.00053 0.00014
O4 0.05314 -0.03771 -0.05681
O5 -0.00752 0.00120 -0.00843
O6 -0.00199 -0.00925 -0.00165
O7 0.00081 0.00222 -0.00364
O8 0.00182 -0.00887 0.00287
O9 0.00010 0.00329 -0.00142
O10 -0.00047 0.00007 0.00675
O11 0.00008 -0.00138 0.00248
O12 -0.00456 0.00308 0.00972
O13 -0.00066 -0.00002 0.00342
O14 -0.00106 -0.00190 0.00373
O15 0.00078 0.00221 0.00283
O16 -0.00063 -0.00073 0.00471
O17 0.00073 0.00329 0.00360
O18 -0.00124 -0.00235 0.00157
Mg1 0.00549 0.01276 -0.01381
Mg2 0.01454 0.00740 0.02456
Mg3 0.01065 -0.00590 -0.00053
Mg4 -0.02262 0.01589 0.01569
Mg5 0.00072 0.00119 0.00099
Mg6 0.00035 -0.03211 -0.03266
Mg7 -0.00059 0.00023 -0.00473
Mg8 -0.00200 0.00384 -0.00639
Mg9 0.00142 0.00103 -0.00370
Mg10 -0.00159 0.00291 -0.00152
S1 0.00140 0.00234 -0.00504
S2 -0.00163 0.00387 -0.00224
S3 -0.00398 -0.00756 0.00657
S4 0.00186 -0.00665 0.00144
Sb1 0.00034 -0.00686 -0.00223
Sb2 -0.00069 -0.00019 0.00327
Sb3 0.00196 0.00602 0.00554
Sb4 -0.07108 -0.05012 0.26810
Sb5 -0.00397 0.00356 -0.00833
Sb6 -0.00036 0.00307 -0.00310
Sb7 -0.00201 -0.00027 -0.00450
Sb8 0.00642 -0.00267 -0.00847
```

### The modes' shifts

Each relaxed mode's eigenvector was applied to the two cells' dynamical matrices, which gives its frequency in each to first order and keeps the modes paired. The bulk modulus from the two cells is 0.8570/0.02400 = 35.7 GPa. For the highest mode the slope is (746.20 − 742.52)/0.8570 = 4.28 cm⁻¹ per GPa, and its Grüneisen parameter, the modulus times the slope over the frequency, is 35.7 × 4.28/744.4 = 0.21. An error bar is half the difference between the slopes from squeezing and from stretching, so it holds both the noise and the curvature.

| cm⁻¹ | Symmetry | Squeezed | Stretched | Slope (cm⁻¹ per GPa) | Grüneisen parameter | Kinetic energy and motion |
| --- | --- | --- | --- | --- | --- | --- |
| 46.43 | Au | 47.32 | 45.66 | 1.93 ± 0.08 | 1.49 | Sb 73% |
| 59.06 | Ag | 59.31 | 58.84 | 0.55 ± 0.01 | 0.33 | Sb 79% |
| 69.39 | Au | 71.35 | 67.74 | 4.21 ± 0.25 | 2.17 | Sb 65%, Mg 16% |
| 71.02 | Ag | 71.57 | 70.54 | 1.21 ± 0.05 | 0.61 | Sb 75% |
| 75.11 | Au | 75.75 | 74.55 | 1.40 ± 0.06 | 0.66 | Sb 73% |
| 76.08 | Ag | 77.15 | 75.08 | 2.42 ± 0.02 | 1.13 | Sb 75% |
| 85.01 | Ag | 86.30 | 83.80 | 2.92 ± 0.01 | 1.22 | Sb 74% |
| 87.44 | Au | 89.02 | 85.99 | 3.54 ± 0.06 | 1.45 | Sb 73% |
| 92.42 | Ag | 92.75 | 92.14 | 0.72 ± 0.05 | 0.28 | Sb 77%, O 16% |
| 95.43 | Ag | 97.15 | 93.97 | 3.71 ± 0.19 | 1.39 | Sb 75% |
| 96.54 | Au | 97.99 | 95.22 | 3.24 ± 0.06 | 1.20 | Sb 77% |
| 104.99 | Au | 105.54 | 104.47 | 1.25 ± 0.01 | 0.43 | S 57%, Sb 34% |
| 110.36 | Ag | 111.41 | 109.47 | 2.27 ± 0.12 | 0.73 | Sb 73% |
| 114.05 | Ag | 115.58 | 112.79 | 3.27 ± 0.22 | 1.02 | Sb 61%, O 18% |
| 115.39 | Au | 116.43 | 114.56 | 2.17 ± 0.18 | 0.67 | Sb 58%, O 25% |
| 117.38 | Ag | 117.84 | 116.94 | 1.05 ± 0.01 | 0.32 | Sb 68%, S 25% |
| 119.62 | Au | 120.01 | 119.23 | 0.91 ± 0.02 | 0.27 | Sb 63%, S 24% |
| 119.89 | Ag | 120.58 | 119.32 | 1.47 ± 0.10 | 0.44 | Sb 81% |
| 123.87 | Au | 124.73 | 123.05 | 1.96 ± 0.02 | 0.56 | Sb 70% |
| 128.03 | Ag | 128.57 | 127.49 | 1.26 ± 0.04 | 0.35 | S 58%, Sb 32% |
| 135.96 | Au | 137.91 | 134.27 | 4.24 ± 0.18 | 1.11 | Sb 54%, O 21%, Mg 20% |
| 143.45 | Ag | 143.87 | 143.07 | 0.94 ± 0.02 | 0.23 | Sb 66%, O 16% |
| 146.23 | Au | 148.03 | 144.51 | 4.10 ± 0.04 | 1.00 | Sb 33%, S 31%, Mg 28% |
| 152.80 | Ag | 154.33 | 151.42 | 3.39 ± 0.07 | 0.79 | S 50%, Sb 32% |
| 154.72 | Au | 156.86 | 152.71 | 4.83 ± 0.01 | 1.12 | Mg 43%, O 20%, S 19% |
| 161.95 | Ag | 164.32 | 159.87 | 5.19 ± 0.19 | 1.14 | Sb 38%, O 24%, Mg 22% |
| 164.57 | Au | 165.24 | 163.94 | 1.51 ± 0.01 | 0.33 | Mg 33%, O 27%, Sb 27% |
| 168.26 | Au | 170.65 | 166.12 | 5.28 ± 0.12 | 1.12 | S 45%, Sb 24%, O 23% |
| 172.60 | Ag | 175.51 | 170.06 | 6.35 ± 0.25 | 1.31 | Sb 62%, O 28% |
| 179.43 | Ag | 181.99 | 177.09 | 5.72 ± 0.08 | 1.14 | S 75% |
| 182.64 | Au | 184.95 | 180.61 | 5.07 ± 0.17 | 0.99 | Mg 33%, O 29%, Sb 20% |
| 188.20 | Au | 191.49 | 185.23 | 7.31 ± 0.16 | 1.39 | Mg 35%, O 30%, S 22% |
| 195.58 | Au | 198.59 | 193.04 | 6.47 ± 0.35 | 1.18 | Mg 46%, O 43% |
| 195.63 | Ag | 200.67 | 191.32 | 10.91 ± 0.51 | 1.99 | Mg 43%, O 30%, S 18% |
| 201.52 | Ag | 202.47 | 200.59 | 2.19 ± 0.05 | 0.39 | Mg 43%, O 43% |
| 204.20 | Au | 205.24 | 203.26 | 2.31 ± 0.05 | 0.40 | O 38%, Mg 36%, S 20% |
| 214.36 | Ag | 217.19 | 211.83 | 6.25 ± 0.16 | 1.04 | Mg 49%, O 35% |
| 223.09 | Au | 223.91 | 222.31 | 1.87 ± 0.02 | 0.30 | Mg 45%, O 39% |
| 224.00 | Ag | 226.04 | 222.06 | 4.65 ± 0.02 | 0.74 | Mg 55%, O 34% |
| 231.05 | Au | 233.78 | 228.61 | 6.03 ± 0.17 | 0.93 | Mg 61%, O 24% |
| 235.31 | Ag | 236.32 | 234.32 | 2.34 ± 0.05 | 0.35 | O 42%, Mg 36% |
| 238.12 | Au | 240.37 | 236.03 | 5.06 ± 0.03 | 0.76 | Mg 42%, O 27%, S 19% |
| 247.68 | Au | 250.73 | 244.97 | 6.72 ± 0.18 | 0.97 | Mg 49%, O 36% |
| 251.65 | Ag | 254.51 | 248.99 | 6.44 ± 0.04 | 0.91 | S 46%, O 27%, Mg 20% |
| 257.18 | Ag | 259.06 | 255.41 | 4.26 ± 0.01 | 0.59 | Mg 46%, O 35%, S 15% |
| 259.26 | Au | 261.42 | 257.27 | 4.84 ± 0.04 | 0.67 | Mg 43%, O 29%, S 24% |
| 260.61 | Au | 262.08 | 259.20 | 3.36 ± 0.04 | 0.46 | O 42%, Mg 31%, S 15% |
| 264.03 | Ag | 266.99 | 261.24 | 6.71 ± 0.03 | 0.91 | O 51%, Mg 38% |
| 266.88 | Au | 267.95 | 265.90 | 2.39 ± 0.03 | 0.32 | Mg 47%, O 36% |
| 272.54 | Ag | 274.32 | 270.86 | 4.04 ± 0.02 | 0.53 | O 56%, Mg 41% |
| 273.53 | Au | 275.40 | 271.73 | 4.27 ± 0.07 | 0.56 | Mg 49%, O 40% |
| 288.03 | Au | 288.96 | 287.13 | 2.14 ± 0.03 | 0.26 | Mg 52%, O 45% |
| 291.53 | Au | 293.31 | 289.80 | 4.09 ± 0.08 | 0.50 | O 41%, Mg 40% |
| 292.46 | Ag | 292.01 | 293.04 | -1.20 ± 0.19 | -0.15 | Mg 40%, O 38%, S 18%; stretches Mg–O |
| 297.02 | Ag | 299.24 | 294.87 | 5.10 ± 0.09 | 0.61 | Mg 63%, O 29%; stretches Mg–O |
| 297.60 | Au | 299.33 | 295.97 | 3.92 ± 0.01 | 0.47 | Mg 45%, O 29%, S 20% |
| 308.50 | Ag | 310.40 | 306.63 | 4.39 ± 0.11 | 0.51 | O 62%, Mg 29%; stretches Mg–O |
| 313.07 | Ag | 315.00 | 311.18 | 4.45 ± 0.08 | 0.51 | S 50%, O 23%, Mg 15% |
| 320.79 | Au | 323.33 | 318.32 | 5.86 ± 0.12 | 0.65 | O 34%, Mg 31%, S 27% |
| 326.45 | Ag | 329.05 | 323.91 | 6.00 ± 0.13 | 0.66 | O 50%, Mg 33%; stretches Mg–O |
| 328.11 | Au | 329.81 | 326.44 | 3.93 ± 0.08 | 0.43 | Mg 42%, O 30%, S 22% |
| 336.49 | Ag | 338.94 | 334.10 | 5.65 ± 0.13 | 0.60 | O 41%, Mg 40% |
| 338.41 | Au | 340.50 | 336.38 | 4.80 ± 0.09 | 0.51 | O 51%, Mg 40% |
| 339.40 | Au | 341.45 | 337.40 | 4.73 ± 0.10 | 0.50 | O 54%, Mg 31% |
| 343.75 | Ag | 345.46 | 342.07 | 3.96 ± 0.10 | 0.41 | O 67%, S 17% |
| 346.72 | Au | 348.87 | 344.59 | 4.99 ± 0.14 | 0.51 | Mg 59%, O 23%; stretches Mg–O |
| 350.53 | Au | 351.44 | 349.63 | 2.11 ± 0.05 | 0.22 | O 37%, Mg 32%, S 22% |
| 359.35 | Ag | 361.12 | 357.60 | 4.11 ± 0.11 | 0.41 | O 54%, Mg 42% |
| 360.82 | Au | 362.88 | 358.77 | 4.79 ± 0.16 | 0.47 | Mg 39%, O 30%, S 19% |
| 362.27 | Ag | 363.29 | 361.26 | 2.37 ± 0.08 | 0.23 | O 55%, S 22%, Mg 19% |
| 366.33 | Ag | 367.97 | 364.70 | 3.83 ± 0.12 | 0.37 | S 33%, O 30%, Mg 27% |
| 373.01 | Au | 375.18 | 370.84 | 5.07 ± 0.16 | 0.49 | Mg 51%, O 43%; stretches Mg–O |
| 381.50 | Au | 382.86 | 380.17 | 3.14 ± 0.08 | 0.29 | O 47%, Mg 43%; stretches Mg–O |
| 386.59 | Ag | 390.49 | 382.76 | 9.02 ± 0.20 | 0.83 | O 71%, Mg 24%; stretches Mg–O |
| 397.26 | Au | 399.30 | 395.22 | 4.77 ± 0.14 | 0.43 | O 44%, Mg 39%; stretches Mg–O |
| 398.49 | Ag | 401.12 | 395.88 | 6.11 ± 0.17 | 0.55 | Mg 54%, O 41% |
| 404.70 | Ag | 406.10 | 403.33 | 3.23 ± 0.08 | 0.28 | O 59%, Mg 34% |
| 405.49 | Au | 408.00 | 402.99 | 5.84 ± 0.18 | 0.51 | O 51%, Mg 40%; stretches Mg–O |
| 408.49 | Ag | 411.32 | 405.65 | 6.62 ± 0.23 | 0.58 | O 53%, Mg 42%; stretches Mg–O |
| 423.39 | Au | 426.73 | 420.06 | 7.78 ± 0.24 | 0.66 | O 61%, Mg 33%; stretches Mg–O |
| 428.99 | Ag | 431.95 | 426.02 | 6.92 ± 0.23 | 0.58 | O 67%, Mg 29%; stretches Mg–O |
| 431.87 | Au | 435.57 | 428.15 | 8.65 ± 0.29 | 0.72 | O 54%, Mg 42%; stretches Mg–O |
| 432.17 | Ag | 434.50 | 429.83 | 5.45 ± 0.18 | 0.45 | O 72%, Mg 26%; stretches Mg–O |
| 444.79 | Ag | 447.06 | 442.53 | 5.28 ± 0.17 | 0.42 | O 74%, Mg 21%; stretches Mg–O |
| 445.67 | Au | 448.53 | 442.82 | 6.66 ± 0.20 | 0.53 | O 55%, Mg 36%; stretches Mg–O |
| 451.15 | Ag | 453.84 | 448.52 | 6.21 ± 0.14 | 0.49 | O 81%; stretches Mg–O |
| 455.07 | Au | 458.06 | 452.09 | 6.97 ± 0.20 | 0.55 | Mg 68%, O 29%; stretches Mg–O |
| 460.57 | Au | 465.33 | 455.88 | 11.02 ± 0.27 | 0.85 | O 75%, Mg 22%; stretches Mg–O |
| 470.23 | Ag | 472.53 | 467.90 | 5.40 ± 0.21 | 0.41 | O 63%, Mg 34%; stretches Mg–O |
| 471.33 | Au | 473.99 | 468.64 | 6.24 ± 0.22 | 0.47 | O 66%, Mg 32%; stretches Mg–O |
| 472.25 | Au | 477.44 | 467.14 | 12.02 ± 0.30 | 0.91 | O 62%, Mg 36%; stretches Mg–O |
| 479.14 | Ag | 481.13 | 477.12 | 4.69 ± 0.18 | 0.35 | O 69%, Mg 27%; stretches Mg–O |
| 496.15 | Ag | 497.29 | 495.00 | 2.67 ± 0.10 | 0.19 | O 85%; stretches Mg–O |
| 508.86 | Au | 511.01 | 506.67 | 5.06 ± 0.21 | 0.36 | O 73%, Mg 26%; stretches Mg–O |
| 522.69 | Au | 524.34 | 521.02 | 3.87 ± 0.16 | 0.26 | O 67%, Mg 28%; stretches Mg–O |
| 523.68 | Ag | 525.49 | 521.81 | 4.29 ± 0.19 | 0.29 | O 72%, Mg 25%; stretches Mg–O |
| 528.05 | Ag | 531.41 | 524.65 | 7.89 ± 0.31 | 0.53 | O 68%, Mg 29%; stretches Mg–O |
| 533.33 | Au | 535.86 | 530.74 | 5.98 ± 0.27 | 0.40 | O 67%, Mg 32%; stretches Mg–O |
| 548.56 | Au | 547.57 | 549.51 | -2.26 ± 0.03 | -0.15 | O 55%, Mg 43%; stretches Mg–O |
| 552.31 | Ag | 551.94 | 552.67 | -0.85 ± 0.02 | -0.05 | O 88%; stretches Sb–O |
| 556.68 | Au | 557.35 | 555.96 | 1.63 ± 0.12 | 0.10 | O 83%; stretches Sb–O and Mg–O |
| 591.97 | Au | 592.57 | 591.34 | 1.43 ± 0.09 | 0.09 | O 86%; stretches Sb–O |
| 598.20 | Ag | 600.19 | 596.14 | 4.73 ± 0.23 | 0.28 | O 90%; stretches Sb–O and Mg–O |
| 606.30 | Ag | 607.99 | 604.53 | 4.04 ± 0.23 | 0.24 | O 93%; stretches Sb–O |
| 617.39 | Au | 618.45 | 616.28 | 2.54 ± 0.14 | 0.15 | O 89%; stretches Sb–O and Mg–O |
| 641.51 | Au | 642.50 | 640.44 | 2.41 ± 0.17 | 0.13 | O 90%; stretches Sb–O and Mg–O |
| 642.31 | Ag | 643.53 | 641.02 | 2.93 ± 0.16 | 0.16 | O 90%; stretches Sb–O and Mg–O |
| 667.85 | Au | 669.57 | 666.05 | 4.11 ± 0.24 | 0.22 | O 90%; stretches Sb–O and Mg–O |
| 674.81 | Ag | 677.46 | 672.13 | 6.22 ± 0.25 | 0.33 | O 92%; stretches Sb–O and Mg–O |
| 677.80 | Ag | 678.84 | 676.68 | 2.53 ± 0.18 | 0.13 | O 93%; stretches Sb–O |
| 688.00 | Au | 688.83 | 687.13 | 1.98 ± 0.13 | 0.10 | O 94%; stretches Sb–O |
| 695.93 | Au | 699.41 | 692.41 | 8.18 ± 0.30 | 0.42 | O 93%; stretches Sb–O |
| 703.32 | Ag | 705.19 | 701.38 | 4.45 ± 0.21 | 0.23 | O 94%; stretches Sb–O |
| 710.77 | Au | 712.93 | 708.54 | 5.13 ± 0.26 | 0.26 | O 92%; stretches Sb–O and Mg–O |
| 735.64 | Au | 736.82 | 734.33 | 2.91 ± 0.24 | 0.14 | O 93%; stretches Sb–O and Mg–O |
| 737.19 | Ag | 738.48 | 735.78 | 3.16 ± 0.25 | 0.15 | O 90%; stretches Sb–O and Mg–O |
| 744.40 | Ag | 746.20 | 742.52 | 4.28 ± 0.23 | 0.21 | O 93%; stretches Sb–O |

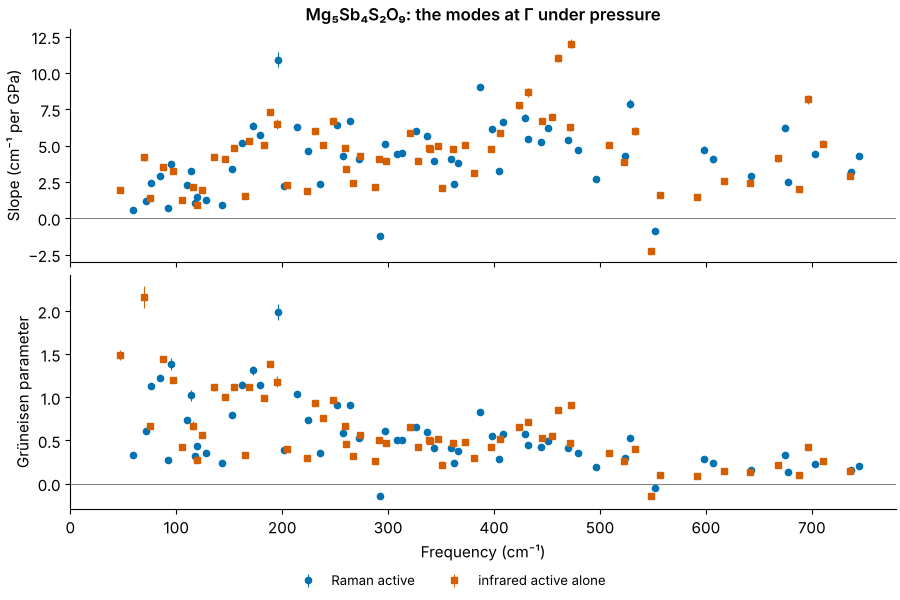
The slope with pressure (top) and the Grüneisen parameter (bottom) of each mode at Γ of polymorph S1 of Mg5Sb4S2O9. An error bar is half the difference between the slopes from squeezing and from stretching.

The error bars are numerical, and rounded up. They leave out the functional's own error, which is usually the larger, and all effects of temperature.

```
Our DFT code, r²SCAN+rVV10, the forces in the squeezed cell: 40 atoms (P-1 at rest), 3×3×3 k-points, 500 eV, 4 s (median of 121 runs) on one NVIDIA H100 GPU
Our DFT code, r²SCAN+rVV10, the forces in the stretched cell: 40 atoms (P-1 at rest), 3×3×3 k-points, 500 eV, 4 s (median of 121 runs) on one NVIDIA H100 GPU
```

## Optical properties of Mg5Sb4S2O9 in polymorph S1

Values are for ordering S1 (P-1) alone. It stands for 100% of this polymorph's weight at 300 K, which includes any orderings that have no DFT of their own.

#### Set-up

The cell has 40 atoms, and these vectors in Å, which fix the axes x, y and z and all fractional coordinates: a₁ = (7.9734, 0.0061, -0.0009); a₂ = (-1.4169, 7.9659, 0.0006); a₃ = (-3.1183, -2.1530, 10.1729). The ground state is that of r²SCAN+rVV10 in VASP, at 600 eV on a 3×2×2 mesh, with 272 valence electrons.

```
       N       E                     dE             d eps       ncg     rms          rms(c)
DAV:   1    -0.458721636427E+03   -0.45872E+03   -0.14074E+01  5240   0.356E+01    0.532E+00
DAV:   2    -0.458053780797E+03    0.66786E+00   -0.15059E+00  5120   0.195E+01    0.231E+00
DAV:   3    -0.458070251668E+03   -0.16471E-01   -0.68876E-01  5464   0.516E+00    0.150E+00
DAV:   4    -0.458059375491E+03    0.10876E-01   -0.15119E-01  5336   0.457E+00    0.771E-01
DAV:   5    -0.458050824012E+03    0.85515E-02   -0.32347E-02  5392   0.227E+00    0.175E-01
DAV:   6    -0.458051125149E+03   -0.30114E-03   -0.69621E-03  5144   0.780E-01    0.920E-02
DAV:   7    -0.458051168725E+03   -0.43576E-04   -0.17304E-03  5360   0.339E-01    0.504E-02
DAV:   8    -0.458051128907E+03    0.39819E-04   -0.15570E-04  3928   0.138E-01    0.297E-02
DAV:   9    -0.458051126237E+03    0.26694E-05   -0.43933E-05  2552   0.117E-01
   1 F= -.45805113E+03 E0= -.45805113E+03  d E =-.370960E-15
```

Its density was then held while many empty bands were found on other meshes. ε₂ is the sum of the squared dipoles of all the vertical transitions at each energy, integrated by tetrahedra, and ε₁ follows from it by the Kramers–Kronig relation. This treats electrons and holes as independent, so it has no excitons, no local fields and no transitions that need a phonon. These are the optical run's main settings.

```
ENCUT = 600
NBANDS = 324
ISMEAR = -5
SIGMA = 0.03
METAGGA = R2SCAN
LUSE_VDW = True
BPARAM = 11.95
CPARAM = 0.0093
ICHARG = 11
LOPTICS = True
OMEGAMAX = 120
NEDOS = 12001
CSHIFT = 1e-06
```

#### Convergence

On the 3×2×2 mesh VASP's real part begins with the static tensor:

```
  frequency dependent      REAL DIELECTRIC FUNCTION (independent particle, no local field effects) density-density
     E(ev)        X           Y           Z          XY          YZ          ZX
    0.000000    4.700833    4.543872    4.490049    0.045886   -0.294002    0.030857
```

On the 4×3×3 mesh VASP's real part begins with the static tensor:

```
  frequency dependent      REAL DIELECTRIC FUNCTION (independent particle, no local field effects) density-density
     E(ev)        X           Y           Z          XY          YZ          ZX
    0.000000    4.704778    4.537928    4.494286    0.046783   -0.294002    0.030837
```

| Mesh | Distinct points | Bands | Complete to (eV) | Least direct gap (eV) | ε₁(0) along x | Along y | Along z | Mean |
| --- | --- | --- | --- | --- | --- | --- | --- | --- |
| 3×2×2 | 8 | 336 | 24.84 | 2.768 | 4.701 | 4.544 | 4.490 | 4.578 |
| 4×3×3 | 19 | 336 | 24.63 | 2.804 | 4.705 | 4.538 | 4.494 | 4.579 |

A run is complete up to its top band's lowest level, measured from the valence top. VASP rounds the number of bands up to suit its processors, so two meshes can have unlike numbers. The finer mesh is the one used from here on. As a check, the static limit was also summed directly from the dipoles at the mesh's points, as ε = 1 + (8π e²/V) Σ w r²/ΔE, where r² is the squared dipole as a mean over x, y and z, with e² = 14.400 eV Å, V = 646.20 Å³ and w each point's weight with its spins. That gives 4.578, against 4.579 from VASP. Up to 22 eV, where both runs are complete, this sum is 4.517 on the coarser mesh and 4.515 on the finer. The table shows how this sum and the oscillator strengths build up with the transitions' energy.

| Up to (eV) | ε₁(0) so far | Electrons' worth of strength |
| --- | --- | --- |
| 3 | 1.006 | 0.02 |
| 4 | 1.367 | 2.25 |
| 5 | 2.035 | 8.61 |
| 6 | 2.595 | 16.49 |
| 7 | 3.008 | 24.61 |
| 8 | 3.331 | 33.08 |
| 9 | 3.582 | 41.52 |
| 10 | 3.771 | 49.50 |
| 12 | 4.026 | 63.83 |
| 14 | 4.216 | 78.85 |
| 16 | 4.347 | 92.55 |
| 18 | 4.429 | 103.58 |
| 20 | 4.482 | 112.37 |
| 22 | 4.515 | 119.21 |
| 24 | 4.535 | 124.24 |
| 26 | 4.548 | 127.81 |
| 28 | 4.553 | 129.63 |
| 30 | 4.555 | 130.30 |
| all | 4.578 | 150.48 |

A complete set of bands would give about the cell's 272 electrons, so 122 are missing, all in transitions above 24.63 eV. One electron's strength at the energy ΔE adds (4π e² ħ²/mV)/ΔE² = 2.13 eV²/ΔE² to the static permittivity. So the permittivity here is too low, by at most 122 × 2.13/24.63² = 0.43, and by less as far as those transitions lie higher.

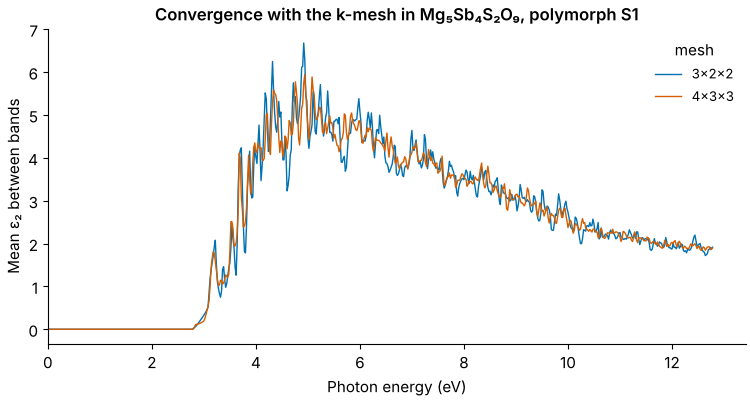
The mean ε₂ of transitions between bands on each k-mesh, as calculated, with no shift and no further smoothing.

#### The gap

The band edges were sought on the finer mesh and in a further run at the held density, at Γ and at the band edges' own points. These are VASP's levels in eV round the gap, where the edges and the least direct gap lie.

```
 k-point     2 :      -0.3333    0.3333    0.0000
  band No.  band energies     occupation
    135       2.5877      2.00000
    136       2.9349      2.00000
    137       5.8304      0.00000
    138       6.0459      0.00000
 k-point     1 :       0.5000   -0.3333    0.3333
  band No.  band energies     occupation
    135       2.6045      2.00000
    136       2.8797      2.00000
    137       5.6834      0.00000
    138       6.0393      0.00000
 k-point     3 :       0.3333   -0.3333    0.3333
  band No.  band energies     occupation
    135       2.5939      2.00000
    136       2.8959      2.00000
    137       5.6877      0.00000
    138       6.0874      0.00000
```

So r²SCAN+rVV10 has the valence top at (-0.333, 0.333, 0) and the conduction bottom at (0.5, -0.333, 0.333), and its gap is 5.6834 − 2.9349 = 2.748 eV. The least direct gap is 2.792 eV, at (0.333, -0.333, 0.333).

A semilocal functional tends to make gaps too narrow, so the levels were calculated again in the hybrid HSE06. A gap needs fewer k-points than a spectrum does. It was run at 500 eV on a 2×2×2 mesh, with the band edges' own points added at no weight where the mesh lacks them. r²SCAN was run first with the same settings and no rVV10, to give the starting orbitals and a gap to compare with.

```
 k-point     4 :       0.5000    0.5000    0.0000
  band No.  band energies     occupation
    135       2.6455      2.00000
    136       2.9609      2.00000
    137       5.8119      0.00000
    138       6.0123      0.00000
 k-point     8 :       0.5000    0.5000    0.5000
  band No.  band energies     occupation
    135       2.6098      2.00000
    136       2.9374      2.00000
    137       5.6774      0.00000
    138       6.0603      0.00000
```

Its gap is 5.6774 − 2.9609 = 2.716 eV, and its least direct gap among these few points 2.740 eV. The hybrid then took these settings and cycles.

```
ENCUT = 500
NBANDS = 160
GGA = PE
LHFCALC = True
HFSCREEN = 0.20787
PRECFOCK = Fast
```

```
       N       E                     dE             d eps       ncg     rms          rms(c)
DAV:   1    -0.276087865149E+03   -0.27609E+03   -0.51039E+00  5792   0.151E+01    0.966E-01
DAV:   2    -0.276152304366E+03   -0.64439E-01   -0.48503E-01  5936   0.571E+00    0.116E+00
DAV:   3    -0.276151182108E+03    0.11223E-02   -0.43870E-02  5160   0.158E+00    0.982E-01
DAV:   4    -0.276149642694E+03    0.15394E-02   -0.96216E-03  4768   0.633E-01    0.738E-01
DAV:   5    -0.276148731460E+03    0.91123E-03   -0.19446E-03  2736   0.456E-01    0.551E-01
DAV:   6    -0.276148135985E+03    0.59547E-03   -0.10620E-03  2400   0.542E-01    0.418E-01
DAV:   7    -0.276147813425E+03    0.32256E-03   -0.11803E-03  2208   0.445E-01
   1 F= -.27614781E+03 E0= -.27614781E+03  d E =-.189866E-13
```

These are its levels at every point that was run.

```
 k-point     1 :       0.0000    0.0000    0.0000
  band No.  band energies     occupation
    135       2.1563      2.00000
    136       2.2447      2.00000
    137       6.1799      0.00000
    138       6.3131      0.00000
 k-point     2 :       0.5000    0.0000    0.0000
  band No.  band energies     occupation
    135       2.2959      2.00000
    136       2.3617      2.00000
    137       6.0259      0.00000
    138       6.2280      0.00000
 k-point     3 :       0.0000    0.5000    0.0000
  band No.  band energies     occupation
    135       2.2539      2.00000
    136       2.3170      2.00000
    137       6.2331      0.00000
    138       6.3872      0.00000
 k-point     4 :       0.5000    0.5000    0.0000
  band No.  band energies     occupation
    135       2.2257      2.00000
    136       2.5669      2.00000
    137       5.9879      0.00000
    138       6.2202      0.00000
 k-point     5 :       0.0000    0.0000    0.5000
  band No.  band energies     occupation
    135       2.1923      2.00000
    136       2.2710      2.00000
    137       6.1041      0.00000
    138       6.1545      0.00000
 k-point     6 :       0.5000    0.0000    0.5000
  band No.  band energies     occupation
    135       2.2316      2.00000
    136       2.4240      2.00000
    137       6.1465      0.00000
    138       6.2102      0.00000
 k-point     7 :       0.0000    0.5000    0.5000
  band No.  band energies     occupation
    135       2.2572      2.00000
    136       2.3328      2.00000
    137       6.0792      0.00000
    138       6.2654      0.00000
 k-point     8 :       0.5000    0.5000    0.5000
  band No.  band energies     occupation
    135       2.1903      2.00000
    136       2.5498      2.00000
    137       5.8525      0.00000
    138       6.2628      0.00000
 k-point     9 :      -0.3333    0.3333    0.0000
  band No.  band energies     occupation
    135       2.1853      2.00000
    136       2.5562      2.00000
    137       6.0578      0.00000
    138       6.2999      0.00000
 k-point    10 :       0.3333   -0.3333    0.3333
  band No.  band energies     occupation
    135       2.2018      2.00000
    136       2.5137      2.00000
    137       5.9096      0.00000
    138       6.3437      0.00000
```

The valence top lies at (0.5, 0.5, 0) and the conduction bottom at (0.5, 0.5, 0.5), so the gap is 5.8525 − 2.5669 = 3.286 eV. Among these points the least direct gap is 3.303 eV, at (0.5, 0.5, 0.5). At the same settings the hybrid thus changes the gap by +0.569 eV. Those settings, with no rVV10, a lower cutoff and fewer points, take the gap from r²SCAN+rVV10's 2.748 to 2.716 eV, which no error bar here covers. Against the gap of the spectrum's own bands, HSE06's lies 3.2856 − 2.7485 = 0.5371 eV higher. Moving all their empty levels up by that puts their least direct gap at 2.792 + 0.537 = 3.33 eV.

For an error bar both were run again on a 2×2×1 mesh. First r²SCAN, then HSE06:

```
 k-point     4 :       0.5000    0.5000    0.0000
  band No.  band energies     occupation
    135       2.6452      2.00000
    136       2.9609      2.00000
    137       5.8120      0.00000
    138       6.0124      0.00000
 k-point     6 :       0.3333   -0.3333    0.3333
  band No.  band energies     occupation
    135       2.6107      2.00000
    136       2.9106      2.00000
    137       5.7376      0.00000
    138       6.1399      0.00000
```

```
 k-point     4 :       0.5000    0.5000    0.0000
  band No.  band energies     occupation
    135       2.2242      2.00000
    136       2.5652      2.00000
    137       5.9885      0.00000
    138       6.2208      0.00000
 k-point     6 :       0.3333   -0.3333    0.3333
  band No.  band energies     occupation
    135       2.2022      2.00000
    136       2.5141      2.00000
    137       5.9087      0.00000
    138       6.3405      0.00000
```

Here the gaps are 5.7376 − 2.9609 = 2.777 eV and 5.9087 − 2.5652 = 3.343 eV, so the hybrid's change is +0.567 eV. HSE06's gaps on the two meshes differ by |3.2856 − 3.3435| = 0.0579 eV.

Heavy atoms' orbitals make up part of the band edges, so r²SCAN was also run with spinors and spin–orbit coupling, self-consistently on a 2×2×1 mesh with the band edges' own points added. Without the coupling it gave edges that are already printed above. These are the edges with it, where each level holds one electron.

```
 k-point     4 :       0.5000    0.5000    0.0000
  band No.  band energies     occupation
    269       2.6430      1.00000
    270       2.6431      1.00000
    271       2.9581      1.00000
    272       2.9581      1.00000
    273       5.7900      0.00000
    274       5.7900      0.00000
    275       5.9899      0.00000
    276       5.9899      0.00000
 k-point     6 :       0.3333   -0.3333    0.3333
  band No.  band energies     occupation
    269       2.6086      1.00000
    270       2.6086      1.00000
    271       2.9081      1.00000
    272       2.9081      1.00000
    273       5.7171      0.00000
    274       5.7171      0.00000
    275       6.1186      0.00000
    276       6.1186      0.00000
```

The gap goes from 5.7376 − 2.9609 = 2.777 eV to 5.7171 − 2.9581 = 2.759 eV, a change of -0.018 eV. Added to HSE06's gap, that gives 3.27 eV. The spectrum below leaves the coupling out.

#### Which transitions are allowed

A transition's oscillator strength along an axis is f = ΔE |r|² / (ħ²/2m), with r the dipole between its two states, read from VASP's file WAVEDER. It is added up over degenerate levels, for one spin. ħ²/2m is 3.810 eV Å². Here and below, physical constants are CODATA's. V1 is the highest filled band and C1 the lowest empty one. Here a transition counts as allowed if f reaches 0.05 along some axis, as forbidden if it stays under 0.001, and as weak in between. These are the lowest at the points of the further run, among those from at most the 11 highest filled bands to at most the 7 lowest empty ones, with r²SCAN+rVV10's own energies.

At (0.5, -0.333, 0.333):

| ΔE (eV) | From | To | r² along x, y, z (Å²) | f along x | f along y | f along z | Kind |
| --- | --- | --- | --- | --- | --- | --- | --- |
| 2.804 | V1 (O p 33%, S p 26%, Sb p 19% and Sb s 17%) | C1 (Sb p 50% and O p 26%) | 0.0020, 0.0086, 0.0148 | 0.0015 | 0.0063 | 0.0109 | weak |
| 3.079 | V2 (O p 37%, S p 25%, Sb s 18% and Sb p 15%) | C1 (Sb p 50% and O p 26%) | 0.0459, 0.0003, 0.1222 | 0.0371 | 0.0003 | 0.0987 | allowed |
| 3.160 | V1 (O p 33%, S p 26%, Sb p 19% and Sb s 17%) | C2 (Sb p 43%, O p 27% and Sb d 11%) | 0.0005, 0.0522, 0.1211 | 0.0004 | 0.0433 | 0.1004 | allowed |
| 3.215 | V3 (S p 40% and O p 37%) | C1 (Sb p 50% and O p 26%) | 0.0021, 0.0000, 0.0237 | 0.0017 | 0.0000 | 0.0200 | weak |
| 3.380 | V1 (O p 33%, S p 26%, Sb p 19% and Sb s 17%) | C3 (Sb p 45%, O p 29% and Sb d 12%) | 0.0914, 0.0004, 0.0112 | 0.0811 | 0.0003 | 0.0099 | allowed |
| 3.398 | V4 (S p 59% and O p 26%) | C1 (Sb p 50% and O p 26%) | 0.0317, 0.0187, 0.0398 | 0.0283 | 0.0167 | 0.0355 | weak |
| 3.404 | V5 (O p 54% and S p 23%) | C1 (Sb p 50% and O p 26%) | 0.0131, 0.1280, 0.0020 | 0.0117 | 0.1143 | 0.0018 | allowed |
| 3.435 | V2 (O p 37%, S p 25%, Sb s 18% and Sb p 15%) | C2 (Sb p 43%, O p 27% and Sb d 11%) | 0.0292, 0.0011, 0.0031 | 0.0263 | 0.0010 | 0.0028 | weak |
| 3.529 | V6 (O p 49% and S p 33%) | C1 (Sb p 50% and O p 26%) | 0.1614, 0.0070, 0.1993 | 0.1495 | 0.0065 | 0.1847 | allowed |
| 3.551 | V1 (O p 33%, S p 26%, Sb p 19% and Sb s 17%) | C4 (Sb p 47%, O p 27% and Sb d 12%) | 0.2448, 0.0001, 0.0011 | 0.2281 | 0.0001 | 0.0010 | allowed |
| 3.571 | V3 (S p 40% and O p 37%) | C2 (Sb p 43%, O p 27% and Sb d 11%) | 0.0201, 0.0351, 0.0890 | 0.0189 | 0.0329 | 0.0834 | allowed |
| 3.624 | V7 (O p 62%, S p 17% and Sb p 10%) | C1 (Sb p 50% and O p 26%) | 0.0070, 0.0238, 0.0255 | 0.0066 | 0.0226 | 0.0242 | weak |

At (-0.333, 0.333, 0):

| ΔE (eV) | From | To | r² along x, y, z (Å²) | f along x | f along y | f along z | Kind |
| --- | --- | --- | --- | --- | --- | --- | --- |
| 2.896 | V1 (O p 35%, S p 25%, Sb s 17% and Sb p 17%) | C1 (Sb p 51% and O p 24%) | 0.0068, 0.0974, 0.1686 | 0.0051 | 0.0740 | 0.1281 | allowed |
| 3.111 | V1 (O p 35%, S p 25%, Sb s 17% and Sb p 17%) | C2 (Sb p 46% and O p 28%) | 0.0078, 0.0022, 0.0341 | 0.0063 | 0.0018 | 0.0279 | weak |
| 3.243 | V2 (O p 37%, S p 25%, Sb s 17% and Sb p 16%) | C1 (Sb p 51% and O p 24%) | 0.0706, 0.0075, 0.0386 | 0.0601 | 0.0064 | 0.0329 | allowed |
| 3.269 | V1 (O p 35%, S p 25%, Sb s 17% and Sb p 17%) | C3 (Sb p 37%, O p 31% and Sb d 10%) | 0.0124, 0.0489, 0.0055 | 0.0106 | 0.0420 | 0.0047 | weak |
| 3.384 | V1 (O p 35%, S p 25%, Sb s 17% and Sb p 17%) | C4 (Sb p 40%, O p 30% and Sb d 11%) | 0.0065, 0.0015, 0.0284 | 0.0058 | 0.0014 | 0.0252 | weak |
| 3.385 | V3 (S p 43% and O p 35%) | C1 (Sb p 51% and O p 24%) | 0.0419, 0.0000, 0.0059 | 0.0372 | 0.0000 | 0.0053 | weak |
| 3.458 | V2 (O p 37%, S p 25%, Sb s 17% and Sb p 16%) | C2 (Sb p 46% and O p 28%) | 0.0027, 0.0037, 0.0678 | 0.0025 | 0.0034 | 0.0615 | allowed |
| 3.540 | V4 (S p 42% and O p 40%) | C1 (Sb p 51% and O p 24%) | 0.0025, 0.0069, 0.0107 | 0.0023 | 0.0064 | 0.0100 | weak |
| 3.560 | V1 (O p 35%, S p 25%, Sb s 17% and Sb p 17%) | C5 (Sb p 49% and O p 25%) | 0.5839, 0.1028, 0.0375 | 0.5456 | 0.0961 | 0.0350 | allowed |
| 3.568 | V5 (O p 44% and S p 40%) | C1 (Sb p 51% and O p 24%) | 0.0465, 0.1426, 0.0200 | 0.0435 | 0.1335 | 0.0187 | allowed |
| 3.601 | V3 (S p 43% and O p 35%) | C2 (Sb p 46% and O p 28%) | 0.0001, 0.0475, 0.0204 | 0.0001 | 0.0449 | 0.0192 | weak |
| 3.616 | V2 (O p 37%, S p 25%, Sb s 17% and Sb p 16%) | C3 (Sb p 37%, O p 31% and Sb d 10%) | 0.0642, 0.0366, 0.0350 | 0.0609 | 0.0347 | 0.0332 | allowed |

At (0.333, -0.333, 0.333):

| ΔE (eV) | From | To | r² along x, y, z (Å²) | f along x | f along y | f along z | Kind |
| --- | --- | --- | --- | --- | --- | --- | --- |
| 2.792 | V1 (O p 36%, S p 24%, Sb s 17% and Sb p 17%) | C1 (Sb p 50% and O p 26%) | 0.0005, 0.0186, 0.1309 | 0.0004 | 0.0137 | 0.0959 | allowed |
| 3.094 | V2 (O p 34%, S p 26%, Sb s 18% and Sb p 17%) | C1 (Sb p 50% and O p 26%) | 0.1065, 0.0025, 0.0599 | 0.0865 | 0.0021 | 0.0486 | allowed |
| 3.191 | V1 (O p 36%, S p 24%, Sb s 17% and Sb p 17%) | C2 (Sb p 42% and O p 26%) | 0.1108, 0.0095, 0.0353 | 0.0928 | 0.0080 | 0.0296 | allowed |
| 3.219 | V3 (S p 40% and O p 37%) | C1 (Sb p 50% and O p 26%) | 0.0361, 0.0057, 0.0042 | 0.0305 | 0.0048 | 0.0035 | weak |
| 3.264 | V1 (O p 36%, S p 24%, Sb s 17% and Sb p 17%) | C3 (Sb p 42%, O p 30% and Sb d 12%) | 0.1789, 0.0000, 0.0003 | 0.1533 | 0.0000 | 0.0002 | allowed |
| 3.392 | V4 (O p 50% and S p 28%) | C1 (Sb p 50% and O p 26%) | 0.0348, 0.1679, 0.0085 | 0.0310 | 0.1495 | 0.0076 | allowed |
| 3.422 | V5 (S p 60% and O p 26%) | C1 (Sb p 50% and O p 26%) | 0.0352, 0.0441, 0.0348 | 0.0316 | 0.0396 | 0.0313 | weak |
| 3.488 | V1 (O p 36%, S p 24%, Sb s 17% and Sb p 17%) | C4 (Sb p 46%, O p 27% and Sb d 11%) | 0.0079, 0.0362, 0.0018 | 0.0072 | 0.0332 | 0.0016 | weak |
| 3.493 | V2 (O p 34%, S p 26%, Sb s 18% and Sb p 17%) | C2 (Sb p 42% and O p 26%) | 0.0114, 0.0340, 0.1335 | 0.0105 | 0.0312 | 0.1224 | allowed |
| 3.549 | V6 (O p 53% and S p 29%) | C1 (Sb p 50% and O p 26%) | 0.0297, 0.0104, 0.0977 | 0.0276 | 0.0097 | 0.0911 | allowed |
| 3.566 | V2 (O p 34%, S p 26%, Sb s 18% and Sb p 17%) | C3 (Sb p 42%, O p 30% and Sb d 12%) | 0.0023, 0.0082, 0.0040 | 0.0022 | 0.0077 | 0.0037 | weak |
| 3.619 | V3 (S p 40% and O p 37%) | C2 (Sb p 42% and O p 26%) | 0.0000, 0.0184, 0.1216 | 0.0000 | 0.0175 | 0.1155 | allowed |

At Γ:

| ΔE (eV) | From | To | r² along x, y, z (Å²) | f along x | f along y | f along z | Kind |
| --- | --- | --- | --- | --- | --- | --- | --- |
| 3.301 | V1 (O p 43%, Sb p 23%, S p 16% and Sb s 14%) | C1 (Sb p 31%, O p 27% and Sb s 15%) | 0.0000, 0.1404, 0.1933 | 0.0000 | 0.1217 | 0.1674 | allowed |
| 3.372 | V2 (O p 40%, S p 20%, Sb p 17% and Sb s 16%) | C1 (Sb p 31%, O p 27% and Sb s 15%) | 0.0000, 0.0000, 0.0000 | 0.0000 | 0.0000 | 0.0000 | forbidden |
| 3.422 | V1 (O p 43%, Sb p 23%, S p 16% and Sb s 14%) | C2 (Sb p 43% and O p 29%) | 0.0000, 0.0000, 0.0000 | 0.0000 | 0.0000 | 0.0000 | forbidden |
| 3.424 | V3 (O p 37%, S p 35%, Sb p 12% and Sb s 11%) | C1 (Sb p 31%, O p 27% and Sb s 15%) | 0.0376, 0.0245, 0.0320 | 0.0338 | 0.0220 | 0.0287 | weak |
| 3.493 | V2 (O p 40%, S p 20%, Sb p 17% and Sb s 16%) | C2 (Sb p 43% and O p 29%) | 0.2221, 0.0002, 0.0831 | 0.2036 | 0.0002 | 0.0762 | allowed |
| 3.542 | V4 (S p 44% and O p 32%) | C1 (Sb p 31%, O p 27% and Sb s 15%) | 0.0000, 0.0000, 0.0000 | 0.0000 | 0.0000 | 0.0000 | forbidden |
| 3.545 | V1 (O p 43%, Sb p 23%, S p 16% and Sb s 14%) | C3 (Sb p 49% and O p 22%) | 0.0000, 0.0000, 0.0000 | 0.0000 | 0.0000 | 0.0000 | forbidden |
| 3.545 | V3 (O p 37%, S p 35%, Sb p 12% and Sb s 11%) | C2 (Sb p 43% and O p 29%) | 0.0000, 0.0000, 0.0000 | 0.0000 | 0.0000 | 0.0000 | forbidden |
| 3.565 | V5 (O p 40%, S p 36% and Sb p 12%) | C1 (Sb p 31%, O p 27% and Sb s 15%) | 0.0191, 0.0146, 0.1203 | 0.0178 | 0.0137 | 0.1126 | allowed |
| 3.590 | V1 (O p 43%, Sb p 23%, S p 16% and Sb s 14%) | C4 (Sb p 43%, O p 28% and Sb d 11%) | 0.2989, 0.0409, 0.0346 | 0.2816 | 0.0386 | 0.0326 | allowed |
| 3.616 | V2 (O p 40%, S p 20%, Sb p 17% and Sb s 16%) | C3 (Sb p 49% and O p 22%) | 0.0248, 0.0059, 0.0005 | 0.0235 | 0.0056 | 0.0005 | weak |
| 3.661 | V2 (O p 40%, S p 20%, Sb p 17% and Sb s 16%) | C4 (Sb p 43%, O p 28% and Sb d 11%) | 0.0000, 0.0000, 0.0000 | 0.0000 | 0.0000 | 0.0000 | forbidden |

The lowest transition, at (0.333, -0.333, 0.333), goes from O p 36%, S p 24%, Sb s 17% and Sb p 17% to Sb p 50% and O p 26%. It is allowed, with f = 0.096 along z.

#### The spectrum

These are rows of VASP's imaginary part, every 0.1 eV and then every 0.5, on the 4×3×3 mesh, from just under the gap, before any shift.

```
  frequency dependent IMAGINARY DIELECTRIC FUNCTION (independent particle, no local field effects) density-density
     E(ev)      X         Y         Z        XY        YZ        ZX
    2.500000    0.000000    0.000000    0.000000    0.000000    0.000000    0.000000
    2.600000    0.000000    0.000000    0.000000    0.000000    0.000000    0.000000
    2.700000    0.000000    0.000000    0.000000    0.000000    0.000000    0.000000
    2.800000    0.000000    0.000000    0.000000    0.000000    0.000000    0.000000
    2.900000    0.072752    0.099421    0.209144   -0.048732   -0.105426    0.058478
    3.000000    0.171548    0.130320    0.282679   -0.086103   -0.131820    0.070246
    3.100000    0.700133    0.403036    0.852255   -0.356721   -0.420669    0.294222
    3.200000    2.445236    0.821636    2.064515   -1.003062   -0.949785    1.139630
    3.300000    1.449817    0.443910    1.182391   -0.436789   -0.441932    0.500677
    3.400000    1.686416    0.521553    1.239055   -0.197578   -0.365581   -0.115304
    3.500000    3.062783    1.068811    1.196206    0.012638   -0.315866    0.164087
    3.600000    2.682318    1.067581    2.108569    0.214994   -0.742594   -0.453763
    3.700000    7.030624    2.138303    2.805703   -0.958567   -0.963841    0.547219
    3.800000    3.954400    1.320833    2.217609   -0.136326   -0.730659    0.246901
    3.900000    4.839583    1.724045    2.855448   -0.247414   -0.928221    0.444969
    4.000000    5.557059    2.914877    3.907577   -0.048266   -1.485006    0.063367
    4.100000    6.357942    2.688055    3.870484   -0.293848   -1.019562    0.644793
    4.200000    6.849806    4.543085    3.568672   -0.225782   -1.288999   -0.080972
    4.300000    5.841055    4.576047    4.089686   -0.004590   -2.123380    0.089768
    4.400000    7.207945    4.938665    4.169688   -0.200234   -1.737160    0.581396
    4.500000    4.831217    3.817785    4.435243    0.221564   -0.932713    0.076518
    4.600000    5.024168    3.689656    3.562834    0.374535   -0.699356   -0.359691
    4.700000    5.081080    3.886774    4.470853    0.107614   -0.980765   -0.412657
    4.800000    5.417988    4.931585    5.695565   -0.414485   -1.986632   -0.219311
    4.900000    5.198071    5.303685    5.071865    0.209813   -1.774641   -0.409624
    5.000000    4.328577    5.121732    4.876011    0.583440   -1.872605   -0.050038
    5.100000    4.829691    5.757859    6.109368    0.847669   -2.133027   -0.240909
    5.200000    4.911173    5.224318    4.823955    1.120730   -0.988187   -0.892491
    5.300000    4.609608    4.712809    4.401103    0.865763   -0.871828   -0.496432
    5.400000    4.755417    4.996702    4.654428    0.531135   -1.219403    0.134198
    5.500000    4.038049    5.051743    4.314284    0.474150   -1.075451    0.146316
    5.600000    3.847520    4.670536    3.947169    0.468235   -0.636685    0.242360
    5.700000    4.348027    5.771969    5.060538    1.059172   -0.561276    0.351467
    5.800000    4.229379    5.241075    4.688952    0.516786   -0.289677    0.094440
    5.900000    4.258003    5.489854    4.471625    0.556796   -0.868475    0.393805
    6.000000    4.173998    5.930471    4.592208    0.327548   -0.538288    0.005670
    6.100000    3.699971    5.269234    4.789190    0.628669   -0.009987    0.178054
    6.200000    4.031520    5.027447    4.837068    0.790115   -0.079673   -0.189514
    6.300000    4.035678    4.679221    4.708975    0.505673   -0.254715    0.235461
    6.400000    3.613025    4.656287    4.634578    0.477319    0.056461    0.084535
    6.500000    3.598891    4.498456    5.108284    0.424836    0.164385    0.184129
    6.600000    3.734390    5.291313    4.588829    0.595866    0.353480   -0.037781
    6.700000    3.368085    4.231714    4.021794    0.386662    0.219373   -0.266761
    6.800000    3.259237    4.129388    4.252431    0.324291    0.169351    0.107858
    6.900000    2.999788    4.696461    3.814992    0.100540    0.149476   -0.106236
    7.000000    2.963724    5.721821    3.770343    0.071020    0.552317   -0.179415
    7.100000    3.277356    5.110459    3.977026   -0.253012    0.455354   -0.253509
    7.200000    3.304478    5.096113    3.634828   -0.116887    0.689870   -0.259465
    7.300000    3.146115    5.152207    3.554720   -0.076508    0.759537   -0.213593
    7.400000    3.306784    4.653495    3.627422    0.008998    0.609056   -0.317691
    7.500000    2.960885    4.758983    3.221974   -0.082743    0.489606   -0.193824
    7.600000    3.193354    4.487485    3.278486    0.046971    0.768209   -0.111333
    7.700000    2.987788    4.251512    3.383600    0.122545    0.829989   -0.233777
    7.800000    3.038874    4.392105    3.360784    0.133621    0.554369    0.132331
    7.900000    3.008387    4.191395    3.208850   -0.004018    0.333506    0.288602
    8.000000    2.998943    4.684022    2.902740   -0.029766    0.532373    0.189446
    8.100000    3.207494    4.480592    2.684253    0.297792    0.504875    0.234354
    8.200000    3.094974    4.657774    2.769644    0.065521    0.594761    0.207709
    8.300000    3.480980    4.424564    2.862512    0.153123    0.657413    0.358669
    8.400000    3.419403    3.906939    2.552708   -0.292885    0.434941    0.250314
    8.500000    3.171807    3.689588    3.236110    0.153766    0.715369    0.444752
    8.600000    2.939558    3.980780    3.049036    0.195171    0.518180    0.207173
    8.700000    2.767131    3.696010    2.800286    0.205973    0.524840    0.147881
    8.800000    2.598364    4.045992    2.793562   -0.074146    0.755814   -0.082997
    8.900000    2.586328    3.836556    3.013168   -0.014246    0.832877    0.343665
    9.000000    2.859642    3.719116    2.832254   -0.031084    0.864161    0.065206
    9.100000    2.465993    3.481645    2.927899   -0.139121    0.616450    0.058401
    9.200000    2.732021    3.772798    2.687901    0.172269    0.510380    0.115173
    9.300000    2.484812    3.425461    2.602011    0.033639    0.532904    0.005784
    9.400000    2.280781    3.300094    2.548492   -0.034273    0.610756   -0.204016
    9.500000    2.395432    3.168774    2.578446   -0.072147    0.671366   -0.153763
    9.600000    2.615296    3.044250    2.791076   -0.042500    0.715596   -0.302154
    9.700000    2.326949    3.018322    2.567916   -0.025823    0.575341   -0.118664
    9.800000    2.342957    2.919993    2.652413    0.037312    0.499828   -0.102751
    9.900000    2.329119    2.799127    2.632470   -0.137965    0.564841   -0.185761
   10.000000    2.162652    2.383127    2.472433   -0.129469    0.378039   -0.084870
   10.100000    2.027592    2.227658    2.391270   -0.061665    0.277318   -0.118720
   10.200000    2.314094    2.253548    2.498313   -0.092754    0.399576   -0.078992
   10.300000    2.209340    2.390959    2.724770   -0.285798    0.553870   -0.097952
   10.400000    2.321726    2.144914    2.382658   -0.177091    0.345034   -0.124901
   10.500000    2.334429    2.126258    2.550558   -0.058611    0.358010   -0.241278
   10.600000    2.041891    2.029449    2.337516   -0.140686    0.409010   -0.190973
   10.700000    2.158138    1.982422    2.249824   -0.106502    0.382904   -0.338211
   10.800000    2.419265    1.972051    2.302982   -0.224418    0.263249   -0.201776
   10.900000    2.165778    2.100277    2.444154   -0.126690    0.470488   -0.349181
   11.000000    2.290876    2.008851    2.228707   -0.179330    0.336080   -0.256538
   11.100000    2.243094    2.223316    2.283806   -0.191787    0.257056   -0.191992
   11.200000    2.333958    2.026505    2.076430   -0.261843    0.224868   -0.231283
   11.300000    2.424575    2.113628    2.116924   -0.153362    0.238728   -0.200026
   11.400000    2.365655    1.945290    2.096677   -0.069817    0.227699   -0.173347
   11.500000    2.245171    1.769920    2.148617   -0.139779    0.009494   -0.035500
   11.600000    2.049170    1.789043    2.149853   -0.110795    0.017133   -0.127680
   11.700000    2.165012    1.793199    1.930283   -0.048760   -0.023635   -0.113408
   11.800000    2.049657    1.777054    1.887182   -0.191431    0.044778   -0.007089
   11.900000    2.105385    1.665411    2.001030   -0.125408   -0.063774   -0.039365
   12.000000    2.197900    1.686801    2.215221   -0.123419    0.006186    0.008449
   12.100000    2.149445    1.639692    1.947393   -0.067006   -0.061547   -0.027107
   12.200000    1.982522    1.691564    1.972551   -0.109229   -0.120650   -0.011657
   12.300000    2.259374    1.669133    1.775188   -0.189491   -0.114515    0.004987
   12.400000    2.228564    1.622723    1.984585   -0.097175   -0.144653    0.142138
   12.500000    2.106917    1.543123    2.109678   -0.064176   -0.192941    0.141814
   12.600000    2.158163    1.599898    1.984422   -0.172848   -0.157531    0.073283
   12.700000    2.135095    1.569344    2.058230   -0.093154   -0.191564    0.036159
   13.000000    2.279188    1.547582    2.076709   -0.049729   -0.032705   -0.045022
   13.500000    2.122321    1.517058    2.078360    0.016229   -0.050441    0.094860
   14.000000    1.925963    1.642563    1.820900   -0.057988    0.031188   -0.099630
   14.500000    1.639019    1.452485    1.808843   -0.055349   -0.025860   -0.029564
   15.000000    1.653708    1.437890    1.556679   -0.074738    0.032320   -0.057068
   15.500000    1.551329    1.319608    1.469698   -0.080074   -0.000930   -0.071520
   16.000000    1.304256    1.253849    1.415197   -0.100292   -0.031481   -0.057398
   16.500000    1.155136    1.110921    1.360101    0.015772   -0.060617   -0.037735
   17.000000    1.117230    1.121055    1.122411   -0.020438   -0.062540   -0.015141
   17.500000    1.000322    0.977915    0.975829   -0.037204   -0.024875    0.055655
   18.000000    0.885919    0.864940    0.959140    0.021898    0.003167   -0.031888
   18.500000    0.859277    0.779261    0.812134    0.047259    0.026279    0.028951
   19.000000    0.847456    0.744786    0.763333    0.012154   -0.042367   -0.013345
   19.500000    0.756467    0.760920    0.733596   -0.018288   -0.040510   -0.002198
   20.000000    0.664078    0.715572    0.675401    0.000596    0.000279   -0.000186
   20.500000    0.588053    0.581455    0.641222    0.007168    0.012569   -0.005540
   21.000000    0.515576    0.548391    0.533893    0.016541   -0.008635   -0.012975
   21.500000    0.496218    0.510754    0.549055    0.005869   -0.005141    0.008118
   22.000000    0.433699    0.447484    0.437467    0.002084   -0.000273    0.011773
   22.500000    0.363683    0.427179    0.387006   -0.012811    0.018444   -0.013681
   23.000000    0.349385    0.386073    0.370379    0.013209    0.002277    0.011673
   23.500000    0.321580    0.337681    0.328468    0.009066    0.008319   -0.003110
   24.000000    0.283151    0.303896    0.292169   -0.004861    0.001072    0.000392
```

Every transition under 30 eV was moved up by the 0.537 eV that brings the gap to HSE06's, with its dipole kept, and ε₁ was found again. That takes the mean static permittivity from 4.58 to 4.30, with principal values from 3.99 to 4.51.

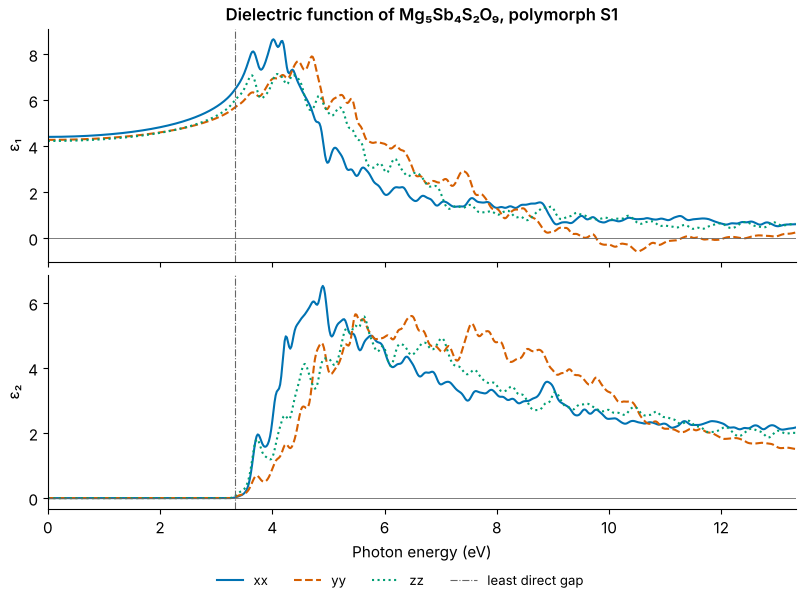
The real (top) and imaginary (bottom) diagonal parts of the dielectric tensor from independent transitions in r²SCAN+rVV10, moved up by 0.54 eV to HSE06's gap, smoothed by 0.05 eV.

The table gives the tensor that results, in the axes above, each value as a mean over 0.02 eV. The complex index is n + ik = √ε, the absorption coefficient is α = 4πk/λ, and the reflectance face on is |(√ε − 1)/(√ε + 1)|². In the table n, k and α are those of the mean of the tensor's diagonal, and R is the mean over its three principal polarisations.

| Energy (eV) | ε₁ xx | ε₁ yy | ε₁ zz | ε₁ xy | ε₁ xz | ε₁ yz | ε₂ xx | ε₂ yy | ε₂ zz | ε₂ xy | ε₂ xz | ε₂ yz | n | k | α (1/µm) | R (%) |
| --- | --- | --- | --- | --- | --- | --- | --- | --- | --- | --- | --- | --- | --- | --- | --- | --- |
| 0.0 | 4.40 | 4.27 | 4.23 | 0.04 | 0.02 | -0.25 | 0.00 | 0.00 | 0.00 | 0.00 | 0.00 | 0.00 | 2.074 | 0.000 | 0.00 | 12.2 |
| 0.5 | 4.43 | 4.29 | 4.24 | 0.04 | 0.03 | -0.26 | 0.00 | 0.00 | 0.00 | 0.00 | 0.00 | 0.00 | 2.079 | 0.000 | 0.00 | 12.3 |
| 1.0 | 4.50 | 4.35 | 4.30 | 0.04 | 0.03 | -0.27 | 0.00 | 0.00 | 0.00 | 0.00 | 0.00 | 0.00 | 2.093 | 0.000 | 0.00 | 12.5 |
| 1.5 | 4.62 | 4.45 | 4.41 | 0.04 | 0.03 | -0.29 | 0.00 | 0.00 | 0.00 | 0.00 | 0.00 | 0.00 | 2.120 | 0.000 | 0.00 | 12.9 |
| 2.0 | 4.82 | 4.60 | 4.58 | 0.04 | 0.04 | -0.33 | 0.00 | 0.00 | 0.00 | 0.00 | 0.00 | 0.00 | 2.160 | 0.000 | 0.00 | 13.5 |
| 2.4 | 5.07 | 4.78 | 4.78 | 0.03 | 0.05 | -0.38 | 0.00 | 0.00 | 0.00 | 0.00 | 0.00 | 0.00 | 2.208 | 0.000 | 0.00 | 14.2 |
| 2.5 | 5.15 | 4.83 | 4.85 | 0.03 | 0.06 | -0.40 | 0.00 | 0.00 | 0.00 | 0.00 | 0.00 | 0.00 | 2.223 | 0.000 | 0.00 | 14.4 |
| 2.6 | 5.23 | 4.89 | 4.92 | 0.03 | 0.06 | -0.41 | 0.00 | 0.00 | 0.00 | 0.00 | 0.00 | 0.00 | 2.240 | 0.000 | 0.00 | 14.6 |
| 2.7 | 5.33 | 4.96 | 5.00 | 0.02 | 0.07 | -0.44 | 0.00 | 0.00 | 0.00 | 0.00 | 0.00 | 0.00 | 2.258 | 0.000 | 0.00 | 14.9 |
| 2.8 | 5.44 | 5.04 | 5.09 | 0.01 | 0.08 | -0.46 | 0.00 | 0.00 | 0.00 | 0.00 | 0.00 | 0.00 | 2.278 | 0.000 | 0.00 | 15.2 |
| 2.9 | 5.56 | 5.12 | 5.19 | 0.01 | 0.09 | -0.49 | 0.00 | 0.00 | 0.00 | 0.00 | 0.00 | 0.00 | 2.301 | 0.000 | 0.00 | 15.5 |
| 3.0 | 5.71 | 5.21 | 5.31 | 0.00 | 0.10 | -0.52 | 0.00 | 0.00 | 0.00 | 0.00 | 0.00 | 0.00 | 2.326 | 0.000 | 0.00 | 15.9 |
| 3.1 | 5.88 | 5.32 | 5.45 | -0.02 | 0.12 | -0.57 | 0.00 | 0.00 | 0.00 | 0.00 | 0.00 | 0.00 | 2.356 | 0.000 | 0.00 | 16.3 |
| 3.2 | 6.08 | 5.45 | 5.63 | -0.04 | 0.15 | -0.62 | 0.00 | 0.00 | 0.00 | 0.00 | 0.00 | 0.00 | 2.392 | 0.000 | 0.00 | 16.8 |
| 3.3 | 6.34 | 5.61 | 5.88 | -0.08 | 0.19 | -0.71 | 0.00 | 0.00 | 0.00 | 0.00 | 0.00 | 0.00 | 2.438 | 0.000 | 0.00 | 17.4 |
| 3.4 | 6.68 | 5.79 | 6.15 | -0.13 | 0.24 | -0.80 | 0.06 | 0.10 | 0.20 | -0.04 | 0.06 | -0.10 | 2.492 | 0.023 | 0.81 | 18.2 |
| 3.5 | 7.13 | 5.98 | 6.45 | -0.21 | 0.31 | -0.89 | 0.12 | 0.11 | 0.25 | -0.07 | 0.06 | -0.12 | 2.553 | 0.032 | 1.12 | 19.0 |
| 3.6 | 7.89 | 6.30 | 7.03 | -0.39 | 0.54 | -1.11 | 0.44 | 0.29 | 0.64 | -0.24 | 0.18 | -0.31 | 2.661 | 0.085 | 3.12 | 20.4 |
| 3.7 | 8.22 | 6.33 | 6.80 | -0.28 | 0.41 | -0.97 | 2.10 | 0.82 | 2.12 | -0.90 | 1.04 | -0.92 | 2.686 | 0.312 | 11.71 | 21.5 |
| 3.8 | 7.08 | 6.13 | 5.85 | 0.52 | -0.61 | -0.38 | 1.65 | 0.47 | 1.34 | -0.64 | 0.88 | -0.63 | 2.531 | 0.228 | 8.77 | 19.5 |
| 3.9 | 7.75 | 6.56 | 6.24 | 0.51 | -0.60 | -0.56 | 1.48 | 0.46 | 1.24 | -0.22 | -0.09 | -0.35 | 2.625 | 0.202 | 7.98 | 20.2 |
| 4.0 | 8.81 | 6.92 | 6.69 | 0.38 | -0.17 | -0.71 | 1.87 | 0.83 | 0.97 | -0.04 | 0.12 | -0.31 | 2.743 | 0.223 | 9.04 | 21.8 |
| 4.1 | 7.33 | 6.78 | 7.06 | 0.41 | -0.30 | -1.05 | 3.41 | 1.32 | 2.14 | -0.10 | -0.30 | -0.42 | 2.691 | 0.425 | 17.67 | 22.0 |
| 4.2 | 10.10 | 7.51 | 7.25 | -0.37 | 0.60 | -1.00 | 4.44 | 1.57 | 2.80 | -0.40 | 0.01 | -0.92 | 2.922 | 0.503 | 21.41 | 24.9 |
| 4.3 | 6.64 | 6.83 | 6.75 | 0.21 | 0.04 | -0.85 | 3.77 | 1.34 | 2.05 | 0.11 | 0.17 | -0.68 | 2.636 | 0.453 | 19.73 | 21.6 |
| 4.4 | 7.00 | 7.47 | 6.96 | 0.35 | -0.11 | -0.98 | 6.23 | 2.00 | 3.72 | -0.66 | 1.13 | -1.09 | 2.768 | 0.720 | 32.09 | 25.1 |
| 4.5 | 6.59 | 7.76 | 7.06 | 0.42 | -0.25 | -0.82 | 5.77 | 3.09 | 3.94 | 0.01 | -0.13 | -1.62 | 2.779 | 0.768 | 35.01 | 25.4 |
| 4.6 | 6.25 | 7.17 | 5.64 | 0.42 | -0.48 | -0.33 | 5.60 | 2.73 | 4.38 | -0.22 | 0.53 | -1.31 | 2.645 | 0.800 | 37.32 | 24.4 |
| 4.7 | 5.94 | 8.41 | 5.59 | 0.36 | -0.53 | -0.58 | 5.67 | 2.93 | 3.55 | 0.02 | -0.44 | -1.26 | 2.686 | 0.754 | 35.90 | 24.3 |
| 4.8 | 4.62 | 6.80 | 6.29 | 0.40 | -0.16 | -0.87 | 5.25 | 4.35 | 2.98 | 0.07 | -0.20 | -1.35 | 2.564 | 0.818 | 39.80 | 23.6 |
| 4.9 | 4.33 | 6.04 | 5.75 | 0.59 | -0.01 | 0.23 | 7.05 | 5.03 | 4.42 | -0.46 | 0.31 | -2.21 | 2.556 | 1.076 | 53.45 | 26.6 |
| 5.0 | 3.06 | 5.65 | 5.64 | 1.15 | -0.82 | 0.45 | 4.69 | 3.47 | 4.33 | -0.08 | 0.33 | -1.04 | 2.358 | 0.883 | 44.73 | 23.1 |
| 5.1 | 4.14 | 6.13 | 5.32 | 0.55 | -0.78 | 0.29 | 5.28 | 4.13 | 4.10 | 0.88 | -0.57 | -1.38 | 2.457 | 0.916 | 47.37 | 23.5 |
| 5.2 | 3.43 | 6.03 | 5.59 | 0.13 | -0.32 | -0.11 | 5.48 | 4.29 | 4.58 | 0.27 | -0.75 | -0.99 | 2.444 | 0.978 | 51.56 | 24.1 |
| 5.3 | 3.05 | 5.98 | 5.40 | 0.58 | -0.06 | -0.42 | 6.03 | 5.46 | 5.72 | -0.61 | -0.33 | -1.48 | 2.480 | 1.157 | 62.16 | 26.7 |
| 5.4 | 3.45 | 6.51 | 5.07 | 0.82 | 0.04 | -0.20 | 4.94 | 4.46 | 4.76 | 0.39 | -0.53 | -1.48 | 2.438 | 0.968 | 52.96 | 23.9 |
| 5.5 | 2.40 | 4.51 | 3.94 | 1.02 | 0.14 | 0.77 | 4.95 | 5.94 | 5.48 | 0.18 | -0.12 | -2.07 | 2.254 | 1.211 | 67.48 | 25.7 |
| 5.6 | 3.53 | 5.29 | 4.63 | 0.85 | -0.30 | 0.57 | 4.76 | 5.85 | 5.69 | 0.90 | -0.25 | -2.20 | 2.401 | 1.132 | 64.24 | 25.2 |
| 5.7 | 2.89 | 4.31 | 2.98 | 0.74 | -0.44 | 1.54 | 4.84 | 4.88 | 4.94 | 0.78 | -0.33 | -1.26 | 2.162 | 1.130 | 65.31 | 24.3 |
| 5.8 | 2.22 | 3.93 | 2.84 | -0.06 | 0.63 | 1.23 | 5.04 | 4.76 | 4.81 | 1.15 | -0.90 | -1.13 | 2.088 | 1.167 | 68.59 | 24.1 |
| 5.9 | 2.25 | 4.10 | 3.35 | -0.18 | 0.74 | 0.94 | 4.68 | 4.74 | 4.32 | 0.73 | 0.07 | -1.02 | 2.103 | 1.090 | 65.18 | 22.9 |
| 6.0 | 1.70 | 4.18 | 2.87 | 0.13 | 0.24 | 1.14 | 4.62 | 4.88 | 4.92 | 0.41 | 0.29 | -0.93 | 2.066 | 1.163 | 70.73 | 24.1 |
| 6.1 | 1.92 | 3.79 | 3.05 | 0.12 | 0.29 | 1.45 | 4.03 | 5.05 | 3.78 | 0.33 | 0.09 | -1.10 | 2.014 | 1.064 | 65.80 | 22.2 |
| 6.2 | 2.28 | 4.32 | 3.52 | 0.33 | 0.16 | 1.21 | 4.04 | 4.86 | 4.49 | 0.71 | 0.37 | -0.44 | 2.118 | 1.054 | 66.25 | 22.2 |
| 6.3 | 2.13 | 3.79 | 2.95 | -0.16 | 0.03 | 1.32 | 3.88 | 4.82 | 4.61 | 0.71 | 0.13 | -0.45 | 2.036 | 1.090 | 69.59 | 22.4 |
| 6.4 | 1.83 | 3.58 | 2.52 | -0.23 | 0.04 | 0.85 | 4.44 | 5.58 | 4.57 | 0.85 | 0.34 | -0.49 | 2.023 | 1.202 | 77.96 | 23.6 |
| 6.5 | 1.73 | 3.23 | 2.94 | -0.17 | -0.27 | 1.55 | 4.14 | 5.72 | 4.35 | 0.49 | 0.16 | -0.72 | 2.007 | 1.180 | 77.76 | 24.0 |
| 6.6 | 1.65 | 2.71 | 2.95 | 0.10 | 0.01 | 1.71 | 3.61 | 4.84 | 4.62 | 0.40 | 0.10 | -0.19 | 1.927 | 1.130 | 75.61 | 22.8 |
| 6.7 | 2.02 | 2.44 | 2.52 | -0.22 | -0.36 | 0.92 | 3.89 | 5.29 | 4.68 | 0.84 | 0.17 | 0.22 | 1.937 | 1.193 | 81.04 | 22.9 |
| 6.8 | 1.83 | 2.43 | 2.18 | -0.45 | 0.19 | 1.14 | 3.65 | 4.53 | 4.33 | 0.62 | 0.07 | -0.47 | 1.849 | 1.128 | 77.77 | 21.9 |
| 6.9 | 1.37 | 2.48 | 2.33 | -0.36 | -0.13 | 1.25 | 3.95 | 4.75 | 4.51 | 0.40 | 0.21 | -0.06 | 1.861 | 1.184 | 82.79 | 23.2 |
| 7.0 | 1.62 | 2.38 | 1.94 | -0.33 | -0.15 | 1.20 | 3.34 | 4.45 | 4.93 | 0.39 | 0.20 | -0.02 | 1.825 | 1.162 | 82.42 | 22.3 |
| 7.1 | 1.60 | 2.90 | 1.23 | -0.32 | -0.54 | 1.25 | 3.40 | 4.33 | 4.44 | 0.47 | 0.20 | 0.02 | 1.788 | 1.135 | 81.65 | 22.3 |
| 7.2 | 1.30 | 2.07 | 1.26 | -0.43 | -0.27 | 0.98 | 3.48 | 4.44 | 4.06 | 0.36 | -0.31 | 0.29 | 1.707 | 1.170 | 85.39 | 22.1 |
| 7.3 | 1.38 | 2.52 | 1.51 | -0.55 | 0.02 | 0.98 | 3.22 | 4.07 | 3.97 | 0.31 | -0.13 | 0.12 | 1.727 | 1.087 | 80.43 | 20.7 |
| 7.4 | 1.33 | 2.98 | 1.28 | -0.59 | -0.19 | 1.09 | 3.28 | 4.89 | 3.89 | 0.20 | 0.02 | 0.11 | 1.774 | 1.133 | 84.98 | 21.9 |
| 7.5 | 1.71 | 2.83 | 1.49 | -0.52 | -0.20 | 1.10 | 2.95 | 5.28 | 3.87 | 0.12 | -0.19 | 0.48 | 1.805 | 1.118 | 84.98 | 21.2 |
| 7.6 | 1.75 | 1.89 | 1.43 | -0.59 | -0.16 | 1.12 | 3.46 | 5.28 | 4.03 | -0.10 | -0.21 | 0.22 | 1.770 | 1.202 | 92.62 | 22.9 |
| 7.7 | 1.59 | 2.01 | 1.14 | -0.30 | -0.07 | 1.15 | 3.26 | 4.82 | 3.74 | -0.13 | -0.19 | 0.56 | 1.706 | 1.154 | 90.07 | 21.9 |
| 7.8 | 1.49 | 1.53 | 1.15 | -0.08 | -0.01 | 0.81 | 3.09 | 4.89 | 3.62 | -0.05 | -0.18 | 0.74 | 1.658 | 1.167 | 92.22 | 21.4 |
| 7.9 | 1.47 | 1.10 | 1.31 | -0.20 | -0.01 | 0.60 | 3.40 | 5.01 | 3.43 | 0.16 | -0.31 | 0.66 | 1.650 | 1.196 | 95.75 | 21.7 |
| 8.0 | 1.34 | 1.41 | 0.90 | -0.27 | 0.09 | 0.72 | 3.26 | 4.85 | 3.52 | 0.07 | -0.33 | 0.53 | 1.625 | 1.193 | 96.75 | 22.0 |
| 8.1 | 1.56 | 1.08 | 1.19 | -0.15 | 0.20 | 0.83 | 3.24 | 4.97 | 3.24 | 0.12 | -0.24 | 0.62 | 1.628 | 1.172 | 96.25 | 21.4 |
| 8.2 | 1.41 | 1.17 | 1.25 | -0.20 | 0.31 | 0.70 | 2.95 | 4.17 | 3.36 | 0.27 | -0.35 | 0.74 | 1.581 | 1.105 | 91.81 | 19.9 |
| 8.3 | 1.34 | 1.34 | 0.93 | -0.25 | 0.44 | 0.28 | 3.12 | 4.19 | 3.48 | 0.30 | 0.17 | 0.76 | 1.581 | 1.138 | 95.73 | 20.7 |
| 8.4 | 1.46 | 1.24 | 1.07 | -0.23 | 0.37 | 0.41 | 2.77 | 4.30 | 3.06 | -0.05 | 0.21 | 0.41 | 1.559 | 1.084 | 92.27 | 19.4 |
| 8.5 | 1.42 | 1.45 | 0.73 | -0.29 | 0.05 | 0.49 | 2.93 | 4.67 | 3.28 | 0.01 | 0.31 | 0.64 | 1.584 | 1.145 | 98.62 | 20.7 |
| 8.6 | 1.56 | 0.85 | 0.80 | -0.04 | 0.16 | 0.35 | 2.91 | 4.39 | 2.73 | 0.12 | 0.10 | 0.55 | 1.513 | 1.105 | 96.31 | 19.7 |
| 8.7 | 1.43 | 0.85 | 1.12 | -0.31 | 0.07 | 0.50 | 3.00 | 4.46 | 2.72 | 0.20 | 0.27 | 0.54 | 1.535 | 1.106 | 97.49 | 19.6 |
| 8.8 | 1.54 | 0.46 | 1.33 | -0.29 | 0.17 | 0.48 | 3.23 | 4.64 | 2.58 | 0.14 | 0.12 | 0.68 | 1.544 | 1.129 | 100.71 | 20.0 |
| 8.9 | 0.99 | 0.08 | 0.96 | -0.37 | -0.14 | 0.29 | 3.64 | 4.13 | 2.91 | -0.29 | 0.37 | 0.56 | 1.466 | 1.214 | 109.55 | 22.3 |
| 9.0 | 0.68 | 0.26 | 1.43 | 0.04 | -0.01 | 0.46 | 3.73 | 4.16 | 3.44 | 0.24 | 0.51 | 0.79 | 1.524 | 1.239 | 113.04 | 22.9 |
| 9.1 | 0.62 | 0.57 | 0.75 | -0.19 | -0.37 | 0.21 | 2.88 | 3.66 | 3.07 | 0.16 | 0.24 | 0.54 | 1.399 | 1.144 | 105.55 | 20.7 |
| 9.2 | 0.63 | 0.36 | 0.83 | -0.23 | -0.28 | 0.36 | 2.91 | 3.77 | 2.76 | 0.09 | 0.12 | 0.55 | 1.380 | 1.140 | 106.28 | 20.7 |
| 9.3 | 0.64 | 0.34 | 1.01 | -0.43 | -0.28 | 0.31 | 2.89 | 4.14 | 2.85 | 0.17 | -0.02 | 0.79 | 1.419 | 1.162 | 109.49 | 20.9 |
| 9.4 | 0.93 | 0.44 | 1.33 | -0.24 | 0.05 | 0.36 | 2.55 | 3.75 | 2.69 | -0.13 | 0.11 | 0.72 | 1.419 | 1.055 | 100.55 | 18.4 |
| 9.5 | 1.13 | 0.09 | 1.00 | -0.19 | -0.24 | 0.07 | 2.51 | 3.79 | 2.83 | -0.09 | 0.05 | 0.85 | 1.392 | 1.093 | 105.22 | 19.2 |
| 9.6 | 0.66 | 0.03 | 0.98 | -0.28 | -0.22 | -0.12 | 2.74 | 3.56 | 3.00 | -0.05 | 0.09 | 0.75 | 1.361 | 1.139 | 110.79 | 20.5 |
| 9.7 | 0.98 | 0.26 | 0.81 | -0.05 | -0.23 | -0.02 | 2.55 | 3.33 | 2.78 | -0.14 | 0.05 | 0.39 | 1.351 | 1.068 | 104.97 | 18.9 |
| 9.8 | 0.65 | -0.34 | 0.73 | -0.34 | -0.39 | -0.02 | 2.72 | 3.70 | 2.69 | 0.20 | 0.09 | 0.65 | 1.304 | 1.164 | 115.60 | 21.6 |
| 9.9 | 0.65 | -0.23 | 0.91 | -0.35 | -0.48 | 0.10 | 2.71 | 3.40 | 2.71 | -0.01 | 0.03 | 0.61 | 1.307 | 1.125 | 112.92 | 20.9 |
| 10.0 | 0.85 | -0.21 | 0.85 | -0.22 | -0.24 | 0.02 | 2.56 | 3.33 | 2.93 | -0.14 | -0.17 | 0.72 | 1.319 | 1.115 | 113.01 | 20.2 |
| 10.1 | 0.92 | -0.40 | 1.00 | -0.13 | -0.21 | -0.11 | 2.45 | 3.14 | 2.60 | -0.12 | -0.37 | 0.77 | 1.281 | 1.064 | 108.91 | 19.0 |
| 10.2 | 0.82 | -0.13 | 0.91 | -0.20 | -0.14 | -0.22 | 2.36 | 2.90 | 2.66 | -0.07 | -0.08 | 0.50 | 1.270 | 1.039 | 107.43 | 18.6 |
| 10.3 | 0.85 | -0.38 | 0.93 | -0.14 | -0.03 | -0.15 | 2.18 | 2.89 | 2.37 | -0.06 | -0.20 | 0.42 | 1.224 | 1.014 | 105.89 | 18.3 |
| 10.4 | 0.82 | -0.49 | 0.78 | -0.29 | -0.23 | -0.23 | 2.41 | 3.06 | 2.80 | -0.03 | -0.06 | 0.66 | 1.255 | 1.097 | 115.68 | 20.3 |
| 10.5 | 0.72 | -0.72 | 0.53 | -0.17 | -0.08 | -0.41 | 2.32 | 2.76 | 2.86 | -0.17 | -0.11 | 0.59 | 1.189 | 1.112 | 118.39 | 21.2 |
| 10.6 | 0.69 | -0.51 | 0.60 | -0.13 | -0.16 | -0.31 | 2.39 | 2.54 | 2.57 | -0.13 | -0.20 | 0.36 | 1.177 | 1.061 | 114.01 | 20.2 |
| 10.7 | 0.86 | -0.35 | 0.70 | -0.21 | -0.03 | -0.20 | 2.43 | 2.29 | 2.62 | -0.08 | -0.17 | 0.40 | 1.201 | 1.019 | 110.52 | 19.0 |
| 10.8 | 0.85 | -0.08 | 0.87 | -0.30 | -0.06 | -0.13 | 2.37 | 2.43 | 2.68 | -0.17 | -0.18 | 0.46 | 1.245 | 1.002 | 109.65 | 18.0 |
| 10.9 | 0.88 | -0.35 | 0.46 | -0.06 | -0.16 | -0.32 | 2.17 | 2.25 | 2.58 | -0.20 | -0.14 | 0.38 | 1.159 | 1.006 | 111.19 | 18.7 |
| 11.0 | 0.81 | -0.13 | 0.59 | -0.10 | -0.15 | -0.28 | 2.26 | 2.09 | 2.48 | -0.07 | -0.29 | 0.29 | 1.170 | 0.973 | 108.44 | 17.7 |
| 11.1 | 0.75 | -0.17 | 0.46 | -0.15 | -0.06 | -0.20 | 2.11 | 2.18 | 2.46 | -0.16 | -0.18 | 0.31 | 1.145 | 0.982 | 110.45 | 17.9 |
| 11.2 | 0.84 | -0.18 | 0.35 | -0.09 | -0.07 | -0.27 | 2.20 | 2.09 | 2.41 | -0.20 | -0.32 | 0.39 | 1.139 | 0.980 | 111.23 | 17.7 |
| 11.3 | 0.99 | 0.02 | 0.56 | -0.17 | 0.03 | -0.30 | 2.40 | 2.05 | 2.31 | -0.20 | -0.23 | 0.31 | 1.191 | 0.945 | 108.26 | 16.7 |
| 11.4 | 0.71 | 0.10 | 0.59 | -0.02 | -0.05 | -0.25 | 2.37 | 2.13 | 2.47 | -0.15 | -0.23 | 0.57 | 1.191 | 0.975 | 112.69 | 17.0 |
| 11.5 | 0.86 | -0.10 | 0.35 | -0.11 | 0.08 | -0.50 | 2.29 | 2.21 | 2.24 | -0.16 | -0.26 | 0.44 | 1.149 | 0.976 | 113.76 | 17.8 |
| 11.6 | 0.85 | 0.12 | 0.57 | -0.11 | 0.07 | -0.41 | 2.28 | 2.22 | 2.34 | -0.18 | -0.16 | 0.18 | 1.194 | 0.955 | 112.27 | 17.0 |
| 11.7 | 0.88 | -0.08 | 0.42 | -0.12 | 0.08 | -0.40 | 2.31 | 2.02 | 2.06 | -0.21 | -0.27 | 0.23 | 1.135 | 0.938 | 111.29 | 17.1 |
| 11.8 | 0.90 | 0.05 | 0.63 | 0.03 | 0.12 | -0.39 | 2.39 | 2.00 | 2.04 | -0.15 | -0.21 | 0.19 | 1.170 | 0.917 | 109.64 | 16.2 |
| 11.9 | 0.76 | -0.04 | 0.66 | 0.03 | 0.15 | -0.44 | 2.44 | 1.92 | 2.05 | -0.19 | -0.13 | 0.21 | 1.150 | 0.930 | 112.13 | 16.8 |
| 12.0 | 0.63 | -0.09 | 0.65 | -0.07 | 0.24 | -0.53 | 2.30 | 1.80 | 2.11 | -0.12 | -0.13 | 0.05 | 1.118 | 0.924 | 112.43 | 17.6 |
| 12.1 | 0.49 | 0.02 | 0.48 | 0.02 | 0.06 | -0.39 | 2.22 | 1.84 | 2.23 | -0.18 | -0.12 | -0.04 | 1.108 | 0.947 | 116.11 | 17.6 |
| 12.2 | 0.66 | 0.02 | 0.41 | 0.02 | 0.15 | -0.36 | 2.23 | 1.85 | 2.01 | -0.07 | -0.11 | -0.02 | 1.101 | 0.921 | 113.90 | 17.1 |
| 12.3 | 0.59 | 0.00 | 0.53 | -0.07 | 0.20 | -0.34 | 2.11 | 1.84 | 1.84 | -0.11 | 0.01 | 0.05 | 1.082 | 0.893 | 111.27 | 16.4 |
| 12.4 | 0.74 | -0.01 | 0.72 | 0.00 | 0.10 | -0.40 | 2.27 | 1.87 | 2.06 | -0.09 | -0.01 | -0.04 | 1.141 | 0.906 | 113.84 | 16.6 |
| 12.5 | 0.75 | 0.07 | 0.68 | 0.02 | 0.15 | -0.27 | 2.07 | 1.68 | 2.12 | -0.09 | -0.02 | -0.10 | 1.122 | 0.871 | 110.40 | 15.6 |
| 12.6 | 0.63 | 0.09 | 0.46 | 0.05 | 0.12 | -0.37 | 2.31 | 1.69 | 2.16 | -0.09 | -0.02 | -0.01 | 1.115 | 0.921 | 117.67 | 16.8 |
| 12.7 | 0.50 | 0.11 | 0.45 | -0.06 | 0.13 | -0.31 | 2.18 | 1.71 | 2.11 | -0.04 | 0.00 | -0.15 | 1.092 | 0.916 | 117.95 | 17.0 |
| 12.8 | 0.74 | 0.07 | 0.41 | -0.01 | 0.15 | -0.24 | 2.17 | 1.69 | 1.89 | -0.18 | 0.01 | -0.16 | 1.088 | 0.882 | 114.38 | 16.1 |
| 12.9 | 0.62 | 0.07 | 0.72 | 0.04 | 0.19 | -0.25 | 2.29 | 1.73 | 1.95 | -0.09 | 0.04 | -0.15 | 1.121 | 0.887 | 115.92 | 15.9 |
| 13.0 | 0.46 | 0.06 | 0.59 | 0.02 | 0.07 | -0.22 | 2.17 | 1.53 | 2.13 | -0.04 | 0.17 | -0.20 | 1.083 | 0.896 | 118.11 | 16.6 |
| 13.1 | 0.58 | 0.20 | 0.53 | -0.04 | -0.02 | -0.16 | 2.03 | 1.49 | 2.00 | -0.07 | 0.10 | -0.15 | 1.079 | 0.853 | 113.32 | 15.0 |
| 13.2 | 0.62 | 0.21 | 0.64 | 0.06 | 0.03 | -0.14 | 2.14 | 1.55 | 1.97 | -0.15 | -0.01 | -0.16 | 1.104 | 0.855 | 114.36 | 14.7 |
| 13.3 | 0.63 | 0.23 | 0.61 | 0.04 | -0.01 | -0.07 | 2.16 | 1.50 | 1.96 | -0.09 | 0.04 | -0.13 | 1.103 | 0.850 | 114.58 | 14.6 |
| 13.5 | 0.57 | 0.28 | 0.55 | -0.04 | -0.05 | -0.08 | 2.23 | 1.53 | 2.01 | -0.04 | 0.05 | 0.02 | 1.106 | 0.869 | 118.91 | 14.9 |
| 14.0 | 0.11 | 0.25 | 0.28 | 0.00 | 0.11 | -0.04 | 2.17 | 1.63 | 2.21 | -0.02 | 0.00 | -0.04 | 1.055 | 0.949 | 134.62 | 17.6 |
| 14.5 | -0.05 | 0.21 | 0.03 | -0.06 | -0.09 | -0.07 | 2.09 | 1.67 | 1.98 | 0.04 | -0.05 | 0.05 | 0.995 | 0.962 | 141.45 | 18.8 |
| 15.0 | -0.08 | 0.03 | 0.06 | 0.01 | -0.02 | 0.09 | 1.66 | 1.47 | 1.86 | -0.05 | -0.01 | -0.07 | 0.914 | 0.911 | 138.46 | 18.7 |
| 15.5 | 0.08 | 0.04 | -0.01 | -0.01 | -0.04 | -0.02 | 1.57 | 1.41 | 1.48 | -0.07 | -0.05 | 0.00 | 0.873 | 0.852 | 133.83 | 17.6 |
| 16.0 | -0.03 | 0.13 | -0.04 | 0.02 | 0.00 | -0.07 | 1.50 | 1.29 | 1.50 | -0.07 | -0.06 | -0.04 | 0.851 | 0.841 | 136.35 | 17.6 |
| 16.5 | -0.12 | 0.12 | 0.03 | 0.01 | 0.03 | -0.10 | 1.26 | 1.14 | 1.35 | -0.04 | -0.05 | -0.01 | 0.793 | 0.788 | 131.73 | 17.3 |
| 17.0 | -0.14 | 0.05 | -0.01 | 0.04 | 0.10 | -0.03 | 1.21 | 1.15 | 1.29 | 0.04 | -0.01 | -0.02 | 0.769 | 0.790 | 136.18 | 18.2 |
| 17.5 | -0.09 | 0.11 | -0.07 | -0.01 | 0.04 | -0.01 | 1.13 | 1.09 | 1.16 | 0.00 | 0.00 | -0.04 | 0.745 | 0.756 | 134.04 | 17.6 |
| 18.0 | -0.07 | 0.04 | -0.12 | 0.01 | 0.05 | 0.03 | 1.06 | 0.94 | 0.99 | -0.08 | 0.03 | -0.05 | 0.688 | 0.725 | 132.21 | 18.5 |
| 18.5 | -0.04 | 0.05 | -0.05 | -0.01 | 0.01 | 0.01 | 0.88 | 0.87 | 0.95 | 0.04 | -0.02 | 0.00 | 0.666 | 0.675 | 126.58 | 17.6 |
| 19.0 | 0.06 | 0.08 | -0.01 | 0.00 | 0.04 | 0.01 | 0.83 | 0.81 | 0.81 | 0.05 | 0.02 | 0.02 | 0.658 | 0.623 | 119.94 | 16.2 |
| 19.5 | 0.06 | 0.08 | 0.01 | 0.03 | -0.01 | -0.01 | 0.82 | 0.73 | 0.81 | 0.01 | -0.03 | -0.05 | 0.648 | 0.607 | 119.92 | 16.0 |
| 20.0 | 0.08 | 0.15 | 0.03 | 0.00 | -0.01 | 0.02 | 0.74 | 0.76 | 0.75 | -0.01 | 0.01 | -0.04 | 0.648 | 0.577 | 117.06 | 15.0 |
| 20.5 | 0.04 | 0.15 | 0.05 | 0.02 | 0.00 | 0.02 | 0.63 | 0.67 | 0.68 | 0.00 | 0.01 | -0.01 | 0.610 | 0.540 | 112.11 | 15.4 |
| 21.0 | 0.10 | 0.10 | 0.09 | 0.00 | 0.02 | 0.01 | 0.56 | 0.59 | 0.64 | 0.00 | -0.02 | 0.00 | 0.592 | 0.504 | 107.25 | 15.1 |
| 21.5 | 0.08 | 0.15 | 0.11 | 0.03 | 0.00 | -0.01 | 0.54 | 0.54 | 0.54 | 0.01 | 0.00 | 0.00 | 0.575 | 0.469 | 102.24 | 14.9 |
| 22.0 | 0.13 | 0.14 | 0.13 | 0.01 | 0.00 | 0.00 | 0.50 | 0.51 | 0.51 | 0.00 | 0.00 | 0.00 | 0.573 | 0.441 | 98.24 | 14.1 |
| 22.5 | 0.16 | 0.18 | 0.14 | 0.00 | 0.02 | -0.01 | 0.43 | 0.44 | 0.41 | 0.00 | 0.00 | 0.02 | 0.554 | 0.386 | 87.95 | 13.6 |
| 23.0 | 0.17 | 0.19 | 0.17 | 0.00 | -0.02 | 0.00 | 0.37 | 0.42 | 0.38 | -0.01 | 0.00 | 0.01 | 0.549 | 0.353 | 82.38 | 13.0 |
| 23.5 | 0.20 | 0.24 | 0.23 | 0.02 | 0.01 | 0.00 | 0.36 | 0.36 | 0.37 | 0.00 | 0.00 | -0.01 | 0.572 | 0.319 | 75.86 | 11.1 |
| 24.0 | 0.25 | 0.24 | 0.22 | 0.00 | -0.01 | 0.00 | 0.33 | 0.33 | 0.33 | 0.01 | 0.00 | 0.01 | 0.567 | 0.291 | 70.82 | 10.7 |
| 24.5 | 0.26 | 0.25 | 0.26 | -0.01 | 0.00 | 0.00 | 0.29 | 0.31 | 0.30 | 0.00 | -0.01 | 0.00 | 0.569 | 0.265 | 65.80 | 10.1 |
| 25.0 | 0.29 | 0.27 | 0.27 | 0.00 | 0.00 | 0.01 | 0.28 | 0.27 | 0.27 | 0.00 | 0.00 | 0.01 | 0.579 | 0.237 | 60.18 | 9.2 |

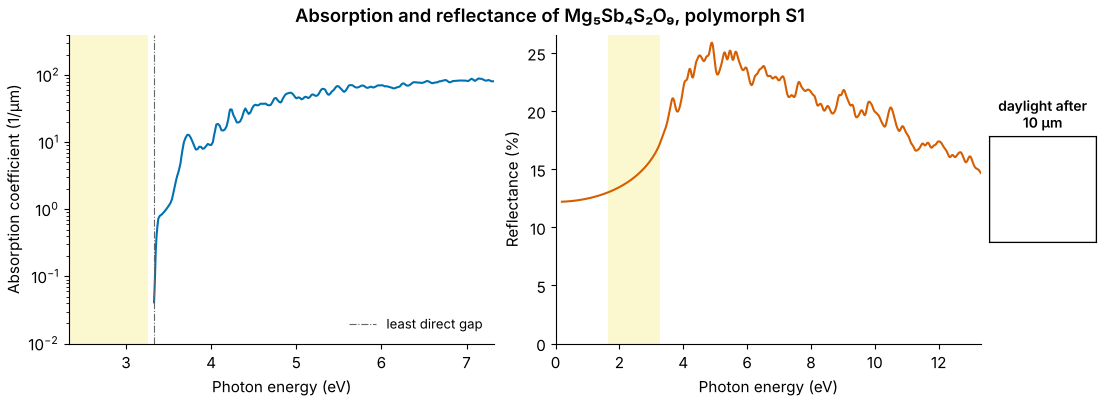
The absorption coefficient of the mean permittivity (left), and the reflectance face on as a mean over polarisations, smoothed by 0.05 eV (middle), moved up by 0.54 eV to HSE06's gap. Yellow marks the visible range. The square is the colour of daylight after 10 µm of the crystal, with no loss to reflection.

Daylight that has passed 10 µm of the crystal has the CIELAB coordinates L* 100, a* 0, b* 0, which is colourless. With no shift it has L* 100, a* -11, b* 22, which is yellow-green. Daylight and the eye are the CIE's standards, D65 and the observer of 1931. Excitons, which are left out, absorb below the gap, and so could colour it.

These are the most prominent peaks of the mean ε₂ between bands below 13 eV, after smoothing by 0.1 eV. The shares are those of the transitions within 0.25 eV of each, by the shells on which they start and end.

| Energy (eV) | ε₂ | Largest shares |
| --- | --- | --- |
| 5.56 | 5.18 | O p → Sb p 30%, O p → O p 15% and S p → Sb p 8% |

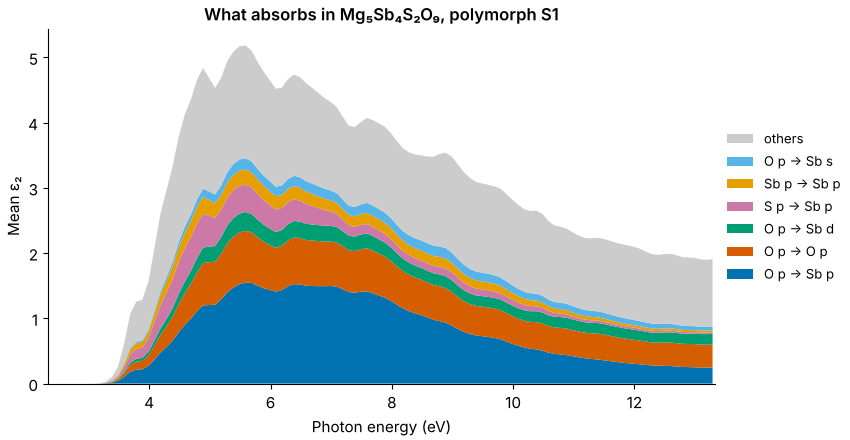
The mean ε₂, moved up by 0.54 eV to HSE06's gap, smoothed by 0.1 eV and split by the shells on which its transitions start and end. The shares are those at the coarser mesh's points, by the states' weights in the atoms' spheres.

#### Energy loss and films

A fast electron loses energy in proportion to −Im(1/ε), which peaks at a plasmon, where ε₁ passes through zero. A peak at which ε₁ stays far from zero comes from transitions between bands, and the main plasmon can lie above the range shown. Local fields, which are left out, move such peaks, and transitions above 30 eV count here only by their static part. The curve is highest near the end of its range, and isn't reliable there, since local fields can damp such a rise strongly and the calculated bands are running out.

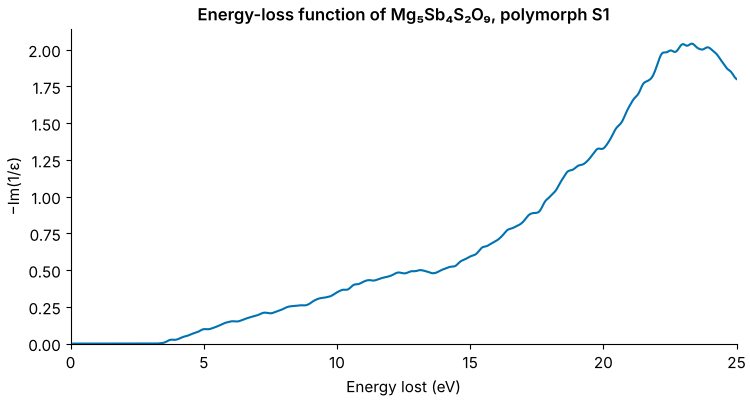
The loss function of the mean permittivity, as fast electrons would see it at small angles, moved up by 0.54 eV to HSE06's gap, smoothed by 0.1 eV.

| Peak (eV) | −Im(1/ε) | ε₁ there | ε₂ there |
| --- | --- | --- | --- |
| 23.32 | 2.04 | 0.20 | 0.38 |

A free-standing film of thickness d passes the share |(1 − r²) e^(iδ) / (1 − r² e^(2iδ))|² of the light, with r = (√ε − 1)/(√ε + 1) and δ = 2π √ε d/λ. The table gives it in %, for the mean permittivity.

| Wavelength (nm) | 50 nm | 200 nm | 1000 nm |
| --- | --- | --- | --- |
| 193 | 1.6 | 0.0 | 0.0 |
| 248 | 7.8 | 0.0 | 0.0 |
| 355 | 56.6 | 65.3 | 20.4 |
| 405 | 53.7 | 60.9 | 53.5 |
| 486 | 56.1 | 83.9 | 81.0 |
| 589 | 61.9 | 57.9 | 61.6 |
| 656 | 65.7 | 67.2 | 59.2 |
| 1064 | 81.8 | 80.1 | 98.3 |
| 1550 | 90.2 | 61.1 | 69.5 |
| 2500 | 95.9 | 67.7 | 67.3 |

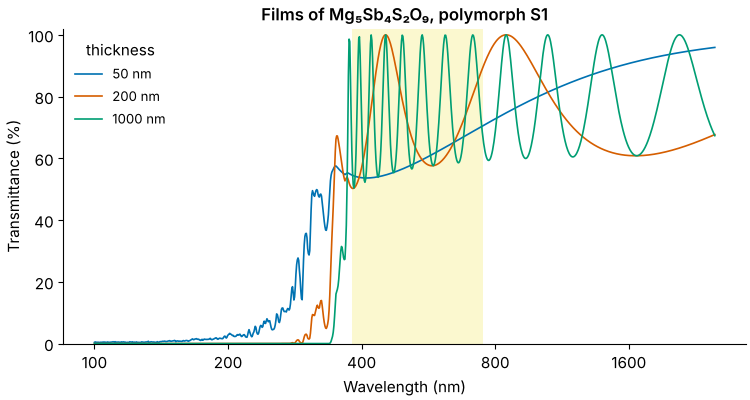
The transmittance of free-standing films of fine grains, with their interference fringes, moved up by 0.54 eV to HSE06's gap. Yellow marks the visible range.

#### Refractive index

Under the gap the principal indices are the roots of the tensor's eigenvalues, and the birefringence is the greatest less the least. The lattice's part, which lowers the index in the infrared, is left out.

| Wavelength (nm) | Least | Middle | Greatest | Mean | Birefringence |
| --- | --- | --- | --- | --- | --- |
| 405 | 2.187 | 2.398 | 2.439 | 2.341 | 0.253 |
| 486 | 2.113 | 2.278 | 2.299 | 2.230 | 0.186 |
| 589 | 2.070 | 2.210 | 2.231 | 2.170 | 0.160 |
| 656 | 2.055 | 2.186 | 2.207 | 2.149 | 0.152 |
| 1064 | 2.018 | 2.129 | 2.152 | 2.100 | 0.135 |
| 1550 | 2.007 | 2.113 | 2.136 | 2.085 | 0.130 |
| 2500 | 2.001 | 2.105 | 2.128 | 2.078 | 0.127 |
| 5000 | 1.998 | 2.101 | 2.124 | 2.074 | 0.126 |

The Abbe number is (n₅₈₉ − 1)/(n₄₈₆ − n₆₅₆) = 1.1703/0.08105 = 14. Infrared phonons and excitons, which are missing, would both lower it.

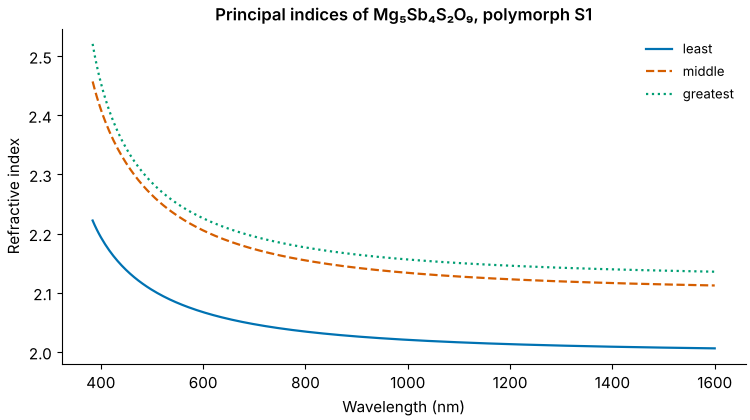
The three principal refractive indices where the crystal doesn't absorb by direct transitions, moved up by 0.54 eV to HSE06's gap. The lattice's part is left out.

Up to 2.50 eV the mean permittivity fits Sellmeier's form n² = 2.3600 + 1.9416 λ²/(λ² − 0.06100), with λ in µm, and misses by 3.0e-04 as a root mean square. From it come the group index, n − λ dn/dλ, and the dispersion of the group velocity, λ³/(2πc²) d²n/dλ². The lattice's part, which turns the dispersion negative in the infrared, is left out.

| Wavelength (nm) | Index | Group index | Dispersion (fs²/mm) |
| --- | --- | --- | --- |
| 589 | 2.172 | 2.403 | 905 |
| 656 | 2.150 | 2.324 | 723 |
| 1064 | 2.101 | 2.156 | 336 |
| 1550 | 2.086 | 2.111 | 211 |
| 2500 | 2.079 | 2.088 | 125 |

#### Excitons

The gap is indirect, so this is the exciton between the two band edges, and not the one that light makes directly. The band structure's run gave the edges' curvatures along x, y and z, as inverse masses in units of the free electron's: 0.567, 0.509, 0.252 for holes and 0.850, 0.409, 0.903 for electrons. Their means are 0.443 and 0.721, so the reduced mass is μ = 1/(0.443 + 0.721) = 0.860. With the electronic permittivity ε = 4.30, the hydrogen model binds an exciton by 13.606 eV × μ/ε² = 632 meV, at a radius of 0.529 Å × ε/μ = 2.6 Å. That radius is under 8 Å, the least at which the model is trusted here, so the number only says that the exciton is tightly bound.

#### As a solar absorber

A film of thickness d with a mirror behind it absorbs the share 1 − exp(−2αd) of each energy in the standard spectrum AM1.5G (ASTM G173, 1000 W/m²), which gives its short-circuit current J. Its dark current is taken as the emission of a perfect absorber with its gap of 3.2856 eV, without spin–orbit coupling, at 300 K: J₀ = 2πq (kT)³ (x² + 2x + 2) exp(−x)/(h³c²) = 2.86e-49 mA/cm², with q the electron's charge and x the gap over kT. So a weak edge lowers the current, and isn't allowed to raise the open-circuit voltage, V = kT ln(J/J₀ + 1)/q. The efficiency is the greatest power on the diode's curve, J × V × the fill factor, over the sunlight's. All the sunlight above the gap would give 0.9 mA/cm² and 2.3%, which is Shockley and Queisser's limit. Defects, reflection and transport are left out.

| Thickness (nm) | J (mA/cm²) | Share of the light above the gap (%) | V (V) | Fill factor | Efficiency (%) |
| --- | --- | --- | --- | --- | --- |
| 50 | 0.21 | 25 | 2.849 | 0.949 | 0.6 |
| 100 | 0.32 | 37 | 2.860 | 0.949 | 0.9 |
| 200 | 0.42 | 50 | 2.867 | 0.949 | 1.2 |
| 500 | 0.56 | 66 | 2.875 | 0.949 | 1.5 |
| 1000 | 0.65 | 76 | 2.879 | 0.949 | 1.8 |
| 2000 | 0.71 | 83 | 2.881 | 0.949 | 1.9 |
| 5000 | 0.74 | 87 | 2.882 | 0.949 | 2.0 |

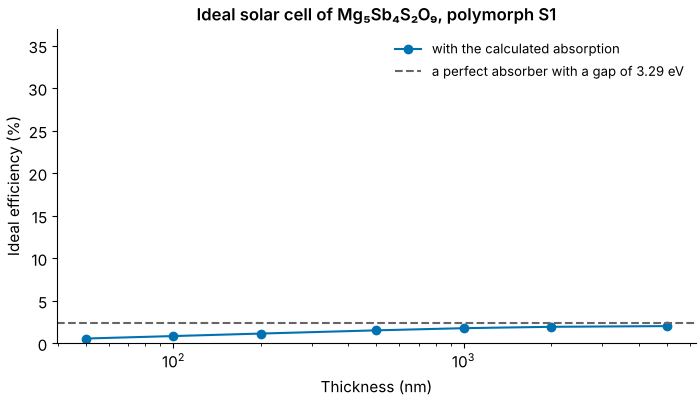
An ideal solar cell's efficiency against the film's thickness, with two passes of the light and a perfect absorber's dark current.

#### Error bars

Each value was found again from the coarser mesh's spectrum, and with the gap raised by its own error bar. Its error bar is the root of the sum of the two changes' squares. That covers the sampling of the Brillouin zone alone. The last column has each value with r²SCAN+rVV10's own gap, and so shows how much it hangs on the functional. Neither covers excitons, local fields or the lattice's motion.

|  | Finer mesh | Coarser mesh | Gap raised by its error bar | ± | With no shift |
| --- | --- | --- | --- | --- | --- |
| Mean electronic permittivity after the shift | 4.301 | 4.301 | 4.274 | 0.027 | 4.579 |
| Least principal permittivity | 3.989 | 3.989 | 3.967 | 0.022 | 4.215 |
| Greatest principal permittivity | 4.508 | 4.508 | 4.478 | 0.030 | 4.813 |
| Mean index at 589 nm | 2.1703 | 2.1702 | 2.1606 | 0.0097 | 2.2769 |
| Birefringence at 589 nm without local fields | 0.1603 | 0.1604 | 0.1573 | 0.0030 | 0.1984 |
| Abbe number | 14.4 | 14.4 | 14.9 | 0.5 | 9.7 |
| Energy at which absorption first reaches 1 per µm (eV) | 3.471 | 3.432 | 3.525 | 0.066 | 2.977 |
| Absorption 0.5 eV above the least direct gap (1/µm) | 7.82 | 6.79 | 7.96 | 1.04 | 6.62 |
| Absorption 1 eV above the least direct gap (1/µm) | 19.95 | 15.13 | 20.27 | 4.83 | 17.27 |
| Ideal solar efficiency of a 500 nm film (%) | 1.53 | 1.58 | 1.28 | 0.26 | 5.36 |
| Ideal solar efficiency of a 2 µm film (%) | 1.95 | 1.94 | 1.64 | 0.31 | 6.65 |
| Solar limit of a perfect absorber with the same gap (%) | 2.34 | 2.34 | 2.03 | 0.31 | 7.97 |
| Reflectance at 589 nm (%) | 13.62 | 13.62 | 13.48 | 0.14 | 15.18 |

The error bar of HSE06's gaps is the 0.0579 eV between its two meshes, and covers the mesh alone.

#### Limits

The shift rests on HSE06. Another hybrid can give another gap, which the error bars don't cover.

The exciton's radius is too small for the hydrogen model, so its binding is only a rough size.

Local fields differ between the axes, so they can change the birefringence by far more than its error bar here. A self-consistent response to a field includes them, and this spectrum doesn't.

```

mean index at 589 nm: 2.193, not 2.170 (1% more)
local fields are still left out, and the other values, tables and pictures keep the first bands
```

Further known sources of error: the limited number of empty bands.

## Carrier masses, polarons and mobility of Mg5Sb4S2O9 (S1)

The bands are VASP's, in r²SCAN, with a Hubbard U where the polymorph has one.

The values are those of state S1, which stands for the polymorph.

### The bands

The cell, in Å, is the one relaxed in r²SCAN+rVV10, with 40 atoms. Tensors below are in its Cartesian frame, directions in square brackets are the nearest short multiples of its vectors, within 8°, and k-points are fractions of its reciprocal vectors.

```
    7.9734     0.0061    -0.0009
   -1.4169     7.9659     0.0006
   -3.1183    -2.1530    10.1729
```

The density was found in r²SCAN without spin–orbit coupling, in VASP, with plane waves to 500 eV on a 4×4×3 mesh. rVV10, which serves the forces, is left out.

VASP printed these iterations, with the energy, its change and the residuals:

```
       N       E                     dE             d eps       ncg     rms          rms(c)
DAV:   1    -0.466600858924E+03   -0.46660E+03   -0.76343E+00 16312   0.239E+01    0.256E+00
DAV:   2    -0.466584028025E+03    0.16831E-01   -0.66653E-01 17616   0.933E+00    0.162E+00
DAV:   3    -0.466589868087E+03   -0.58401E-02   -0.20064E-01 17720   0.442E+00    0.102E+00
DAV:   4    -0.466586519647E+03    0.33484E-02   -0.28286E-02 17016   0.223E+00    0.690E-01
DAV:   5    -0.466587003626E+03   -0.48398E-03   -0.96359E-03 16864   0.994E-01    0.116E-01
DAV:   6    -0.466586798807E+03    0.20482E-03   -0.11939E-03 12872   0.644E-01    0.949E-02
DAV:   7    -0.466586777953E+03    0.20854E-04   -0.24495E-04  7456   0.224E-01    0.380E-02
DAV:   8    -0.466586767342E+03    0.10611E-04   -0.74527E-05  6368   0.203E-01    0.202E-02
DAV:   9    -0.466586764092E+03    0.32500E-05   -0.56568E-05  6200   0.137E-01
   1 F= -.46658676E+03 E0= -.46658676E+03  d E =-.467096E-18
```

Transport needs the bands' slopes within a few kT of each edge, which a uniform mesh smooths over where a valley is narrow. So the levels were found on a 6×6×4 mesh, and its spacing was then halved, up to three times, wherever a band bends sharply near an edge. That gave 122 distinct k-points, 76 of them on the uniform mesh. 10 valence and 7 conduction bands come within 1.2 eV of the edges, and BoltzTraP2 fitted each by a Fourier series that reaches 86 Å in real space.

These are the levels in eV that VASP returned at those k-points, beginning with the nearest to either edge. V1 is the highest valence level and C1 the lowest conduction level.

| k | V3 | V2 | V1 | C1 | C2 | C3 |
| --- | --- | --- | --- | --- | --- | --- |
| (0.5, 0.5, 0.5) | 2.5011 | 2.6100 | 2.9378 | 5.6777 | 6.0607 | 6.3547 |
| (0.5, 0.5, 0) | 2.4849 | 2.6457 | 2.9612 | 5.8122 | 6.0127 | 6.3258 |
| (0.417, 0.5, 0.5) | 2.4948 | 2.6153 | 2.9332 | 5.6892 | 6.0572 | 6.3365 |
| (0.333, −0.333, 0) | 2.4647 | 2.6053 | 2.9491 | 5.8780 | 6.0928 | 6.2664 |
| (0.5, 0.5, 0.25) | 2.4948 | 2.6299 | 2.9486 | 5.7325 | 6.0284 | 6.3682 |
| (0.5, 0.333, 0.25) | 2.4622 | 2.6326 | 2.9474 | 5.8141 | 5.9681 | 6.3352 |
| (0.5, 0.5, 0.375) | 2.4996 | 2.6164 | 2.9408 | 5.6918 | 6.0511 | 6.3575 |
| (0.417, −0.417, 0.375) | 2.4960 | 2.6209 | 2.9282 | 5.6925 | 6.0812 | 6.3126 |
| (0.5, 0.417, 0.375) | 2.4868 | 2.6194 | 2.9460 | 5.7189 | 6.0251 | 6.3638 |
| (0.5, 0.417, 0.5) | 2.4934 | 2.6119 | 2.9332 | 5.6947 | 6.0568 | 6.3513 |
| (0.417, 0.5, 0.375) | 2.4908 | 2.6284 | 2.9398 | 5.6953 | 6.0442 | 6.3422 |
| (0.5, 0.417, −0.375) | 2.4979 | 2.6161 | 2.9246 | 5.6968 | 6.0731 | 6.3391 |
| (0.417, −0.417, 0.5) | 2.4960 | 2.6107 | 2.9302 | 5.6970 | 6.0704 | 6.3169 |
| (0.417, −0.417, −0.375) | 2.4944 | 2.6069 | 2.9406 | 5.7331 | 6.0440 | 6.3295 |
| (0.333, −0.333, −0.25) | 2.4759 | 2.5970 | 2.9390 | 5.8791 | 6.0113 | 6.2746 |
| (0.417, 0.417, 0.375) | 2.4742 | 2.6362 | 2.9387 | 5.7273 | 6.0098 | 6.3411 |
| (0.5, 0.333, 0.375) | 2.4672 | 2.6209 | 2.9379 | 5.7734 | 6.0021 | 6.3453 |
| (0.417, −0.333, −0.375) | 2.4781 | 2.6078 | 2.9361 | 5.7801 | 6.0297 | 6.3239 |
| (0.333, 0.5, 0.25) | 2.4796 | 2.6415 | 2.9360 | 5.7680 | 6.0393 | 6.2881 |
| (0.333, 0.5, 0) | 2.4836 | 2.6290 | 2.9344 | 5.8808 | 6.0698 | 6.2291 |
| (0.417, 0.5, −0.375) | 2.4990 | 2.6092 | 2.9324 | 5.7142 | 6.0559 | 6.3332 |
| (0.417, 0.417, 0.5) | 2.4801 | 2.6217 | 2.9266 | 5.7139 | 6.0403 | 6.3401 |
| (0.333, 0.5, 0.375) | 2.4817 | 2.6357 | 2.9264 | 5.7252 | 6.0438 | 6.3008 |
| (0.5, 0.333, 0) | 2.4725 | 2.6437 | 2.9258 | 5.8087 | 6.0658 | 6.2958 |
| (0.333, −0.417, 0.375) | 2.4908 | 2.6195 | 2.9241 | 5.7171 | 6.0874 | 6.2691 |
| (0.333, −0.417, −0.375) | 2.4906 | 2.6032 | 2.9236 | 5.7678 | 6.0491 | 6.2692 |
| (0.333, −0.333, −0.375) | 2.4810 | 2.6016 | 2.9222 | 5.8023 | 6.0500 | 6.2392 |
| (0.417, −0.333, 0.375) | 2.4874 | 2.6204 | 2.9049 | 5.7173 | 6.1070 | 6.2775 |
| (0.333, −0.333, 0.25) | 2.4826 | 2.6110 | 2.9204 | 5.7602 | 6.1515 | 6.2175 |
| (0.333, −0.417, 0.5) | 2.4911 | 2.6118 | 2.9187 | 5.7224 | 6.0711 | 6.2647 |
| (0.5, 0.333, 0.5) | 2.4759 | 2.6149 | 2.9186 | 5.7424 | 6.0460 | 6.3413 |
| (0.333, 0.5, 0.5) | 2.4828 | 2.6243 | 2.9168 | 5.7225 | 6.0477 | 6.3011 |
| (0.417, −0.333, 0.5) | 2.4835 | 2.6125 | 2.9166 | 5.7343 | 6.0731 | 6.2991 |
| (0.417, −0.25, −0.375) | 2.4584 | 2.6118 | 2.9164 | 5.8440 | 6.0156 | 6.3201 |
| (0.333, 0.5, −0.25) | 2.4912 | 2.6078 | 2.9160 | 5.8184 | 6.0459 | 6.2987 |
| (0.417, 0.417, −0.375) | 2.4894 | 2.6141 | 2.9151 | 5.7277 | 6.0622 | 6.3326 |
| (0.333, 0.5, −0.375) | 2.4861 | 2.6123 | 2.9127 | 5.7581 | 6.0481 | 6.2974 |
| (0.417, 0.333, 0.5) | 2.4613 | 2.6236 | 2.9103 | 5.7671 | 6.0249 | 6.3167 |
| (0.333, −0.333, 0.5) | 2.4853 | 2.6083 | 2.9088 | 5.7480 | 6.0927 | 6.2173 |
| (0.333, −0.333, 0.375) | 2.4879 | 2.6112 | 2.9080 | 5.7330 | 6.1324 | 6.2125 |
| (0.5, 0.333, −0.375) | 2.4842 | 2.6196 | 2.8992 | 5.7319 | 6.0806 | 6.3247 |
| (0.333, 0.417, 0.5) | 2.4656 | 2.6348 | 2.9047 | 5.7512 | 6.0283 | 6.3035 |
| (0.25, −0.333, −0.375) | 2.4812 | 2.5931 | 2.8962 | 5.8394 | 6.0350 | 6.1849 |
| (0.25, −0.417, 0.5) | 2.4869 | 2.6079 | 2.8945 | 5.7700 | 6.0490 | 6.2433 |
| (0.333, 0.417, −0.375) | 2.4713 | 2.6210 | 2.8936 | 5.7777 | 6.0475 | 6.3098 |
| (0.5, 0.333, −0.25) | 2.4877 | 2.6300 | 2.8926 | 5.7458 | 6.0969 | 6.3137 |
| (0.5, 0.25, 0.5) | 2.4560 | 2.6193 | 2.8931 | 5.8102 | 6.0306 | 6.3231 |
| (0.25, −0.417, −0.375) | 2.4828 | 2.6019 | 2.8930 | 5.8181 | 6.0272 | 6.2378 |
| (0.333, −0.167, −0.25) | 2.4410 | 2.6082 | 2.8923 | 5.9672 | 6.0091 | 6.2826 |
| (0.333, −0.167, 0) | 2.4434 | 2.6061 | 2.8913 | 5.8917 | 6.0830 | 6.3052 |
| (0.25, −0.333, 0.5) | 2.4880 | 2.5951 | 2.8912 | 5.7859 | 6.0681 | 6.1841 |
| (0.417, −0.25, 0.5) | 2.4644 | 2.6210 | 2.8910 | 5.7913 | 6.0619 | 6.2914 |
| (0.417, 0.333, −0.375) | 2.4734 | 2.6169 | 2.8906 | 5.7710 | 6.0596 | 6.3257 |
| (0.333, 0.333, 0.25) | 2.4638 | 2.6600 | 2.8888 | 5.8302 | 5.9959 | 6.2277 |
| (0.333, −0.25, 0.5) | 2.4708 | 2.6179 | 2.8852 | 5.7901 | 6.0972 | 6.1843 |
| (0.25, 0.5, 0.5) | 2.4745 | 2.6303 | 2.8846 | 5.7747 | 6.0341 | 6.2815 |
| (0.333, 0.333, 0.5) | 2.4498 | 2.6360 | 2.8838 | 5.8031 | 6.0176 | 6.2686 |
| (0.25, −0.25, −0.375) | 2.4703 | 2.6010 | 2.8829 | 5.8695 | 6.0520 | 6.1351 |
| (0.5, 0.167, 0.25) | 2.4365 | 2.6387 | 2.8823 | 5.8787 | 6.0019 | 6.2289 |
| (0.167, −0.333, 0) | 2.4564 | 2.5764 | 2.8819 | 6.0000 | 6.1309 | 6.2181 |
| (0.333, −0.25, 0.375) | 2.4759 | 2.6178 | 2.8787 | 5.7656 | 6.1350 | 6.1864 |
| (0.25, 0.5, −0.375) | 2.4715 | 2.6205 | 2.8774 | 5.8155 | 6.0276 | 6.2817 |
| (0.417, −0.25, 0.375) | 2.4705 | 2.6302 | 2.8711 | 5.7618 | 6.1007 | 6.2632 |
| (0.167, −0.333, 0.25) | 2.4739 | 2.5820 | 2.8752 | 5.8954 | 6.1010 | 6.2310 |
| (0.25, −0.25, 0.5) | 2.4802 | 2.6021 | 2.8730 | 5.8141 | 6.0826 | 6.1318 |
| (0.5, 0.25, −0.375) | 2.4652 | 2.6275 | 2.8662 | 5.7882 | 6.0679 | 6.3214 |
| (0.167, −0.333, −0.25) | 2.4753 | 2.5795 | 2.8629 | 5.9587 | 6.0118 | 6.1872 |
| (0.417, 0.25, −0.375) | 2.4571 | 2.6189 | 2.8605 | 5.8340 | 6.0485 | 6.3110 |
| (0.333, 0.333, 0) | 2.4830 | 2.6406 | 2.8586 | 5.8840 | 6.1139 | 6.1939 |
| (0.5, 0.167, 0.5) | 2.4373 | 2.6297 | 2.8586 | 5.8803 | 6.0146 | 6.3008 |
| (0.167, −0.333, 0.5) | 2.4939 | 2.5794 | 2.8566 | 5.8475 | 6.0171 | 6.1977 |
| (0.167, 0.5, 0.25) | 2.4707 | 2.6307 | 2.8563 | 5.9107 | 6.0683 | 6.2261 |
| (0.333, 0.333, −0.25) | 2.4717 | 2.6166 | 2.8544 | 5.8587 | 6.0690 | 6.3143 |
| (0.25, 0.417, −0.375) | 2.4551 | 2.6348 | 2.8536 | 5.8367 | 6.0335 | 6.2949 |
| (0.333, −0.167, 0.25) | 2.4612 | 2.6272 | 2.8494 | 5.8090 | 6.0829 | 6.2485 |
| (0.333, −0.167, 0.5) | 2.4550 | 2.6389 | 2.8482 | 5.8366 | 6.0742 | 6.1784 |
| (0.167, 0.5, 0) | 2.4618 | 2.6139 | 2.8463 | 6.0418 | 6.1242 | 6.2043 |
| (0.167, −0.167, 0) | 2.4381 | 2.5774 | 2.8415 | 5.9831 | 6.1385 | 6.1900 |
| (0.5, 0.167, 0) | 2.4563 | 2.6604 | 2.8389 | 5.8235 | 6.0814 | 6.2544 |
| (0.167, 0.5, 0.5) | 2.4713 | 2.6374 | 2.8372 | 5.8408 | 6.0213 | 6.2709 |
| (0.167, −0.167, 0.25) | 2.4730 | 2.5830 | 2.8290 | 5.9162 | 6.0369 | 6.2408 |
| (0.167, −0.167, −0.25) | 2.4611 | 2.5984 | 2.8286 | 5.9611 | 6.0587 | 6.1088 |
| (0.167, 0.5, −0.25) | 2.4562 | 2.6252 | 2.8259 | 5.9550 | 6.0220 | 6.2839 |
| (0.333, 0.167, 0.5) | 2.4311 | 2.6369 | 2.8222 | 5.8861 | 6.0688 | 6.1642 |
| (0.167, −0.167, 0.5) | 2.4902 | 2.6007 | 2.8175 | 5.8825 | 5.9936 | 6.1439 |
| (0.5, 0.167, −0.25) | 2.4568 | 2.6582 | 2.8080 | 5.8300 | 6.0606 | 6.2987 |
| (0.5, 0, 0.5) | 2.4157 | 2.6561 | 2.8076 | 5.9489 | 5.9968 | 6.2898 |
| (0.333, 0.167, 0.25) | 2.4658 | 2.6772 | 2.8053 | 5.8410 | 6.0931 | 6.1157 |
| (0.333, 0, −0.25) | 2.4326 | 2.6344 | 2.8031 | 5.9764 | 6.0526 | 6.2911 |
| (0.333, 0, 0) | 2.4665 | 2.6459 | 2.7946 | 5.9208 | 6.0165 | 6.3214 |
| (0.5, 0, 0) | 2.4592 | 2.7101 | 2.7586 | 5.8456 | 6.0158 | 6.3208 |
| (0.333, 0.167, −0.25) | 2.4592 | 2.6183 | 2.7933 | 5.9525 | 6.0538 | 6.3096 |
| (0.333, 0, 0.25) | 2.4723 | 2.6919 | 2.7640 | 5.8474 | 6.0133 | 6.2396 |
| (0.5, 0, 0.25) | 2.4427 | 2.6766 | 2.7898 | 5.8909 | 6.0076 | 6.2533 |
| (0.167, 0.333, 0.25) | 2.4921 | 2.6506 | 2.7826 | 5.9563 | 6.0257 | 6.1982 |
| (0.333, 0, 0.5) | 2.4340 | 2.6765 | 2.7770 | 5.8923 | 6.0558 | 6.1691 |
| (0.333, 0.167, 0) | 2.4835 | 2.6544 | 2.7752 | 5.9057 | 6.0532 | 6.2808 |
| (0.167, 0.333, 0.5) | 2.4649 | 2.6639 | 2.7722 | 5.9008 | 6.0272 | 6.2044 |
| (0.167, 0.333, 0) | 2.4707 | 2.6359 | 2.7668 | 6.0608 | 6.0863 | 6.2451 |
| (0.167, 0.333, −0.25) | 2.4387 | 2.6505 | 2.7566 | 5.9766 | 6.0750 | 6.2814 |
| (0, 0.333, −0.25) | 2.4505 | 2.6225 | 2.7519 | 6.0342 | 6.0684 | 6.1567 |
| (0, 0.5, 0.5) | 2.4682 | 2.6738 | 2.7509 | 5.9220 | 6.0727 | 6.1409 |
| (0.167, 0, 0.25) | 2.5176 | 2.6242 | 2.7505 | 5.9405 | 5.9731 | 6.2467 |
| (0, 0.5, 0.25) | 2.4514 | 2.6626 | 2.7502 | 6.0146 | 6.0454 | 6.2207 |
| (0, 0.333, 0) | 2.4481 | 2.6231 | 2.7498 | 6.0195 | 6.1926 | 6.2202 |
| (0, 0.333, 0.25) | 2.4863 | 2.6232 | 2.7486 | 5.9748 | 6.0556 | 6.1916 |
| (0, 0.5, 0) | 2.4335 | 2.6589 | 2.7466 | 6.0450 | 6.2093 | 6.2408 |
| (0.167, 0, 0) | 2.4838 | 2.6032 | 2.7462 | 5.9799 | 6.1174 | 6.2361 |
| (0, 0.333, 0.5) | 2.4966 | 2.6300 | 2.7452 | 5.9515 | 6.0216 | 6.2102 |
| (0.167, 0, −0.25) | 2.4680 | 2.6292 | 2.7327 | 5.9815 | 6.0794 | 6.1325 |
| (0.167, 0, 0.5) | 2.4923 | 2.6604 | 2.7291 | 5.9103 | 5.9669 | 6.1726 |
| (0.167, 0.167, 0.5) | 2.4926 | 2.6505 | 2.7175 | 5.9103 | 6.0291 | 6.2303 |
| (0, 0, 0.5) | 2.5362 | 2.6091 | 2.6998 | 5.9114 | 5.9766 | 6.1738 |
| (0, 0.167, 0.25) | 2.5255 | 2.5984 | 2.7225 | 5.9473 | 6.0444 | 6.1432 |
| (0.167, 0.167, 0.25) | 2.5338 | 2.6481 | 2.7211 | 5.9410 | 5.9979 | 6.2514 |
| (0, 0.167, 0.5) | 2.5290 | 2.5998 | 2.7195 | 5.9410 | 5.9826 | 6.2023 |
| (0.167, 0.167, −0.25) | 2.4701 | 2.6026 | 2.7180 | 5.9882 | 6.1103 | 6.2364 |
| (0, 0.167, −0.25) | 2.4686 | 2.5838 | 2.7143 | 6.0181 | 6.0306 | 6.1712 |
| (0, 0.167, 0) | 2.4779 | 2.5857 | 2.7121 | 5.9953 | 6.1326 | 6.2188 |
| (0.167, 0.167, 0) | 2.5086 | 2.6215 | 2.7081 | 6.0105 | 6.0867 | 6.3040 |
| (0, 0, 0.25) | 2.5412 | 2.6259 | 2.6552 | 5.9581 | 6.0286 | 6.1517 |
| (0, 0, 0) | 2.5301 | 2.5820 | 2.6485 | 5.9927 | 6.1037 | 6.2260 |

BoltzTraP2 returned 2.9612 eV for the valence band's top and 5.6778 eV for the conduction band's bottom. Their difference is a gap of 2.717 eV, against 2.753 eV in the run that relaxed the cell, which had rVV10 and other settings. A semilocal gap is too narrow, and a hybrid functional widens it by mixing in exact exchange. In separate runs in our DFT code, the dielectric-dependent hybrid of r²SCAN made this state's gap 1.389 eV wider than r²SCAN did, so for transport the two sides were moved that much further apart. That matters only for carriers that heat excites across it, and leaves the masses as they are.

A series can swing between its points, so 36 further k-points beside the edges were calculated and kept out of the fit:

| k | V1 calculated | V1 fitted | C1 calculated | C1 fitted |
| --- | --- | --- | --- | --- |
| (0.322, 0.493, −0.493) | 2.9120 | 2.9120 | 5.7313 | 5.7312 |
| (0.325, −0.481, 0.461) | 2.9181 | 2.9181 | 5.7201 | 5.7203 |
| (0.365, 0.453, 0.476) | 2.9225 | 2.9226 | 5.7179 | 5.7179 |
| (0.392, −0.462, 0.398) | 2.9333 | 2.9334 | 5.6928 | 5.6930 |
| (0.322, −0.341, 0.007) | 2.9481 | 2.9485 | 5.8833 | 5.8833 |
| (0.325, −0.315, −0.039) | 2.9468 | 2.9476 | 5.9034 | 5.9015 |
| (0.365, −0.38, −0.024) | 2.9573 | 2.9560 | 5.8650 | 5.8632 |
| (0.392, −0.295, −0.102) | 2.9483 | 2.9479 | 5.8816 | 5.8800 |
| (0.322, −0.341, −0.243) | 2.9369 | 2.9372 | 5.8865 | 5.8853 |
| (0.325, −0.315, −0.289) | 2.9301 | 2.9304 | 5.8689 | 5.8709 |
| (0.365, −0.38, −0.274) | 2.9439 | 2.9433 | 5.8206 | 5.8236 |
| (0.392, −0.295, −0.352) | 2.9304 | 2.9304 | 5.8228 | 5.8239 |
| (0.488, 0.326, 0.257) | 2.9437 | 2.9440 | 5.8145 | 5.8139 |
| (0.491, 0.352, 0.211) | 2.9500 | 2.9498 | 5.8125 | 5.8117 |
| (−0.468, 0.286, 0.226) | 2.9407 | 2.9411 | 5.8561 | 5.8521 |
| (−0.441, 0.371, 0.148) | 2.9598 | 2.9586 | 5.8379 | 5.8350 |
| (0.488, 0.326, −0.493) | 2.9152 | 2.9152 | 5.7493 | 5.7493 |
| (0.491, 0.352, 0.461) | 2.9287 | 2.9287 | 5.7379 | 5.7376 |
| (−0.468, 0.286, 0.476) | 2.9104 | 2.9104 | 5.7786 | 5.7783 |
| (−0.441, 0.371, 0.398) | 2.9392 | 2.9392 | 5.7424 | 5.7420 |
| (0.488, 0.326, −0.243) | 2.8869 | 2.8872 | 5.7544 | 5.7540 |
| (0.491, 0.352, −0.289) | 2.8993 | 2.8992 | 5.7343 | 5.7345 |
| (−0.468, 0.286, −0.274) | 2.8764 | 2.8762 | 5.7526 | 5.7522 |
| (−0.441, 0.371, −0.352) | 2.9153 | 2.9152 | 5.7046 | 5.7046 |
| (0.488, 0.493, 0.007) | 2.9609 | 2.9609 | 5.8124 | 5.8123 |
| (0.491, −0.481, −0.039) | 2.9613 | 2.9611 | 5.8117 | 5.8112 |
| (−0.468, 0.453, −0.024) | 2.9595 | 2.9590 | 5.8098 | 5.8101 |
| (−0.441, −0.462, −0.102) | 2.9557 | 2.9554 | 5.8047 | 5.8030 |
| (0.488, 0.493, 0.257) | 2.9500 | 2.9500 | 5.7298 | 5.7299 |
| (0.491, −0.481, 0.211) | 2.9487 | 2.9485 | 5.7438 | 5.7440 |
| (−0.468, 0.453, 0.226) | 2.9555 | 2.9550 | 5.7648 | 5.7661 |
| (−0.441, −0.462, 0.148) | 2.9389 | 2.9387 | 5.7860 | 5.7853 |
| (0.488, 0.493, −0.493) | 2.9376 | 2.9376 | 5.6782 | 5.6783 |
| (0.491, −0.481, 0.461) | 2.9371 | 2.9371 | 5.6787 | 5.6787 |
| (−0.468, 0.453, 0.476) | 2.9371 | 2.9371 | 5.6856 | 5.6855 |
| (−0.441, −0.462, 0.398) | 2.9296 | 2.9295 | 5.7012 | 5.7012 |

Over all the bands, weighted by how near each level is to its edge, the root mean square miss is 1.0 meV. The series doesn't overshoot the calculated edges.

### Valleys and band edges

A valley is a minimum of a band's distance from the gap. Minima with a barrier of under 15 meV between them count as one valley, which is placed at a point of symmetry if it holds one, and its depth is that of its lowest point. These lie within 0.3 eV of their edge. Copies are those that symmetry makes, less any that are joined in that way, and more copies or bands hold more carriers at the same energy.

| Carriers | k | Depth (eV) | Copies | Bands |
| --- | --- | --- | --- | --- |
| holes | (0.5, 0.5, 0) | 0.000 | 1 | 1 |
| holes | (0.5, 0, 0) | 0.251 | 1 | 1 |
| electrons | (0.5, 0.5, 0.5) | 0.000 | 1 | 1 |
| electrons | (0.146, −0.021, 0.417) | 0.271 | 2 | 1 |
| electrons | (0.479, 0.333, 0.25) | 0.289 | 2 | 1 |

The highest valence band is 0.31 eV wide among the calculated points, and the lowest conduction band 0.38 eV.

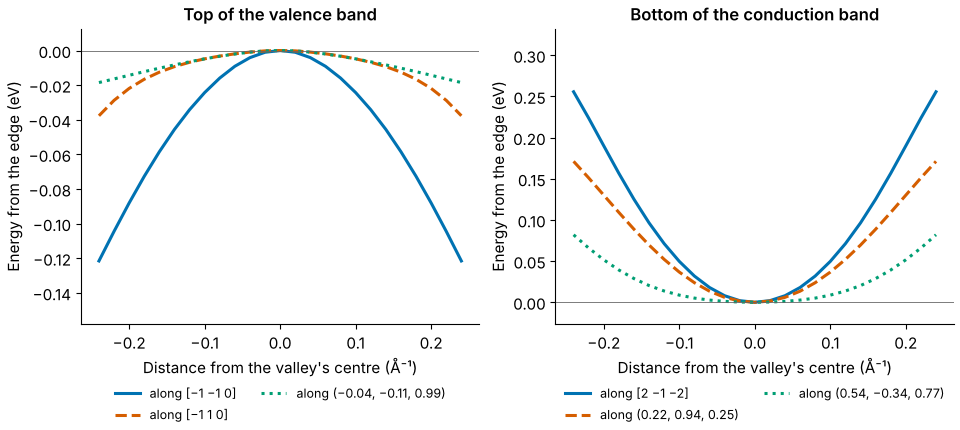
The interpolated bands of Mg5Sb4S2O9 (S1) near each edge, in r²SCAN, along the three principal axes of that side's conductivity. Thick lines are the band at the edge, and thin ones any of the next three that come into view. The two panels have their own scales.

The band at the holes' edge, in eV from that edge, through k = (0.5, 0.5, 0):

| Distance (Å⁻¹) | Along [−1 −1 0] | Along [−1 1 0] | Along (−0.04, −0.11, 0.99) |
| --- | --- | --- | --- |
| −0.24 | −0.1216 | −0.0377 | −0.0185 |
| −0.22 | −0.1045 | −0.0288 | −0.0164 |
| −0.20 | −0.0881 | −0.0219 | −0.0143 |
| −0.18 | −0.0727 | −0.0166 | −0.0122 |
| −0.16 | −0.0585 | −0.0125 | −0.0102 |
| −0.14 | −0.0456 | −0.0093 | −0.0083 |
| −0.12 | −0.0342 | −0.0068 | −0.0065 |
| −0.10 | −0.0243 | −0.0048 | −0.0048 |
| −0.08 | −0.0159 | −0.0032 | −0.0033 |
| −0.06 | −0.0091 | −0.0019 | −0.0020 |
| −0.04 | −0.0041 | −0.0009 | −0.0009 |
| −0.02 | −0.0010 | −0.0002 | −0.0002 |
| 0.00 | 0.0000 | 0.0000 | 0.0000 |
| 0.02 | −0.0010 | −0.0002 | −0.0002 |
| 0.04 | −0.0041 | −0.0009 | −0.0009 |
| 0.06 | −0.0091 | −0.0019 | −0.0020 |
| 0.08 | −0.0159 | −0.0032 | −0.0033 |
| 0.10 | −0.0243 | −0.0048 | −0.0048 |
| 0.12 | −0.0342 | −0.0068 | −0.0065 |
| 0.14 | −0.0456 | −0.0093 | −0.0083 |
| 0.16 | −0.0585 | −0.0125 | −0.0102 |
| 0.18 | −0.0727 | −0.0166 | −0.0122 |
| 0.20 | −0.0881 | −0.0219 | −0.0143 |
| 0.22 | −0.1045 | −0.0288 | −0.0164 |
| 0.24 | −0.1216 | −0.0377 | −0.0185 |

Its rise is its mean move away from the gap at ±0.04 Å⁻¹, and a parabola has m/mₑ = 3.81 eV Å² × k² over that rise. These masses are the fitted series' at this one point, and the next section's average over all the warm carriers. A rise that is smaller than the fit's miss of 1.0 meV gives only a rough one.

| Along | Rise (meV) | Mass (mₑ) |
| --- | --- | --- |
| [−1 −1 0] | 4.10 | 1.5 |
| [−1 1 0] | 0.90 | 6.8 |
| (−0.04, −0.11, 0.99) | 0.90 | 6.8 |

The band at the electrons' edge, in eV from that edge, through k = (0.5, 0.5, 0.5):

| Distance (Å⁻¹) | Along [2 −1 −2] | Along (0.22, 0.94, 0.25) | Along (0.54, −0.34, 0.77) |
| --- | --- | --- | --- |
| −0.24 | 0.2556 | 0.1711 | 0.0819 |
| −0.22 | 0.2236 | 0.1510 | 0.0658 |
| −0.20 | 0.1899 | 0.1300 | 0.0515 |
| −0.18 | 0.1565 | 0.1090 | 0.0391 |
| −0.16 | 0.1250 | 0.0886 | 0.0287 |
| −0.14 | 0.0963 | 0.0694 | 0.0202 |
| −0.12 | 0.0711 | 0.0520 | 0.0136 |
| −0.10 | 0.0496 | 0.0366 | 0.0086 |
| −0.08 | 0.0318 | 0.0237 | 0.0050 |
| −0.06 | 0.0179 | 0.0134 | 0.0026 |
| −0.04 | 0.0079 | 0.0059 | 0.0010 |
| −0.02 | 0.0019 | 0.0014 | 0.0002 |
| 0.00 | −0.0001 | −0.0001 | −0.0001 |
| 0.02 | 0.0019 | 0.0014 | 0.0002 |
| 0.04 | 0.0079 | 0.0059 | 0.0010 |
| 0.06 | 0.0179 | 0.0134 | 0.0026 |
| 0.08 | 0.0318 | 0.0237 | 0.0050 |
| 0.10 | 0.0496 | 0.0366 | 0.0086 |
| 0.12 | 0.0711 | 0.0520 | 0.0136 |
| 0.14 | 0.0963 | 0.0694 | 0.0202 |
| 0.16 | 0.1250 | 0.0886 | 0.0287 |
| 0.18 | 0.1565 | 0.1090 | 0.0391 |
| 0.20 | 0.1899 | 0.1300 | 0.0515 |
| 0.22 | 0.2236 | 0.1510 | 0.0658 |
| 0.24 | 0.2556 | 0.1711 | 0.0819 |

Its rises and masses are found in the same way.

| Along | Rise (meV) | Mass (mₑ) |
| --- | --- | --- |
| [2 −1 −2] | 8.00 | 0.76 |
| (0.22, 0.94, 0.25) | 6.00 | 1.0 |
| (0.54, −0.34, 0.77) | 1.10 | 5.5 |

### Effective masses

The mass that counts for conduction averages over every valley and band that the carriers occupy. With one time τ between collisions, σ = ne²τ/m, so the calculated σ/τ and n give the tensor 1/m without any knowledge of τ.

For holes at 300 K, BoltzTraP2 returned these densities and conductivities, with σ/τ in 10¹⁶ S/(m s):

| Fermi level into the band (eV) | Holes per cm³ | xx | xy | xz | yy | yz | zz |
| --- | --- | --- | --- | --- | --- | --- | --- |
| −0.260 | 1.01×10¹⁶ | 0.0107 | 0.0037 | 0.0007 | 0.0123 | 0.0012 | 0.0027 |
| −0.240 | 2.20×10¹⁶ | 0.0231 | 0.0081 | 0.0015 | 0.0266 | 0.0026 | 0.0059 |
| −0.220 | 4.76×10¹⁶ | 0.0501 | 0.0175 | 0.0033 | 0.0577 | 0.0056 | 0.0128 |
| −0.200 | 1.03×10¹⁷ | 0.1085 | 0.0379 | 0.0073 | 0.1250 | 0.0121 | 0.0278 |
| −0.180 | 2.24×10¹⁷ | 0.2352 | 0.0821 | 0.0157 | 0.2710 | 0.0263 | 0.0601 |
| −0.160 | 4.85×10¹⁷ | 0.5096 | 0.1780 | 0.0341 | 0.5871 | 0.0568 | 0.1303 |
| −0.140 | 1.05×10¹⁸ | 1.1037 | 0.3853 | 0.0738 | 1.2713 | 0.1230 | 0.2820 |
| −0.120 | 2.27×10¹⁸ | 2.3877 | 0.8329 | 0.1594 | 2.7494 | 0.2654 | 0.6092 |
| −0.100 | 4.90×10¹⁸ | 5.1537 | 1.7952 | 0.3432 | 5.9301 | 0.5698 | 1.3117 |
| −0.080 | 1.05×10¹⁹ | 11.0702 | 3.8441 | 0.7335 | 12.7181 | 1.2102 | 2.8024 |
| −0.060 | 2.23×10¹⁹ | 23.5396 | 8.1208 | 1.5431 | 26.9563 | 2.5129 | 5.8920 |
| −0.040 | 4.62×10¹⁹ | 49.0538 | 16.6999 | 3.1466 | 55.8048 | 4.9886 | 11.9982 |
| −0.020 | 9.20×10¹⁹ | 98.4744 | 32.6869 | 6.0591 | 110.6250 | 9.1219 | 23.0428 |

Between those rows, the 1.0×10¹⁷ holes per cm³ of a net doping of 10¹⁷ have this σ/τ, in the same unit:

```
    0.105124     0.036715     0.007031
    0.036715     0.121119     0.011735
    0.007031     0.011735     0.026879
```

Dividing by ne²/mₑ = 0.2818, also in that unit, gives 1/m in 1/mₑ:

```
    0.37305     0.13029     0.02495
    0.13029     0.42981     0.04164
    0.02495     0.04164     0.09538
```

Its principal masses are 1.9 along [1 1 0], 3.7 along [1 −1 0] and 11 along (−0.04, −0.11, 0.99). The conductivity mass of grains side by side is their harmonic mean, 3.34 mₑ. The Fermi level lies 0.201 eV from the edge, inside the gap, where one parabolic band of free electrons would hold 1.06×10¹⁶ per cm³. The density-of-states mass is therefore (1.00×10¹⁷/1.06×10¹⁶)^(2/3) = 4.46 mₑ.

With four different tenths of the k-points left out of the fit, though never the two at the edges, the conductivity mass is 3.336, 3.326, 3.344 and 3.318. Its largest change, 0.021 mₑ, is taken as the error from the sampling.

For electrons at 300 K, BoltzTraP2 returned these densities and conductivities, with σ/τ in 10¹⁶ S/(m s):

| Fermi level into the band (eV) | Electrons per cm³ | xx | xy | xz | yy | yz | zz |
| --- | --- | --- | --- | --- | --- | --- | --- |
| −0.210 | 1.44×10¹⁶ | 0.0349 | 0.0026 | −0.0135 | 0.0290 | 0.0047 | 0.0253 |
| −0.190 | 3.12×10¹⁶ | 0.0756 | 0.0057 | −0.0292 | 0.0628 | 0.0101 | 0.0549 |
| −0.170 | 6.76×10¹⁶ | 0.1639 | 0.0124 | −0.0632 | 0.1361 | 0.0219 | 0.1190 |
| −0.150 | 1.47×10¹⁷ | 0.3551 | 0.0269 | −0.1369 | 0.2948 | 0.0475 | 0.2578 |
| −0.130 | 3.17×10¹⁷ | 0.7687 | 0.0582 | −0.2962 | 0.6381 | 0.1028 | 0.5580 |
| −0.110 | 6.86×10¹⁷ | 1.6617 | 0.1257 | −0.6399 | 1.3788 | 0.2223 | 1.2062 |
| −0.090 | 1.48×10¹⁸ | 3.5808 | 0.2705 | −1.3769 | 2.9688 | 0.4786 | 2.5986 |
| −0.070 | 3.17×10¹⁸ | 7.6650 | 0.5774 | −2.9389 | 6.3444 | 1.0229 | 5.5603 |
| −0.050 | 6.69×10¹⁸ | 16.1865 | 1.2122 | −6.1685 | 13.3509 | 2.1532 | 11.7309 |
| −0.030 | 1.38×10¹⁹ | 33.3002 | 2.4644 | −12.5342 | 27.2728 | 4.4012 | 24.0851 |
| −0.010 | 2.72×10¹⁹ | 65.4822 | 4.7396 | −24.0687 | 52.9069 | 8.5469 | 47.1555 |
| +0.010 | 5.04×10¹⁹ | 120.4950 | 8.3951 | −42.4601 | 95.0532 | 15.3743 | 85.9930 |
| +0.030 | 8.65×10¹⁹ | 204.7410 | 13.4427 | −67.3479 | 155.4440 | 25.1295 | 143.6270 |

Between those rows, the 1.0×10¹⁷ electrons per cm³ of a net doping of 10¹⁷ have this σ/τ, in the same unit:

```
    0.2423     0.0183    -0.0934
    0.0183     0.2012     0.0324
   -0.0934     0.0324     0.1759
```

Dividing by ne²/mₑ = 0.2818, also in that unit, gives 1/m in 1/mₑ:

```
    0.860     0.065    -0.331
    0.065     0.714     0.115
   -0.331     0.115     0.624
```

Its principal masses are 0.91 along [2 −1 −2], 1.3 along (0.22, 0.94, 0.25) and 2.9 along (0.54, −0.33, 0.77). The conductivity mass of grains side by side is their harmonic mean, 1.36 mₑ. The Fermi level lies 0.160 eV from the edge, inside the gap, where one parabolic band of free electrons would hold 5.17×10¹⁶ per cm³. The density-of-states mass is therefore (1.00×10¹⁷/5.17×10¹⁶)^(2/3) = 1.55 mₑ.

With four different tenths of the k-points left out of the fit, though never the two at the edges, the conductivity mass is 1.359, 1.359, 1.365 and 1.364. Its largest change, 0.0060 mₑ, is taken as the error from the sampling. BoltzTraP2's four fits and sums, for both carriers, took 13 s on 4 CPUs (AMD EPYC).

Hotter carriers reach further from the edge, where a band is no longer a parabola and other valleys begin:

| Carriers | T (K) | Lightest | Middle | Heaviest | Conductivity mass | Density-of-states mass |
| --- | --- | --- | --- | --- | --- | --- |
| holes | 300 | 1.85 | 3.73 | 11.1 | 3.34 | 4.46 |
| holes | 600 | 2.22 | 3.65 | 17.8 | 3.85 | 3.79 |
| holes | 900 | 2.88 | 4.35 | 25.8 | 4.87 | 3.46 |
| electrons | 300 | 0.914 | 1.32 | 2.91 | 1.36 | 1.55 |
| electrons | 600 | 1.27 | 2.05 | 2.89 | 1.85 | 1.74 |
| electrons | 900 | 1.79 | 3.00 | 3.80 | 2.60 | 1.95 |

### Polarons

A carrier in a polar crystal polarises the ions round it, and drags that cloud along. The coupling comes from the gap between the electronic permittivity ε∞ and the static one ε₀, which were calculated with the infrared response:

```
    4.322     0.011     0.110
    0.011     4.174    -0.236
    0.110    -0.236     4.073
```

```
   10.148     0.025     0.649
    0.025    10.890    -1.192
    0.649    -1.192     9.108
```

For long waves along x, y and z the longitudinal modes are the zeros of ε(ω), and each contributes a part of 1/ε∞ − 1/ε₀, here divided by three for the mean over the directions. The strongest are:

| Wave along | Energy (meV) | Frequency (THz) | Part of 1/ε∞ − 1/ε₀ |
| --- | --- | --- | --- |
| y | 92.9 | 22.46 | 0.0083 |
| z | 91.7 | 22.18 | 0.0070 |
| x | 71.1 | 17.20 | 0.0062 |
| z | 61.0 | 14.75 | 0.0046 |
| z | 75.1 | 18.17 | 0.0041 |
| y | 61.6 | 14.88 | 0.0035 |
| y | 38.2 | 9.23 | 0.0034 |
| x | 88.9 | 21.50 | 0.0032 |
| z | 69.7 | 16.85 | 0.0031 |
| z | 90.9 | 21.99 | 0.0030 |
| x | 60.3 | 14.58 | 0.0030 |
| y | 90.0 | 21.77 | 0.0030 |
| x | 85.8 | 20.75 | 0.0028 |
| x | 84.7 | 20.47 | 0.0026 |
| y | 74.6 | 18.04 | 0.0026 |
| y | 80.9 | 19.55 | 0.0026 |
| y | 64.1 | 15.51 | 0.0026 |
| y | 70.2 | 16.98 | 0.0025 |
| x | 8.9 | 2.16 | 0.0022 |
| z | 84.1 | 20.34 | 0.0021 |
| y | 26.2 | 6.33 | 0.0020 |
| y | 33.8 | 8.16 | 0.0019 |
| x | 30.4 | 7.35 | 0.0019 |
| x | 41.0 | 9.92 | 0.0019 |
| x | 42.5 | 10.28 | 0.0019 |
| z | 29.2 | 7.07 | 0.0017 |
| x | 48.2 | 11.66 | 0.0017 |
| x | 67.4 | 16.29 | 0.0017 |
| y | 65.1 | 15.74 | 0.0015 |
| y | 15.2 | 3.67 | 0.0015 |

All of them add up to 0.1388. They are replaced by the one phonon that a slow carrier would absorb as often, which is 41.9 meV at 300 K.

For holes, with their conductivity mass at 300 K, Fröhlich's coupling is α = (1/ε∞ − 1/ε₀) √(m Ry/ħω) = 0.1388 × √(3.34 × 13.606/0.0419) = 4.57. Feynman's model ties the carrier by a spring to a second particle that stands for the cloud, and chooses its two frequencies v and w, in units of ω, to make the energy least. At 0 K they are 3.85 and 2.24, which binds the polaron by 206 meV. At 300 K the free energy is least for 6.76 and 3.27. The length √(ħ/mω) is 7.4 Å, so the radius is 7.4 × √(3v/(2(v² − w²))) = 4.0 Å. That is under 5 Å, no more than a few bonds, so the continuum fails: its binding isn't to be believed, and its mass and mobility aren't given. Such a carrier is likely to trap itself on one site and move by hopping.

For electrons, with their conductivity mass at 300 K, Fröhlich's coupling is α = (1/ε∞ − 1/ε₀) √(m Ry/ħω) = 0.1388 × √(1.36 × 13.606/0.0419) = 2.92. Feynman's model ties the carrier by a spring to a second particle that stands for the cloud, and chooses its two frequencies v and w, in units of ω, to make the energy least. At 0 K they are 3.41 and 2.57, which binds the polaron by 128 meV. At 300 K the free energy is least for 5.65 and 3.76. The length √(ħ/mω) is 11.5 Å, so the radius is 11.5 × √(3v/(2(v² − w²))) = 8.0 Å. That is only a few atoms, so the continuum is marginal. The mass rises by a factor of about (v/w)² = 2.25, and Hellwarth and Biaggio's formula gives a mobility of 5.0 cm²/(V s).

| Carriers | T (K) | Phonon (meV) | α | v | w | Radius (Å) | Mobility (cm²/(V s)) |
| --- | --- | --- | --- | --- | --- | --- | --- |
| holes | 300 | 41.9 | 4.57 | 6.76 | 3.27 | 4.0 | none |
| holes | 600 | 44.5 | 4.43 | 10.42 | 6.26 | 3.4 | none |
| holes | 900 | 44.8 | 4.42 | 14.39 | 9.59 | 3.1 | none |
| electrons | 300 | 41.9 | 2.92 | 5.65 | 3.76 | 8.0 | 5.0 |
| electrons | 600 | 44.5 | 2.83 | 9.26 | 6.87 | 6.7 | 3.0 |
| electrons | 900 | 44.8 | 2.82 | 13.12 | 10.29 | 6.1 | 2.4 |

The model takes one round, parabolic band, with its mass at 300 K in every row, and one phonon, and leaves out the short-range pull of the lattice, which can trap a carrier even where the radius is large. Unlike the Boltzmann solver below, it allows for a collision that only deflects a carrier slightly, and doesn't follow hot carriers into other parts of the bands.

### Deformation potentials

A sound wave scatters a carrier by moving its level. So the cell was stretched and sheared by 1% in each of the six ways, which takes 6 distinct runs, and every level was followed on a 3×3×3 mesh, without spin–orbit coupling. The atoms shift with each strain, as they would in a sound wave, by the linear response of the potential PET-MAD, at most 0.025 Å here. Without rVV10 the cell isn't quite at rest, so a strain can lower the energy. A periodic cell has no vacuum to measure from, so levels are measured from the mean electrostatic potential at the atoms' cores. The table has the highest valence and lowest conduction levels on that mesh.

For the unstrained cell VASP printed:

```
       N       E                     dE             d eps       ncg     rms          rms(c)
DAV:   1    -0.469652759464E+03   -0.46965E+03   -0.24733E+01  9248   0.652E+01    0.976E+00
DAV:   2    -0.466588800393E+03    0.30640E+01   -0.56944E+00  8752   0.379E+01    0.291E+00
DAV:   3    -0.466664246971E+03   -0.75447E-01   -0.25291E+00  9288   0.927E+00    0.225E+00
DAV:   4    -0.466609663983E+03    0.54583E-01   -0.36501E-01  9144   0.661E+00    0.871E-01
DAV:   5    -0.466587563969E+03    0.22100E-01   -0.10275E-01  9464   0.295E+00    0.406E-01
DAV:   6    -0.466588786489E+03   -0.12225E-02   -0.16909E-02  9184   0.110E+00    0.226E-01
DAV:   7    -0.466588668500E+03    0.11799E-03   -0.74677E-03  8856   0.626E-01    0.999E-02
DAV:   8    -0.466588481547E+03    0.18695E-03   -0.54660E-04  5952   0.277E-01    0.542E-02
DAV:   9    -0.466588524908E+03   -0.43361E-04   -0.49616E-04  4976   0.233E-01    0.273E-02
DAV:  10    -0.466588530909E+03   -0.60011E-05   -0.73550E-05  3312   0.172E-01
   1 F= -.46658853E+03 E0= -.46658853E+03  d E =-.789284E-28
```

Its potentials at the cores, in eV, are O −119.7983, O −119.8245, O −119.7955, O −120.1406, O −119.8069, O −120.2411, O −119.5930, O −119.9032, O −120.0061, O −119.9030, O −120.0070, O −120.2416, O −119.5938, O −119.7982, O −120.1403, O −119.8057, O −119.8245, O −119.7959, Mg −39.1872, Mg −39.3050, Mg −39.7759, Mg −39.1568, Mg −39.2059, Mg −39.5239, Mg −39.1567, Mg −39.2058, Mg −39.3049, Mg −39.7759, S −139.8423, S −140.3604, S −139.8424, S −140.3605, Sb −88.8535, Sb −88.7402, Sb −89.1029, Sb −89.0000, Sb −88.7393, Sb −88.8542, Sb −89.0001 and Sb −89.1029. A shift in the table is the change in a level less the change in their mean.

| Strain | Energy change (meV) | Core potential (eV) | Valence top (eV) | Conduction bottom (eV) | Top's shift (meV) | Bottom's shift (meV) |
| --- | --- | --- | --- | --- | --- | --- |
| none | 0.0 | −95.5904 | 2.9495 | 5.7381 | 0.0 | 0.0 |
| +xx | −7.6 | −95.6816 | 2.8518 | 5.6549 | −6.5 | +8.0 |
| +yy | −22.5 | −95.6766 | 2.8594 | 5.6665 | −3.9 | +14.6 |
| +zz | −15.1 | −95.6794 | 2.8528 | 5.6627 | −7.7 | +13.6 |
| +yz | 5.0 | −95.5906 | 2.9450 | 5.7278 | −4.3 | −10.1 |
| +xz | 8.1 | −95.5901 | 2.9354 | 5.7301 | −14.4 | −8.3 |
| +xy | 7.6 | −95.5901 | 2.9568 | 5.7357 | +7.0 | −2.7 |

A deformation potential is the size of a level's shift over the strain. AMSET takes each level's own. To sum them up, each level counts by exp(−ΔE/30 meV), where ΔE is its distance from the edge. These levels have 100% of the weight at the holes' edge, with their potentials in eV:

| Level | k | ΔE (meV) | Weight | xx | yy | zz | yz | xz | xy |
| --- | --- | --- | --- | --- | --- | --- | --- | --- | --- |
| V1 | (0.333, −0.333, 0) | 0 | 0.244 | 0.65 | 0.39 | 0.77 | 0.43 | 1.44 | 0.70 |
| V1 | (−0.333, 0.333, 0) | 0 | 0.244 | 0.65 | 0.39 | 0.77 | 0.43 | 1.44 | 0.70 |
| V1 | (0.333, −0.333, −0.333) | 21 | 0.121 | 0.49 | 0.24 | 0.80 | 0.30 | 1.42 | 0.83 |
| V1 | (−0.333, 0.333, 0.333) | 21 | 0.121 | 0.49 | 0.24 | 0.80 | 0.30 | 1.42 | 0.83 |
| V1 | (0.333, −0.333, 0.333) | 38 | 0.068 | 0.76 | 0.23 | 0.62 | 0.45 | 1.36 | 0.76 |
| V1 | (−0.333, 0.333, −0.333) | 38 | 0.068 | 0.76 | 0.23 | 0.62 | 0.45 | 1.36 | 0.76 |
| V1 | (0.333, 0.333, 0.333) | 57 | 0.037 | 0.64 | 0.11 | 1.04 | 0.36 | 1.68 | 0.80 |
| V1 | (−0.333, −0.333, −0.333) | 57 | 0.037 | 0.64 | 0.11 | 1.04 | 0.36 | 1.68 | 0.80 |
| V1 | (0.333, 0.333, −0.333) | 85 | 0.014 | 0.45 | 0.59 | 1.14 | 0.04 | 1.94 | 0.94 |
| V1 | (−0.333, −0.333, 0.333) | 85 | 0.014 | 0.45 | 0.59 | 1.14 | 0.04 | 1.94 | 0.94 |
| V1 | (0.333, 0.333, 0) | 90 | 0.012 | 0.74 | 0.16 | 0.97 | 0.28 | 1.66 | 0.90 |
| V1 | (−0.333, −0.333, 0) | 90 | 0.012 | 0.74 | 0.16 | 0.97 | 0.28 | 1.66 | 0.90 |
| V1 | (0.333, 0, −0.333) | 151 | 0.002 | 0.72 | 0.53 | 0.36 | 0.24 | 0.74 | 1.10 |
| V1 | (−0.333, 0, 0.333) | 151 | 0.002 | 0.72 | 0.53 | 0.36 | 0.24 | 0.74 | 1.10 |
| V1 | (0.333, 0, 0) | 154 | 0.001 | 0.62 | 0.29 | 0.03 | 0.01 | 0.63 | 1.23 |
| V1 | (−0.333, 0, 0) | 154 | 0.001 | 0.62 | 0.29 | 0.03 | 0.01 | 0.63 | 1.23 |

The mean over all the levels is:

```
    0.62     0.77     1.46
    0.77     0.31     0.38
    1.46     0.38     0.79
```

These levels have 100% of the weight at the electrons' edge, with their potentials in eV:

| Level | k | ΔE (meV) | Weight | xx | yy | zz | yz | xz | xy |
| --- | --- | --- | --- | --- | --- | --- | --- | --- | --- |
| C1 | (0.333, −0.333, 0.333) | 0 | 0.410 | 0.80 | 1.46 | 1.36 | 1.01 | 0.83 | 0.27 |
| C1 | (−0.333, 0.333, −0.333) | 0 | 0.410 | 0.80 | 1.46 | 1.36 | 1.01 | 0.83 | 0.27 |
| C1 | (0.333, 0.333, 0.333) | 75 | 0.033 | 0.82 | 1.34 | 1.28 | 1.10 | 0.88 | 0.91 |
| C1 | (−0.333, −0.333, −0.333) | 75 | 0.033 | 0.82 | 1.34 | 1.28 | 1.10 | 0.88 | 0.91 |
| C1 | (0.333, −0.333, −0.333) | 89 | 0.021 | 0.46 | 1.21 | 1.50 | 1.22 | 0.78 | 0.46 |
| C1 | (−0.333, 0.333, 0.333) | 89 | 0.021 | 0.46 | 1.21 | 1.50 | 1.22 | 0.78 | 0.46 |
| C1 | (0.333, 0.333, −0.333) | 96 | 0.016 | 0.60 | 1.42 | 1.30 | 1.23 | 0.63 | 0.10 |
| C1 | (−0.333, −0.333, 0.333) | 96 | 0.016 | 0.60 | 1.42 | 1.30 | 1.23 | 0.63 | 0.10 |
| C1 | (0.333, 0, 0.333) | 111 | 0.010 | 1.23 | 1.26 | 2.59 | 0.31 | 0.44 | 1.56 |
| C1 | (−0.333, 0, −0.333) | 111 | 0.010 | 1.23 | 1.26 | 2.59 | 0.31 | 0.44 | 1.56 |
| C1 | (0.333, −0.333, 0) | 140 | 0.004 | 0.88 | 1.62 | 1.11 | 0.65 | 0.66 | 2.59 |
| C1 | (−0.333, 0.333, 0) | 140 | 0.004 | 0.88 | 1.62 | 1.11 | 0.65 | 0.66 | 2.59 |
| C1 | (0.333, 0.333, 0) | 146 | 0.003 | 0.85 | 1.21 | 1.39 | 0.43 | 0.52 | 2.33 |
| C1 | (−0.333, −0.333, 0) | 146 | 0.003 | 0.85 | 1.21 | 1.39 | 0.43 | 0.52 | 2.33 |

The mean over all the levels is:

```
    0.80     0.38     0.81
    0.38     1.44     1.01
    0.81     1.01     1.38
```

### Mobility from the Boltzmann equation

AMSET 0.6.0 sums each state's rate of scattering into all the others, weighted by the overlaps of their orbitals (from the strained runs' mesh, without spin–orbit coupling), and then solves the Boltzmann equation with each state's own time. It counts polar optical phonons, from the permittivities and the one effective phonon above; sound waves, from the deformation potentials and the elastic constants; and ionised dopants, screened by the carriers. The carriers aren't allowed to screen the phonons' fields. To shorten its table of energies, AMSET is given a gap of 25 kT at most, which shows in the Fermi levels that it prints and lets heat excite too many carriers. That can spoil the conductivity and the Seebeck coefficient of the lightest doping, of which only the mobility is used. The elastic constants from the calculation of the elasticity, in GPa, were:

```
  118.0    16.0    33.2    -4.6    -3.9     0.3
   16.0    46.7    19.1    -1.7     1.5     3.0
   33.2    19.1    96.0    -5.4    -9.5    -0.1
   -4.6    -1.7    -5.4    22.1     1.4    -1.0
   -3.9     1.5    -9.5     1.4    36.7    -5.8
    0.3     3.0    -0.1    -1.0    -5.8    25.5
```

For electrons at 300 K the rates were summed on a 19×17×13 mesh. Its first doping is so light that it stands for the pure crystal, and a negative one means electrons. AMSET printed:

```
DOS parameters:
  ├── emin: -0.31 eV
  ├── emax: 1.33 eV
  ├── dos weight: 2
  └── n points: 381
Generating tetrahedral DOS:
  └── time: 0.3013 s
Intrinsic DOS Fermi level: 0.3231 eV
Calculated Fermi levels:
  conc [cm⁻³]    temp [K]    E_fermi [eV]
-------------  ----------  --------------
    -1.00e+15         300          0.3718
    -3.00e+17         300          0.5161
    -1.00e+18         300          0.5474
    -3.00e+18         300          0.5761
    -1.00e+19         300          0.6085
    -3.00e+19         300          0.6405
    -1.00e+20         300          0.6831
    -3.00e+20         300          0.7377
    -1.00e+21         300          0.8257
Calculated Fermi–Dirac cut-offs:
  ├── min: -0.147 eV
  └── max: 1.076 eV
Scattering mechanisms to be calculated: ADP, IMP, POP
Initializing deformation potential interpolator
Inverse screening length (β) and impurity concentration (Nᵢᵢ):
  conc [cm⁻³]    temp [K]    β² [a₀⁻²]    Nᵢᵢ [cm⁻³]
-------------  ----------  -----------  ------------
    -1.00e+15         300     2.46e-07      1.00e+15
    -3.00e+17         300     5.84e-05      3.00e+17
    -1.00e+18         300     1.94e-04      1.00e+18
    -3.00e+18         300     5.73e-04      3.00e+18
    -1.00e+19         300     1.82e-03      1.00e+19
    -3.00e+19         300     4.87e-03      3.00e+19
    -1.00e+20         300     1.22e-02      1.00e+20
    -3.00e+20         300     2.56e-02      3.00e+20
    -1.00e+21         300     5.34e-02      1.00e+21
Initializing POP scattering
  ├── average N_po: 0.2465
  ├── ω_po: 63.66 2π THz
  └── ħω: 0.0419 eV
Forking 16 processes to calculate scattering
  └── time: 1.1069 s
Scattering information:
  └── # ir k-points: 2100
Calculating rates for spin-up band 1
  ├── # k-points within Fermi–Dirac cut-offs: 3062
  └── time: 254.4096 s
Calculating rates for spin-up band 2
  ├── # k-points within Fermi–Dirac cut-offs: 4199
  └── time: 405.9500 s
Calculating rates for spin-up band 3
  ├── # k-points within Fermi–Dirac cut-offs: 4133
  └── time: 549.8886 s
Calculating rates for spin-up band 4
  ├── # k-points within Fermi–Dirac cut-offs: 312
  └── time: 33.1957 s
Calculating rates for spin-up band 5
  ├── # k-points within Fermi–Dirac cut-offs: 0
  └── time: 0.0011 s
Calculating rates for spin-up band 6
  ├── # k-points within Fermi–Dirac cut-offs: 0
  └── time: 0.0010 s
Interpolating missing scattering rates
  └── time: 0.0785 s
Filling scattering rates [s⁻¹] outside FD cutoffs with:
  conc [cm⁻³]    temp [K]       ADP       IMP       POP
-------------  ----------  --------  --------  --------
    -1.00e+15         300  2.50e+13  2.94e+11  4.21e+14
    -3.00e+17         300  2.50e+13  5.53e+12  4.21e+14
    -1.00e+18         300  2.50e+13  1.02e+13  4.21e+14
    -3.00e+18         300  2.50e+13  1.77e+13  4.21e+14
    -1.00e+19         300  2.50e+13  3.11e+13  4.21e+14
    -3.00e+19         300  2.50e+13  4.84e+13  4.21e+14
    -1.00e+20         300  2.50e+13  7.53e+13  4.19e+14
    -3.00e+20         300  2.50e+13  1.07e+14  4.15e+14
    -1.00e+21         300  2.50e+13  1.50e+14  4.06e+14
Calculating conductivity, Seebeck, and electronic thermal conductivity
  └── time: 0.2815 s
Calculating overall mobility
  └── time: 0.2616 s
Average conductivity (σ), Seebeck (S) and mobility (μ) results:
  conc [cm⁻³]    temp [K]    σ [S/m]    S [µV/K]    μ [cm²/Vs]
-------------  ----------  ---------  ----------  ------------
    -1.00e+15         300   1.58e-01   -9.85e+02           8.5
    -3.00e+17         300   3.71e+01   -5.93e+02           7.7
    -1.00e+18         300   1.16e+02   -4.93e+02           7.3
    -3.00e+18         300   3.22e+02   -4.02e+02           6.7
    -1.00e+19         300   9.61e+02   -3.03e+02           6.0
    -3.00e+19         300   2.53e+03   -2.16e+02           5.3
    -1.00e+20         300   6.60e+03   -1.34e+02           4.1
    -3.00e+20         300   1.41e+04   -7.77e+01           2.9
    -1.00e+21         300   2.67e+04   -2.45e+01           1.7
```

Without the dopants' scattering, the mobility that it returned for the pure crystal is, in cm²/(V s):

```
    9.71     1.08    -4.13
    1.08     8.71     1.20
   -4.13     1.20     7.11
```

Its mean is 8.51, and a coarser mesh of 15×13×11 gives 8.72. Single entries are less sure, and any that symmetry forbids come from the mesh. By how much the mobility falls as each cause's rates rise, the scattering is 97% by polar optical phonons and 3% by sound waves' deformation of the bands. With a mass of 1.36 mₑ the time between collisions is τ = μm/e = 6.6 fs. The thermal speed √(3kT/m) is 1.0 Å/fs, so the free path is 6.6 Å. That is only a few atomic spacings, so band transport is doubtful here. AMSET's two meshes together took 1709 s on 16 CPUs (AMD EPYC).

| Electrons per cm³ | Fermi level into the band (eV) | μ xx | μ yy | μ zz | Mean μ | Mean without the dopants' scattering |
| --- | --- | --- | --- | --- | --- | --- |
| 3×10¹⁷ | −0.130 | 8.85 | 7.85 | 6.47 | 7.72 | 8.49 |
| 10¹⁸ | −0.099 | 8.34 | 7.37 | 6.09 | 7.27 | 8.44 |
| 3×10¹⁸ | −0.070 | 7.70 | 6.79 | 5.62 | 6.70 | 8.30 |
| 10¹⁹ | −0.038 | 6.91 | 6.04 | 5.04 | 6.00 | 7.85 |
| 3×10¹⁹ | −0.006 | 6.13 | 5.20 | 4.45 | 5.26 | 6.83 |
| 10²⁰ | +0.037 | 5.00 | 3.85 | 3.50 | 4.12 | 5.04 |
| 3×10²⁰ | +0.091 | 4.01 | 2.39 | 2.39 | 2.93 | 3.60 |
| 10²¹ | +0.179 | 2.83 | 0.787 | 1.38 | 1.67 | 2.22 |

For electrons at 600 K the rates were summed on a 15×15×11 mesh. Its first doping is so light that it stands for the pure crystal, and a negative one means electrons. AMSET printed:

```
Average conductivity (σ), Seebeck (S) and mobility (μ) results:
  conc [cm⁻³]    temp [K]    σ [S/m]    S [µV/K]    μ [cm²/Vs]
-------------  ----------  ---------  ----------  ------------
    -1.00e+15         600   5.42e-02   -8.45e+02           1.8
    -3.00e+17         600   8.33e+00   -7.05e+02           1.7
    -1.00e+18         600   2.73e+01   -6.03e+02           1.7
    -3.00e+18         600   7.98e+01   -5.10e+02           1.7
    -1.00e+19         600   2.55e+02   -4.08e+02           1.6
    -3.00e+19         600   7.20e+02   -3.16e+02           1.5
    -1.00e+20         600   2.15e+03   -2.18e+02           1.3
    -3.00e+20         600   5.24e+03   -1.35e+02           1.1
    -1.00e+21         600   1.10e+04   -5.38e+01           0.7
```

Without the dopants' scattering, the mobility that it returned for the pure crystal is, in cm²/(V s):

```
    2.32     0.16    -0.57
    0.16     1.51     0.16
   -0.57     0.16     1.50
```

Its mean is 1.78, and a coarser mesh of 11×11×9 gives 1.86. By how much the mobility falls as each cause's rates rise, the scattering is 97% by polar optical phonons and 3% by sound waves' deformation of the bands. With a mass of 1.85 mₑ the time between collisions is τ = μm/e = 1.9 fs. The thermal speed √(3kT/m) is 1.2 Å/fs, so the free path is 2.3 Å. That is no more than an atomic spacing, so the Boltzmann equation has failed here, and the value shows only that the mobility is low. AMSET's two meshes together took 2139 s on 16 CPUs (Intel Xeon).

| Electrons per cm³ | Fermi level into the band (eV) | μ xx | μ yy | μ zz | Mean μ | Mean without the dopants' scattering |
| --- | --- | --- | --- | --- | --- | --- |
| 3×10¹⁷ | −0.325 | 2.27 | 1.46 | 1.47 | 1.73 | 1.78 |
| 10¹⁸ | −0.262 | 2.23 | 1.43 | 1.44 | 1.70 | 1.78 |
| 3×10¹⁸ | −0.205 | 2.18 | 1.39 | 1.40 | 1.66 | 1.77 |
| 10¹⁹ | −0.142 | 2.10 | 1.32 | 1.34 | 1.59 | 1.75 |
| 3×10¹⁹ | −0.084 | 2.00 | 1.23 | 1.26 | 1.50 | 1.69 |
| 10²⁰ | −0.015 | 1.83 | 1.06 | 1.13 | 1.34 | 1.52 |
| 3×10²⁰ | +0.057 | 1.57 | 0.774 | 0.920 | 1.09 | 1.24 |
| 10²¹ | +0.160 | 1.08 | 0.357 | 0.617 | 0.685 | 0.799 |

For electrons at 900 K the rates were summed on a 15×13×11 mesh. Its first doping is so light that it stands for the pure crystal, and a negative one means electrons. AMSET printed:

```
Average conductivity (σ), Seebeck (S) and mobility (μ) results:
  conc [cm⁻³]    temp [K]    σ [S/m]    S [µV/K]    μ [cm²/Vs]
-------------  ----------  ---------  ----------  ------------
    -1.00e+15         900   3.67e-02   -6.95e+02           0.7
    -3.00e+17         900   3.43e+00   -7.62e+02           0.7
    -1.00e+18         900   1.13e+01   -6.59e+02           0.7
    -3.00e+18         900   3.35e+01   -5.65e+02           0.7
    -1.00e+19         900   1.08e+02   -4.62e+02           0.7
    -3.00e+19         900   3.12e+02   -3.68e+02           0.6
    -1.00e+20         900   9.65e+02   -2.67e+02           0.6
    -3.00e+20         900   2.51e+03   -1.77e+02           0.5
    -1.00e+21         900   5.83e+03   -8.80e+01           0.4
```

Without the dopants' scattering, the mobility that it returned for the pure crystal is, in cm²/(V s):

```
    1.00     0.05    -0.15
    0.05     0.54     0.04
   -0.15     0.04     0.63
```

Its mean is 0.724, and a coarser mesh of 11×11×9 gives 0.737. By how much the mobility falls as each cause's rates rise, the scattering is 96% by polar optical phonons and 4% by sound waves' deformation of the bands. With a mass of 2.60 mₑ the time between collisions is τ = μm/e = 1.1 fs. The thermal speed √(3kT/m) is 1.3 Å/fs, so the free path is 1.3 Å. That is no more than an atomic spacing, so the Boltzmann equation has failed here, and the value shows only that the mobility is low. AMSET's two meshes together took 1518 s on 16 CPUs (AMD EPYC).

| Electrons per cm³ | Fermi level into the band (eV) | μ xx | μ yy | μ zz | Mean μ | Mean without the dopants' scattering |
| --- | --- | --- | --- | --- | --- | --- |
| 3×10¹⁷ | −0.549 | 0.993 | 0.529 | 0.620 | 0.714 | 0.724 |
| 10¹⁸ | −0.456 | 0.984 | 0.522 | 0.614 | 0.707 | 0.723 |
| 3×10¹⁸ | −0.370 | 0.971 | 0.513 | 0.605 | 0.696 | 0.722 |
| 10¹⁹ | −0.276 | 0.947 | 0.496 | 0.588 | 0.677 | 0.717 |
| 3×10¹⁹ | −0.190 | 0.914 | 0.471 | 0.564 | 0.650 | 0.705 |
| 10²⁰ | −0.093 | 0.857 | 0.425 | 0.525 | 0.602 | 0.668 |
| 3×10²⁰ | +0.003 | 0.761 | 0.345 | 0.461 | 0.523 | 0.584 |
| 10²¹ | +0.128 | 0.549 | 0.202 | 0.341 | 0.364 | 0.412 |

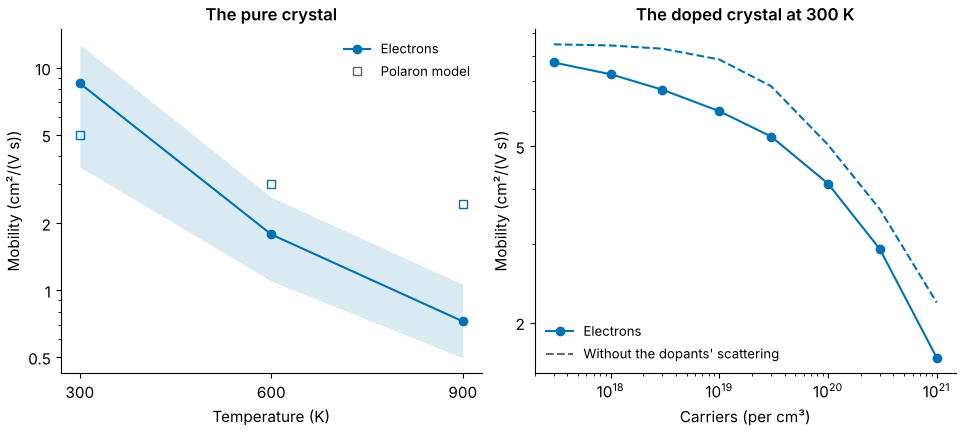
The mobility of electrons in Mg5Sb4S2O9 (S1), from the Boltzmann equation with calculated scattering rates. Lines are means over the three directions, and the shading on the left runs from the worst direction to the best. Open squares are the polaron model's values, which count polar phonons alone and keep the mass at 300 K. On the right each carrier comes from one singly charged dopant. The free path is too short for the Boltzmann equation for electrons at 600 and 900 K.

### Rates of scattering

A carrier can emit a polar phonon only once it has that much energy, so that rate steps up there. Dopants scatter slow carriers most.

At 300 K AMSET returned these rates for electrons, per ps, averaged over the states in each range of energy. The dopants' are for 10¹⁹ per cm³.

| Energy from the edge (eV) | States | Deformation | Dopants | Polar phonons |
| --- | --- | --- | --- | --- |
| 0.004 | 12 | 1.61 | 110 | 90.4 |
| 0.014 | 20 | 2.32 | 69.1 | 87.8 |
| 0.024 | 30 | 3.17 | 49.7 | 86.3 |
| 0.035 | 32 | 3.67 | 35.2 | 84.5 |
| 0.043 | 34 | 4.18 | 30.4 | 120 |
| 0.055 | 36 | 4.60 | 24.2 | 285 |
| 0.062 | 44 | 4.83 | 21.3 | 298 |
| 0.073 | 48 | 5.76 | 18.9 | 328 |
| 0.083 | 46 | 6.14 | 16.7 | 338 |
| 0.092 | 72 | 6.94 | 16.1 | 359 |
| 0.102 | 60 | 7.78 | 15.6 | 349 |
| 0.111 | 56 | 9.86 | 15.9 | 360 |
| 0.122 | 102 | 10.6 | 17.7 | 364 |
| 0.131 | 104 | 18.0 | 47.7 | 352 |
| 0.141 | 112 | 19.6 | 36.0 | 344 |
| 0.150 | 124 | 23.6 | 35.1 | 343 |
| 0.160 | 140 | 27.3 | 55.3 | 334 |
| 0.170 | 194 | 26.6 | 52.5 | 375 |
| 0.179 | 130 | 22.4 | 23.4 | 431 |
| 0.189 | 140 | 19.1 | 18.9 | 447 |
| 0.199 | 104 | 17.4 | 16.7 | 490 |
| 0.209 | 166 | 15.4 | 12.6 | 536 |
| 0.218 | 138 | 16.4 | 12.5 | 470 |
| 0.228 | 150 | 14.7 | 14.5 | 419 |

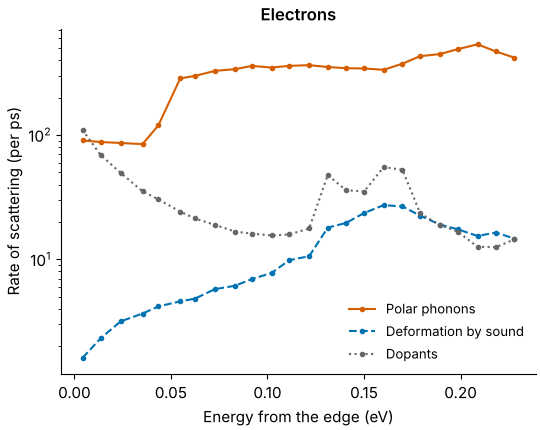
The rates at which electrons in Mg5Sb4S2O9 (S1) are scattered at 300 K, by cause, averaged over the states at each energy. The dopants' rate is for the doping that the table gives.

### The undoped crystal, and its dopants

A band holds carriers as N = 2(m kT/2πħ²)^(3/2) levels at its edge would, with m the density-of-states mass above. Heat then excites nᵢ = √(N_c N_v) exp(−E_g/2kT) of each kind. The gap is 2.717 + 1.389 = 4.106 eV, with the correction from the dielectric-dependent hybrid of r²SCAN, and is kept at its value for atoms at rest. Hybrids differ in how much exact exchange they mix in, and so in the gap. In the calculation of this polymorph's optics, HSE06 widens it by 3.286 − 2.748 = 0.538 eV. That would multiply nᵢ at 300 K by exp((1.389 − 0.538) eV/2kT), which is about 1.4×10⁷, and shows how uncertain nᵢ is.

| T (K) | N_c (per cm³) | N_v (per cm³) | E_g/2kT | nᵢ (per cm³) | Fermi level above the valence top (eV) |
| --- | --- | --- | --- | --- | --- |
| 300 | 4.86×10¹⁹ | 2.36×10²⁰ | 79.41 | 3.50×10⁻¹⁵ | 2.073 |
| 600 | 1.63×10²⁰ | 5.23×10²⁰ | 39.70 | 1670 | 2.083 |
| 900 | 3.54×10²⁰ | 8.39×10²⁰ | 26.47 | 1.74×10⁹ | 2.086 |

A singly charged acceptor that kept the band's shape would hold one of its holes as a hydrogen atom does. With the mean static permittivity of 10.05, it is bound by 13.606 eV × 3.34/10.05² = 450 meV, at a radius of 0.529 Å × 10.05/3.34 = 1.6 Å. That is under 5 Å, too small for this picture, so the real level depends on the dopant and is likely to be deep.

A singly charged donor that kept the band's shape would hold one of its electrons as a hydrogen atom does. With the mean static permittivity of 10.05, it is bound by 13.606 eV × 1.36/10.05² = 184 meV, at a radius of 0.529 Å × 10.05/1.36 = 3.9 Å. That is under 5 Å, too small for this picture, so the real level depends on the dopant and is likely to be deep.

Doping fills the band, which moves the absorption edge up once the Fermi level is inside it, and the free carriers reflect light below their plasma energy ħ√((σ/τ)/(ε_vac ε∞)), where ε_vac is the vacuum's permittivity. Carriers with a mass over 3 are left out. With a mean ε∞ of 4.19, at 300 K:

| Carriers | Per cm³ | Fermi level into the band (eV) | Mean σ/τ (10¹⁶ S/(m s)) | Plasma energy (eV) |
| --- | --- | --- | --- | --- |
| electrons | 10¹⁸ | −0.100 | 2.06 | 0.0155 |
| electrons | 10¹⁹ | −0.039 | 20.5 | 0.0489 |
| electrons | 10²⁰ | +0.036 | 192 | 0.150 |
| electrons | 10²¹ | +0.180 | 1090 | 0.357 |

### The Hall effect

With one kind of carrier alone, a Hall measurement gives n/r in place of the carriers' density n. With one time between collisions, the factor r is 1 for a single parabolic band, and departs from it where bands are warped or where light and heavy carriers conduct together. The sums were taken on a mesh of 75×63×49. For each carrier, S is the sum of v²(−∂f/∂E) along an axis, in 1/mₑ, and A is that of the slopes times the band's curvature in the plane of two axes, in 1/mₑ². For a field along axis 3, r₃ = A₁₂/(S₁S₂), and likewise for the others. None is given where the carriers would have to move along an axis with a mass over 3, since they would hop. A time that changes with energy would raise r.

For electrons, axes 1, 2 and 3 lie along [2 −1 −2], (0.22, 0.94, 0.25) and (0.54, −0.33, 0.77).

| T (K) | Per cm³ | S₁ | S₂ | S₃ | A₂₃ | A₁₃ | A₁₂ | r₁ | r₂ | r₃ |
| --- | --- | --- | --- | --- | --- | --- | --- | --- | --- | --- |
| 300 | 10¹⁷ | 1.094 | 0.7603 | 0.3436 | 0.2180 | 0.3199 | 0.8751 | 0.83 | 0.85 | 1.05 |
| 300 | 10¹⁹ | 1.086 | 0.7516 | 0.3464 | 0.2157 | 0.3176 | 0.8603 | 0.83 | 0.84 | 1.05 |
| 300 | 10²⁰ | 1.005 | 0.6742 | 0.3663 | 0.1882 | 0.2858 | 0.7344 | 0.76 | 0.78 | 1.08 |
| 600 | 10¹⁷ | 0.7724 | 0.4808 | 0.3657 | 0.1070 | 0.1688 | 0.4900 | 0.61 | 0.61 | 1.32 |
| 600 | 10¹⁹ | 0.7666 | 0.4758 | 0.3660 | 0.1049 | 0.1661 | 0.4831 | 0.61 | 0.60 | 1.33 |
| 600 | 10²⁰ | 0.7165 | 0.4328 | 0.3685 | 0.08759 | 0.1421 | 0.4251 | 0.56 | 0.55 | 1.38 |
| 900 | 10¹⁷ | 0.5321 | 0.3051 | 0.3170 | 0.04966 | 0.07776 | 0.2752 | 0.53 | 0.47 | 1.71 |
| 900 | 10¹⁹ | 0.5291 | 0.3028 | 0.3166 | 0.04885 | 0.07652 | 0.2723 | 0.52 | 0.47 | 1.71 |
| 900 | 10²⁰ | 0.5029 | 0.2829 | 0.3129 | 0.04188 | 0.06585 | 0.2475 | 0.49 | 0.43 | 1.76 |

### Limits

A mass's error bar is its largest change when a tenth of the k-points is left out of the fit. An error bar on a value with calculated scattering is its change on a coarser mesh. That covers the sampling alone, and not the functional or the model. The electrons' coupling to polar phonons is α = 2.9, and AMSET's rates are only of the first order in it, so their mobility from the Boltzmann equation is rough. At 600 and 900 K the electrons' free path is no more than an atomic spacing, so the Boltzmann equation fails there, with all that rests on it. Spin–orbit coupling is left out of S1, though heavy elements make up much of a band edge in the run that relaxed the cell, so that side's mass is uncertain. No Boltzmann mobility is given for holes. The holes' conductivity mass is over 3 electron masses, so they would go only about an atomic spacing between collisions, and band transport doesn't describe them. Scattering by optical phonons' short-range forces, by other defects and by grain boundaries is left out, which makes a mobility too high. AMSET counts each collision with a polar phonon in full, though most only deflect a carrier slightly, which makes it too low. These mobilities are of carriers that stay in their bands. One that traps itself on a site hops in every direction, and its band's mobility then doesn't apply. AMSET can't tell whether that happens. Whether the crystal can be doped is a question for its defects.

## The gap against temperature of Mg5Sb4S2O9 in polymorph S1

Structure: S1 (P-1), 40 atoms; these results are for that ordering alone

Atoms move even at 0 K, and that moves the band edges. The shift is found here by freezing the motion. In a supercell every phonon is given its root mean square amplitude at a temperature, with a random sign, and DFT gives the levels of that one arrangement. Each pattern of signs is calculated forward and reversed, which cancels every term that is odd in the displacements, and several patterns show how much is left of the cross terms between modes. The same signs serve at every temperature. Freezing the atoms is sound between levels that lie far more than a phonon's energy apart, and is rough for closer ones.

The levels are from VASP with r²SCAN+rVV10 at a cutoff of 500 eV. The density is summed at the one wave vector (¼, ¼, ¼) of the supercell, which can split degenerate levels a little, and the wave vectors of the band edges are added with no weight. The weighted point alone sets the Fermi level, so the occupations that VASP prints at the others mean nothing, and the edges are found by counting bands. Only differences from the same supercell at rest are used. A single edge's shift is measured from the cell's mean electrostatic potential, and only the gap's is free of that reference.

### The supercells and their phonons

A displaced supercell samples only the phonons whose waves fit it, so it should be wide in every direction. Among the multiples of the cell of its size, the roundest was taken, and a smaller one to show how much the size matters.

| Supercell | Atoms | Rows, in the cell's vectors | Lengths (Å) | Volume (Å³) |
| --- | --- | --- | --- | --- |
| Main | 80 | 1 1 0; 1 0 1; 1 −1 0 | 10.32, 11.47, 12.31 | 1292 |
| Small | 40 | 1 0 0; 0 1 0; 0 0 1 | 7.97, 8.09, 10.86 | 646 |

The phonons come from PET-MAD, a potential learned from r²SCAN, which is the one meant here unless another is named, by displacements of 0.02 Å at DFT's lattice. Its atoms were first relaxed, and moved by at most 0.030 Å. The modes are then laid on DFT's own positions. The main supercell has 237 modes besides the translations, all real. Their frequencies in THz are:

```
1.16 1.34 1.43 1.48 1.78 1.83 1.89 1.93 2.04 2.15 2.17 2.28 2.30 2.31 2.40 2.55
2.56 2.57 2.62 2.66 2.79 2.84 2.90 2.96 3.05 3.14 3.21 3.29 3.29 3.31 3.40 3.42
3.45 3.46 3.54 3.59 3.63 3.65 3.70 3.75 3.85 3.87 3.88 4.03 4.04 4.20 4.27 4.46
4.48 4.57 4.59 4.78 4.80 4.81 4.87 4.92 4.97 5.04 5.06 5.11 5.14 5.43 5.49 5.49
5.50 5.56 5.65 5.67 5.81 5.86 5.89 6.01 6.09 6.12 6.18 6.39 6.43 6.50 6.66 6.73
6.83 6.84 6.93 7.02 7.03 7.06 7.21 7.26 7.36 7.43 7.53 7.59 7.68 7.71 7.71 7.82
7.83 7.86 7.95 8.00 8.05 8.08 8.09 8.14 8.39 8.61 8.63 8.70 8.74 8.81 8.87 8.91
8.93 8.95 9.01 9.11 9.15 9.18 9.28 9.34 9.56 9.62 9.75 9.79 9.80 9.98 10.02 10.06
10.11 10.16 10.26 10.28 10.31 10.34 10.49 10.52 10.59 10.69 10.75 10.78 10.81 10.88 10.91 10.97
10.98 11.06 11.16 11.42 11.45 11.50 11.69 11.85 11.90 11.90 11.94 12.08 12.15 12.19 12.24 12.37
12.51 12.60 12.80 12.81 12.86 12.89 12.96 13.01 13.09 13.13 13.27 13.28 13.50 13.52 13.52 13.58
13.71 13.72 13.72 13.98 13.98 14.07 14.16 14.19 14.25 14.46 14.76 14.79 15.08 15.16 15.30 15.38
15.67 15.68 15.71 15.86 15.98 16.07 16.40 16.41 16.51 16.53 16.62 16.73 17.28 17.41 17.70 17.84
17.98 18.00 18.29 18.43 18.69 19.03 19.29 19.30 19.47 20.10 20.22 20.24 20.31 20.44 20.57 20.63
20.73 20.83 20.98 21.15 21.41 21.44 21.70 22.14 22.18 22.24 22.24 22.45 22.70
```

A mode of angular frequency ω has the mean square amplitude σ² = (ħ/2ω) coth(ħω/2kT), in coordinates weighted by the square root of the mass. Summed over the modes, that gives each element's root mean square displacement along one axis, in pm:

| T (K) | O | Mg | S | Sb |
| --- | --- | --- | --- | --- |
| 0 | 5.6 | 5.2 | 5.5 | 3.5 |
| 75 | 6.0 | 5.5 | 6.1 | 4.4 |
| 150 | 6.8 | 6.4 | 7.5 | 5.8 |
| 300 | 8.6 | 8.3 | 10.1 | 8.0 |
| 600 | 11.7 | 11.4 | 14.0 | 11.2 |

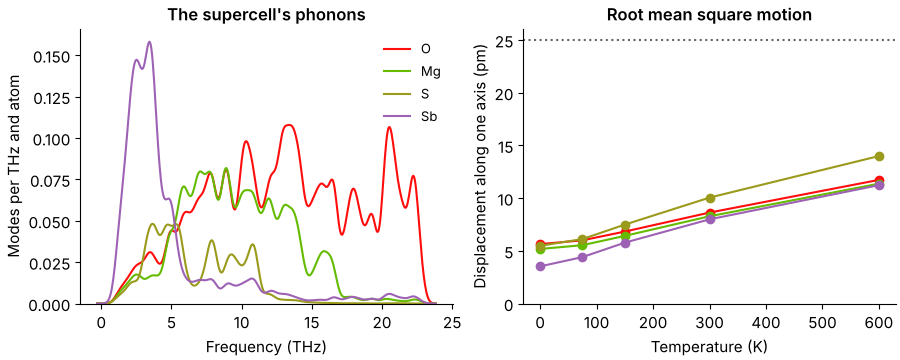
The phonons from which the supercell of 80 atoms is displaced, divided among the elements by their shares of each mode's kinetic energy (left), and each element's harmonic motion (right). Temperatures at which any element passes the dotted line aren't used.

Harmonic motion is taken as a guide only up to 25 pm, and the supercells are displaced as at 0, 300 and 600 K.

### The main supercell, of 80 atoms

At rest its 544 electrons fill 272 bands. VASP's settings, its cycles and its levels round the gap were:

```
ENCUT = 500
EDIFF = 2.4e-05
NBANDS = 344
ISMEAR = 0
SIGMA = 0.02
METAGGA = R2SCAN
LUSE_VDW = True
BPARAM = 11.95
CPARAM = 0.0093
ISYM = -1
```

```
       N       E                     dE             d eps       ncg     rms          rms(c)
DAV:   1    -0.919869755309E+03   -0.91987E+03   -0.39749E+01  3855   0.525E+01    0.113E+01
DAV:   2    -0.916105354576E+03    0.37644E+01   -0.72041E+00  3750   0.313E+01    0.341E+00
DAV:   3    -0.916196912470E+03   -0.91558E-01   -0.33810E+00  4035   0.778E+00    0.258E+00
DAV:   4    -0.916124190386E+03    0.72722E-01   -0.51177E-01  3930   0.561E+00    0.115E+00
DAV:   5    -0.916095868820E+03    0.28322E-01   -0.14250E-01  4035   0.245E+00    0.449E-01
DAV:   6    -0.916097358374E+03   -0.14896E-02   -0.22496E-02  3915   0.109E+00    0.274E-01
DAV:   7    -0.916096670605E+03    0.68777E-03   -0.85050E-03  4050   0.571E-01    0.935E-02
DAV:   8    -0.916096477989E+03    0.19262E-03   -0.97606E-04  3735   0.208E-01    0.551E-02
DAV:   9    -0.916096474716E+03    0.32735E-05   -0.57774E-04  2955   0.119E-01    0.360E-02
DAV:  10    -0.916096440811E+03    0.33905E-04   -0.25102E-05  1575   0.789E-02    0.200E-02
DAV:  11    -0.916096427949E+03    0.12862E-04   -0.63955E-05  1845   0.104E-01    0.947E-03
DAV:  12    -0.916096422977E+03    0.49725E-05   -0.23622E-05  1440   0.667E-02
   1 F= -.91609642E+03 E0= -.91609642E+03  d E =-.288972E-21
```

```
 k-point     2 :       0.0000   -0.3333    0.3334
  band No.  band energies     occupation
    267       2.4462      2.00000
    268       2.4731      2.00000
    269       2.5846      2.00000
    270       2.5879      2.00000
    271       2.8024      2.00000
    272       2.9353      2.00000
    273       5.8303      0.00000
    274       5.8308      0.00000
    275       5.9384      0.00000
    276       6.0469      0.00000
    277       6.1012      0.00000
    278       6.2049      0.00000
 k-point     3 :       0.0000   -0.3334   -0.3334
  band No.  band energies     occupation
    267       2.4397      2.00000
    268       2.4700      2.00000
    269       2.5625      2.00000
    270       2.5941      2.00000
    271       2.8210      2.00000
    272       2.8961      2.00000
    273       5.6880      0.00000
    274       5.8932      0.00000
    275       6.0219      0.00000
    276       6.0884      0.00000
    277       6.1606      0.00000
    278       6.1659      0.00000
```

In the supercell's zone the valence edge lies at (0, −0.333, 0.333), and the conduction edge at (0, −0.333, −0.333). The gap at rest is 5.6880 − 2.9353 = 2.7527 eV, the energy is −916.0964 eV, and the root mean square force 0.009 eV/Å.

Vibrations mix levels that are closer than a phonon's energy, which here reaches 94 meV. So each edge is followed as the mean of a group of levels, cut off at the widest spacing that starts within 94 meV of the edge and ends beyond 35 meV. That is one level for the valence edge, at 2.9353 eV, and one level for the conduction edge, at 5.6880 eV. Their separation at rest is 2.7527 eV, and its change is taken as the gap's shift.

#### Main supercell at 0 K

Pattern 1, forward: 12 cycles, energy −913.7012 eV, root mean square force 0.638 eV/Å.

```
 k-point     2 :       0.0000   -0.3333    0.3334
  band No.  band energies     occupation
    267       2.4794      2.00000
    268       2.5413      2.00000
    269       2.6662      2.00000
    270       2.6982      2.00000
    271       2.9024      2.00000
    272       3.0523      2.00000
    273       5.7562      0.00000
    274       5.8328      0.00000
    275       5.9305      0.00000
    276       6.0271      0.00000
    277       6.1004      0.00000
    278       6.2031      0.00000
 k-point     3 :       0.0000   -0.3334   -0.3334
  band No.  band energies     occupation
    267       2.4631      2.00000
    268       2.5377      2.00000
    269       2.6648      2.00000
    270       2.6854      2.00000
    271       2.9185      2.00000
    272       3.0251      2.00000
    273       5.7189      0.00000
    274       5.8168      0.00000
    275       5.9450      0.00000
    276       6.0340      0.00000
    277       6.1033      0.00000
    278       6.2236      0.00000
```

Pattern 1, reversed: 12 cycles, energy −913.4949 eV, root mean square force 0.679 eV/Å.

```
 k-point     2 :       0.0000   -0.3333    0.3334
  band No.  band energies     occupation
    267       2.4681      2.00000
    268       2.4977      2.00000
    269       2.5814      2.00000
    270       2.6049      2.00000
    271       2.7839      2.00000
    272       2.9004      2.00000
    273       5.6488      0.00000
    274       5.7386      0.00000
    275       5.8286      0.00000
    276       5.8884      0.00000
    277       5.9811      0.00000
    278       6.1799      0.00000
 k-point     3 :       0.0000   -0.3334   -0.3334
  band No.  band energies     occupation
    267       2.4634      2.00000
    268       2.4891      2.00000
    269       2.5681      2.00000
    270       2.6010      2.00000
    271       2.7982      2.00000
    272       2.8628      2.00000
    273       5.5450      0.00000
    274       5.7956      0.00000
    275       5.8541      0.00000
    276       5.9738      0.00000
    277       6.0292      0.00000
    278       6.0957      0.00000
```

Pattern 2, forward: 12 cycles, energy −913.6141 eV, root mean square force 0.651 eV/Å.

```
 k-point     2 :       0.0000   -0.3333    0.3334
  band No.  band energies     occupation
    267       2.4691      2.00000
    268       2.5519      2.00000
    269       2.6159      2.00000
    270       2.6944      2.00000
    271       2.8466      2.00000
    272       3.0684      1.99974
    273       5.6049      0.00000
    274       5.7569      0.00000
    275       5.8233      0.00000
    276       5.9740      0.00000
    277       6.0742      0.00000
    278       6.1404      0.00000
 k-point     3 :       0.0000   -0.3334   -0.3334
  band No.  band energies     occupation
    267       2.4581      2.00000
    268       2.5410      2.00000
    269       2.6159      2.00000
    270       2.6812      2.00000
    271       2.8582      2.00000
    272       3.0440      2.00000
    273       5.5992      0.00000
    274       5.6828      0.00000
    275       5.9389      0.00000
    276       5.9699      0.00000
    277       6.0639      0.00000
    278       6.1465      0.00000
```

Pattern 2, reversed: 12 cycles, energy −913.6057 eV, root mean square force 0.658 eV/Å.

```
 k-point     2 :       0.0000   -0.3333    0.3334
  band No.  band energies     occupation
    267       2.4570      2.00000
    268       2.4968      2.00000
    269       2.5337      2.00000
    270       2.6488      2.00000
    271       2.8048      2.00000
    272       2.9591      2.00000
    273       5.6619      0.00000
    274       5.7862      0.00000
    275       5.8871      0.00000
    276       5.9707      0.00000
    277       6.0807      0.00000
    278       6.1806      0.00000
 k-point     3 :       0.0000   -0.3334   -0.3334
  band No.  band energies     occupation
    267       2.4439      2.00000
    268       2.4951      2.00000
    269       2.5217      2.00000
    270       2.6445      2.00000
    271       2.8155      2.00000
    272       2.9286      2.00000
    273       5.5877      0.00000
    274       5.7900      0.00000
    275       5.9479      0.00000
    276       6.0273      0.00000
    277       6.0699      0.00000
    278       6.2141      0.00000
```

Pattern 3, forward: 12 cycles, energy −913.5868 eV, root mean square force 0.656 eV/Å.

```
 k-point     2 :       0.0000   -0.3333    0.3334
  band No.  band energies     occupation
    267       2.4606      2.00000
    268       2.4945      2.00000
    269       2.5345      2.00000
    270       2.6519      2.00000
    271       2.8146      2.00000
    272       2.9645      1.99641
    273       5.6167      0.00000
    274       5.6996      0.00000
    275       5.8361      0.00000
    276       5.8901      0.00000
    277       6.0359      0.00000
    278       6.1329      0.00000
 k-point     3 :       0.0000   -0.3334   -0.3334
  band No.  band energies     occupation
    267       2.4461      2.00000
    268       2.4932      2.00000
    269       2.5308      2.00000
    270       2.6434      2.00000
    271       2.8214      2.00000
    272       2.9343      2.00000
    273       5.5191      0.00000
    274       5.7344      0.00000
    275       5.8903      0.00000
    276       5.9529      0.00000
    277       6.0485      0.00000
    278       6.1342      0.00000
```

Pattern 3, reversed: 12 cycles, energy −913.6175 eV, root mean square force 0.649 eV/Å.

```
 k-point     2 :       0.0000   -0.3333    0.3334
  band No.  band energies     occupation
    267       2.4738      2.00000
    268       2.5452      2.00000
    269       2.6150      2.00000
    270       2.6521      2.00000
    271       2.8345      2.00000
    272       3.0126      1.99851
    273       5.8423      0.00000
    274       5.8933      0.00000
    275       5.9538      0.00000
    276       6.0405      0.00000
    277       6.1367      0.00000
    278       6.1722      0.00000
 k-point     3 :       0.0000   -0.3334   -0.3334
  band No.  band energies     occupation
    267       2.4670      2.00000
    268       2.5362      2.00000
    269       2.5898      2.00000
    270       2.6544      2.00000
    271       2.8468      2.00000
    272       2.9843      2.00000
    273       5.7360      0.00000
    274       5.8979      0.00000
    275       6.0145      0.00000
    276       6.0745      0.00000
    277       6.1572      0.00000
    278       6.2260      0.00000
```

| Pattern | Separation, forward (eV) | Reversed (eV) | Their mean (eV) | Less that at rest (meV) | Valence edge's shift (meV) | Conduction edge's shift (meV) |
| --- | --- | --- | --- | --- | --- | --- |
| 1 | 2.6666 | 2.6446 | 2.6556 | −97.1 | +41.1 | −56.0 |
| 2 | 2.5308 | 2.6286 | 2.5797 | −173.0 | +78.5 | −94.5 |
| 3 | 2.5546 | 2.7234 | 2.6390 | −113.7 | +53.3 | −60.5 |

The mean shift of the gap is −127.9 meV, with a standard error of 23.0 meV over the 3 patterns.

#### Main supercell at 300 K

Pattern 1, forward: 12 cycles, energy −912.2900 eV, root mean square force 0.716 eV/Å.

```
 k-point     2 :       0.0000   -0.3333    0.3334
  band No.  band energies     occupation
    267       2.5073      2.00000
    268       2.6312      2.00000
    269       2.6991      2.00000
    270       2.7396      2.00000
    271       2.9205      2.00000
    272       3.0952      1.99998
    273       5.6854      0.00000
    274       5.8210      0.00000
    275       5.9104      0.00000
    276       5.9954      0.00000
    277       6.0604      0.00000
    278       6.1758      0.00000
 k-point     3 :       0.0000   -0.3334   -0.3334
  band No.  band energies     occupation
    267       2.4887      2.00000
    268       2.6265      2.00000
    269       2.6988      2.00000
    270       2.7282      2.00000
    271       2.9351      2.00000
    272       3.0748      2.00000
    273       5.7165      0.00000
    274       5.7454      0.00000
    275       5.8952      0.00000
    276       5.9893      0.00000
    277       6.0827      0.00000
    278       6.2253      0.00000
```

Pattern 1, reversed: 12 cycles, energy −911.9086 eV, root mean square force 0.802 eV/Å.

```
 k-point     2 :       0.0000   -0.3333    0.3334
  band No.  band energies     occupation
    267       2.4995      2.00000
    268       2.5207      2.00000
    269       2.6104      2.00000
    270       2.6850      2.00000
    271       2.7945      2.00000
    272       2.9158      1.99975
    273       5.5374      0.00000
    274       5.6500      0.00000
    275       5.7588      0.00000
    276       5.8312      0.00000
    277       5.9383      0.00000
    278       6.1076      0.00000
 k-point     3 :       0.0000   -0.3334   -0.3334
  band No.  band energies     occupation
    267       2.4838      2.00000
    268       2.5182      2.00000
    269       2.6012      2.00000
    270       2.6783      2.00000
    271       2.7997      2.00000
    272       2.8875      2.00000
    273       5.4577      0.00000
    274       5.6916      0.00000
    275       5.7858      0.00000
    276       5.8891      0.00000
    277       5.9862      0.00000
    278       6.0286      0.00000
```

Pattern 2, forward: 12 cycles, energy −912.1457 eV, root mean square force 0.737 eV/Å.

```
 k-point     2 :       0.0000   -0.3333    0.3334
  band No.  band energies     occupation
    267       2.5100      2.00000
    268       2.5737      2.00000
    269       2.6770      2.00000
    270       2.7107      2.00000
    271       2.8885      2.00000
    272       3.1023      2.00000
    273       5.4851      0.00000
    274       5.6834      0.00000
    275       5.7685      0.00000
    276       5.9481      0.00000
    277       6.0666      0.00000
    278       6.1021      0.00000
 k-point     3 :       0.0000   -0.3334   -0.3334
  band No.  band energies     occupation
    267       2.5089      2.00000
    268       2.5616      2.00000
    269       2.6750      2.00000
    270       2.6909      2.00000
    271       2.9018      2.00000
    272       3.0826      2.00000
    273       5.4993      0.00000
    274       5.6135      0.00000
    275       5.8627      0.00000
    276       5.9527      0.00000
    277       6.0132      0.00000
    278       6.1187      0.00000
```

Pattern 2, reversed: 12 cycles, energy −912.1830 eV, root mean square force 0.740 eV/Å.

```
 k-point     2 :       0.0000   -0.3333    0.3334
  band No.  band energies     occupation
    267       2.4559      2.00000
    268       2.5121      2.00000
    269       2.5477      2.00000
    270       2.7100      2.00000
    271       2.8192      2.00000
    272       2.9643      2.00000
    273       5.5633      0.00000
    274       5.7306      0.00000
    275       5.8283      0.00000
    276       5.9340      0.00000
    277       6.0475      0.00000
    278       6.1353      0.00000
 k-point     3 :       0.0000   -0.3334   -0.3334
  band No.  band energies     occupation
    267       2.4510      2.00000
    268       2.5032      2.00000
    269       2.5457      2.00000
    270       2.7032      2.00000
    271       2.8194      2.00000
    272       2.9385      2.00000
    273       5.5099      0.00000
    274       5.7246      0.00000
    275       5.8515      0.00000
    276       5.9945      0.00000
    277       6.0417      0.00000
    278       6.1802      0.00000
```

Pattern 3, forward: 12 cycles, energy −912.1233 eV, root mean square force 0.749 eV/Å.

```
 k-point     2 :       0.0000   -0.3333    0.3334
  band No.  band energies     occupation
    267       2.4872      2.00000
    268       2.5156      2.00000
    269       2.5538      2.00000
    270       2.7297      2.00000
    271       2.8489      2.00000
    272       3.0241      2.00000
    273       5.5662      0.00000
    274       5.6296      0.00000
    275       5.8019      0.00000
    276       5.8298      0.00000
    277       5.9896      0.00000
    278       6.0820      0.00000
 k-point     3 :       0.0000   -0.3334   -0.3334
  band No.  band energies     occupation
    267       2.4820      2.00000
    268       2.5175      2.00000
    269       2.5516      2.00000
    270       2.7246      2.00000
    271       2.8419      2.00000
    272       3.0025      2.00000
    273       5.4715      0.00000
    274       5.6789      0.00000
    275       5.8392      0.00000
    276       5.8844      0.00000
    277       6.0106      0.00000
    278       6.0861      0.00000
```

Pattern 3, reversed: 12 cycles, energy −912.2045 eV, root mean square force 0.725 eV/Å.

```
 k-point     2 :       0.0000   -0.3333    0.3334
  band No.  band energies     occupation
    267       2.5191      2.00000
    268       2.5759      2.00000
    269       2.6313      2.00000
    270       2.6949      2.00000
    271       2.8454      2.00000
    272       3.0688      2.00000
    273       5.7801      0.00000
    274       5.8819      0.00000
    275       5.9538      0.00000
    276       6.0058      0.00000
    277       6.1137      0.00000
    278       6.1726      0.00000
 k-point     3 :       0.0000   -0.3334   -0.3334
  band No.  band energies     occupation
    267       2.5160      2.00000
    268       2.5654      2.00000
    269       2.6169      2.00000
    270       2.6928      2.00000
    271       2.8529      2.00000
    272       3.0473      2.00000
    273       5.7096      0.00000
    274       5.8704      0.00000
    275       5.9688      0.00000
    276       6.0408      0.00000
    277       6.1614      0.00000
    278       6.2054      0.00000
```

| Pattern | Separation, forward (eV) | Reversed (eV) | Their mean (eV) | Less that at rest (meV) | Valence edge's shift (meV) | Conduction edge's shift (meV) |
| --- | --- | --- | --- | --- | --- | --- |
| 1 | 2.6213 | 2.5419 | 2.5816 | −171.1 | +70.2 | −100.9 |
| 2 | 2.3970 | 2.5456 | 2.4713 | −281.4 | +98.0 | −183.4 |
| 3 | 2.4474 | 2.6408 | 2.5441 | −208.6 | +111.2 | −97.4 |

The mean shift of the gap is −220.4 meV, with a standard error of 32.4 meV over the 3 patterns.

#### Main supercell at 600 K

Pattern 1, forward: 12 cycles, energy −909.4910 eV, root mean square force 0.910 eV/Å.

```
 k-point     2 :       0.0000   -0.3333    0.3334
  band No.  band energies     occupation
    267       2.5551      2.00000
    268       2.7108      2.00000
    269       2.7722      2.00000
    270       2.8313      2.00000
    271       2.9795      2.00000
    272       3.1666      1.99999
    273       5.5805      0.00000
    274       5.7789      0.00000
    275       5.8713      0.00000
    276       5.9340      0.00000
    277       6.0204      0.00000
    278       6.1072      0.00000
 k-point     3 :       0.0000   -0.3334   -0.3334
  band No.  band energies     occupation
    267       2.5316      2.00000
    268       2.7090      2.00000
    269       2.7668      2.00000
    270       2.8256      2.00000
    271       2.9910      2.00000
    272       3.1523      2.00000
    273       5.6199      0.00000
    274       5.7077      0.00000
    275       5.8343      0.00000
    276       5.9268      0.00000
    277       6.0381      0.00000
    278       6.1661      0.00000
```

Pattern 1, reversed: 12 cycles, energy −908.5911 eV, root mean square force 1.100 eV/Å.

```
 k-point     2 :       0.0000   -0.3333    0.3334
  band No.  band energies     occupation
    267       2.5363      2.00000
    268       2.5563      2.00000
    269       2.6508      2.00000
    270       2.7690      2.00000
    271       2.8227      2.00000
    272       2.9476      1.99998
    273       5.3972      0.00000
    274       5.5288      0.00000
    275       5.6618      0.00000
    276       5.7550      0.00000
    277       5.8692      0.00000
    278       5.9966      0.00000
 k-point     3 :       0.0000   -0.3334   -0.3334
  band No.  band energies     occupation
    267       2.5165      2.00000
    268       2.5543      2.00000
    269       2.6454      2.00000
    270       2.7645      2.00000
    271       2.8212      2.00000
    272       2.9276      2.00000
    273       5.3478      0.00000
    274       5.5423      0.00000
    275       5.6933      0.00000
    276       5.7728      0.00000
    277       5.9148      0.00000
    278       5.9515      0.00000
```

Pattern 2, forward: 12 cycles, energy −909.1994 eV, root mean square force 0.959 eV/Å.

```
 k-point     2 :       0.0000   -0.3333    0.3334
  band No.  band energies     occupation
    267       2.5555      2.00000
    268       2.6194      2.00000
    269       2.7374      2.00000
    270       2.7536      2.00000
    271       2.9365      2.00000
    272       3.1714      2.00000
    273       5.2998      0.00000
    274       5.5703      0.00000
    275       5.6794      0.00000
    276       5.8752      0.00000
    277       5.9994      0.00000
    278       6.0351      0.00000
 k-point     3 :       0.0000   -0.3334   -0.3334
  band No.  band energies     occupation
    267       2.5721      2.00000
    268       2.5993      2.00000
    269       2.7213      2.00000
    270       2.7434      2.00000
    271       2.9477      2.00000
    272       3.1570      2.00000
    273       5.3133      0.00000
    274       5.5243      0.00000
    275       5.7565      0.00000
    276       5.8643      0.00000
    277       5.9447      0.00000
    278       6.0476      0.00000
```

Pattern 2, reversed: 12 cycles, energy −909.3515 eV, root mean square force 0.945 eV/Å.

```
 k-point     2 :       0.0000   -0.3333    0.3334
  band No.  band energies     occupation
    267       2.4643      2.00000
    268       2.5457      2.00000
    269       2.5802      2.00000
    270       2.7962      2.00000
    271       2.8493      2.00000
    272       3.0141      2.00000
    273       5.4537      0.00000
    274       5.6362      0.00000
    275       5.7371      0.00000
    276       5.8946      0.00000
    277       5.9938      0.00000
    278       6.0814      0.00000
 k-point     3 :       0.0000   -0.3334   -0.3334
  band No.  band energies     occupation
    267       2.4639      2.00000
    268       2.5415      2.00000
    269       2.5812      2.00000
    270       2.7896      2.00000
    271       2.8369      2.00000
    272       3.0000      2.00000
    273       5.4172      0.00000
    274       5.6281      0.00000
    275       5.7391      0.00000
    276       5.9233      0.00000
    277       6.0145      0.00000
    278       6.1340      0.00000
```

Pattern 3, forward: 12 cycles, energy −909.2351 eV, root mean square force 0.968 eV/Å.

```
 k-point     2 :       0.0000   -0.3333    0.3334
  band No.  band energies     occupation
    267       2.5367      2.00000
    268       2.5498      2.00000
    269       2.6133      2.00000
    270       2.8313      2.00000
    271       2.9083      2.00000
    272       3.1190      2.00000
    273       5.4539      0.00000
    274       5.5599      0.00000
    275       5.7337      0.00000
    276       5.7562      0.00000
    277       5.9146      0.00000
    278       6.0190      0.00000
 k-point     3 :       0.0000   -0.3334   -0.3334
  band No.  band energies     occupation
    267       2.5294      2.00000
    268       2.5573      2.00000
    269       2.6152      2.00000
    270       2.8324      2.00000
    271       2.8923      2.00000
    272       3.1027      2.00000
    273       5.3821      0.00000
    274       5.5985      0.00000
    275       5.7572      0.00000
    276       5.8015      0.00000
    277       5.9386      0.00000
    278       6.0227      0.00000
```

Pattern 3, reversed: 12 cycles, energy −909.4273 eV, root mean square force 0.919 eV/Å.

```
 k-point     2 :       0.0000   -0.3333    0.3334
  band No.  band energies     occupation
    267       2.5633      2.00000
    268       2.6252      2.00000
    269       2.7112      2.00000
    270       2.7473      2.00000
    271       2.8696      2.00000
    272       3.1448      2.00000
    273       5.7067      0.00000
    274       5.8185      0.00000
    275       5.9158      0.00000
    276       5.9752      0.00000
    277       6.0663      0.00000
    278       6.1511      0.00000
 k-point     3 :       0.0000   -0.3334   -0.3334
  band No.  band energies     occupation
    267       2.5577      2.00000
    268       2.5937      2.00000
    269       2.7028      2.00000
    270       2.7525      2.00000
    271       2.8732      2.00000
    272       3.1283      2.00000
    273       5.6575      0.00000
    274       5.8176      0.00000
    275       5.9018      0.00000
    276       5.9874      0.00000
    277       6.1404      0.00000
    278       6.1735      0.00000
```

| Pattern | Separation, forward (eV) | Reversed (eV) | Their mean (eV) | Less that at rest (meV) | Valence edge's shift (meV) | Conduction edge's shift (meV) |
| --- | --- | --- | --- | --- | --- | --- |
| 1 | 2.4533 | 2.4002 | 2.4268 | −325.9 | +121.8 | −204.1 |
| 2 | 2.1419 | 2.4031 | 2.2725 | −480.2 | +157.5 | −322.8 |
| 3 | 2.2631 | 2.5127 | 2.3879 | −364.8 | +196.6 | −168.2 |

The mean shift of the gap is −390.3 meV, with a standard error of 46.3 meV over the 3 patterns.

### The small supercell, of 40 atoms

At rest its 272 electrons fill 136 bands. VASP's settings, its cycles and its levels round the gap were:

```
ENCUT = 500
EDIFF = 1.2e-05
NBANDS = 172
ISMEAR = 0
SIGMA = 0.02
METAGGA = R2SCAN
LUSE_VDW = True
BPARAM = 11.95
CPARAM = 0.0093
ISYM = -1
```

```
       N       E                     dE             d eps       ncg     rms          rms(c)
DAV:   1    -0.459085511759E+03   -0.45909E+03   -0.13847E+01  2010   0.332E+01    0.629E+00
DAV:   2    -0.458106474749E+03    0.97904E+00   -0.27993E+00  2010   0.241E+01    0.175E+00
DAV:   3    -0.458165096019E+03   -0.58621E-01   -0.96874E-01  2160   0.501E+00    0.157E+00
DAV:   4    -0.458154791196E+03    0.10305E-01   -0.55779E-02  2100   0.232E+00    0.114E+00
DAV:   5    -0.458156898431E+03   -0.21072E-02   -0.13733E-02  2130   0.119E+00    0.263E-01
DAV:   6    -0.458155970222E+03    0.92821E-03   -0.71893E-03  2115   0.960E-01    0.101E-01
DAV:   7    -0.458155855316E+03    0.11491E-03   -0.15612E-03  1920   0.245E-01    0.661E-02
DAV:   8    -0.458155870008E+03   -0.14692E-04   -0.16269E-04  1800   0.133E-01    0.472E-02
DAV:   9    -0.458155836012E+03    0.33996E-04   -0.20305E-04  1620   0.120E-01    0.238E-02
DAV:  10    -0.458155834889E+03    0.11234E-05   -0.13597E-05   900   0.657E-02    0.873E-03
DAV:  11    -0.458155832647E+03    0.22419E-05   -0.10193E-05   855   0.716E-02    0.347E-03
DAV:  12    -0.458155834212E+03   -0.15654E-05   -0.69187E-06   810   0.513E-02
   1 F= -.45815583E+03 E0= -.45815583E+03  d E =-.133754E-17
```

```
 k-point     2 :      -0.3333    0.3333    0.0000
  band No.  band energies     occupation
    131       2.0909      2.00000
    132       2.2553      2.00000
    133       2.2857      2.00000
    134       2.4361      2.00000
    135       2.5817      2.00000
    136       2.9294      0.03352
    137       5.8295      0.00000
    138       6.0453      0.00000
    139       6.2061      0.00000
    140       6.3182      0.00000
    141       6.4933      0.00000
    142       6.6729      0.00000
 k-point     3 :       0.3333   -0.3333    0.3333
  band No.  band energies     occupation
    131       2.1308      2.00000
    132       2.2603      2.00000
    133       2.2896      2.00000
    134       2.4595      2.00000
    135       2.5878      2.00000
    136       2.8907      1.45868
    137       5.6872      0.00000
    138       6.0876      0.00000
    139       6.1589      0.00000
    140       6.3838      0.00000
    141       6.5544      0.00000
    142       6.6782      0.00000
```

In the supercell's zone the valence edge lies at (−0.333, 0.333, 0), and the conduction edge at (0.333, −0.333, 0.333). The gap at rest is 5.6872 − 2.9294 = 2.7578 eV, the energy is −458.1558 eV, and the root mean square force 0.021 eV/Å.

Vibrations mix levels that are closer than a phonon's energy, which here reaches 93 meV. So each edge is followed as the mean of a group of levels, cut off at the widest spacing that starts within 93 meV of the edge and ends beyond 35 meV. That is one level for the valence edge, at 2.9294 eV, and one level for the conduction edge, at 5.6872 eV. Their separation at rest is 2.7578 eV, and its change is taken as the gap's shift.

#### Small supercell at 300 K

Pattern 1, forward: 12 cycles, energy −456.2290 eV, root mean square force 0.714 eV/Å.

```
 k-point     2 :      -0.3333    0.3333    0.0000
  band No.  band energies     occupation
    131       2.1407      2.00000
    132       2.2413      2.00000
    133       2.3183      2.00000
    134       2.4713      2.00000
    135       2.6378      2.00000
    136       2.8882      1.99621
    137       5.5286      0.00000
    138       5.7549      0.00000
    139       6.0299      0.00000
    140       6.0982      0.00000
    141       6.2957      0.00000
    142       6.4148      0.00000
 k-point     3 :       0.3333   -0.3333    0.3333
  band No.  band energies     occupation
    131       2.1686      2.00000
    132       2.2571      2.00000
    133       2.3219      2.00000
    134       2.5075      2.00000
    135       2.6360      2.00000
    136       2.8380      2.00000
    137       5.4195      0.00000
    138       5.7855      0.00000
    139       6.0383      0.00000
    140       6.1488      0.00000
    141       6.3220      0.00000
    142       6.4885      0.00000
```

Pattern 1, reversed: 12 cycles, energy −456.2355 eV, root mean square force 0.753 eV/Å.

```
 k-point     2 :      -0.3333    0.3333    0.0000
  band No.  band energies     occupation
    131       2.1418      2.00000
    132       2.3146      2.00000
    133       2.4881      2.00000
    134       2.5093      2.00000
    135       2.7157      2.00000
    136       3.0687      1.71814
    137       5.7885      0.00000
    138       6.1161      0.00000
    139       6.3138      0.00000
    140       6.4657      0.00000
    141       6.5674      0.00000
    142       6.6578      0.00000
 k-point     3 :       0.3333   -0.3333    0.3333
  band No.  band energies     occupation
    131       2.1596      2.00000
    132       2.3380      2.00000
    133       2.4956      2.00000
    134       2.5242      2.00000
    135       2.7303      2.00000
    136       3.0445      1.99473
    137       5.6993      0.00000
    138       6.0476      0.00000
    139       6.3192      0.00000
    140       6.4792      0.00000
    141       6.6709      0.00000
    142       6.7011      0.00000
```

Pattern 2, forward: 12 cycles, energy −456.2002 eV, root mean square force 0.710 eV/Å.

```
 k-point     2 :      -0.3333    0.3333    0.0000
  band No.  band energies     occupation
    131       2.0709      2.00000
    132       2.2179      2.00000
    133       2.3244      2.00000
    134       2.3876      2.00000
    135       2.4805      2.00000
    136       2.8750      2.00000
    137       5.6191      0.00000
    138       5.8846      0.00000
    139       6.0840      0.00000
    140       6.1887      0.00000
    141       6.2529      0.00000
    142       6.4734      0.00000
 k-point     3 :       0.3333   -0.3333    0.3333
  band No.  band energies     occupation
    131       2.0969      2.00000
    132       2.2825      2.00000
    133       2.3207      2.00000
    134       2.3930      2.00000
    135       2.4832      2.00000
    136       2.8421      2.00000
    137       5.5229      0.00000
    138       5.8871      0.00000
    139       6.0038      0.00000
    140       6.3436      0.00000
    141       6.4483      0.00000
    142       6.5038      0.00000
```

Pattern 2, reversed: 12 cycles, energy −456.2378 eV, root mean square force 0.715 eV/Å.

```
 k-point     2 :      -0.3333    0.3333    0.0000
  band No.  band energies     occupation
    131       2.1815      2.00000
    132       2.3010      2.00000
    133       2.4350      2.00000
    134       2.5757      2.00000
    135       2.6962      2.00000
    136       3.1269      1.71244
    137       5.8724      0.00000
    138       6.0804      0.00000
    139       6.1730      0.00000
    140       6.3120      0.00000
    141       6.4516      0.00000
    142       6.6026      0.00000
 k-point     3 :       0.3333   -0.3333    0.3333
  band No.  band energies     occupation
    131       2.1965      2.00000
    132       2.3126      2.00000
    133       2.4462      2.00000
    134       2.6057      2.00000
    135       2.6912      2.00000
    136       3.0931      1.99945
    137       5.7210      0.00000
    138       6.0465      0.00000
    139       6.1532      0.00000
    140       6.3536      0.00000
    141       6.5096      0.00000
    142       6.6896      0.00000
```

| Pattern | Separation, forward (eV) | Reversed (eV) | Their mean (eV) | Less that at rest (meV) | Valence edge's shift (meV) | Conduction edge's shift (meV) |
| --- | --- | --- | --- | --- | --- | --- |
| 1 | 2.5313 | 2.6306 | 2.5810 | −176.8 | +49.1 | −127.8 |
| 2 | 2.6479 | 2.5941 | 2.6210 | −136.8 | +71.6 | −65.2 |

The mean shift of the gap is −156.8 meV, with a standard error of 20.0 meV over the 2 patterns.

### Wider groups of levels

Displacements also make the edge's levels repel those a little further out. That narrows the gap in the real crystal too, but a supercell holds only a few of those levels, and one that happens to lie close can push far too hard. In a flat band the outermost level is also just that of the site which the displacements favour most. The mean of a wider group, cut off at the widest spacing between 0.15 and 0.35 eV from the edge, has none of these effects among its own levels, real or not, though it keeps those with deeper ones, and may take in other bands that move differently. Its difference from the edge's own shift is counted as an error. In the main supercell the wide groups have 2 and 1 of the valence and conduction levels, whose means lie 2.8191 eV apart at rest. In the small supercell the wide groups have 1 and 1 of the valence and conduction levels, whose means lie 2.7578 eV apart at rest.

| Supercell | T (K) | Pattern | Separation, forward (eV) | Reversed (eV) | Their mean less that at rest (meV) |
| --- | --- | --- | --- | --- | --- |
| Main | 0 | 1 | 2.7415 | 2.7028 | −96.9 |
| Main | 0 | 2 | 2.6417 | 2.7058 | −145.4 |
| Main | 0 | 3 | 2.6296 | 2.8125 | −98.1 |
| Main | 300 | 1 | 2.7086 | 2.6025 | −163.5 |
| Main | 300 | 2 | 2.5039 | 2.6181 | −258.1 |
| Main | 300 | 3 | 2.5350 | 2.7525 | −175.4 |
| Main | 600 | 1 | 2.5469 | 2.4627 | −314.4 |
| Main | 600 | 2 | 2.2593 | 2.4855 | −446.7 |
| Main | 600 | 3 | 2.3685 | 2.6503 | −309.8 |
| Small | 300 | 1 | 2.5313 | 2.6306 | −176.8 |
| Small | 300 | 2 | 2.6479 | 2.5941 | −136.8 |

### The amplitudes against DFT's forces

The displaced supercells also test the amplitudes. DFT's forces F do the work W = −F·u against the displacements u, which for harmonic motion is twice the energy E above rest. So 2E − W/2 is the quadratic part of DFT's energy, which should equal the potential's harmonic energy, and W/2 − E is the quartic part.

| T (K) | Pattern | Potential's harmonic energy (eV) | E, mean of the pair (eV) | W, mean of the pair (eV) | Quadratic part (eV) | Quartic part (eV) |
| --- | --- | --- | --- | --- | --- | --- |
| 0 | 1 | 2.454 | 2.498 | 5.052 | 2.471 | 0.028 |
| 0 | 2 | 2.454 | 2.487 | 5.001 | 2.472 | 0.014 |
| 0 | 3 | 2.454 | 2.494 | 5.019 | 2.479 | 0.015 |
| 300 | 1 | 3.849 | 3.997 | 8.266 | 3.861 | 0.136 |
| 300 | 2 | 3.849 | 3.932 | 8.007 | 3.861 | 0.072 |
| 300 | 3 | 3.849 | 3.933 | 7.940 | 3.895 | 0.037 |
| 600 | 1 | 6.549 | 7.055 | 15.145 | 6.538 | 0.517 |
| 600 | 2 | 6.549 | 6.821 | 14.185 | 6.550 | 0.271 |
| 600 | 3 | 6.549 | 6.765 | 13.833 | 6.614 | 0.151 |

The mean work over twice the potential's mean harmonic energy is r = 1.024 at 0 K, r = 1.048 at 300 K and r = 1.098 at 600 K. A ratio above 1, from either part, means that DFT's own amplitudes would be smaller. Their squares, and with them the shift, go as 1/√r at 0 K and nearer to 1/r when warm.

### Polar waves longer than the supercell

A periodic supercell holds no wave longer than itself, and so misses the long-range field of those longitudinal optical phonons, which binds a free electron and a free hole. That part is added by Fröhlich's model, to lowest order, over a sphere of wave vectors with the volume of the supercell's zone. Its radius is q = (6π²/1292)^(1/3) = 0.3578 Å⁻¹. A phonon of energy ħω and strength s moves an edge of mass m into the gap by s (e²k/π) [(n + 1) arctan(q/k) + (n/2) ln|(q − k)/(q + k)|], where k = √(2mω/ħ), n is its Bose occupation and e² = 14.400 eV Å. The second term, for absorption, works against the first, so this part need not grow on warming. Its singularity at q = k is rounded off over a tenth of k.

The phonons and strengths are the poles of the inverse of the direction-averaged permittivity, from this structure's Born charges, modes at Γ and electronic permittivity, ε∞ = 4.190. Those three are taken from the calculation of the permittivity and Born charges, by perturbation theory and finite displacements. The strengths add up to 0.1392, which is 1/ε∞ less the inverse of the static permittivity. The bands' curvatures are second differences of VASP's r²SCAN levels in the relaxed structure, at each edge and 0.05 Å⁻¹ to either side of it:

| Inverse mass (1/mₑ) | Along x | Along y | Along z |
| --- | --- | --- | --- |
| Holes | 0.567 | 0.509 | 0.252 |
| Electrons | 0.850 | 0.409 | 0.903 |

The masses are the inverses of these. The formula is averaged over 400 directions d, along each of which the inverse mass is the sum of d²/m over x, y and z.

| Phonon (meV) | Strength s | Hole at 0 K (meV) | Electron at 0 K (meV) | Hole at 300 K (meV) | Electron at 300 K (meV) | Hole at 600 K (meV) | Electron at 600 K (meV) |
| --- | --- | --- | --- | --- | --- | --- | --- |
| 5.78 | 0.0008 | 0.3 | 0.3 | 1.4 | 1.2 | 2.7 | 2.2 |
| 8.72 | 0.0022 | 1.0 | 0.8 | 3.1 | 2.6 | 5.7 | 4.8 |
| 9.38 | 0.0016 | 0.8 | 0.6 | 2.2 | 1.9 | 4.0 | 3.4 |
| 10.92 | 0.0013 | 0.7 | 0.5 | 1.7 | 1.4 | 3.0 | 2.5 |
| 12.05 | 0.0013 | 0.7 | 0.6 | 1.6 | 1.4 | 2.8 | 2.4 |
| 13.10 | 0.0012 | 0.6 | 0.5 | 1.4 | 1.2 | 2.4 | 2.1 |
| 14.38 | 0.0008 | 0.4 | 0.4 | 0.9 | 0.8 | 1.5 | 1.3 |
| 15.01 | 0.0026 | 1.5 | 1.2 | 3.0 | 2.5 | 4.9 | 4.2 |
| 15.37 | 0.0003 | 0.2 | 0.1 | 0.3 | 0.3 | 0.6 | 0.5 |
| 16.91 | 0.0006 | 0.4 | 0.3 | 0.7 | 0.6 | 1.1 | 1.0 |
| 18.23 | 0.0009 | 0.6 | 0.5 | 1.0 | 0.9 | 1.6 | 1.4 |
| 19.31 | 0.0012 | 0.8 | 0.6 | 1.3 | 1.1 | 2.1 | 1.8 |
| 20.46 | 0.0004 | 0.3 | 0.2 | 0.4 | 0.4 | 0.7 | 0.6 |
| 20.92 | 0.0006 | 0.4 | 0.3 | 0.6 | 0.5 | 0.9 | 0.8 |
| 22.80 | 0.0009 | 0.6 | 0.5 | 0.9 | 0.7 | 1.3 | 1.2 |
| 23.47 | 0.0008 | 0.6 | 0.5 | 0.8 | 0.7 | 1.2 | 1.1 |
| 24.66 | 0.0024 | 1.7 | 1.4 | 2.4 | 2.1 | 3.6 | 3.2 |
| 25.71 | 0.0040 | 2.9 | 2.4 | 4.0 | 3.4 | 5.9 | 5.2 |
| 27.84 | 0.0011 | 0.8 | 0.7 | 1.1 | 0.9 | 1.6 | 1.4 |
| 28.93 | 0.0016 | 1.2 | 1.0 | 1.5 | 1.3 | 2.2 | 1.9 |
| 29.94 | 0.0035 | 2.6 | 2.2 | 3.4 | 2.9 | 4.9 | 4.3 |
| 30.87 | 0.0017 | 1.3 | 1.1 | 1.6 | 1.4 | 2.3 | 2.0 |
| 32.22 | 0.0002 | 0.1 | 0.1 | 0.2 | 0.1 | 0.2 | 0.2 |
| 32.53 | 0.0017 | 1.3 | 1.1 | 1.6 | 1.4 | 2.3 | 2.0 |
| 33.31 | 0.0020 | 1.6 | 1.3 | 2.0 | 1.7 | 2.7 | 2.4 |
| 34.05 | 0.0015 | 1.2 | 1.0 | 1.4 | 1.2 | 1.9 | 1.7 |
| 35.82 | 0.0006 | 0.5 | 0.4 | 0.6 | 0.5 | 0.7 | 0.7 |
| 36.19 | 0.0002 | 0.2 | 0.2 | 0.2 | 0.2 | 0.3 | 0.3 |
| 37.49 | 0.0043 | 3.5 | 2.9 | 4.1 | 3.5 | 5.4 | 4.9 |
| 40.25 | 0.0025 | 2.1 | 1.8 | 2.4 | 2.1 | 3.1 | 2.8 |
| 40.83 | 0.0016 | 1.4 | 1.1 | 1.6 | 1.3 | 2.0 | 1.8 |
| 42.01 | 0.0001 | 0.1 | 0.1 | 0.1 | 0.1 | 0.1 | 0.1 |
| 42.30 | 0.0019 | 1.6 | 1.3 | 1.8 | 1.6 | 2.3 | 2.1 |
| 43.01 | 0.0002 | 0.1 | 0.1 | 0.2 | 0.1 | 0.2 | 0.2 |
| 43.61 | 0.0011 | 0.9 | 0.8 | 1.0 | 0.9 | 1.3 | 1.2 |
| 44.99 | 0.0017 | 1.5 | 1.3 | 1.7 | 1.4 | 2.1 | 1.9 |
| 46.31 | 0.0004 | 0.3 | 0.3 | 0.4 | 0.3 | 0.4 | 0.4 |
| 47.79 | 0.0030 | 2.6 | 2.2 | 2.9 | 2.5 | 3.5 | 3.2 |
| 49.36 | 0.0007 | 0.6 | 0.5 | 0.7 | 0.6 | 0.8 | 0.7 |
| 50.37 | 0.0006 | 0.5 | 0.4 | 0.6 | 0.5 | 0.7 | 0.6 |
| 52.59 | 0.0003 | 0.3 | 0.2 | 0.3 | 0.3 | 0.4 | 0.3 |
| 53.97 | 0.0014 | 1.3 | 1.1 | 1.4 | 1.2 | 1.6 | 1.5 |
| 55.78 | 0.0016 | 1.5 | 1.3 | 1.6 | 1.4 | 1.9 | 1.7 |
| 56.58 | 0.0007 | 0.7 | 0.6 | 0.7 | 0.6 | 0.8 | 0.7 |
| 57.18 | 0.0003 | 0.3 | 0.2 | 0.3 | 0.3 | 0.3 | 0.3 |
| 60.95 | 0.0116 | 11.0 | 9.4 | 11.5 | 10.0 | 13.1 | 11.9 |
| 63.33 | 0.0015 | 1.5 | 1.2 | 1.5 | 1.3 | 1.7 | 1.5 |
| 65.28 | 0.0018 | 1.8 | 1.5 | 1.8 | 1.6 | 2.1 | 1.9 |
| 66.80 | 0.0037 | 3.6 | 3.1 | 3.7 | 3.2 | 4.1 | 3.7 |
| 68.32 | 0.0012 | 1.2 | 1.0 | 1.2 | 1.1 | 1.4 | 1.2 |
| 70.31 | 0.0100 | 9.9 | 8.5 | 10.1 | 8.8 | 11.1 | 10.1 |
| 74.42 | 0.0074 | 7.5 | 6.5 | 7.6 | 6.7 | 8.2 | 7.5 |
| 76.83 | 0.0022 | 2.3 | 2.0 | 2.3 | 2.0 | 2.5 | 2.3 |
| 80.28 | 0.0041 | 4.2 | 3.6 | 4.3 | 3.7 | 4.5 | 4.1 |
| 83.76 | 0.0048 | 5.0 | 4.3 | 5.0 | 4.4 | 5.3 | 4.8 |
| 85.71 | 0.0019 | 2.0 | 1.7 | 2.0 | 1.8 | 2.1 | 1.9 |
| 86.56 | 0.0019 | 2.0 | 1.7 | 2.0 | 1.8 | 2.1 | 1.9 |
| 90.06 | 0.0124 | 13.2 | 11.4 | 13.3 | 11.6 | 13.7 | 12.6 |
| 91.97 | 0.0142 | 15.1 | 13.1 | 15.2 | 13.3 | 15.6 | 14.4 |
| Sum | 0.1392 | 124.3 | 105.9 | 144.8 | 125.2 | 179.8 | 160.9 |

Both edges move into the gap, so its shift is minus their sum. A band isn't parabolic over the whole sphere, so the sum is repeated with every mass halved and doubled, and the larger change is its error bar.

| T (K) | Shift of the gap (meV) | With the masses halved | Doubled | Error bar |
| --- | --- | --- | --- | --- |
| 0 | −230.2 | −180.3 | −282.9 | 52.7 |
| 300 | −270.1 | −214.9 | −320.3 | 55.2 |
| 600 | −340.7 | −280.7 | −371.5 | 59.9 |

Fröhlich's coupling constant, the sum of s e²k/2ħω averaged over directions, is 3.75 for holes and 2.93 for electrons with these masses. The carriers' calculation uses its own bands' thermally averaged masses and one effective phonon, so its constants differ.

### Thermal expansion

The supercells keep the static lattice. In the calculation of compression and biaxial strain, VASP's relaxations under pressure changed this polymorph's gap by dE/d ln V = 1.98 eV. The calculation of thermal expansion and heat capacity works to first order in the phonons' Grüneisen tensors, in the structure search's learned potential, which isn't PET-MAD. It gave the volume's expansion coefficient, in 10⁻⁶/K, as 23.1 at 100 K, 34.6 at 200 K, 39.4 at 300 K, 41.7 at 400 K and 43.6 at 600 K. That is joined by straight lines from zero at 0 K and integrated. This leaves out the expansion by zero-point motion, and takes the cell to swell in the shape in which it shrinks under pressure.

| T (K) | ΔV/V | Shift of the gap (meV) |
| --- | --- | --- |
| 300 | 0.00774 | 1.98 eV × 0.00774 = +15.3 |
| 600 | 0.02032 | 1.98 eV × 0.02032 = +40.2 |

### Error bars and the sum

The sampling error is the standard error over the patterns. The error from the choice of levels is the difference from the wide groups' mean shifts, of −113.5 meV at 0 K, −199.0 meV at 300 K and −357.0 meV at 600 K. The error from the size is the difference between the two supercells' wide groups at 300 K, |−199.0 − (−156.8)| = 42.2 meV, or that difference's standard error of 35.9 meV if it is more. It includes the smaller supercell's sampling noise and its coarser sum over the electrons' wave vectors, and tests no direction in which the two are equally long. At another temperature it is multiplied by the ratio of the wide groups' shifts, capped at 2. The error from the amplitudes is the shift times |1/√r − 1| at 0 K, and times |1/r − 1| above.

| T (K) | Sampling (meV) | Choice of levels (meV) | Supercell's size, by the wider groups (meV) | Amplitudes (meV) | In quadrature (meV) | DFT's restoring work over the harmonic one |
| --- | --- | --- | --- | --- | --- | --- |
| 0 | 23.0 | 14.4 | 24.1 | 1.5 | 36.3 | 1.02 |
| 300 | 32.4 | 21.3 | 42.2 | 10.2 | 58.2 | 1.05 |
| 600 | 46.3 | 33.4 | 75.7 | 35.0 | 101.0 | 1.10 |

The parts add up as follows, and their bars in quadrature.

| T (K) | In the supercell (meV) | By longer polar waves (meV) | By expansion (meV) | In all (meV) |
| --- | --- | --- | --- | --- |
| 0 | −128 ± 36 | −230 ± 53 | 0 | −358 ± 64 |
| 300 | −220 ± 58 | −270 ± 55 | +15 | −475 ± 80 |
| 600 | −390 ± 101 | −341 ± 60 | +40 | −691 ± 117 |

Between 300 and 600 K the slope is (−691 − (−475))/300 = −0.720 meV/K. The patterns' own slopes in the supercell are −0.516, −0.663 and −0.521 meV/K, with a standard error of 0.048. The errors from the levels, the size and the amplitudes change between those temperatures by 0.040, 0.112 and 0.083 meV/K, and all four in quadrature give ±0.152 meV/K.

If one phonon of energy E did it all, the supercell's shift would be A coth(E/2kT). A least-squares fit to the three temperatures gives A = −129.0 meV and E = 35.4 meV, and misses by at most 3.2 meV. Fitted one at a time, the patterns give 31.5, 39.4 and 33.7 meV, a standard error of 2.4. Fitted in the same way, the wider groups of levels give 34.2. The supercell's mean phonon has 41.4 meV.

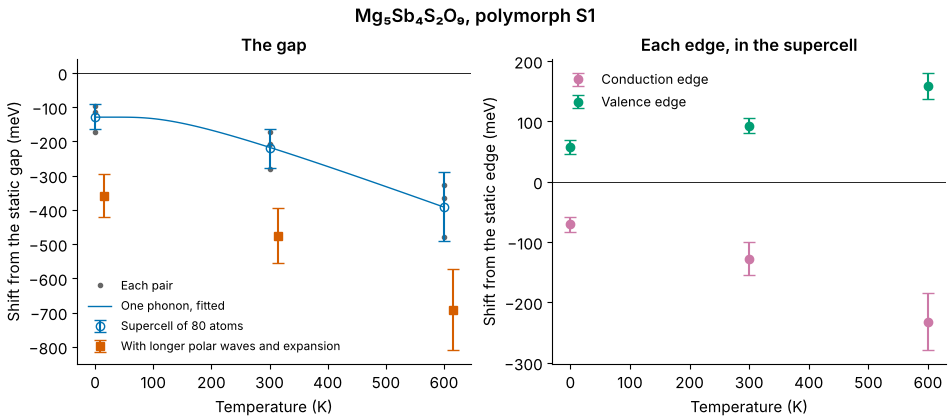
The gap's shift from its value with the atoms at rest, with its error bars (left), and each edge's shift in the main supercell, with its standard error (right). Points of one temperature are set a little apart.

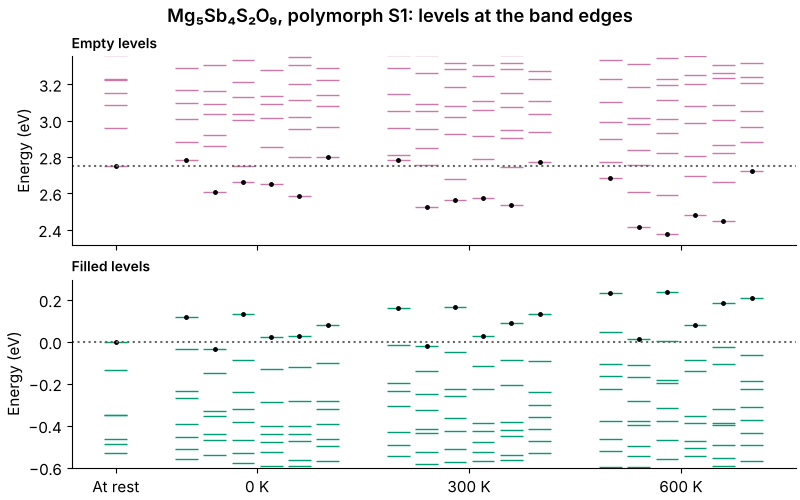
The levels at each band edge's wave vector in the main supercell, at rest and in each displaced arrangement that is used, measured from the highest filled level at rest. Black dots are the means that stand for the edges, and the dotted lines are those at rest.

### Limits

No bar covers the functional's error in the coupling, or the error of the expansion's part. Self-trapping and spin–orbit coupling are left out. Each edge is followed at one wave vector, and another may pass it.

Fröhlich's coupling constant is 3.7 for holes, from the masses at the very edges and summed over all polar phonons (thermally averaged masses and one effective phonon, as used for mobility, give other values). The longer polar waves are taken only to lowest order, which no bar covers.

The longer polar waves' part is for a free electron and a free hole, and would be smaller for a bound pair. Its bar is from halving and doubling the masses.

The expansion by zero-point motion is left out.

### Wall time and hardware

Phonons by finite displacements in PET-MAD, supercells of 80 and 40 atoms: 65 s of wall time on 16 virtual x86-64 CPUs (AMD EPYC), loading included

Further known sources of error: the mesh of k-points or wave vectors.

## Molecular dynamics of Mg5Sb4S2O9, polymorph S1

Classical molecular dynamics in a learned interatomic potential, by velocity Verlet with stochastic rescaling of the velocities and of the cell, which sample the constant-temperature, constant-pressure ensemble. It asks whether the structure survives heat, where it melts, and how its atoms move. The nuclei are classical, which overstates the heat capacity and the expansion of light or stiffly bound atoms near room temperature, and understates their motion. The potential has no explicit electrons. The runs last tens of picoseconds in small boxes, so surviving them shows that nothing happens quickly, and says nothing of slow decomposition.

Polymorph S1 has several orderings. Only S1 was run, and it stands for orderings that have 100% of the weight at 300 K. No run is long enough for the orderings to come to equilibrium, so each keeps the one that it began with unless atoms are seen to move.

### The box

Relaxed again in the learned potential, the cell has 40 atoms, with a = 7.967, b = 8.100 and c = 10.857 Å, α = 98.3°, β = 106.6° and γ = 100.1°. Its volume is 16.164 Å³ per atom, 0.1% more than in r²SCAN+rVV10. This is the smallest cell with its shortest edges, and all directions below refer to it.

| Atom | Element | x | y | z |
| --- | --- | --- | --- | --- |
| 1 | O | 0.0485 | 0.6089 | 0.8415 |
| 2 | O | 0.8796 | 0.6406 | 0.5969 |
| 3 | O | 0.4518 | 0.6359 | 0.9388 |
| 4 | O | 0.2256 | 0.6069 | 0.6581 |
| 5 | O | 0.6541 | 0.6444 | 0.7792 |
| 6 | O | 0.7878 | 0.3392 | 0.8503 |
| 7 | O | 0.3737 | 0.3073 | 0.7591 |
| 8 | O | 0.1899 | 0.3702 | 0.9656 |
| 9 | O | 0.5313 | 0.3742 | 0.5677 |
| 10 | O | 0.8101 | 0.6298 | 0.0344 |
| 11 | O | 0.4687 | 0.6258 | 0.4323 |
| 12 | O | 0.2122 | 0.6608 | 0.1497 |
| 13 | O | 0.6263 | 0.6927 | 0.2409 |
| 14 | O | 0.9515 | 0.3911 | 0.1585 |
| 15 | O | 0.7744 | 0.3931 | 0.3419 |
| 16 | O | 0.3459 | 0.3556 | 0.2208 |
| 17 | O | 0.1204 | 0.3594 | 0.4031 |
| 18 | O | 0.5482 | 0.3641 | 0.0612 |
| 19 | Mg | 0.0000 | 0.5000 | 0.0000 |
| 20 | Mg | 0.7873 | 0.4856 | 0.7082 |
| 21 | Mg | 0.4548 | 0.6148 | 0.6136 |
| 22 | Mg | 0.2220 | 0.4588 | 0.8045 |
| 23 | Mg | 0.5933 | 0.4202 | 0.9020 |
| 24 | Mg | 0.0000 | 0.5000 | 0.5000 |
| 25 | Mg | 0.7780 | 0.5412 | 0.1955 |
| 26 | Mg | 0.4067 | 0.5798 | 0.0980 |
| 27 | Mg | 0.2127 | 0.5144 | 0.2918 |
| 28 | Mg | 0.5452 | 0.3852 | 0.3864 |
| 29 | S | 0.9313 | 0.2295 | 0.6168 |
| 30 | S | 0.5304 | 0.9747 | 0.6748 |
| 31 | S | 0.0687 | 0.7705 | 0.3832 |
| 32 | S | 0.4696 | 0.0253 | 0.3252 |
| 33 | Sb | 0.6757 | 0.7844 | 0.9463 |
| 34 | Sb | 0.3481 | 0.1864 | 0.5857 |
| 35 | Sb | 0.8434 | 0.1232 | 0.7872 |
| 36 | Sb | 0.1023 | 0.7698 | 0.7338 |
| 37 | Sb | 0.6519 | 0.8136 | 0.4143 |
| 38 | Sb | 0.3243 | 0.2156 | 0.0537 |
| 39 | Sb | 0.8977 | 0.2302 | 0.2662 |
| 40 | Sb | 0.1566 | 0.8768 | 0.2128 |

It was repeated 2×2×2 times, which gives 320 atoms and a box 14.9 Å wide at its narrowest. The time step was 2 fs, set by the lightest atom.

### Heating until it flows

Three independent runs began at 100 K and were heated at 20 K/ps at zero pressure, with the cell free to change size and shape. The first run's table has every element. Each row is a mean over 2 ps. An element's order is the projection of its 20 strongest Bragg amplitudes on those of the crystal at rest, Re Σ F(hkl) F₀(hkl)* / Σ |F₀(hkl)|². Vibration lowers it gently, and melting takes it to 0. Its move is the mean squared shift, in Å², of its atoms' mean positions since two rows before. The order counts as lost from where its mean over the atoms stays under 0.25, which sliding layers or turning groups can bring about too. The box flows from where every element's move stays over 1.5 Å².

| T (K) | Enthalpy (meV/atom) | V (Å³/atom) | O order | Mg order | S order | Sb order | Mean order | O move | Mg move | S move | Sb move |
| --- | --- | --- | --- | --- | --- | --- | --- | --- | --- | --- | --- |
| 120 | 0.0 | 16.234 | 0.99 | 0.99 | 0.99 | 0.99 | 0.99 | 0.00 | 0.00 | 0.00 | 0.00 |
| 160 | 10.4 | 16.297 | 0.99 | 0.99 | 0.99 | 0.99 | 0.99 | 0.00 | 0.00 | 0.00 | 0.00 |
| 200 | 19.8 | 16.346 | 0.99 | 0.99 | 0.98 | 0.98 | 0.99 | 0.00 | 0.00 | 0.00 | 0.00 |
| 240 | 30.7 | 16.320 | 0.98 | 0.99 | 0.98 | 0.98 | 0.98 | 0.00 | 0.00 | 0.00 | 0.00 |
| 280 | 42.7 | 16.345 | 0.97 | 0.98 | 0.98 | 0.98 | 0.98 | 0.00 | 0.00 | 0.00 | 0.00 |
| 320 | 52.1 | 16.375 | 0.97 | 0.97 | 0.97 | 0.98 | 0.97 | 0.00 | 0.00 | 0.00 | 0.00 |
| 360 | 62.8 | 16.499 | 0.97 | 0.97 | 0.97 | 0.97 | 0.97 | 0.00 | 0.00 | 0.00 | 0.00 |
| 400 | 74.4 | 16.462 | 0.96 | 0.96 | 0.97 | 0.97 | 0.97 | 0.00 | 0.00 | 0.00 | 0.00 |
| 440 | 86.9 | 16.479 | 0.96 | 0.96 | 0.96 | 0.96 | 0.96 | 0.00 | 0.00 | 0.00 | 0.00 |
| 480 | 99.1 | 16.425 | 0.95 | 0.95 | 0.96 | 0.97 | 0.96 | 0.00 | 0.00 | 0.00 | 0.00 |
| 520 | 101.6 | 16.449 | 0.95 | 0.96 | 0.96 | 0.96 | 0.96 | 0.00 | 0.00 | 0.00 | 0.00 |
| 560 | 116.7 | 16.452 | 0.96 | 0.95 | 0.95 | 0.96 | 0.96 | 0.00 | 0.00 | 0.00 | 0.00 |
| 600 | 125.5 | 16.617 | 0.95 | 0.95 | 0.96 | 0.96 | 0.96 | 0.00 | 0.00 | 0.00 | 0.00 |
| 640 | 144.0 | 16.621 | 0.94 | 0.94 | 0.95 | 0.95 | 0.94 | 0.00 | 0.00 | 0.00 | 0.00 |
| 680 | 146.9 | 16.793 | 0.94 | 0.95 | 0.94 | 0.95 | 0.94 | 0.00 | 0.00 | 0.00 | 0.00 |
| 720 | 161.7 | 16.668 | 0.93 | 0.93 | 0.94 | 0.94 | 0.93 | 0.00 | 0.00 | 0.00 | 0.00 |
| 760 | 170.9 | 16.570 | 0.93 | 0.93 | 0.94 | 0.94 | 0.93 | 0.00 | 0.00 | 0.00 | 0.00 |
| 800 | 181.2 | 16.682 | 0.93 | 0.93 | 0.93 | 0.94 | 0.93 | 0.00 | 0.00 | 0.00 | 0.00 |
| 840 | 202.7 | 16.887 | 0.92 | 0.92 | 0.91 | 0.93 | 0.92 | 0.00 | 0.00 | 0.01 | 0.01 |
| 880 | 207.3 | 16.794 | 0.92 | 0.91 | 0.93 | 0.93 | 0.92 | 0.00 | 0.00 | 0.00 | 0.00 |
| 920 | 220.3 | 17.002 | 0.91 | 0.91 | 0.91 | 0.93 | 0.92 | 0.00 | 0.01 | 0.01 | 0.01 |
| 960 | 233.1 | 17.065 | 0.90 | 0.90 | 0.90 | 0.91 | 0.90 | 0.00 | 0.01 | 0.01 | 0.00 |
| 1000 | 247.5 | 16.991 | 0.91 | 0.89 | 0.90 | 0.92 | 0.90 | 0.01 | 0.01 | 0.01 | 0.00 |
| 1040 | 248.5 | 17.119 | 0.89 | 0.89 | 0.90 | 0.91 | 0.89 | 0.00 | 0.01 | 0.01 | 0.00 |
| 1080 | 265.7 | 17.215 | 0.89 | 0.88 | 0.88 | 0.90 | 0.89 | 0.01 | 0.01 | 0.01 | 0.01 |
| 1120 | 272.1 | 17.247 | 0.87 | 0.87 | 0.86 | 0.89 | 0.87 | 0.01 | 0.01 | 0.01 | 0.01 |
| 1160 | 274.0 | 17.272 | 0.88 | 0.87 | 0.87 | 0.89 | 0.88 | 0.01 | 0.01 | 0.01 | 0.01 |
| 1200 | 298.1 | 16.981 | 0.88 | 0.87 | 0.86 | 0.91 | 0.88 | 0.01 | 0.01 | 0.01 | 0.01 |
| 1240 | 298.1 | 17.074 | 0.88 | 0.87 | 0.87 | 0.89 | 0.88 | 0.01 | 0.01 | 0.01 | 0.01 |
| 1280 | 315.3 | 16.943 | 0.85 | 0.85 | 0.86 | 0.89 | 0.86 | 0.01 | 0.01 | 0.01 | 0.01 |
| 1320 | 333.4 | 16.998 | 0.85 | 0.86 | 0.86 | 0.90 | 0.86 | 0.01 | 0.01 | 0.01 | 0.01 |
| 1360 | 333.2 | 17.038 | 0.87 | 0.84 | 0.85 | 0.90 | 0.87 | 0.01 | 0.02 | 0.01 | 0.01 |
| 1400 | 366.0 | 17.260 | 0.81 | 0.81 | 0.84 | 0.87 | 0.83 | 0.01 | 0.02 | 0.02 | 0.02 |
| 1440 | 376.6 | 17.252 | 0.84 | 0.80 | 0.83 | 0.86 | 0.83 | 0.01 | 0.02 | 0.01 | 0.01 |
| 1480 | 378.4 | 17.338 | 0.84 | 0.80 | 0.83 | 0.86 | 0.83 | 0.01 | 0.02 | 0.02 | 0.01 |
| 1520 | 394.0 | 17.731 | 0.81 | 0.82 | 0.82 | 0.84 | 0.82 | 0.03 | 0.04 | 0.02 | 0.04 |
| 1560 | 410.3 | 17.506 | 0.80 | 0.77 | 0.79 | 0.85 | 0.80 | 0.03 | 0.04 | 0.02 | 0.02 |
| 1600 | 419.6 | 17.808 | 0.80 | 0.78 | 0.78 | 0.83 | 0.80 | 0.03 | 0.04 | 0.03 | 0.05 |
| 1640 | 431.6 | 17.641 | 0.79 | 0.77 | 0.79 | 0.83 | 0.80 | 0.03 | 0.04 | 0.02 | 0.04 |
| 1680 | 443.7 | 17.792 | 0.77 | 0.73 | 0.74 | 0.81 | 0.77 | 0.04 | 0.07 | 0.07 | 0.07 |
| 1720 | 436.4 | 17.601 | 0.76 | 0.76 | 0.75 | 0.80 | 0.77 | 0.05 | 0.05 | 0.11 | 0.07 |
| 1760 | 463.7 | 17.420 | 0.76 | 0.73 | 0.73 | 0.79 | 0.76 | 0.04 | 0.08 | 0.05 | 0.09 |
| 1800 | 486.6 | 17.851 | 0.72 | 0.70 | 0.71 | 0.77 | 0.72 | 0.05 | 0.08 | 0.12 | 0.06 |
| 1840 | 501.5 | 17.760 | 0.72 | 0.71 | 0.75 | 0.80 | 0.73 | 0.05 | 0.05 | 0.19 | 0.09 |
| 1880 | 499.0 | 17.786 | 0.74 | 0.71 | 0.72 | 0.80 | 0.74 | 0.05 | 0.06 | 0.10 | 0.05 |
| 1920 | 514.0 | 17.832 | 0.68 | 0.67 | 0.73 | 0.78 | 0.70 | 0.07 | 0.06 | 0.07 | 0.04 |
| 1960 | 548.9 | 18.207 | 0.67 | 0.68 | 0.68 | 0.73 | 0.68 | 0.13 | 0.10 | 0.09 | 0.08 |
| 2000 | 560.3 | 18.368 | 0.68 | 0.68 | 0.67 | 0.72 | 0.69 | 0.24 | 0.14 | 0.11 | 0.21 |
| 2040 | 587.6 | 18.281 | 0.57 | 0.58 | 0.61 | 0.66 | 0.60 | 0.21 | 0.26 | 0.25 | 0.20 |
| 2080 | 648.4 | 18.602 | 0.33 | 0.39 | 0.45 | 0.52 | 0.39 | 0.74 | 0.87 | 1.35 | 0.51 |
| 2120 | 688.4 | 18.942 | 0.11 | 0.20 | 0.20 | 0.30 | 0.18 | 2.03 | 3.95 | 2.06 | 1.24 |
| 2160 | 736.6 | 18.901 | 0.05 | 0.05 | 0.09 | 0.18 | 0.08 | 3.27 | 4.80 | 5.33 | 2.43 |
| 2200 | 767.3 | 19.132 | 0.04 | 0.08 | 0.03 | 0.06 | 0.05 | 5.37 | 6.55 | 7.60 | 4.01 |
| 2240 | 794.6 | 19.286 | 0.02 | 0.03 | 0.00 | 0.05 | 0.03 | 7.06 | 8.11 | 8.48 | 4.49 |
| 2280 | 822.2 | 20.018 | 0.02 | 0.02 | 0.01 | 0.01 | 0.02 | 8.44 | 9.24 | 13.87 | 7.17 |
| 2320 | 839.3 | 20.965 | 0.02 | 0.03 | 0.04 | -0.02 | 0.02 | 11.87 | 12.18 | 13.76 | 7.81 |

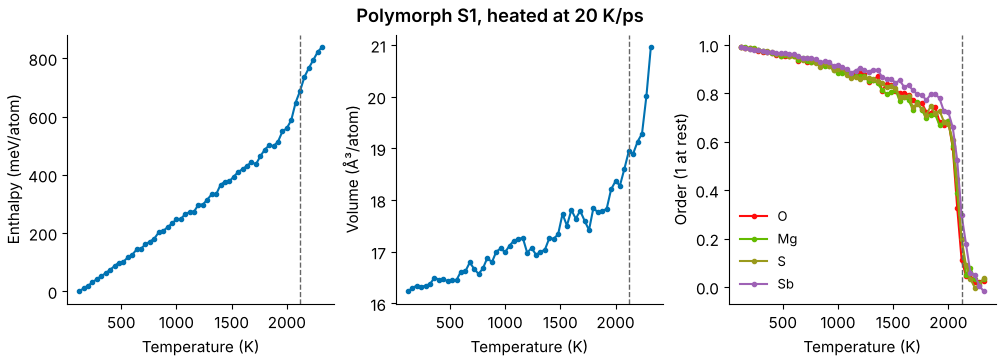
The enthalpy (from the first point), volume and each element's order as polymorph S1 is heated at 20 K/ps in the learned potential. The dashed line, at 2120 K, is where the order's mean over the atoms falls under 0.25 for good.

Heated at 20 K/ps, the crystal lost its order at about 2120 K, and all its atoms flowed from about 2160 K. A perfect crystal with no surface superheats at this rate, so it would melt below where it flowed.

Another run, with the order's mean over the atoms, and the least move among the elements:

| T (K) | Enthalpy (meV/atom) | V (Å³/atom) | Mean order | Move |
| --- | --- | --- | --- | --- |
| 120 | 0.0 | 16.232 | 0.99 | 0.00 |
| 160 | 10.8 | 16.340 | 0.99 | 0.00 |
| 200 | 20.9 | 16.336 | 0.98 | 0.00 |
| 240 | 33.0 | 16.346 | 0.98 | 0.00 |
| 280 | 41.5 | 16.410 | 0.98 | 0.00 |
| 320 | 54.1 | 16.461 | 0.97 | 0.00 |
| 360 | 64.9 | 16.450 | 0.97 | 0.00 |
| 400 | 74.9 | 16.439 | 0.97 | 0.00 |
| 440 | 82.0 | 16.494 | 0.97 | 0.00 |
| 480 | 95.2 | 16.614 | 0.96 | 0.00 |
| 520 | 105.7 | 16.662 | 0.96 | 0.00 |
| 560 | 117.7 | 16.706 | 0.95 | 0.00 |
| 600 | 128.4 | 16.647 | 0.94 | 0.00 |
| 640 | 136.2 | 16.621 | 0.94 | 0.00 |
| 680 | 151.1 | 16.637 | 0.94 | 0.00 |
| 720 | 155.0 | 16.848 | 0.93 | 0.00 |
| 760 | 177.8 | 16.899 | 0.93 | 0.00 |
| 800 | 182.5 | 16.809 | 0.92 | 0.00 |
| 840 | 199.9 | 16.875 | 0.93 | 0.00 |
| 880 | 205.5 | 16.770 | 0.93 | 0.00 |
| 920 | 213.1 | 16.770 | 0.92 | 0.00 |
| 960 | 229.1 | 17.031 | 0.91 | 0.00 |
| 1000 | 246.5 | 16.819 | 0.91 | 0.00 |
| 1040 | 252.8 | 16.908 | 0.90 | 0.01 |
| 1080 | 272.2 | 16.765 | 0.89 | 0.00 |
| 1120 | 261.9 | 16.764 | 0.90 | 0.01 |
| 1160 | 281.6 | 16.823 | 0.88 | 0.01 |
| 1200 | 303.7 | 17.039 | 0.87 | 0.01 |
| 1240 | 305.5 | 17.107 | 0.87 | 0.01 |
| 1280 | 321.5 | 17.319 | 0.86 | 0.01 |
| 1320 | 323.4 | 17.397 | 0.86 | 0.01 |
| 1360 | 342.2 | 17.534 | 0.84 | 0.02 |
| 1400 | 362.8 | 17.389 | 0.83 | 0.02 |
| 1440 | 380.7 | 17.430 | 0.81 | 0.01 |
| 1480 | 382.1 | 17.364 | 0.82 | 0.02 |
| 1520 | 392.4 | 17.436 | 0.83 | 0.01 |
| 1560 | 396.8 | 17.522 | 0.80 | 0.04 |
| 1600 | 417.7 | 17.436 | 0.79 | 0.03 |
| 1640 | 448.5 | 17.636 | 0.76 | 0.04 |
| 1680 | 456.0 | 17.720 | 0.71 | 0.05 |
| 1720 | 460.4 | 17.380 | 0.74 | 0.05 |
| 1760 | 462.8 | 17.514 | 0.76 | 0.07 |
| 1800 | 478.0 | 17.339 | 0.73 | 0.04 |
| 1840 | 504.1 | 17.699 | 0.73 | 0.03 |
| 1880 | 512.5 | 17.650 | 0.72 | 0.06 |
| 1920 | 548.6 | 17.835 | 0.62 | 0.14 |
| 1960 | 573.1 | 18.594 | 0.58 | 0.26 |
| 2000 | 609.0 | 18.170 | 0.48 | 0.44 |
| 2040 | 624.7 | 18.669 | 0.37 | 0.98 |
| 2080 | 681.3 | 19.570 | 0.20 | 1.25 |
| 2120 | 695.7 | 19.605 | 0.13 | 1.85 |
| 2160 | 752.2 | 20.015 | 0.07 | 3.23 |
| 2200 | 790.1 | 20.503 | 0.02 | 4.07 |
| 2240 | 788.9 | 19.804 | 0.02 | 4.83 |
| 2280 | 844.2 | 20.199 | 0.01 | 6.53 |

Another run, with the order's mean over the atoms, and the least move among the elements:

| T (K) | Enthalpy (meV/atom) | V (Å³/atom) | Mean order | Move |
| --- | --- | --- | --- | --- |
| 120 | 0.0 | 16.235 | 0.99 | 0.00 |
| 160 | 10.5 | 16.281 | 0.99 | 0.00 |
| 200 | 21.7 | 16.282 | 0.99 | 0.00 |
| 240 | 30.7 | 16.366 | 0.98 | 0.00 |
| 280 | 40.1 | 16.352 | 0.97 | 0.00 |
| 320 | 52.8 | 16.315 | 0.97 | 0.00 |
| 360 | 63.2 | 16.361 | 0.97 | 0.00 |
| 400 | 73.4 | 16.412 | 0.96 | 0.00 |
| 440 | 84.3 | 16.456 | 0.96 | 0.00 |
| 480 | 95.3 | 16.479 | 0.96 | 0.00 |
| 520 | 107.2 | 16.469 | 0.96 | 0.00 |
| 560 | 117.6 | 16.629 | 0.95 | 0.00 |
| 600 | 125.7 | 16.540 | 0.95 | 0.00 |
| 640 | 136.9 | 16.583 | 0.95 | 0.00 |
| 680 | 151.6 | 16.687 | 0.94 | 0.00 |
| 720 | 165.1 | 16.722 | 0.94 | 0.00 |
| 760 | 170.1 | 16.647 | 0.93 | 0.00 |
| 800 | 175.7 | 16.700 | 0.93 | 0.00 |
| 840 | 191.8 | 16.810 | 0.92 | 0.00 |
| 880 | 202.3 | 16.892 | 0.92 | 0.00 |
| 920 | 217.2 | 16.824 | 0.92 | 0.01 |
| 960 | 230.8 | 16.865 | 0.92 | 0.00 |
| 1000 | 243.6 | 16.996 | 0.90 | 0.01 |
| 1040 | 255.7 | 17.116 | 0.90 | 0.01 |
| 1080 | 263.7 | 17.263 | 0.89 | 0.01 |
| 1120 | 277.5 | 17.192 | 0.87 | 0.01 |
| 1160 | 295.7 | 17.237 | 0.86 | 0.01 |
| 1200 | 302.0 | 17.149 | 0.86 | 0.01 |
| 1240 | 310.2 | 17.373 | 0.86 | 0.01 |
| 1280 | 333.6 | 17.239 | 0.84 | 0.01 |
| 1320 | 327.4 | 17.279 | 0.84 | 0.01 |
| 1360 | 357.2 | 17.375 | 0.83 | 0.01 |
| 1400 | 361.9 | 17.270 | 0.83 | 0.02 |
| 1440 | 364.8 | 17.231 | 0.83 | 0.01 |
| 1480 | 376.3 | 17.458 | 0.82 | 0.02 |
| 1520 | 391.9 | 17.498 | 0.81 | 0.01 |
| 1560 | 406.9 | 17.579 | 0.82 | 0.01 |
| 1600 | 406.6 | 17.551 | 0.82 | 0.02 |
| 1640 | 427.1 | 17.421 | 0.80 | 0.02 |
| 1680 | 447.4 | 17.421 | 0.78 | 0.02 |
| 1720 | 459.6 | 17.521 | 0.77 | 0.03 |
| 1760 | 470.3 | 17.494 | 0.74 | 0.05 |
| 1800 | 498.0 | 17.766 | 0.72 | 0.06 |
| 1840 | 509.8 | 17.894 | 0.70 | 0.11 |
| 1880 | 520.0 | 18.081 | 0.69 | 0.09 |
| 1920 | 535.2 | 18.045 | 0.70 | 0.10 |
| 1960 | 537.6 | 18.132 | 0.68 | 0.11 |
| 2000 | 541.6 | 17.536 | 0.66 | 0.14 |
| 2040 | 576.0 | 17.931 | 0.58 | 0.24 |
| 2080 | 627.7 | 18.580 | 0.43 | 0.37 |
| 2120 | 659.2 | 19.031 | 0.28 | 0.81 |
| 2160 | 720.0 | 19.400 | 0.10 | 2.03 |
| 2200 | 772.8 | 19.617 | 0.06 | 3.99 |
| 2240 | 796.0 | 19.656 | 0.03 | 7.01 |
| 2280 | 816.7 | 19.810 | 0.04 | 8.07 |
| 2320 | 836.8 | 19.378 | 0.02 | 9.64 |

Read in the same way, the runs give:

| Run | Order lost (K) | Flows (K) |
| --- | --- | --- |
| 1 | 2120 | 2160 |
| 2 | 2080 | 2120 |
| 3 | 2160 | 2160 |

Over 3 independent heating runs the order was lost at 2120 ± 23 K. That error is the runs' scatter, and leaves out the potential's own. It is the standard error of the mean, or half the step between rows if that is larger.

### The crystal beside its own melt

A second copy of the box was melted, and cooled to 1520 K. That melt and the crystal were each followed there for 8 ps at zero pressure. The enthalpy is from the crystal at rest. Errors are from five blocks, and are doubled, since blocks so short are correlated.

|  | Enthalpy (meV/atom) | V (Å³/atom) |
| --- | --- | --- |
| Crystal | 426.5 ± 6.0 | 17.346 ± 0.095 |
| Melt | 559.4 ± 5.7 | 18.429 ± 0.163 |

So the heat of melting at that temperature is 559.4 − 426.5 = 133 ± 8 meV per atom, and the volume changes by 18.429/17.346 − 1 = 6%. A melt that is thick at that temperature may not have had time to settle, which those errors leave out.

A surface takes away the barrier to melting, so such a melt was stacked on a slab of the crystal 30.6 Å thick, cut across the a axis where that leaves the least dipole. That gave 960 atoms, 47.7 Å long, with two interfaces of 370 Å². Copies settled for 4 ps at each temperature and then ran for 40 ps at zero pressure. Melting takes up heat and freezing gives it out, so the enthalpy shows which side grows. The table has it in meV per atom, from the mean of each run's first three values.

| Time (ps) | 1210 K | 1360 K | 1510 K | 1660 K | 1810 K | 1970 K |
| --- | --- | --- | --- | --- | --- | --- |
| 1 | -0.4 | 3.4 | 2.3 | -2.2 | -6.7 | 1.2 |
| 3 | 5.1 | 3.6 | -1.5 | 3.8 | 0.3 | -8.7 |
| 5 | -4.8 | -7.0 | -0.8 | -1.6 | 6.4 | 7.6 |
| 7 | -8.9 | -3.6 | 2.9 | -2.6 | 7.5 | 12.3 |
| 9 | -10.1 | 7.2 | 3.6 | 7.3 | 4.5 | 20.3 |
| 11 | -5.4 | 2.9 | 2.5 | 11.9 | 12.0 | 17.0 |
| 13 | -8.4 | -0.5 | 1.1 | 4.6 | 22.0 | 19.0 |
| 15 | -9.1 | -0.9 | -0.5 | -2.1 | 38.3 | 8.6 |
| 17 | -12.0 | -3.4 | 0.0 | -0.9 | 33.4 | 14.8 |
| 19 | -14.9 | -2.6 | 6.5 | 11.0 | 35.4 | 25.3 |
| 21 | -10.7 | 2.2 | -1.8 | 1.1 | 25.5 | 34.1 |
| 23 | -21.2 | -2.8 | -7.9 | 8.9 | 40.1 | 31.4 |
| 25 | -16.4 | -2.7 | 5.7 | 9.8 | 31.5 | 23.7 |
| 27 | -12.5 | -10.4 | 11.7 | 22.2 | 32.3 | 36.4 |
| 29 | -11.7 | -10.0 | 14.2 | 15.1 | 34.7 | 36.0 |
| 31 | -12.7 | -0.7 | 11.4 | 23.7 | 44.6 | 34.3 |
| 33 | -13.8 | 2.1 | 14.2 | 29.1 | 42.9 | 37.5 |
| 35 | -14.3 | -2.9 | 6.3 | 27.6 | 49.8 | 28.7 |
| 37 | -10.1 | -2.4 | 0.9 | 25.8 | 48.7 | 35.3 |
| 39 | -15.1 | -3.1 | 6.8 | 32.3 | 36.4 | 28.3 |

The mean of the last three values, over the heat of melting of 133 meV per atom, is the run's rise, which is about the share of the box that melted between those times. It misses what melted sooner, so it can be small in a hot run whose slab has gone. Its error is from the scatter between successive values, taken 1.6 times since they are correlated. The table also gives the share of each element's atoms in the slab that ended within 1.5 Å of where they began, and the share of the melt's atoms within 0.7 Å of the crystal's lattice, carried on beyond its faces, at the start and at the end. A run melts if its rise is over 6% and over twice its error. If instead no element kept 30% of its places, its slab counts as gone, by melting while it settled, provided that a colder run melted. Otherwise it has only left its places, as sliding would do too. It grows if half the melt ends on the lattice, or if the enthalpy fell by 6% and the share on the lattice rose by 10 points, since a cold melt also gives out heat by relaxing.

| T (K) | Rise (%) | O kept (%) | Mg kept (%) | S kept (%) | Sb kept (%) | Melt on the lattice (%) | Verdict |
| --- | --- | --- | --- | --- | --- | --- | --- |
| 1210 | -10 ± 3 | 95 | 96 | 88 | 96 | 6 to 4 | steady |
| 1360 | -2 ± 4 | 89 | 92 | 86 | 91 | 6 to 4 | steady |
| 1510 | 4 ± 4 | 76 | 76 | 64 | 80 | 4 to 2 | steady |
| 1660 | 22 ± 5 | 45 | 44 | 33 | 53 | 3 to 3 | melts |
| 1810 | 34 ± 5 | 3 | 3 | 2 | 6 | 3 to 2 | melts |
| 1970 | 23 ± 5 | 1 | 2 | 0 | 2 | 2 to 1 | melts |

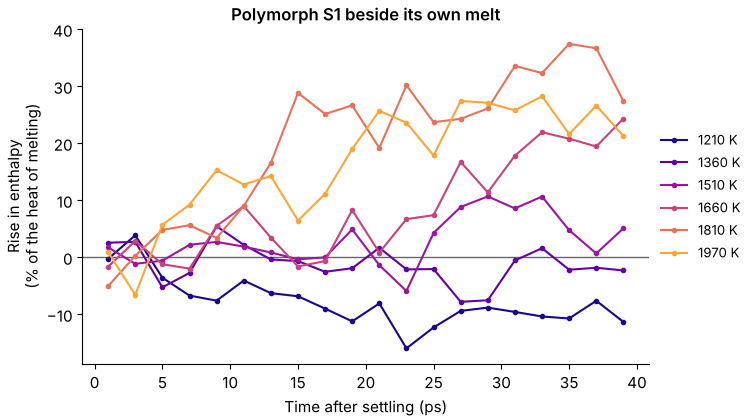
The enthalpy of a box of polymorph S1 and its melt against time, at 6 temperatures, from each run's start and as a share of the heat of melting. A rising line is melting, and a falling one is growth or a relaxing melt. A level line is a slab that neither melts nor grows, or one that has already gone.

Beside its own melt it melted from 1660 K, and at 1510 K did not clearly melt in 40 ps. It was never seen to grow, so the melting point may be well below 1660 K, and below runs in which the slab stood. A complex crystal grows far more slowly than it melts, and a slab this thin can melt a little below the bulk. This is melting to a liquid of the same composition, and a real sample may first split into other compounds, which takes longer than any of these runs.

### Runs at fixed temperatures

Independent runs began from the crystal at rest. Each settled for 10 ps and was measured for 20 ps at zero pressure, and then ran for 20 ps in its mean cell with a weak thermostat, so that the vibrations are undisturbed. The temperatures were chosen from the runs above. The enthalpy is measured from the crystal at rest, and errors are from five blocks.

| T set (K) | T found (K) | Enthalpy (meV/atom) | V (Å³/atom) | a (Å) | b (Å) | c (Å) | α (°) | β (°) | γ (°) |
| --- | --- | --- | --- | --- | --- | --- | --- | --- | --- |
| 300 | 298 | 78.2 ± 0.6 | 16.375 ± 0.009 | 8.009 ± 0.006 | 8.178 ± 0.007 | 10.867 ± 0.010 | 98.37 ± 0.13 | 106.89 ± 0.08 | 100.34 ± 0.09 |
| 600 | 594 | 158.2 ± 0.7 | 16.661 ± 0.028 | 8.054 ± 0.005 | 8.244 ± 0.016 | 10.894 ± 0.011 | 98.40 ± 0.26 | 106.79 ± 0.14 | 100.16 ± 0.12 |
| 900 | 905 | 244.8 ± 2.6 | 16.953 ± 0.028 | 8.108 ± 0.007 | 8.305 ± 0.021 | 10.917 ± 0.016 | 98.08 ± 0.10 | 106.76 ± 0.09 | 100.21 ± 0.15 |
| 1225 | 1239 | 342.0 ± 2.9 | 17.268 ± 0.042 | 8.165 ± 0.024 | 8.488 ± 0.033 | 10.854 ± 0.024 | 97.90 ± 0.30 | 107.37 ± 0.11 | 100.51 ± 0.13 |
| 1525 | 1544 | 434.4 ± 3.6 | 17.480 ± 0.068 | 8.203 ± 0.021 | 8.543 ± 0.015 | 10.882 ± 0.014 | 97.59 ± 0.28 | 107.96 ± 0.21 | 100.24 ± 0.23 |

A run that is still changing shows a drift. These are successive tenths of each measured stretch, as the enthalpy in meV per atom and V in Å³ per atom.

| Tenth | 300 K | 600 K | 900 K | 1225 K | 1525 K |
| --- | --- | --- | --- | --- | --- |
| 1 | 78.5, 16.421 | 155.7, 16.632 | 258.4, 16.936 | 346.3, 17.089 | 424.8, 17.216 |
| 2 | 76.9, 16.366 | 159.9, 16.775 | 245.9, 16.996 | 357.1, 17.364 | 420.2, 17.462 |
| 3 | 78.9, 16.326 | 159.7, 16.640 | 241.5, 16.870 | 334.4, 17.419 | 435.4, 17.562 |
| 4 | 79.1, 16.366 | 158.0, 16.714 | 246.3, 16.960 | 334.0, 17.298 | 427.1, 17.488 |
| 5 | 78.0, 16.360 | 161.6, 16.687 | 250.9, 16.845 | 344.5, 17.313 | 433.9, 17.646 |
| 6 | 74.3, 16.418 | 157.9, 16.768 | 247.1, 16.939 | 340.7, 17.192 | 454.7, 17.674 |
| 7 | 78.6, 16.407 | 155.9, 16.530 | 241.0, 16.921 | 340.3, 17.336 | 443.8, 17.225 |
| 8 | 80.7, 16.366 | 155.9, 16.611 | 240.5, 16.965 | 345.3, 17.393 | 432.0, 17.387 |
| 9 | 77.6, 16.397 | 159.2, 16.658 | 230.8, 16.924 | 351.1, 17.330 | 438.8, 17.555 |
| 10 | 78.9, 16.325 | 158.7, 16.598 | 245.2, 17.179 | 326.6, 16.949 | 433.0, 17.584 |

Straight lines were put through the runs at 300, 600, 900, 1225 and 1525 K. They take the two coldest runs, and further ones for as long as the framework stands, no element diffuses and the relaxed frame stays within 3 meV per atom of the coldest's (below). A line's slope is Σ (T − T̄) y / Σ (T − T̄)², where T is the temperature found and Σ (T − T̄)² = 984442 K². With y = ln V, the volume's expansion is 52.201/984442 = 53 ± 3 × 10⁻⁶/K. The same for a, b and c gives 20 ± 2, 37 ± 4 and 0 ± 3 × 10⁻⁶/K. With y the enthalpy in meV, the heat capacity is 281314/984442 = 0.2858 meV/K per atom, or 3.32 ± 0.04 k. The errors are from the blocks' errors, or from the points' scatter about the line where that is larger. These are means over that range with classical nuclei, and a classical harmonic crystal has exactly 3 k.

### Whether it survives

The last frame of each run was relaxed at 0 K, cell and all. A crystal that only vibrated returns to its starting energy, one that gathered defects ends above it, and an end below it is a lower structure or distortion that this box can hold. The framework counts as standing if the order's mean over the atoms is over 0.2 and some element's is over 0.3.

| T (K) | O order | Mg order | S order | Sb order | Mean order | Relaxed energy (meV/atom) | Relaxed V (Å³/atom) | Atoms off their sites |
| --- | --- | --- | --- | --- | --- | --- | --- | --- |
| 300 | 0.97 | 0.98 | 0.98 | 0.98 | 0.98 | 0.0 | 16.162 | 0 |
| 600 | 0.95 | 0.95 | 0.95 | 0.96 | 0.95 | 0.0 | 16.166 | 0 |
| 900 | 0.91 | 0.91 | 0.91 | 0.92 | 0.91 | 0.0 | 16.164 | 0 |
| 1225 | 0.88 | 0.87 | 0.86 | 0.89 | 0.88 | 0.0 | 16.162 | 0 |
| 1525 | 0.81 | 0.78 | 0.79 | 0.85 | 0.81 | 1.8 | 16.180 | 1 O, 1 Sb |

The framework stood for 50 ps at 300, 600, 900, 1225 and 1525 K. Relaxed at 0 K, the last frame from 300, 600, 900 and 1225 K returned to the starting structure. That from 1525 K ended 1.8 meV per atom above the starting structure, with 2 atoms more than 0.7 Å from any starting site of their element. No element's own diffusion was resolved while the framework stood.

### Thermal motion

The atoms' paths were followed over the last 40 ps of each run.

The mean squared displacement of O, in Å²:

| Time (ps) | 300 K | 600 K | 900 K | 1225 K | 1525 K |
| --- | --- | --- | --- | --- | --- |
| 0.05 | 0.034 | 0.068 | 0.110 | 0.153 | 0.199 |
| 0.10 | 0.044 | 0.092 | 0.149 | 0.218 | 0.293 |
| 0.15 | 0.051 | 0.106 | 0.170 | 0.255 | 0.350 |
| 0.25 | 0.062 | 0.131 | 0.208 | 0.319 | 0.448 |
| 0.45 | 0.061 | 0.132 | 0.207 | 0.328 | 0.493 |
| 0.75 | 0.051 | 0.112 | 0.178 | 0.290 | 0.459 |
| 1.35 | 0.050 | 0.115 | 0.182 | 0.286 | 0.427 |
| 2.30 | 0.048 | 0.103 | 0.172 | 0.291 | 0.464 |
| 4.00 | 0.055 | 0.118 | 0.177 | 0.282 | 0.448 |
| 6.00 | 0.048 | 0.118 | 0.186 | 0.297 | 0.446 |
| 8.00 | 0.054 | 0.110 | 0.185 | 0.291 | 0.461 |
| 10.00 | 0.055 | 0.107 | 0.184 | 0.304 | 0.476 |
| 12.00 | 0.048 | 0.113 | 0.180 | 0.294 | 0.452 |
| 14.00 | 0.056 | 0.112 | 0.179 | 0.304 | 0.451 |
| 16.00 | 0.052 | 0.111 | 0.172 | 0.301 | 0.446 |

The mean squared displacement of Mg, in Å²:

| Time (ps) | 300 K | 600 K | 900 K | 1225 K | 1525 K |
| --- | --- | --- | --- | --- | --- |
| 0.05 | 0.037 | 0.075 | 0.116 | 0.161 | 0.206 |
| 0.10 | 0.046 | 0.098 | 0.157 | 0.236 | 0.316 |
| 0.15 | 0.050 | 0.110 | 0.178 | 0.281 | 0.382 |
| 0.25 | 0.064 | 0.139 | 0.224 | 0.368 | 0.512 |
| 0.45 | 0.061 | 0.136 | 0.223 | 0.398 | 0.601 |
| 0.75 | 0.051 | 0.116 | 0.194 | 0.351 | 0.563 |
| 1.35 | 0.050 | 0.121 | 0.197 | 0.350 | 0.524 |
| 2.30 | 0.049 | 0.110 | 0.187 | 0.357 | 0.564 |
| 4.00 | 0.055 | 0.121 | 0.197 | 0.347 | 0.556 |
| 6.00 | 0.048 | 0.123 | 0.200 | 0.368 | 0.559 |
| 8.00 | 0.054 | 0.113 | 0.203 | 0.360 | 0.556 |
| 10.00 | 0.055 | 0.114 | 0.192 | 0.361 | 0.594 |
| 12.00 | 0.048 | 0.119 | 0.198 | 0.367 | 0.574 |
| 14.00 | 0.058 | 0.117 | 0.195 | 0.360 | 0.566 |
| 16.00 | 0.052 | 0.117 | 0.184 | 0.364 | 0.553 |

The mean squared displacement of S, in Å²:

| Time (ps) | 300 K | 600 K | 900 K | 1225 K | 1525 K |
| --- | --- | --- | --- | --- | --- |
| 0.05 | 0.038 | 0.078 | 0.123 | 0.169 | 0.210 |
| 0.10 | 0.074 | 0.154 | 0.251 | 0.356 | 0.450 |
| 0.15 | 0.088 | 0.189 | 0.317 | 0.472 | 0.608 |
| 0.25 | 0.077 | 0.166 | 0.290 | 0.476 | 0.648 |
| 0.45 | 0.082 | 0.175 | 0.285 | 0.446 | 0.636 |
| 0.75 | 0.074 | 0.160 | 0.266 | 0.414 | 0.591 |
| 1.35 | 0.066 | 0.156 | 0.266 | 0.412 | 0.580 |
| 2.30 | 0.065 | 0.144 | 0.256 | 0.423 | 0.607 |
| 4.00 | 0.075 | 0.157 | 0.251 | 0.405 | 0.587 |
| 6.00 | 0.066 | 0.161 | 0.272 | 0.424 | 0.580 |
| 8.00 | 0.077 | 0.150 | 0.246 | 0.398 | 0.595 |
| 10.00 | 0.074 | 0.147 | 0.257 | 0.417 | 0.591 |
| 12.00 | 0.065 | 0.146 | 0.263 | 0.416 | 0.595 |
| 14.00 | 0.073 | 0.157 | 0.249 | 0.429 | 0.616 |
| 16.00 | 0.066 | 0.151 | 0.227 | 0.426 | 0.559 |

The mean squared displacement of Sb, in Å²:

| Time (ps) | 300 K | 600 K | 900 K | 1225 K | 1525 K |
| --- | --- | --- | --- | --- | --- |
| 0.05 | 0.012 | 0.025 | 0.038 | 0.052 | 0.065 |
| 0.10 | 0.036 | 0.072 | 0.109 | 0.153 | 0.192 |
| 0.15 | 0.056 | 0.113 | 0.170 | 0.243 | 0.312 |
| 0.25 | 0.068 | 0.140 | 0.213 | 0.317 | 0.427 |
| 0.45 | 0.059 | 0.126 | 0.195 | 0.310 | 0.457 |
| 0.75 | 0.050 | 0.106 | 0.165 | 0.260 | 0.401 |
| 1.35 | 0.046 | 0.110 | 0.169 | 0.261 | 0.380 |
| 2.30 | 0.045 | 0.095 | 0.155 | 0.267 | 0.419 |
| 4.00 | 0.054 | 0.109 | 0.163 | 0.255 | 0.410 |
| 6.00 | 0.044 | 0.112 | 0.172 | 0.272 | 0.413 |
| 8.00 | 0.052 | 0.098 | 0.168 | 0.269 | 0.428 |
| 10.00 | 0.052 | 0.102 | 0.168 | 0.279 | 0.448 |
| 12.00 | 0.047 | 0.103 | 0.164 | 0.271 | 0.444 |
| 14.00 | 0.057 | 0.104 | 0.161 | 0.285 | 0.436 |
| 16.00 | 0.050 | 0.098 | 0.162 | 0.274 | 0.411 |

U is the variance of an atom's position along one direction, for the atoms that kept to one site, with their mean position over each picosecond within 1 Å of it, and B = 8π²U is the thermal factor that diffraction would measure. Their errors are from the scatter among copies of one site, and from how far the run was off its temperature, and are doubled, since the copies don't move independently. The counts and the furthest move compare an atom's mean position in the last picosecond with that in the first, so they leave out vibration and fast turning. D is a sixth of the slope of the mean squared displacement, between a tenth and four tenths of the run. It is resolved if it's over three times its error, from resampling the atoms, and ten atoms went beyond 2 Å, or if it's over twice its error and five went beyond 6 Å. The element then diffuses if two went beyond 6 Å, and otherwise D is an upper limit. Short of that, it changes place if any atom went beyond 2 Å, and strays if over a quarter of its atoms didn't keep to one site. Otherwise it vibrates, off its site if half its atoms ended over 0.5 Å from any.

| T (K) | Element | Atoms | Kept one site | Median from a site (Å) | U (Å²) | B (Å²) | Over 2 Å | Over 6 Å | Furthest (Å) | D (cm²/s) | Verdict |
| --- | --- | --- | --- | --- | --- | --- | --- | --- | --- | --- | --- |
| 300 | O | 144 | 144 | 0.02 | 0.0088 ± 0.0001 | 0.69 ± 0.01 | 0 | 0 | 0.1 | not resolved | vibrates |
| 300 | Mg | 80 | 80 | 0.02 | 0.0088 ± 0.0002 | 0.70 ± 0.01 | 0 | 0 | 0.1 | not resolved | vibrates |
| 300 | S | 32 | 32 | 0.03 | 0.0118 ± 0.0003 | 0.93 ± 0.02 | 0 | 0 | 0.1 | not resolved | vibrates |
| 300 | Sb | 64 | 64 | 0.03 | 0.0085 ± 0.0002 | 0.67 ± 0.01 | 0 | 0 | 0.1 | not resolved | vibrates |
| 600 | O | 144 | 144 | 0.05 | 0.0187 ± 0.0004 | 1.48 ± 0.03 | 0 | 0 | 0.2 | not resolved | vibrates |
| 600 | Mg | 80 | 80 | 0.04 | 0.0197 ± 0.0004 | 1.56 ± 0.03 | 0 | 0 | 0.2 | not resolved | vibrates |
| 600 | S | 32 | 32 | 0.07 | 0.0255 ± 0.0006 | 2.01 ± 0.05 | 0 | 0 | 0.1 | not resolved | vibrates |
| 600 | Sb | 64 | 64 | 0.05 | 0.0178 ± 0.0004 | 1.40 ± 0.03 | 0 | 0 | 0.1 | not resolved | vibrates |
| 900 | O | 144 | 144 | 0.07 | 0.0302 ± 0.0004 | 2.38 ± 0.03 | 0 | 0 | 0.3 | not resolved | vibrates |
| 900 | Mg | 80 | 80 | 0.08 | 0.0327 ± 0.0006 | 2.58 ± 0.05 | 0 | 0 | 0.3 | not resolved | vibrates |
| 900 | S | 32 | 32 | 0.10 | 0.0433 ± 0.0009 | 3.42 ± 0.07 | 0 | 0 | 0.1 | not resolved | vibrates |
| 900 | Sb | 64 | 64 | 0.08 | 0.0276 ± 0.0005 | 2.18 ± 0.04 | 0 | 0 | 0.2 | not resolved | vibrates |
| 1225 | O | 144 | 144 | 0.13 | 0.0481 ± 0.0012 | 3.80 ± 0.10 | 0 | 0 | 0.3 | not resolved | vibrates |
| 1225 | Mg | 80 | 80 | 0.12 | 0.0586 ± 0.0017 | 4.63 ± 0.13 | 0 | 0 | 0.6 | not resolved | vibrates |
| 1225 | S | 32 | 32 | 0.20 | 0.0695 ± 0.0023 | 5.49 ± 0.18 | 0 | 0 | 0.3 | not resolved | vibrates |
| 1225 | Sb | 64 | 64 | 0.13 | 0.0436 ± 0.0013 | 3.44 ± 0.10 | 0 | 0 | 0.3 | not resolved | vibrates |
| 1525 | O | 144 | 143 | 0.16 | 0.0746 ± 0.0021 | 5.89 ± 0.17 | 0 | 0 | 1.0 | not resolved | vibrates |
| 1525 | Mg | 80 | 74 | 0.17 | 0.0899 ± 0.0027 | 7.10 ± 0.22 | 0 | 0 | 0.8 | not resolved | vibrates |
| 1525 | S | 32 | 30 | 0.21 | 0.0986 ± 0.0031 | 7.78 ± 0.24 | 0 | 0 | 0.4 | not resolved | vibrates |
| 1525 | Sb | 64 | 58 | 0.16 | 0.0652 ± 0.0021 | 5.15 ± 0.17 | 0 | 0 | 1.3 | not resolved | vibrates |

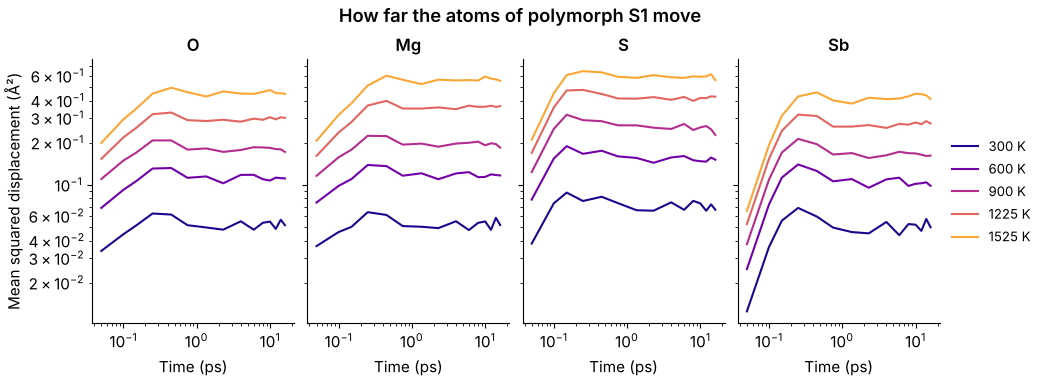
Each element's mean squared displacement against time in polymorph S1, with no defects put in. A level line is bounded motion, such as vibration or a group's turning, and one that keeps rising is hopping, diffusion or the sliding of layers or chains.

### Radial distributions

g(r) is the density of one element's atoms at a distance r from another's, over their mean density. It was gathered in the mean cell in steps of 0.05 Å, and is printed in steps of 0.1 Å from the first that isn't empty.

At 300 K:

| r (Å) | O–O | O–Mg | O–S | O–Sb | Mg–Mg | Mg–S | Mg–Sb | S–S | S–Sb | Sb–Sb |
| --- | --- | --- | --- | --- | --- | --- | --- | --- | --- | --- |
| 1.85 | 0 | 1.04 | 0 | 1.35 | 0 | 0 | 0 | 0 | 0 | 0 |
| 1.95 | 0 | 9.06 | 0 | 12.58 | 0 | 0 | 0 | 0 | 0 | 0 |
| 2.05 | 0 | 11.87 | 0 | 2.99 | 0 | 0 | 0 | 0 | 0 | 0 |
| 2.15 | 0 | 6.69 | 0 | 0.04 | 0 | 0 | 0 | 0 | 0 | 0 |
| 2.25 | 0 | 2.60 | 0 | 0 | 0 | 0 | 0 | 0 | 0.28 | 0 |
| 2.35 | 0 | 0.98 | 0 | 0 | 0 | 0 | 0 | 0 | 4.92 | 0 |
| 2.45 | 0 | 0.49 | 0 | 0 | 0 | 0.13 | 0 | 0 | 6.07 | 0 |
| 2.55 | 0.31 | 0.30 | 0 | 0 | 0 | 1.01 | 0 | 0 | 3.41 | 0 |
| 2.65 | 2.56 | 0.19 | 0 | 0.02 | 0 | 2.82 | 0.02 | 0 | 1.29 | 0 |
| 2.75 | 4.88 | 0.12 | 0 | 0.08 | 0.07 | 3.67 | 0.19 | 0 | 0.17 | 0 |
| 2.85 | 3.34 | 0.13 | 0 | 0.23 | 1.16 | 3.17 | 1.52 | 0 | 0.02 | 0 |
| 2.95 | 2.81 | 0.18 | 0.04 | 0.42 | 4.46 | 1.63 | 2.56 | 0 | 0 | 0 |
| 3.05 | 3.61 | 0.22 | 0.57 | 0.43 | 5.96 | 0.64 | 1.52 | 0 | 0.04 | 0 |
| 3.15 | 3.26 | 0.30 | 1.83 | 0.31 | 5.04 | 0.26 | 0.55 | 0 | 0.16 | 0 |
| 3.25 | 2.10 | 0.39 | 3.33 | 0.15 | 4.15 | 0.05 | 1.22 | 0 | 0.55 | 0 |
| 3.35 | 0.99 | 0.76 | 4.08 | 0.20 | 4.36 | 0.02 | 2.25 | 0.03 | 1.34 | 0 |
| 3.45 | 0.60 | 1.55 | 3.85 | 0.34 | 2.91 | 0.01 | 3.37 | 0.20 | 2.15 | 0.06 |
| 3.55 | 0.66 | 1.80 | 2.76 | 0.46 | 1.01 | 0.08 | 3.00 | 0.99 | 2.80 | 0.25 |
| 3.65 | 0.46 | 1.52 | 1.55 | 0.70 | 0.51 | 0.22 | 2.93 | 3.03 | 3.00 | 0.68 |
| 3.75 | 0.24 | 1.07 | 0.56 | 1.03 | 0.41 | 0.61 | 2.16 | 5.13 | 2.58 | 1.09 |
| 3.85 | 0.26 | 0.98 | 0.18 | 1.48 | 0.25 | 0.97 | 1.07 | 5.26 | 1.48 | 1.69 |
| 3.95 | 0.57 | 1.17 | 0.04 | 1.60 | 0.10 | 0.95 | 0.62 | 3.42 | 0.64 | 1.84 |
| 4.05 | 1.01 | 1.01 | 0.04 | 1.08 | 0.03 | 0.75 | 0.53 | 2.34 | 0.28 | 2.32 |
| 4.15 | 0.97 | 0.76 | 0.10 | 0.77 | 0.01 | 0.86 | 0.40 | 1.03 | 0.51 | 2.25 |
| 4.25 | 0.63 | 0.59 | 0.23 | 0.74 | 0 | 1.15 | 0.29 | 0.46 | 0.90 | 1.82 |
| 4.35 | 0.32 | 0.55 | 0.37 | 0.81 | 0 | 0.57 | 0.33 | 0.16 | 1.00 | 2.01 |
| 4.45 | 0.19 | 0.73 | 0.40 | 1.04 | 0 | 0.22 | 0.47 | 0.23 | 0.98 | 1.89 |
| 4.55 | 0.16 | 1.22 | 0.44 | 1.64 | 0 | 0.17 | 0.51 | 0.57 | 0.95 | 1.45 |
| 4.65 | 0.19 | 1.57 | 0.53 | 2.18 | 0.02 | 0.53 | 0.42 | 0.76 | 0.70 | 1.09 |
| 4.75 | 0.34 | 1.70 | 0.77 | 1.98 | 0.12 | 1.25 | 0.44 | 0.61 | 0.65 | 0.73 |
| 4.85 | 0.65 | 1.75 | 0.92 | 1.61 | 0.40 | 1.96 | 0.58 | 0.51 | 0.93 | 0.54 |
| 4.95 | 1.00 | 1.53 | 0.85 | 1.36 | 0.51 | 1.95 | 0.70 | 0.21 | 1.13 | 0.69 |
| 5.05 | 1.35 | 1.21 | 0.85 | 1.19 | 0.56 | 1.66 | 0.63 | 0.05 | 1.01 | 1.10 |
| 5.15 | 1.65 | 0.90 | 1.12 | 1.15 | 0.70 | 1.70 | 0.76 | 0.15 | 0.74 | 1.14 |
| 5.25 | 1.57 | 0.76 | 1.54 | 0.97 | 1.21 | 1.86 | 0.90 | 0.58 | 0.44 | 1.01 |
| 5.35 | 1.44 | 0.51 | 1.79 | 0.88 | 1.73 | 1.80 | 1.09 | 1.24 | 0.21 | 1.16 |
| 5.45 | 1.19 | 0.33 | 1.81 | 0.98 | 1.93 | 1.62 | 1.12 | 1.81 | 0.05 | 1.93 |
| 5.55 | 0.94 | 0.21 | 1.81 | 1.05 | 1.37 | 1.29 | 1.15 | 1.53 | 0.07 | 1.48 |
| 5.65 | 0.80 | 0.13 | 1.80 | 1.06 | 1.01 | 0.93 | 1.43 | 0.81 | 0.16 | 1.17 |
| 5.75 | 0.90 | 0.10 | 1.70 | 0.91 | 0.93 | 0.64 | 1.48 | 0.30 | 0.42 | 1.58 |
| 5.85 | 0.90 | 0.13 | 1.44 | 0.74 | 1.04 | 0.65 | 1.28 | 0.09 | 0.68 | 1.95 |
| 5.95 | 0.82 | 0.19 | 1.27 | 0.71 | 0.97 | 0.73 | 1.03 | 0.01 | 0.87 | 1.65 |

At 600 K:

| r (Å) | O–O | O–Mg | O–S | O–Sb | Mg–Mg | Mg–S | Mg–Sb | S–S | S–Sb | Sb–Sb |
| --- | --- | --- | --- | --- | --- | --- | --- | --- | --- | --- |
| 1.75 | 0 | 0.07 | 0 | 0.01 | 0 | 0 | 0 | 0 | 0 | 0 |
| 1.85 | 0 | 2.07 | 0 | 2.15 | 0 | 0 | 0 | 0 | 0 | 0 |
| 1.95 | 0 | 8.59 | 0 | 10.64 | 0 | 0 | 0 | 0 | 0 | 0 |
| 2.05 | 0 | 10.31 | 0 | 4.09 | 0 | 0 | 0 | 0 | 0 | 0 |
| 2.15 | 0 | 6.52 | 0 | 0.26 | 0 | 0 | 0 | 0 | 0.02 | 0 |
| 2.25 | 0 | 2.96 | 0 | 0.01 | 0 | 0.01 | 0 | 0 | 0.58 | 0 |
| 2.35 | 0 | 1.37 | 0 | 0.01 | 0 | 0.08 | 0 | 0 | 4.54 | 0 |
| 2.45 | 0.04 | 0.74 | 0 | 0 | 0 | 0.53 | 0 | 0 | 5.58 | 0 |
| 2.55 | 0.70 | 0.38 | 0 | 0.02 | 0 | 1.49 | 0 | 0 | 3.34 | 0 |
| 2.65 | 2.51 | 0.28 | 0 | 0.06 | 0.02 | 2.16 | 0.03 | 0 | 1.55 | 0 |
| 2.75 | 3.94 | 0.21 | 0 | 0.14 | 0.33 | 2.58 | 0.34 | 0 | 0.52 | 0 |
| 2.85 | 3.63 | 0.22 | 0.03 | 0.21 | 1.50 | 2.35 | 1.29 | 0 | 0.13 | 0 |
| 2.95 | 3.21 | 0.22 | 0.25 | 0.30 | 3.70 | 1.73 | 2.11 | 0 | 0.09 | 0 |
| 3.05 | 3.06 | 0.23 | 0.75 | 0.34 | 5.09 | 1.10 | 1.68 | 0 | 0.08 | 0 |
| 3.15 | 2.90 | 0.29 | 1.83 | 0.29 | 5.16 | 0.69 | 0.98 | 0.02 | 0.31 | 0 |
| 3.25 | 2.23 | 0.47 | 2.92 | 0.25 | 4.44 | 0.34 | 1.50 | 0.05 | 0.83 | 0 |
| 3.35 | 1.43 | 0.85 | 3.27 | 0.27 | 3.93 | 0.23 | 2.13 | 0.06 | 1.30 | 0.03 |
| 3.45 | 0.92 | 1.24 | 3.18 | 0.31 | 2.86 | 0.17 | 2.97 | 0.71 | 1.82 | 0.06 |
| 3.55 | 0.62 | 1.50 | 2.81 | 0.48 | 1.69 | 0.24 | 3.09 | 1.41 | 2.23 | 0.29 |
| 3.65 | 0.47 | 1.53 | 1.92 | 0.69 | 0.86 | 0.40 | 2.80 | 2.44 | 2.52 | 0.65 |
| 3.75 | 0.33 | 1.30 | 1.13 | 1.03 | 0.41 | 0.54 | 2.17 | 3.68 | 2.14 | 0.99 |
| 3.85 | 0.40 | 1.07 | 0.48 | 1.38 | 0.24 | 0.67 | 1.25 | 3.86 | 1.66 | 1.53 |
| 3.95 | 0.59 | 1.08 | 0.24 | 1.40 | 0.17 | 0.69 | 0.73 | 3.38 | 1.09 | 1.84 |
| 4.05 | 0.85 | 0.95 | 0.12 | 1.19 | 0.09 | 0.78 | 0.58 | 2.65 | 0.81 | 2.26 |
| 4.15 | 0.80 | 0.80 | 0.15 | 0.91 | 0.07 | 0.96 | 0.44 | 1.37 | 0.65 | 1.98 |
| 4.25 | 0.62 | 0.68 | 0.24 | 0.76 | 0.01 | 0.88 | 0.40 | 1.29 | 0.95 | 1.84 |
| 4.35 | 0.40 | 0.64 | 0.28 | 0.83 | 0.01 | 0.68 | 0.39 | 0.90 | 0.97 | 1.75 |
| 4.45 | 0.28 | 0.85 | 0.35 | 1.04 | 0.01 | 0.49 | 0.40 | 0.61 | 0.93 | 1.77 |
| 4.55 | 0.23 | 1.12 | 0.46 | 1.59 | 0.01 | 0.40 | 0.43 | 0.50 | 0.83 | 1.66 |
| 4.65 | 0.26 | 1.45 | 0.56 | 1.92 | 0.05 | 0.60 | 0.43 | 0.47 | 0.84 | 1.31 |
| 4.75 | 0.38 | 1.58 | 0.65 | 1.90 | 0.15 | 0.96 | 0.47 | 0.57 | 0.89 | 0.96 |
| 4.85 | 0.62 | 1.62 | 0.75 | 1.64 | 0.31 | 1.41 | 0.52 | 0.56 | 0.90 | 0.76 |
| 4.95 | 0.93 | 1.52 | 0.83 | 1.44 | 0.43 | 1.72 | 0.58 | 0.24 | 0.92 | 0.73 |
| 5.05 | 1.25 | 1.34 | 0.99 | 1.32 | 0.58 | 1.83 | 0.67 | 0.33 | 0.80 | 0.81 |
| 5.15 | 1.46 | 1.02 | 1.22 | 1.15 | 0.78 | 1.85 | 0.76 | 0.49 | 0.67 | 0.96 |
| 5.25 | 1.54 | 0.80 | 1.46 | 1.06 | 1.15 | 1.79 | 0.90 | 0.63 | 0.50 | 1.11 |
| 5.35 | 1.42 | 0.59 | 1.57 | 0.94 | 1.52 | 1.71 | 1.01 | 1.03 | 0.37 | 1.29 |
| 5.45 | 1.21 | 0.37 | 1.76 | 0.93 | 1.65 | 1.51 | 1.09 | 1.15 | 0.21 | 1.62 |
| 5.55 | 1.05 | 0.24 | 1.77 | 0.97 | 1.47 | 1.30 | 1.10 | 1.04 | 0.17 | 1.76 |
| 5.65 | 0.89 | 0.17 | 1.81 | 0.99 | 1.16 | 1.03 | 1.28 | 1.04 | 0.29 | 1.52 |
| 5.75 | 0.87 | 0.14 | 1.71 | 0.95 | 1.03 | 0.87 | 1.35 | 0.57 | 0.40 | 1.46 |
| 5.85 | 0.86 | 0.14 | 1.49 | 0.83 | 1.00 | 0.85 | 1.31 | 0.32 | 0.60 | 1.63 |
| 5.95 | 0.86 | 0.19 | 1.35 | 0.76 | 0.98 | 0.87 | 1.19 | 0.17 | 0.82 | 1.46 |

At 900 K:

| r (Å) | O–O | O–Mg | O–S | O–Sb | Mg–Mg | Mg–S | Mg–Sb | S–S | S–Sb | Sb–Sb |
| --- | --- | --- | --- | --- | --- | --- | --- | --- | --- | --- |
| 1.75 | 0 | 0.25 | 0 | 0.05 | 0 | 0 | 0 | 0 | 0 | 0 |
| 1.85 | 0 | 2.95 | 0 | 2.83 | 0 | 0 | 0 | 0 | 0 | 0 |
| 1.95 | 0 | 8.11 | 0 | 9.12 | 0 | 0 | 0 | 0 | 0 | 0 |
| 2.05 | 0 | 8.80 | 0 | 4.61 | 0 | 0 | 0 | 0 | 0 | 0 |
| 2.15 | 0 | 6.17 | 0 | 0.70 | 0 | 0.01 | 0 | 0 | 0.04 | 0 |
| 2.25 | 0 | 3.28 | 0 | 0.08 | 0 | 0.06 | 0 | 0 | 1.06 | 0 |
| 2.35 | 0.01 | 1.75 | 0 | 0.01 | 0 | 0.21 | 0 | 0 | 4.27 | 0 |
| 2.45 | 0.17 | 0.98 | 0 | 0.02 | 0 | 0.78 | 0 | 0 | 4.94 | 0 |
| 2.55 | 0.93 | 0.57 | 0 | 0.05 | 0.01 | 1.58 | 0.01 | 0 | 3.37 | 0 |
| 2.65 | 2.31 | 0.37 | 0.01 | 0.10 | 0.06 | 1.89 | 0.09 | 0 | 1.65 | 0 |
| 2.75 | 3.47 | 0.28 | 0.01 | 0.14 | 0.53 | 2.07 | 0.37 | 0 | 0.66 | 0 |
| 2.85 | 3.53 | 0.26 | 0.13 | 0.20 | 1.53 | 1.77 | 1.07 | 0 | 0.35 | 0 |
| 2.95 | 3.21 | 0.27 | 0.39 | 0.24 | 3.34 | 1.61 | 1.75 | 0 | 0.17 | 0 |
| 3.05 | 2.87 | 0.25 | 1.07 | 0.27 | 4.46 | 1.16 | 1.76 | 0.02 | 0.28 | 0 |
| 3.15 | 2.70 | 0.37 | 1.79 | 0.30 | 5.06 | 0.85 | 1.45 | 0.02 | 0.47 | 0 |
| 3.25 | 2.24 | 0.52 | 2.53 | 0.26 | 4.49 | 0.65 | 1.58 | 0.13 | 0.78 | 0.01 |
| 3.35 | 1.68 | 0.74 | 2.95 | 0.28 | 3.74 | 0.47 | 2.18 | 0.39 | 1.10 | 0.04 |
| 3.45 | 1.21 | 1.16 | 2.83 | 0.36 | 2.82 | 0.45 | 2.72 | 0.86 | 1.73 | 0.17 |
| 3.55 | 0.83 | 1.38 | 2.46 | 0.47 | 1.88 | 0.38 | 2.94 | 1.35 | 1.97 | 0.34 |
| 3.65 | 0.54 | 1.42 | 1.98 | 0.73 | 1.18 | 0.41 | 2.68 | 2.25 | 2.06 | 0.60 |
| 3.75 | 0.41 | 1.31 | 1.30 | 0.96 | 0.65 | 0.48 | 2.07 | 2.93 | 1.86 | 1.04 |
| 3.85 | 0.47 | 1.19 | 0.82 | 1.18 | 0.39 | 0.59 | 1.45 | 3.25 | 1.64 | 1.35 |
| 3.95 | 0.59 | 1.07 | 0.49 | 1.30 | 0.20 | 0.70 | 0.95 | 2.99 | 1.36 | 1.63 |
| 4.05 | 0.72 | 0.94 | 0.28 | 1.19 | 0.14 | 0.80 | 0.68 | 2.05 | 1.14 | 1.96 |
| 4.15 | 0.70 | 0.83 | 0.25 | 1.00 | 0.08 | 0.86 | 0.48 | 1.97 | 0.98 | 2.03 |
| 4.25 | 0.59 | 0.73 | 0.21 | 0.87 | 0.03 | 0.76 | 0.45 | 1.48 | 0.92 | 1.79 |
| 4.35 | 0.46 | 0.76 | 0.26 | 0.91 | 0.04 | 0.70 | 0.39 | 1.00 | 0.91 | 1.69 |
| 4.45 | 0.33 | 0.86 | 0.35 | 1.16 | 0.04 | 0.56 | 0.42 | 1.00 | 0.94 | 1.70 |
| 4.55 | 0.30 | 1.11 | 0.46 | 1.48 | 0.04 | 0.55 | 0.39 | 0.80 | 0.95 | 1.50 |
| 4.65 | 0.32 | 1.29 | 0.51 | 1.70 | 0.07 | 0.67 | 0.46 | 0.72 | 0.85 | 1.42 |
| 4.75 | 0.41 | 1.46 | 0.59 | 1.78 | 0.16 | 0.89 | 0.45 | 0.61 | 0.89 | 1.19 |
| 4.85 | 0.62 | 1.59 | 0.70 | 1.66 | 0.28 | 1.24 | 0.50 | 0.47 | 0.79 | 1.01 |
| 4.95 | 0.85 | 1.51 | 0.83 | 1.50 | 0.41 | 1.47 | 0.58 | 0.36 | 0.85 | 0.79 |
| 5.05 | 1.13 | 1.34 | 0.96 | 1.35 | 0.56 | 1.74 | 0.66 | 0.53 | 0.80 | 0.84 |
| 5.15 | 1.29 | 1.13 | 1.20 | 1.21 | 0.76 | 1.84 | 0.74 | 0.49 | 0.67 | 0.90 |
| 5.25 | 1.43 | 0.88 | 1.40 | 1.10 | 1.03 | 1.74 | 0.83 | 0.74 | 0.49 | 1.10 |
| 5.35 | 1.42 | 0.63 | 1.57 | 0.99 | 1.36 | 1.68 | 0.96 | 0.84 | 0.42 | 1.30 |
| 5.45 | 1.32 | 0.47 | 1.70 | 0.97 | 1.54 | 1.40 | 1.01 | 0.92 | 0.34 | 1.57 |
| 5.55 | 1.13 | 0.30 | 1.76 | 0.93 | 1.45 | 1.37 | 1.09 | 1.01 | 0.35 | 1.69 |
| 5.65 | 0.97 | 0.22 | 1.70 | 0.94 | 1.31 | 1.10 | 1.17 | 0.72 | 0.38 | 1.56 |
| 5.75 | 0.91 | 0.18 | 1.70 | 0.90 | 1.07 | 1.05 | 1.30 | 0.68 | 0.42 | 1.59 |
| 5.85 | 0.87 | 0.18 | 1.53 | 0.85 | 0.97 | 0.91 | 1.30 | 0.44 | 0.60 | 1.46 |
| 5.95 | 0.86 | 0.20 | 1.43 | 0.86 | 1.00 | 0.92 | 1.20 | 0.41 | 0.75 | 1.39 |

At 1225 K:

| r (Å) | O–O | O–Mg | O–S | O–Sb | Mg–Mg | Mg–S | Mg–Sb | S–S | S–Sb | Sb–Sb |
| --- | --- | --- | --- | --- | --- | --- | --- | --- | --- | --- |
| 1.65 | 0 | 0.01 | 0 | 0 | 0 | 0 | 0 | 0 | 0 | 0 |
| 1.75 | 0 | 0.55 | 0 | 0.12 | 0 | 0 | 0 | 0 | 0 | 0 |
| 1.85 | 0 | 3.62 | 0 | 3.24 | 0 | 0 | 0 | 0 | 0 | 0 |
| 1.95 | 0 | 7.69 | 0 | 8.16 | 0 | 0 | 0 | 0 | 0 | 0 |
| 2.05 | 0 | 8.08 | 0 | 4.72 | 0 | 0.01 | 0 | 0 | 0 | 0 |
| 2.15 | 0 | 5.64 | 0 | 1.20 | 0 | 0.02 | 0 | 0 | 0.15 | 0 |
| 2.25 | 0.01 | 3.33 | 0 | 0.22 | 0 | 0.10 | 0 | 0 | 1.29 | 0 |
| 2.35 | 0.06 | 1.80 | 0 | 0.07 | 0 | 0.45 | 0 | 0 | 4.07 | 0 |
| 2.45 | 0.30 | 1.06 | 0 | 0.08 | 0 | 1.03 | 0 | 0 | 4.56 | 0 |
| 2.55 | 1.01 | 0.68 | 0 | 0.10 | 0.03 | 1.57 | 0.01 | 0 | 3.12 | 0 |
| 2.65 | 2.23 | 0.49 | 0.01 | 0.12 | 0.19 | 1.50 | 0.10 | 0 | 1.63 | 0 |
| 2.75 | 3.06 | 0.40 | 0.07 | 0.14 | 0.68 | 1.69 | 0.36 | 0 | 0.87 | 0 |
| 2.85 | 3.42 | 0.36 | 0.24 | 0.21 | 1.71 | 1.54 | 0.93 | 0 | 0.56 | 0 |
| 2.95 | 3.10 | 0.34 | 0.59 | 0.20 | 2.78 | 1.32 | 1.47 | 0 | 0.32 | 0 |
| 3.05 | 2.87 | 0.37 | 1.17 | 0.23 | 4.02 | 1.13 | 1.66 | 0.02 | 0.37 | 0 |
| 3.15 | 2.71 | 0.43 | 1.71 | 0.24 | 4.67 | 0.89 | 1.71 | 0.10 | 0.49 | 0 |
| 3.25 | 2.27 | 0.63 | 2.25 | 0.26 | 4.43 | 0.79 | 1.82 | 0.26 | 0.78 | 0.02 |
| 3.35 | 1.80 | 0.81 | 2.38 | 0.30 | 3.59 | 0.75 | 2.27 | 0.57 | 1.20 | 0.06 |
| 3.45 | 1.39 | 1.04 | 2.51 | 0.41 | 2.95 | 0.70 | 2.86 | 0.86 | 1.31 | 0.17 |
| 3.55 | 0.91 | 1.22 | 2.27 | 0.50 | 1.99 | 0.60 | 2.87 | 1.54 | 1.59 | 0.36 |
| 3.65 | 0.65 | 1.30 | 1.84 | 0.68 | 1.28 | 0.60 | 2.49 | 1.90 | 1.95 | 0.66 |
| 3.75 | 0.55 | 1.33 | 1.52 | 0.91 | 0.83 | 0.55 | 1.99 | 2.53 | 1.78 | 1.02 |
| 3.85 | 0.52 | 1.13 | 1.09 | 1.10 | 0.47 | 0.57 | 1.50 | 2.47 | 1.63 | 1.31 |
| 3.95 | 0.59 | 1.09 | 0.73 | 1.19 | 0.33 | 0.60 | 1.09 | 2.84 | 1.40 | 1.69 |
| 4.05 | 0.66 | 0.98 | 0.50 | 1.13 | 0.21 | 0.67 | 0.83 | 2.38 | 1.17 | 1.81 |
| 4.15 | 0.65 | 0.87 | 0.38 | 1.06 | 0.13 | 0.75 | 0.62 | 2.24 | 1.10 | 1.85 |
| 4.25 | 0.54 | 0.82 | 0.31 | 0.95 | 0.12 | 0.76 | 0.49 | 1.60 | 0.97 | 1.79 |
| 4.35 | 0.47 | 0.83 | 0.28 | 1.07 | 0.11 | 0.68 | 0.43 | 1.21 | 1.02 | 1.59 |
| 4.45 | 0.37 | 1.00 | 0.32 | 1.16 | 0.10 | 0.68 | 0.46 | 0.98 | 1.05 | 1.47 |
| 4.55 | 0.35 | 1.13 | 0.33 | 1.33 | 0.12 | 0.60 | 0.42 | 0.82 | 1.12 | 1.45 |
| 4.65 | 0.41 | 1.28 | 0.41 | 1.55 | 0.17 | 0.68 | 0.44 | 0.66 | 0.91 | 1.38 |
| 4.75 | 0.48 | 1.46 | 0.53 | 1.66 | 0.21 | 0.81 | 0.45 | 0.68 | 0.94 | 1.26 |
| 4.85 | 0.65 | 1.49 | 0.61 | 1.63 | 0.28 | 1.05 | 0.46 | 0.64 | 0.89 | 1.03 |
| 4.95 | 0.84 | 1.50 | 0.80 | 1.50 | 0.39 | 1.37 | 0.55 | 0.55 | 0.77 | 1.04 |
| 5.05 | 1.07 | 1.35 | 1.00 | 1.41 | 0.58 | 1.59 | 0.60 | 0.62 | 0.71 | 0.97 |
| 5.15 | 1.26 | 1.16 | 1.24 | 1.30 | 0.80 | 1.66 | 0.63 | 0.58 | 0.61 | 0.93 |
| 5.25 | 1.32 | 0.91 | 1.30 | 1.12 | 1.05 | 1.76 | 0.74 | 0.74 | 0.57 | 1.02 |
| 5.35 | 1.36 | 0.70 | 1.64 | 1.06 | 1.28 | 1.61 | 0.86 | 0.82 | 0.46 | 1.23 |
| 5.45 | 1.32 | 0.49 | 1.63 | 0.96 | 1.44 | 1.41 | 0.90 | 0.80 | 0.38 | 1.47 |
| 5.55 | 1.17 | 0.36 | 1.74 | 0.93 | 1.29 | 1.19 | 1.02 | 0.73 | 0.41 | 1.62 |
| 5.65 | 1.06 | 0.27 | 1.68 | 0.91 | 1.32 | 1.13 | 1.09 | 0.69 | 0.43 | 1.67 |
| 5.75 | 0.95 | 0.20 | 1.60 | 0.88 | 1.21 | 1.04 | 1.15 | 0.60 | 0.55 | 1.58 |
| 5.85 | 0.88 | 0.21 | 1.57 | 0.87 | 1.14 | 0.97 | 1.23 | 0.52 | 0.63 | 1.40 |
| 5.95 | 0.82 | 0.23 | 1.45 | 0.88 | 1.05 | 0.97 | 1.18 | 0.41 | 0.82 | 1.36 |

At 1525 K:

| r (Å) | O–O | O–Mg | O–S | O–Sb | Mg–Mg | Mg–S | Mg–Sb | S–S | S–Sb | Sb–Sb |
| --- | --- | --- | --- | --- | --- | --- | --- | --- | --- | --- |
| 1.65 | 0 | 0.06 | 0 | 0 | 0 | 0 | 0 | 0 | 0 | 0 |
| 1.75 | 0 | 0.88 | 0 | 0.29 | 0 | 0 | 0 | 0 | 0 | 0 |
| 1.85 | 0 | 3.91 | 0 | 3.50 | 0 | 0 | 0 | 0 | 0 | 0 |
| 1.95 | 0 | 7.29 | 0 | 7.43 | 0 | 0 | 0 | 0 | 0 | 0 |
| 2.05 | 0 | 7.27 | 0 | 4.71 | 0 | 0.01 | 0 | 0 | 0 | 0 |
| 2.15 | 0 | 5.13 | 0 | 1.58 | 0 | 0.04 | 0 | 0 | 0.15 | 0 |
| 2.25 | 0.02 | 3.16 | 0 | 0.41 | 0 | 0.23 | 0 | 0 | 1.51 | 0 |
| 2.35 | 0.10 | 2.04 | 0 | 0.17 | 0 | 0.78 | 0 | 0 | 3.78 | 0 |
| 2.45 | 0.41 | 1.14 | 0 | 0.10 | 0.02 | 1.21 | 0 | 0 | 4.12 | 0 |
| 2.55 | 1.08 | 0.81 | 0.01 | 0.14 | 0.09 | 1.58 | 0.01 | 0 | 2.83 | 0 |
| 2.65 | 2.03 | 0.55 | 0.04 | 0.11 | 0.27 | 1.68 | 0.06 | 0 | 1.74 | 0 |
| 2.75 | 2.79 | 0.43 | 0.09 | 0.14 | 0.80 | 1.57 | 0.32 | 0 | 1.02 | 0 |
| 2.85 | 3.15 | 0.45 | 0.35 | 0.19 | 1.55 | 1.37 | 0.81 | 0 | 0.63 | 0 |
| 2.95 | 3.10 | 0.41 | 0.75 | 0.18 | 2.64 | 1.27 | 1.35 | 0 | 0.41 | 0.01 |
| 3.05 | 2.84 | 0.46 | 1.22 | 0.22 | 3.60 | 1.02 | 1.62 | 0.07 | 0.56 | 0.01 |
| 3.15 | 2.61 | 0.52 | 1.77 | 0.24 | 3.82 | 0.92 | 1.80 | 0.14 | 0.64 | 0.02 |
| 3.25 | 2.18 | 0.65 | 2.11 | 0.30 | 3.82 | 0.85 | 2.10 | 0.28 | 0.91 | 0.05 |
| 3.35 | 1.85 | 0.79 | 2.28 | 0.31 | 3.70 | 0.78 | 2.52 | 0.45 | 1.15 | 0.17 |
| 3.45 | 1.40 | 0.95 | 2.20 | 0.43 | 2.80 | 0.69 | 2.83 | 1.02 | 1.32 | 0.31 |
| 3.55 | 1.11 | 1.10 | 2.04 | 0.51 | 2.22 | 0.61 | 2.66 | 1.06 | 1.41 | 0.45 |
| 3.65 | 0.80 | 1.18 | 1.78 | 0.71 | 1.49 | 0.60 | 2.37 | 1.50 | 1.59 | 0.78 |
| 3.75 | 0.67 | 1.23 | 1.46 | 0.83 | 1.04 | 0.61 | 2.06 | 2.15 | 1.52 | 1.02 |
| 3.85 | 0.58 | 1.18 | 1.16 | 0.96 | 0.70 | 0.59 | 1.49 | 2.47 | 1.54 | 1.35 |
| 3.95 | 0.58 | 1.08 | 0.87 | 1.08 | 0.46 | 0.66 | 1.18 | 2.51 | 1.41 | 1.39 |
| 4.05 | 0.60 | 1.02 | 0.66 | 1.10 | 0.32 | 0.68 | 0.85 | 2.08 | 1.17 | 1.59 |
| 4.15 | 0.59 | 0.93 | 0.48 | 1.06 | 0.22 | 0.64 | 0.66 | 2.11 | 1.18 | 1.62 |
| 4.25 | 0.55 | 0.86 | 0.44 | 1.05 | 0.20 | 0.63 | 0.57 | 1.63 | 1.15 | 1.64 |
| 4.35 | 0.48 | 0.93 | 0.37 | 1.13 | 0.19 | 0.71 | 0.54 | 1.31 | 1.08 | 1.72 |
| 4.45 | 0.43 | 1.06 | 0.33 | 1.22 | 0.17 | 0.64 | 0.47 | 1.30 | 1.04 | 1.42 |
| 4.55 | 0.42 | 1.17 | 0.37 | 1.39 | 0.18 | 0.70 | 0.46 | 0.91 | 1.11 | 1.40 |
| 4.65 | 0.45 | 1.29 | 0.41 | 1.53 | 0.25 | 0.74 | 0.43 | 0.80 | 0.97 | 1.23 |
| 4.75 | 0.54 | 1.39 | 0.51 | 1.58 | 0.26 | 0.88 | 0.44 | 0.76 | 0.97 | 1.19 |
| 4.85 | 0.68 | 1.41 | 0.66 | 1.57 | 0.33 | 1.11 | 0.45 | 0.67 | 0.88 | 1.11 |
| 4.95 | 0.81 | 1.38 | 0.79 | 1.47 | 0.42 | 1.32 | 0.51 | 0.73 | 0.84 | 1.10 |
| 5.05 | 0.99 | 1.30 | 0.96 | 1.39 | 0.60 | 1.44 | 0.58 | 0.83 | 0.66 | 1.01 |
| 5.15 | 1.13 | 1.11 | 1.20 | 1.27 | 0.79 | 1.60 | 0.61 | 0.81 | 0.63 | 1.12 |
| 5.25 | 1.25 | 0.91 | 1.33 | 1.15 | 0.96 | 1.45 | 0.70 | 0.67 | 0.58 | 1.15 |
| 5.35 | 1.26 | 0.76 | 1.42 | 1.08 | 1.08 | 1.50 | 0.81 | 0.80 | 0.54 | 1.31 |
| 5.45 | 1.28 | 0.60 | 1.55 | 0.99 | 1.24 | 1.35 | 0.89 | 0.77 | 0.52 | 1.34 |
| 5.55 | 1.22 | 0.44 | 1.58 | 0.93 | 1.34 | 1.30 | 0.96 | 0.74 | 0.49 | 1.52 |
| 5.65 | 1.11 | 0.36 | 1.64 | 0.88 | 1.30 | 1.20 | 0.98 | 0.63 | 0.53 | 1.53 |
| 5.75 | 1.03 | 0.31 | 1.64 | 0.88 | 1.18 | 1.07 | 1.09 | 0.70 | 0.60 | 1.59 |
| 5.85 | 0.96 | 0.29 | 1.50 | 0.89 | 1.16 | 1.03 | 1.17 | 0.56 | 0.72 | 1.36 |
| 5.95 | 0.89 | 0.29 | 1.44 | 0.89 | 1.08 | 1.01 | 1.18 | 0.45 | 0.86 | 1.34 |

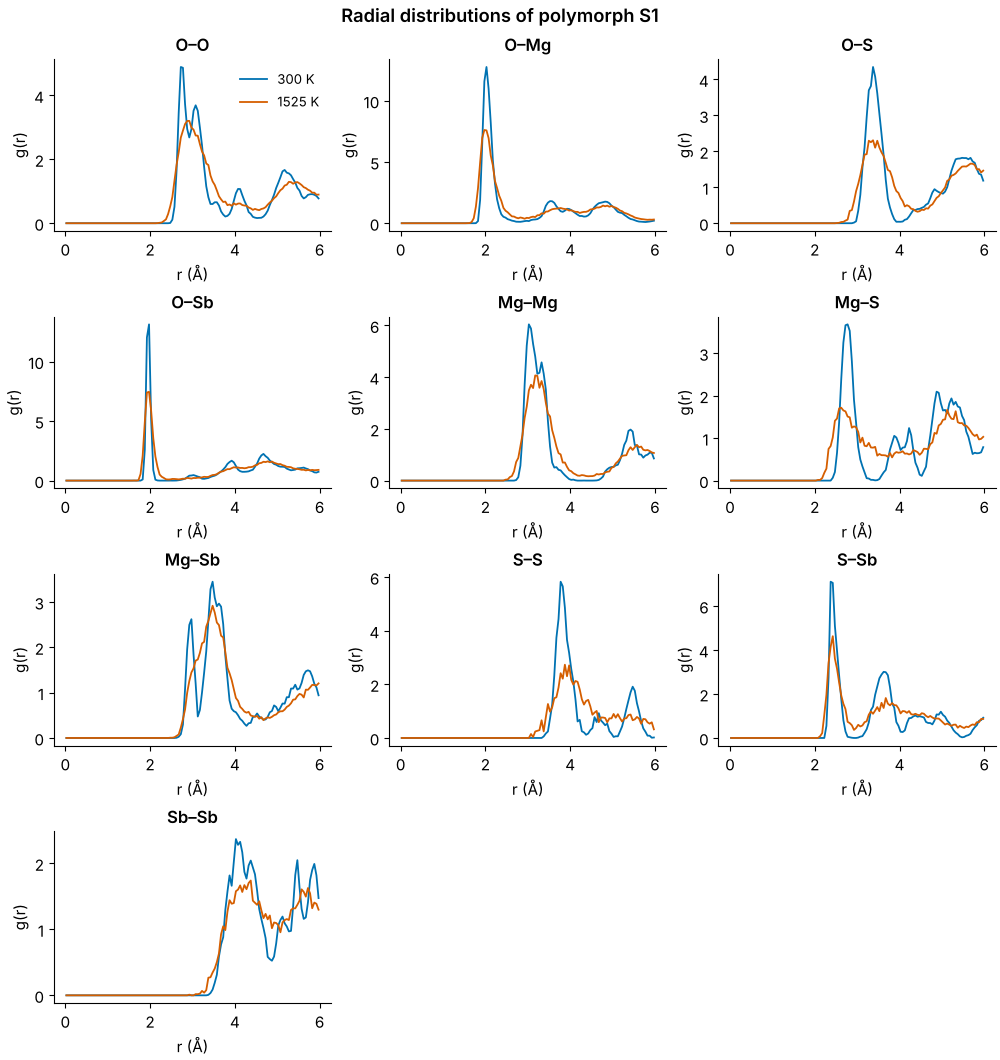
The radial distribution of each pair of elements in polymorph S1, at 300 and 1525 K.

The number of neighbours is the integral of 4πr²ρ g(r) out to the minimum after the first peak, on the finer steps. A peak under 0.8 doesn't count, and a pair is left out unless g(r), smoothed, then falls to under 1 and under 0.6 of the peak within the range gathered.

| T (K) | Pair | Peak (Å) | Height | Minimum (Å) | Of the second round the first | Of the first round the second |
| --- | --- | --- | --- | --- | --- | --- |
| 600 | O–O | 2.78 | 4.1 | 3.80 | 8.02 | 8.02 |
| 900 | O–O | 2.78 | 3.7 | 4.60 | 10.40 | 10.40 |
| 1225 | O–O | 2.83 | 3.5 | 4.55 | 10.24 | 10.24 |
| 1525 | O–O | 2.93 | 3.2 | 4.55 | 10.17 | 10.17 |
| 300 | O–Mg | 2.02 | 12.8 | 2.80 | 2.77 | 4.99 |
| 600 | O–Mg | 2.02 | 10.8 | 2.85 | 2.78 | 5.00 |
| 900 | O–Mg | 2.02 | 9.3 | 3.00 | 2.82 | 5.08 |
| 1225 | O–Mg | 2.02 | 8.4 | 3.00 | 2.79 | 5.02 |
| 1525 | O–Mg | 1.98 | 7.6 | 2.95 | 2.69 | 4.85 |
| 300 | O–S | 3.38 | 4.3 | 4.05 | 1.67 | 7.51 |
| 600 | O–S | 3.33 | 3.3 | 4.10 | 1.68 | 7.55 |
| 900 | O–S | 3.38 | 3.1 | 4.25 | 1.72 | 7.73 |
| 1225 | O–S | 3.43 | 2.6 | 4.35 | 1.75 | 7.88 |
| 1525 | O–S | 3.38 | 2.3 | 4.45 | 1.80 | 8.12 |
| 300 | O–Sb | 1.98 | 13.1 | 2.35 | 1.00 | 2.25 |
| 600 | O–Sb | 1.98 | 11.2 | 2.45 | 1.00 | 2.25 |
| 900 | O–Sb | 1.98 | 9.2 | 2.40 | 1.00 | 2.25 |
| 1225 | O–Sb | 1.98 | 8.2 | 2.45 | 1.01 | 2.28 |
| 1525 | O–Sb | 1.98 | 7.5 | 2.50 | 1.03 | 2.32 |
| 300 | Mg–Mg | 3.03 | 6.0 | 4.50 | 6.00 | 6.00 |
| 600 | Mg–Mg | 3.12 | 5.2 | 4.45 | 6.00 | 6.00 |
| 900 | Mg–Mg | 3.18 | 5.1 | 4.35 | 5.98 | 5.98 |
| 1225 | Mg–Mg | 3.12 | 4.8 | 4.45 | 5.96 | 5.96 |
| 1525 | Mg–Mg | 3.18 | 4.1 | 4.50 | 5.94 | 5.94 |
| 300 | Mg–S | 2.78 | 3.7 | 3.45 | 0.80 | 2.00 |
| 600 | Mg–S | 2.73 | 2.6 | 3.50 | 0.81 | 2.03 |
| 900 | Mg–S | 2.73 | 2.1 | 3.60 | 0.85 | 2.14 |
| 1225 | Mg–S | 2.78 | 1.8 | 3.80 | 0.98 | 2.45 |
| 1525 | Mg–S | 2.62 | 1.7 | 3.75 | 0.96 | 2.39 |
| 300 | Mg–Sb | 2.98 | 2.6 | 3.20 | 0.86 | 1.07 |
| 900 | Mg–Sb | 3.53 | 3.2 | 4.55 | 4.70 | 5.88 |
| 1225 | Mg–Sb | 3.48 | 2.9 | 4.55 | 4.74 | 5.93 |
| 1525 | Mg–Sb | 3.48 | 2.9 | 4.70 | 4.99 | 6.23 |
| 300 | S–S | 3.78 | 5.8 | 4.40 | 2.51 | 2.51 |
| 600 | S–S | 3.83 | 4.1 | 5.05 | 3.00 | 3.00 |
| 900 | S–S | 3.83 | 3.5 | 4.95 | 2.91 | 2.91 |
| 300 | S–Sb | 2.38 | 7.1 | 2.95 | 1.50 | 0.75 |
| 600 | S–Sb | 2.43 | 6.2 | 3.00 | 1.51 | 0.75 |
| 900 | S–Sb | 2.43 | 5.3 | 3.00 | 1.51 | 0.75 |
| 1225 | S–Sb | 2.48 | 4.6 | 3.00 | 1.50 | 0.75 |
| 1525 | S–Sb | 2.43 | 4.6 | 3.00 | 1.45 | 0.73 |
| 300 | Sb–Sb | 4.03 | 2.4 | 4.90 | 5.37 | 5.37 |
| 600 | Sb–Sb | 4.08 | 2.4 | 4.95 | 5.46 | 5.46 |
| 900 | Sb–Sb | 4.12 | 2.2 | 5.05 | 5.66 | 5.66 |
| 1225 | Sb–Sb | 4.17 | 1.9 | 5.15 | 5.88 | 5.88 |

### Vibrational spectra

Each element's spectrum is the power of the Fourier transform of its velocities, in overlapping windows of 4 ps, with the frequencies corrected for the time step. For comparison the 960 harmonic modes of the same box were found at 0 K by finite displacements, up to 23.1 THz, and none is imaginary beyond 0.3i THz. The difference between the two is from expansion and anharmonic motion.

The spectrum of O in 1/THz, smoothed by a Gaussian of σ = 0.30 THz, up to 26.2 THz and without the empty rows:

| THz | Harmonic | 300 K | 600 K | 900 K | 1225 K | 1525 K |
| --- | --- | --- | --- | --- | --- | --- |
| 0.25 | 0.001 | 0.001 | 0.001 | 0.001 | 0.001 | 0.002 |
| 0.75 | 0.003 | 0.004 | 0.005 | 0.005 | 0.007 | 0.009 |
| 1.25 | 0.009 | 0.010 | 0.012 | 0.012 | 0.014 | 0.015 |
| 1.75 | 0.013 | 0.014 | 0.015 | 0.016 | 0.020 | 0.020 |
| 2.25 | 0.016 | 0.017 | 0.018 | 0.019 | 0.021 | 0.023 |
| 2.75 | 0.018 | 0.020 | 0.021 | 0.022 | 0.024 | 0.026 |
| 3.25 | 0.021 | 0.022 | 0.023 | 0.024 | 0.025 | 0.027 |
| 3.75 | 0.021 | 0.021 | 0.022 | 0.023 | 0.026 | 0.029 |
| 4.25 | 0.019 | 0.020 | 0.023 | 0.026 | 0.030 | 0.032 |
| 4.75 | 0.026 | 0.028 | 0.031 | 0.034 | 0.035 | 0.038 |
| 5.25 | 0.030 | 0.035 | 0.039 | 0.041 | 0.043 | 0.048 |
| 5.75 | 0.036 | 0.040 | 0.043 | 0.046 | 0.048 | 0.052 |
| 6.25 | 0.040 | 0.040 | 0.044 | 0.048 | 0.053 | 0.052 |
| 6.75 | 0.040 | 0.044 | 0.047 | 0.052 | 0.053 | 0.052 |
| 7.25 | 0.049 | 0.049 | 0.053 | 0.052 | 0.049 | 0.052 |
| 7.75 | 0.056 | 0.053 | 0.052 | 0.050 | 0.048 | 0.051 |
| 8.25 | 0.046 | 0.048 | 0.049 | 0.049 | 0.049 | 0.051 |
| 8.75 | 0.047 | 0.049 | 0.050 | 0.050 | 0.051 | 0.052 |
| 9.25 | 0.052 | 0.050 | 0.050 | 0.053 | 0.051 | 0.054 |
| 9.75 | 0.052 | 0.055 | 0.053 | 0.056 | 0.054 | 0.055 |
| 10.25 | 0.065 | 0.057 | 0.055 | 0.058 | 0.057 | 0.057 |
| 10.75 | 0.058 | 0.055 | 0.057 | 0.060 | 0.059 | 0.058 |
| 11.25 | 0.050 | 0.053 | 0.057 | 0.062 | 0.061 | 0.059 |
| 11.75 | 0.049 | 0.057 | 0.063 | 0.064 | 0.061 | 0.059 |
| 12.25 | 0.064 | 0.067 | 0.066 | 0.062 | 0.059 | 0.058 |
| 12.75 | 0.069 | 0.069 | 0.066 | 0.062 | 0.059 | 0.057 |
| 13.25 | 0.071 | 0.065 | 0.066 | 0.064 | 0.057 | 0.057 |
| 13.75 | 0.076 | 0.064 | 0.062 | 0.059 | 0.055 | 0.055 |
| 14.25 | 0.066 | 0.054 | 0.054 | 0.054 | 0.052 | 0.052 |
| 14.75 | 0.042 | 0.049 | 0.053 | 0.053 | 0.051 | 0.050 |
| 15.25 | 0.052 | 0.053 | 0.050 | 0.050 | 0.048 | 0.048 |
| 15.75 | 0.055 | 0.051 | 0.045 | 0.044 | 0.044 | 0.044 |
| 16.25 | 0.045 | 0.046 | 0.043 | 0.040 | 0.041 | 0.041 |
| 16.75 | 0.039 | 0.045 | 0.040 | 0.038 | 0.040 | 0.040 |
| 17.25 | 0.038 | 0.036 | 0.037 | 0.039 | 0.039 | 0.043 |
| 17.75 | 0.028 | 0.038 | 0.040 | 0.043 | 0.042 | 0.045 |
| 18.25 | 0.045 | 0.046 | 0.043 | 0.044 | 0.046 | 0.047 |
| 18.75 | 0.051 | 0.045 | 0.042 | 0.046 | 0.050 | 0.048 |
| 19.25 | 0.038 | 0.042 | 0.042 | 0.048 | 0.051 | 0.047 |
| 19.75 | 0.040 | 0.043 | 0.048 | 0.050 | 0.052 | 0.046 |
| 20.25 | 0.039 | 0.054 | 0.059 | 0.053 | 0.051 | 0.043 |
| 20.75 | 0.071 | 0.065 | 0.061 | 0.052 | 0.047 | 0.039 |
| 21.25 | 0.074 | 0.058 | 0.052 | 0.046 | 0.041 | 0.034 |
| 21.75 | 0.044 | 0.054 | 0.050 | 0.036 | 0.031 | 0.027 |
| 22.25 | 0.049 | 0.053 | 0.035 | 0.023 | 0.022 | 0.019 |
| 22.75 | 0.064 | 0.029 | 0.018 | 0.015 | 0.015 | 0.014 |
| 23.25 | 0.016 | 0.010 | 0.010 | 0.010 | 0.010 | 0.011 |
| 23.75 | 0.001 | 0.005 | 0.006 | 0.007 | 0.008 | 0.008 |
| 24.25 | 0.000 | 0.003 | 0.004 | 0.006 | 0.006 | 0.007 |
| 24.75 | 0.000 | 0.002 | 0.003 | 0.004 | 0.005 | 0.005 |
| 25.25 | 0.000 | 0.002 | 0.003 | 0.004 | 0.004 | 0.004 |
| 25.75 | 0.000 | 0.001 | 0.002 | 0.003 | 0.003 | 0.004 |
| 26.25 | 0.000 | 0.001 | 0.002 | 0.003 | 0.003 | 0.003 |

The spectrum of Mg in 1/THz, smoothed by a Gaussian of σ = 0.30 THz, up to 26.2 THz and without the empty rows:

| THz | Harmonic | 300 K | 600 K | 900 K | 1225 K | 1525 K |
| --- | --- | --- | --- | --- | --- | --- |
| 0.25 | 0.002 | 0.001 | 0.001 | 0.001 | 0.003 | 0.005 |
| 0.75 | 0.005 | 0.006 | 0.008 | 0.009 | 0.014 | 0.018 |
| 1.25 | 0.014 | 0.016 | 0.019 | 0.021 | 0.028 | 0.030 |
| 1.75 | 0.020 | 0.024 | 0.026 | 0.029 | 0.036 | 0.035 |
| 2.25 | 0.023 | 0.025 | 0.029 | 0.031 | 0.036 | 0.038 |
| 2.75 | 0.023 | 0.025 | 0.029 | 0.032 | 0.037 | 0.040 |
| 3.25 | 0.022 | 0.025 | 0.030 | 0.034 | 0.040 | 0.043 |
| 3.75 | 0.029 | 0.030 | 0.037 | 0.039 | 0.045 | 0.050 |
| 4.25 | 0.037 | 0.039 | 0.047 | 0.048 | 0.052 | 0.057 |
| 4.75 | 0.043 | 0.056 | 0.059 | 0.061 | 0.064 | 0.068 |
| 5.25 | 0.060 | 0.074 | 0.073 | 0.075 | 0.078 | 0.082 |
| 5.75 | 0.088 | 0.087 | 0.085 | 0.083 | 0.086 | 0.088 |
| 6.25 | 0.087 | 0.084 | 0.086 | 0.089 | 0.092 | 0.090 |
| 6.75 | 0.088 | 0.089 | 0.088 | 0.095 | 0.094 | 0.091 |
| 7.25 | 0.098 | 0.094 | 0.097 | 0.095 | 0.092 | 0.092 |
| 7.75 | 0.113 | 0.101 | 0.096 | 0.094 | 0.087 | 0.091 |
| 8.25 | 0.087 | 0.089 | 0.090 | 0.091 | 0.089 | 0.089 |
| 8.75 | 0.087 | 0.086 | 0.092 | 0.091 | 0.091 | 0.090 |
| 9.25 | 0.091 | 0.090 | 0.093 | 0.090 | 0.087 | 0.085 |
| 9.75 | 0.093 | 0.096 | 0.090 | 0.088 | 0.083 | 0.081 |
| 10.25 | 0.090 | 0.090 | 0.086 | 0.086 | 0.083 | 0.078 |
| 10.75 | 0.089 | 0.086 | 0.081 | 0.081 | 0.079 | 0.075 |
| 11.25 | 0.081 | 0.077 | 0.077 | 0.075 | 0.075 | 0.071 |
| 11.75 | 0.072 | 0.074 | 0.078 | 0.073 | 0.071 | 0.065 |
| 12.25 | 0.077 | 0.076 | 0.071 | 0.068 | 0.063 | 0.059 |
| 12.75 | 0.067 | 0.075 | 0.067 | 0.062 | 0.054 | 0.052 |
| 13.25 | 0.074 | 0.063 | 0.062 | 0.055 | 0.046 | 0.045 |
| 13.75 | 0.071 | 0.055 | 0.051 | 0.044 | 0.041 | 0.039 |
| 14.25 | 0.059 | 0.043 | 0.038 | 0.037 | 0.036 | 0.035 |
| 14.75 | 0.027 | 0.030 | 0.032 | 0.035 | 0.033 | 0.031 |
| 15.25 | 0.025 | 0.031 | 0.032 | 0.034 | 0.030 | 0.027 |
| 15.75 | 0.036 | 0.037 | 0.032 | 0.028 | 0.025 | 0.023 |
| 16.25 | 0.036 | 0.035 | 0.026 | 0.021 | 0.020 | 0.018 |
| 16.75 | 0.030 | 0.024 | 0.017 | 0.015 | 0.015 | 0.015 |
| 17.25 | 0.015 | 0.011 | 0.011 | 0.012 | 0.012 | 0.013 |
| 17.75 | 0.004 | 0.007 | 0.008 | 0.009 | 0.010 | 0.011 |
| 18.25 | 0.004 | 0.006 | 0.007 | 0.008 | 0.009 | 0.009 |
| 18.75 | 0.004 | 0.005 | 0.006 | 0.007 | 0.008 | 0.008 |
| 19.25 | 0.003 | 0.005 | 0.005 | 0.006 | 0.007 | 0.007 |
| 19.75 | 0.003 | 0.004 | 0.005 | 0.005 | 0.006 | 0.006 |
| 20.25 | 0.003 | 0.004 | 0.005 | 0.005 | 0.006 | 0.006 |
| 20.75 | 0.004 | 0.004 | 0.004 | 0.005 | 0.005 | 0.005 |
| 21.25 | 0.003 | 0.003 | 0.004 | 0.004 | 0.005 | 0.005 |
| 21.75 | 0.002 | 0.004 | 0.004 | 0.004 | 0.004 | 0.004 |
| 22.25 | 0.003 | 0.004 | 0.003 | 0.003 | 0.003 | 0.003 |
| 22.75 | 0.004 | 0.002 | 0.002 | 0.002 | 0.003 | 0.003 |
| 23.25 | 0.001 | 0.001 | 0.001 | 0.002 | 0.002 | 0.002 |
| 23.75 | 0.000 | 0.001 | 0.001 | 0.002 | 0.002 | 0.002 |
| 24.25 | 0.000 | 0.001 | 0.001 | 0.001 | 0.002 | 0.002 |
| 24.75 | 0.000 | 0.000 | 0.001 | 0.001 | 0.001 | 0.002 |
| 25.25 | 0.000 | 0.000 | 0.001 | 0.001 | 0.001 | 0.001 |
| 25.75 | 0.000 | 0.000 | 0.001 | 0.001 | 0.001 | 0.001 |
| 26.25 | 0.000 | 0.000 | 0.001 | 0.001 | 0.001 | 0.001 |

The spectrum of S in 1/THz, smoothed by a Gaussian of σ = 0.30 THz, up to 26.2 THz and without the empty rows:

| THz | Harmonic | 300 K | 600 K | 900 K | 1225 K | 1525 K |
| --- | --- | --- | --- | --- | --- | --- |
| 0.25 | 0.003 | 0.001 | 0.001 | 0.001 | 0.003 | 0.004 |
| 0.75 | 0.007 | 0.009 | 0.009 | 0.010 | 0.015 | 0.021 |
| 1.25 | 0.021 | 0.023 | 0.026 | 0.030 | 0.039 | 0.048 |
| 1.75 | 0.039 | 0.043 | 0.047 | 0.056 | 0.071 | 0.079 |
| 2.25 | 0.051 | 0.059 | 0.068 | 0.079 | 0.099 | 0.107 |
| 2.75 | 0.066 | 0.090 | 0.109 | 0.129 | 0.145 | 0.132 |
| 3.25 | 0.135 | 0.147 | 0.166 | 0.159 | 0.150 | 0.138 |
| 3.75 | 0.162 | 0.148 | 0.151 | 0.133 | 0.140 | 0.136 |
| 4.25 | 0.142 | 0.138 | 0.144 | 0.142 | 0.145 | 0.136 |
| 4.75 | 0.171 | 0.156 | 0.152 | 0.143 | 0.126 | 0.124 |
| 5.25 | 0.164 | 0.159 | 0.129 | 0.113 | 0.096 | 0.097 |
| 5.75 | 0.110 | 0.098 | 0.077 | 0.073 | 0.071 | 0.078 |
| 6.25 | 0.040 | 0.045 | 0.051 | 0.056 | 0.066 | 0.069 |
| 6.75 | 0.026 | 0.040 | 0.052 | 0.059 | 0.067 | 0.068 |
| 7.25 | 0.040 | 0.067 | 0.073 | 0.077 | 0.069 | 0.071 |
| 7.75 | 0.102 | 0.103 | 0.084 | 0.082 | 0.072 | 0.074 |
| 8.25 | 0.107 | 0.072 | 0.066 | 0.070 | 0.071 | 0.079 |
| 8.75 | 0.043 | 0.047 | 0.067 | 0.076 | 0.082 | 0.079 |
| 9.25 | 0.065 | 0.078 | 0.089 | 0.089 | 0.087 | 0.079 |
| 9.75 | 0.100 | 0.103 | 0.087 | 0.079 | 0.080 | 0.079 |
| 10.25 | 0.084 | 0.084 | 0.085 | 0.082 | 0.086 | 0.076 |
| 10.75 | 0.100 | 0.099 | 0.100 | 0.088 | 0.070 | 0.063 |
| 11.25 | 0.114 | 0.084 | 0.065 | 0.057 | 0.040 | 0.042 |
| 11.75 | 0.040 | 0.036 | 0.030 | 0.032 | 0.025 | 0.026 |
| 12.25 | 0.019 | 0.017 | 0.016 | 0.018 | 0.017 | 0.018 |
| 12.75 | 0.008 | 0.010 | 0.011 | 0.013 | 0.012 | 0.013 |
| 13.25 | 0.007 | 0.009 | 0.010 | 0.010 | 0.010 | 0.011 |
| 13.75 | 0.008 | 0.007 | 0.007 | 0.008 | 0.008 | 0.009 |
| 14.25 | 0.005 | 0.005 | 0.005 | 0.006 | 0.006 | 0.007 |
| 14.75 | 0.003 | 0.004 | 0.004 | 0.005 | 0.005 | 0.006 |
| 15.25 | 0.004 | 0.003 | 0.003 | 0.004 | 0.004 | 0.005 |
| 15.75 | 0.002 | 0.002 | 0.002 | 0.003 | 0.003 | 0.004 |
| 16.25 | 0.002 | 0.002 | 0.002 | 0.002 | 0.003 | 0.003 |
| 16.75 | 0.001 | 0.001 | 0.001 | 0.002 | 0.002 | 0.003 |
| 17.25 | 0.001 | 0.001 | 0.001 | 0.002 | 0.002 | 0.003 |
| 17.75 | 0.001 | 0.001 | 0.001 | 0.002 | 0.002 | 0.002 |
| 18.25 | 0.001 | 0.001 | 0.001 | 0.002 | 0.002 | 0.002 |
| 18.75 | 0.001 | 0.001 | 0.001 | 0.001 | 0.002 | 0.002 |
| 19.25 | 0.000 | 0.001 | 0.001 | 0.001 | 0.002 | 0.002 |
| 19.75 | 0.000 | 0.001 | 0.001 | 0.001 | 0.001 | 0.002 |
| 20.25 | 0.000 | 0.001 | 0.001 | 0.001 | 0.001 | 0.001 |
| 20.75 | 0.001 | 0.001 | 0.001 | 0.001 | 0.001 | 0.001 |
| 21.25 | 0.001 | 0.001 | 0.001 | 0.001 | 0.001 | 0.001 |
| 21.75 | 0.000 | 0.001 | 0.001 | 0.001 | 0.001 | 0.001 |

The spectrum of Sb in 1/THz, smoothed by a Gaussian of σ = 0.30 THz, up to 26.2 THz and without the empty rows:

| THz | Harmonic | 300 K | 600 K | 900 K | 1225 K | 1525 K |
| --- | --- | --- | --- | --- | --- | --- |
| 0.25 | 0.011 | 0.005 | 0.005 | 0.006 | 0.010 | 0.017 |
| 0.75 | 0.032 | 0.041 | 0.046 | 0.048 | 0.061 | 0.078 |
| 1.25 | 0.105 | 0.119 | 0.130 | 0.135 | 0.148 | 0.158 |
| 1.75 | 0.182 | 0.198 | 0.198 | 0.206 | 0.219 | 0.216 |
| 2.25 | 0.233 | 0.233 | 0.234 | 0.227 | 0.228 | 0.237 |
| 2.75 | 0.221 | 0.224 | 0.228 | 0.236 | 0.235 | 0.238 |
| 3.25 | 0.225 | 0.221 | 0.237 | 0.230 | 0.216 | 0.207 |
| 3.75 | 0.222 | 0.189 | 0.186 | 0.173 | 0.166 | 0.162 |
| 4.25 | 0.137 | 0.134 | 0.131 | 0.134 | 0.135 | 0.120 |
| 4.75 | 0.114 | 0.119 | 0.108 | 0.102 | 0.097 | 0.080 |
| 5.25 | 0.083 | 0.079 | 0.067 | 0.060 | 0.055 | 0.051 |
| 5.75 | 0.034 | 0.039 | 0.037 | 0.037 | 0.036 | 0.038 |
| 6.25 | 0.023 | 0.026 | 0.026 | 0.029 | 0.030 | 0.030 |
| 6.75 | 0.022 | 0.024 | 0.024 | 0.026 | 0.026 | 0.026 |
| 7.25 | 0.023 | 0.023 | 0.023 | 0.024 | 0.022 | 0.024 |
| 7.75 | 0.025 | 0.024 | 0.023 | 0.023 | 0.021 | 0.023 |
| 8.25 | 0.023 | 0.020 | 0.020 | 0.021 | 0.021 | 0.022 |
| 8.75 | 0.014 | 0.015 | 0.019 | 0.020 | 0.021 | 0.022 |
| 9.25 | 0.016 | 0.018 | 0.020 | 0.022 | 0.021 | 0.022 |
| 9.75 | 0.021 | 0.022 | 0.021 | 0.021 | 0.021 | 0.021 |
| 10.25 | 0.021 | 0.021 | 0.022 | 0.023 | 0.022 | 0.021 |
| 10.75 | 0.022 | 0.023 | 0.023 | 0.023 | 0.020 | 0.019 |
| 11.25 | 0.023 | 0.020 | 0.018 | 0.019 | 0.016 | 0.016 |
| 11.75 | 0.014 | 0.015 | 0.015 | 0.015 | 0.014 | 0.014 |
| 12.25 | 0.014 | 0.014 | 0.012 | 0.012 | 0.011 | 0.011 |
| 12.75 | 0.011 | 0.011 | 0.010 | 0.010 | 0.009 | 0.009 |
| 13.25 | 0.010 | 0.009 | 0.009 | 0.009 | 0.008 | 0.008 |
| 13.75 | 0.009 | 0.007 | 0.007 | 0.007 | 0.006 | 0.007 |
| 14.25 | 0.006 | 0.005 | 0.005 | 0.005 | 0.005 | 0.006 |
| 14.75 | 0.003 | 0.004 | 0.004 | 0.005 | 0.005 | 0.006 |
| 15.25 | 0.004 | 0.004 | 0.004 | 0.005 | 0.005 | 0.006 |
| 15.75 | 0.004 | 0.004 | 0.004 | 0.005 | 0.005 | 0.005 |
| 16.25 | 0.003 | 0.004 | 0.005 | 0.005 | 0.005 | 0.005 |
| 16.75 | 0.004 | 0.006 | 0.005 | 0.005 | 0.005 | 0.005 |
| 17.25 | 0.006 | 0.005 | 0.005 | 0.005 | 0.005 | 0.006 |
| 17.75 | 0.004 | 0.006 | 0.006 | 0.006 | 0.006 | 0.006 |
| 18.25 | 0.006 | 0.007 | 0.006 | 0.006 | 0.006 | 0.006 |
| 18.75 | 0.007 | 0.006 | 0.006 | 0.006 | 0.007 | 0.007 |
| 19.25 | 0.005 | 0.006 | 0.005 | 0.006 | 0.007 | 0.006 |
| 19.75 | 0.005 | 0.006 | 0.006 | 0.007 | 0.007 | 0.006 |
| 20.25 | 0.005 | 0.007 | 0.007 | 0.007 | 0.007 | 0.006 |
| 20.75 | 0.009 | 0.008 | 0.008 | 0.007 | 0.006 | 0.005 |
| 21.25 | 0.009 | 0.008 | 0.007 | 0.006 | 0.005 | 0.004 |
| 21.75 | 0.006 | 0.007 | 0.006 | 0.005 | 0.004 | 0.003 |
| 22.25 | 0.007 | 0.007 | 0.004 | 0.003 | 0.003 | 0.002 |
| 22.75 | 0.008 | 0.004 | 0.002 | 0.002 | 0.002 | 0.002 |
| 23.25 | 0.002 | 0.001 | 0.001 | 0.001 | 0.001 | 0.001 |
| 23.75 | 0.000 | 0.001 | 0.001 | 0.001 | 0.001 | 0.001 |
| 24.25 | 0.000 | 0.000 | 0.000 | 0.001 | 0.001 | 0.001 |
| 24.75 | 0.000 | 0.000 | 0.000 | 0.000 | 0.001 | 0.001 |

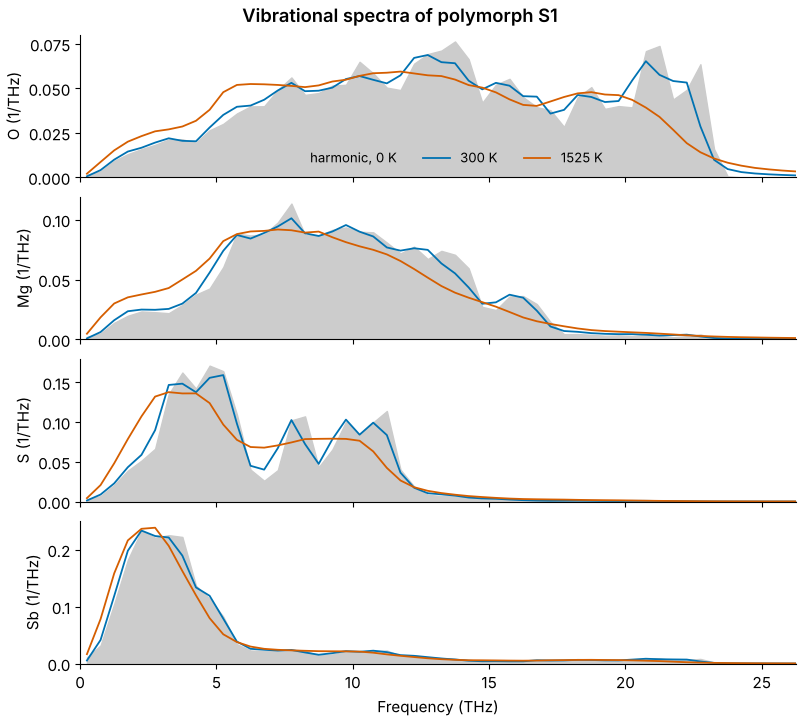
Each element's vibrational spectrum in polymorph S1, from its velocities at 300 and 1525 K, over the harmonic spectrum of the same box at 0 K (grey). Each curve has an area of 1.

Each element's mean frequency is the first moment of its spectrum before smoothing, from 0.2 THz to a quarter above the highest harmonic mode. Broad tails count in it, so it can rise while the peaks fall. The table has it in THz, with the error from the scatter between parts of the run, and its change from the harmonic one.

| Element | Harmonic | 300 K | 600 K | 900 K | 1225 K | 1525 K |
| --- | --- | --- | --- | --- | --- | --- |
| O | 13.41 | 13.31 ± 0.07 (−0.8%) | 13.03 ± 0.06 (−2.8%) | 12.80 ± 0.04 (−4.6%) | 12.66 ± 0.05 (−5.6%) | 12.40 ± 0.04 (−7.5%) |
| Mg | 9.60 | 9.51 ± 0.03 (−0.9%) | 9.32 ± 0.05 (−2.9%) | 9.23 ± 0.04 (−3.9%) | 9.04 ± 0.04 (−5.8%) | 8.89 ± 0.03 (−7.3%) |
| S | 6.65 | 6.56 ± 0.09 (−1.2%) | 6.43 ± 0.06 (−3.2%) | 6.39 ± 0.05 (−3.8%) | 6.20 ± 0.11 (−6.7%) | 6.19 ± 0.04 (−6.9%) |
| Sb | 4.82 | 4.81 ± 0.06 (−0.1%) | 4.70 ± 0.06 (−2.4%) | 4.71 ± 0.02 (−2.4%) | 4.59 ± 0.07 (−4.9%) | 4.52 ± 0.02 (−6.2%) |

## NMR shieldings of Mg5Sb4S2O9, polymorph S1

A magnetic field drives currents in the electrons, whose own field at a nucleus is −σB. The shielding tensor σ has principal values σ₁₁ ≤ σ₂₂ ≤ σ₃₃. Their mean is the isotropic shielding, which places a line under fast spinning. The span σ₃₃ − σ₁₁ and the skew, 3(mean − σ₂₂)/span, give the shape of a powder's line at rest. A spectrum shows shifts and not shieldings, δ = σ(reference) − σ, so each reference here is calculated too.

VASP finds the currents by linear response with gauge-including projectors (GIPAW), at a cutoff of 600 eV and with scalar relativity. It has that response neither for hybrids nor with the kinetic-energy density, so the functional is r²SCAN-L, the form of r²SCAN that takes the density's Laplacian in its place, on the structures as r²SCAN+rVV10 relaxed them. Its gaps are too narrow, which tends to stretch the differences between sites. The k-meshes are moved off Γ, which makes them converge faster, and each crystal is run on two. Their difference is the error bar, which leaves out the functional's error, vibrations and spin–orbit coupling. That last omission matters at and beside Sb.

VASP lists each atom's tensor without and with the field of the sample's own magnetisation. The first is used here, and that field is added for a sphere from the valence electrons' susceptibility, since spherical cores add nothing to another nucleus's isotropic shielding. VASP has two approximations to that susceptibility, and this is the one called vGv, whereas its own second column takes pGv. The tensors are then averaged over the crystal's symmetry, of which VASP may use only a part.

Ordering of polymorph S1: S1, P-1, 40 atoms, standing for orderings with 100% of the polymorph's weight at 300 K.

For reference, MgSb2O4, MgO and Sb2S3 are relaxed in the same way and put through the same calculation. They made up the lowest mixture of competing phases at 0 K in the learned potential of the structure search. DFT may favour another mixture, so a sample that split could hold other phases, with other spectra.

### Mg5Sb4S2O9, polymorph S1

Within 0.02 Å its space group is P-1, and its cell of 40 atoms has these vectors in Å, which fix x, y and z: a₁ = (7.9734, 0.0000, 0.0000); a₂ = (-1.4109, 7.9670, 0.0000); a₃ = (-3.1211, -2.1500, 10.1726). Each atom's number in VASP's tables for this cell (a supercell has its own), its site and its fractional coordinates are:

```
  1 O1    0.04722 0.60957 0.84176
  2 O2    0.87780 0.64044 0.59618
  3 O3    0.45025 0.63579 0.93948
  4 O4    0.22533 0.60643 0.65807
  5 O5    0.65301 0.64247 0.78045
  6 O6    0.78757 0.33940 0.85076
  7 O7    0.37267 0.30762 0.75912
  8 O8    0.18883 0.36933 0.96445
  9 O9    0.53208 0.37532 0.56811
 10 O8    0.81117 0.63067 0.03555
 11 O9    0.46792 0.62468 0.43189
 12 O6    0.21244 0.66060 0.14924
 13 O7    0.62733 0.69238 0.24088
 14 O1    0.95278 0.39043 0.15824
 15 O4    0.77467 0.39357 0.34193
 16 O5    0.34699 0.35754 0.21955
 17 O2    0.12220 0.35956 0.40382
 18 O3    0.54975 0.36421 0.06052
 19 Mg1   0.00000 0.50000 0.00000
 20 Mg2   0.78701 0.48557 0.70811
 21 Mg3   0.45478 0.61502 0.61365
 22 Mg4   0.22128 0.45975 0.80442
 23 Mg5   0.59306 0.42276 0.90085
 24 Mg6   0.00000 0.50000 0.50000
 25 Mg4   0.77872 0.54025 0.19558
 26 Mg5   0.40694 0.57724 0.09915
 27 Mg2   0.21299 0.51443 0.29189
 28 Mg3   0.54522 0.38498 0.38635
 29 S1    0.93096 0.23083 0.61643
 30 S2    0.52992 0.97199 0.67602
 31 S1    0.06904 0.76917 0.38357
 32 S2    0.47008 0.02801 0.32398
 33 Sb1   0.67475 0.78710 0.94753
 34 Sb2   0.34582 0.18610 0.58434
 35 Sb3   0.84497 0.12236 0.78857
 36 Sb4   0.10204 0.77239 0.73376
 37 Sb2   0.65418 0.81390 0.41566
 38 Sb1   0.32525 0.21289 0.05247
 39 Sb4   0.89796 0.22761 0.26624
 40 Sb3   0.15503 0.87764 0.21143
```

| Site | Atoms in the cell | Neighbours (within 1.2 times either atom's nearest, as they are or scaled by covalent radii, with no atom but hydrogen between; a cation among anions lists only those) |
| --- | --- | --- |
| O1 | 2 | 1 Sb at 1.96 Å; 3 Mg at 2.08–2.14 Å |
| O2 | 2 | 1 Sb at 1.98 Å; 2 Mg at 1.99–2.05 Å |
| O3 | 2 | 1 Sb at 1.96 Å; 3 Mg at 1.97–2.28 Å |
| O4 | 2 | 1 Sb at 2.01 Å; 3 Mg at 2.01–2.12 Å |
| O5 | 2 | 1 Sb at 1.96 Å; 2 Mg at 1.99–2.01 Å |
| O6 | 2 | 1 Sb at 1.97 Å; 3 Mg at 1.97–2.08 Å |
| O7 | 2 | 1 Sb at 1.94 Å; 2 Mg at 1.94–1.97 Å |
| O8 | 2 | 1 Sb at 1.98 Å; 3 Mg at 2.04–2.19 Å |
| O9 | 2 | 1 Sb at 2.00 Å; 3 Mg at 2.02–2.17 Å |
| Mg1 | 1 | 6 O at 2.06–2.14 Å |
| Mg2 | 2 | 5 O at 2.01–2.13 Å; 1 S at 2.73 Å |
| Mg3 | 2 | 4 O at 1.99–2.17 Å; 1 S at 2.78 Å |
| Mg4 | 2 | 5 O at 1.97–2.12 Å; 1 S at 2.77 Å |
| Mg5 | 2 | 5 O at 1.94–2.28 Å |
| Mg6 | 1 | 4 O at 1.99–2.04 Å; 2 S at 2.72 Å |
| S1 | 2 | 1 Sb at 2.39 Å; 3 Mg at 2.72–2.77 Å |
| S2 | 2 | 2 Sb at 2.45–2.59 Å; 1 Mg at 2.78 Å |
| Sb1 | 2 | 3 O at 1.96–1.98 Å |
| Sb2 | 2 | 2 O at 1.94–2.00 Å; 1 S at 2.59 Å |
| Sb3 | 2 | 1 O at 1.97 Å; 2 S at 2.39–2.45 Å |
| Sb4 | 2 | 3 O at 1.96–2.01 Å |

The main mesh makes the crystal repeat after at least 15.9 Å, with 8 k-points. On it r²SCAN-L's least direct gap is 2.78 eV. VASP's susceptibility, in 10⁻⁶ cm³ per mole of cells, and its tensors, in ppm, are:

```
Approximate magnetic susceptibility, vGv (10^-6 cm^3/mole)
     1       -305.924967         -0.320738         -8.780824
     2          0.648558       -311.423114         -3.822469
     3         -7.225614         -1.337054       -303.677067

CSA tensor (J. Mason, Solid State Nucl. Magn. Reson. 2, 285 (1993))
  for chemical shielding  (including the isotropic core contribution)
  BDIR labels direction of applied magnetic field (i.e. B0)
  For BDIR==1, B0 along x-axis, etc.
  Induced field listed along cartesian directions for each BDIR
 ------------------------------------------------------------------------------------------
                 EXCLUDING G=0 CONTRIBUTION              INCLUDING G=0 CONTRIBUTION
 ------------------------------------------------------------------------------------------
  ion  BDIR            X           Y           Z                X           Y           Z
          (   iso_shield        span        skew ) (   iso_shield        span        skew )
 ------------------------------------------------------------------------------------------
    1     1     115.0480      8.4795     16.3540         122.7981      8.4969     16.6152
          2      15.1741    149.2943    -37.6861          15.1428    157.2079    -37.5811
          3      21.9113    -10.1288     16.5233          22.0910    -10.1341     24.1932
          (      93.6218    147.0961     -0.4824 ) (     101.3997    147.3522     -0.4829 )
    2     1      46.4716     26.5137     -4.0913          54.2217     26.5311     -3.8301
          2      24.1295     50.6110     28.9206          24.0982     58.5247     29.0256
          3      -0.6036     20.0659     73.0335          -0.4239     20.0606     80.7034
          (      56.7054     75.8115     -0.1710 ) (      64.4832     75.8215     -0.1612 )
    3     1      72.1801     47.0754     26.3226          79.9301     47.0928     26.5838
          2      78.4647    135.8194    -10.6865          78.4334    143.7331    -10.5815
          3      18.1913    -17.2859     78.3450          18.3710    -17.2912     86.0149
          (      95.4481    152.8991      0.0972 ) (     103.2260    153.1066      0.0963 )
    4     1      62.4652    -44.1974     -3.8547          70.2153    -44.1800     -3.5935
          2     -47.3924    132.6953     22.4204         -47.4238    140.6090     22.5254
          3      -9.3599     26.1971    103.6244          -9.1802     26.1918    111.2943
          (      99.5950    125.7632      0.1318 ) (     107.3729    125.8462      0.1320 )
    5     1      87.5405     -8.9978     -4.6855          95.2906     -8.9804     -4.4243
          2      -6.7996    102.5259     70.2006          -6.8309    110.4396     70.3056
          3      -3.2934     46.2291     94.1922          -3.1137     46.2238    101.8622
          (      94.7529    117.8861      0.2065 ) (     102.5308    117.9849      0.2057 )
    6     1     177.3456     16.4264      3.9197         185.0957     16.4438      4.1809
          2      33.3089    163.7098    -14.9430          33.2776    171.6234    -14.8380
          3     -30.4266     14.7160    185.5448         -30.2469     14.7107    193.2147
          (     175.5334     59.9568     -0.2383 ) (     183.3113     59.6343     -0.2450 )
    7     1      78.7723     35.1869     -9.3023          86.5224     35.2043     -9.0411
          2      16.6123    118.6719     12.7630          16.5809    126.5855     12.8680
          3      18.1561    -19.7982     69.9151          18.3358    -19.8035     77.5850
          (      89.1198     69.3291      0.6624 ) (      96.8976     69.6167      0.6553 )
    8     1      97.5969    -23.7108    -19.6372         105.3470    -23.6934    -19.3761
          2     -37.9689    136.3047    -34.8948         -38.0003    144.2183    -34.7898
          3     -13.7728    -17.8589     56.8059         -13.5931    -17.8642     64.4758
          (      96.9025    118.4249     -0.0117 ) (     104.6804    118.4296     -0.0057 )
    9     1     132.2932      0.9188    -33.5168         140.0433      0.9362    -33.2556
          2       4.3467    146.7589     30.8392           4.3154    154.6726     30.9442
          3     -31.0413      7.0080    135.6449         -30.8616      7.0027    143.3149
          (     138.2324     75.5833     -0.2754 ) (     146.0103     75.2907     -0.2777 )
   10     1      97.5969    -23.7108    -19.6372         105.3470    -23.6934    -19.3761
          2     -37.9689    136.3047    -34.8948         -38.0003    144.2183    -34.7898
          3     -13.7728    -17.8589     56.8059         -13.5931    -17.8642     64.4758
          (      96.9025    118.4249     -0.0117 ) (     104.6804    118.4296     -0.0057 )
   11     1     132.2932      0.9188    -33.5168         140.0433      0.9362    -33.2556
          2       4.3467    146.7589     30.8392           4.3154    154.6726     30.9442
          3     -31.0413      7.0080    135.6449         -30.8616      7.0027    143.3149
          (     138.2324     75.5833     -0.2754 ) (     146.0103     75.2907     -0.2777 )
   12     1     177.3456     16.4264      3.9197         185.0957     16.4438      4.1809
          2      33.3089    163.7098    -14.9430          33.2776    171.6234    -14.8380
          3     -30.4266     14.7160    185.5448         -30.2469     14.7107    193.2147
          (     175.5334     59.9568     -0.2383 ) (     183.3113     59.6343     -0.2450 )
   13     1      78.7723     35.1869     -9.3023          86.5224     35.2043     -9.0411
          2      16.6123    118.6719     12.7630          16.5809    126.5855     12.8680
          3      18.1561    -19.7982     69.9151          18.3358    -19.8035     77.5850
          (      89.1198     69.3291      0.6624 ) (      96.8976     69.6167      0.6553 )
   14     1     115.0480      8.4795     16.3540         122.7981      8.4969     16.6152
          2      15.1741    149.2943    -37.6861          15.1428    157.2079    -37.5811
          3      21.9113    -10.1288     16.5233          22.0910    -10.1341     24.1932
          (      93.6218    147.0961     -0.4824 ) (     101.3997    147.3522     -0.4829 )
   15     1      62.4652    -44.1974     -3.8547          70.2153    -44.1800     -3.5935
          2     -47.3924    132.6953     22.4204         -47.4238    140.6090     22.5254
          3      -9.3599     26.1971    103.6244          -9.1802     26.1918    111.2943
          (      99.5950    125.7632      0.1318 ) (     107.3729    125.8462      0.1320 )
   16     1      87.5405     -8.9978     -4.6855          95.2906     -8.9804     -4.4243
          2      -6.7996    102.5259     70.2006          -6.8309    110.4396     70.3056
          3      -3.2934     46.2291     94.1922          -3.1137     46.2238    101.8622
          (      94.7529    117.8861      0.2065 ) (     102.5308    117.9849      0.2057 )
   17     1      46.4716     26.5137     -4.0913          54.2217     26.5311     -3.8301
          2      24.1295     50.6110     28.9206          24.0982     58.5247     29.0256
          3      -0.6036     20.0659     73.0335          -0.4239     20.0606     80.7034
          (      56.7054     75.8115     -0.1710 ) (      64.4832     75.8215     -0.1612 )
   18     1      72.1801     47.0754     26.3226          79.9301     47.0928     26.5838
          2      78.4647    135.8194    -10.6865          78.4334    143.7331    -10.5815
          3      18.1913    -17.2859     78.3450          18.3710    -17.2912     86.0149
          (      95.4481    152.8991      0.0972 ) (     103.2260    153.1066      0.0963 )
   19     1     561.1787     -1.1723      4.5117         568.9287     -1.1549      4.7728
          2      -0.4572    543.9459      7.8051          -0.4885    551.8595      7.9101
          3       5.0807      5.8850    560.9118           5.2604      5.8797    568.5818
          (     555.3455     25.4880     -0.3214 ) (     563.1233     25.5948     -0.2963 )
   20     1     541.8369      6.7919      0.5009         549.5870      6.8093      0.7621
          2       3.7247    536.3081     -9.2145           3.6933    544.2217     -9.1095
          3      -4.1132     -8.8227    540.8093          -3.9335     -8.8280    548.4792
          (     539.6514     21.9843     -0.0407 ) (     547.4293     21.7629     -0.0610 )
   21     1     561.0400      3.2795     -6.6445         568.7901      3.2969     -6.3833
          2       2.1527    512.6305     -7.5533           2.1214    520.5441     -7.4483
          3      -1.8974     -9.1583    560.6899          -1.7177     -9.1636    568.3598
          (     544.7868     55.1546     -0.6602 ) (     552.5647     54.7183     -0.6737 )
   22     1     553.0163    -18.8287     -7.6950         560.7664    -18.8113     -7.4338
          2     -12.6837    540.5329     -3.3003         -12.7150    548.4465     -3.1953
          3      -9.2370     -7.7674    539.8713          -9.0573     -7.7727    547.5412
          (     544.4735     40.2633     -0.0291 ) (     552.2514     40.0538     -0.0187 )
   23     1     547.1118      8.2564     -5.3524         554.8619      8.2738     -5.0913
          2       3.7679    523.5677     -3.3978           3.7366    531.4813     -3.2928
          3       2.9641     -3.5378    550.4477           3.1438     -3.5431    558.1177
          (     540.3757     30.1381     -0.7009 ) (     548.1536     29.7357     -0.7253 )
   24     1     530.3418    -14.7915     -7.5921         538.0919    -14.7741     -7.3309
          2     -13.2432    500.7045     11.1416         -13.2745    508.6181     11.2466
          3      -8.5109     31.9060    538.0110          -8.3312     31.9007    545.6809
          (     523.0191     66.6027     -0.1010 ) (     530.7970     66.4069     -0.1080 )
   25     1     553.0163    -18.8287     -7.6950         560.7664    -18.8113     -7.4338
          2     -12.6837    540.5329     -3.3003         -12.7150    548.4465     -3.1953
          3      -9.2370     -7.7674    539.8713          -9.0573     -7.7727    547.5412
          (     544.4735     40.2633     -0.0291 ) (     552.2514     40.0538     -0.0187 )
   26     1     547.1118      8.2564     -5.3524         554.8619      8.2738     -5.0913
          2       3.7679    523.5677     -3.3978           3.7366    531.4813     -3.2928
          3       2.9641     -3.5378    550.4477           3.1438     -3.5431    558.1177
          (     540.3757     30.1381     -0.7009 ) (     548.1536     29.7357     -0.7253 )
   27     1     541.8369      6.7919      0.5009         549.5870      6.8093      0.7621
          2       3.7247    536.3081     -9.2145           3.6933    544.2217     -9.1095
          3      -4.1132     -8.8227    540.8093          -3.9335     -8.8280    548.4792
          (     539.6514     21.9843     -0.0407 ) (     547.4293     21.7629     -0.0610 )
   28     1     561.0400      3.2795     -6.6445         568.7901      3.2969     -6.3833
          2       2.1527    512.6305     -7.5533           2.1214    520.5441     -7.4483
          3      -1.8974     -9.1583    560.6899          -1.7177     -9.1636    568.3598
          (     544.7868     55.1546     -0.6602 ) (     552.5647     54.7183     -0.6737 )
   29     1     425.3633    -17.0728    -97.6333         433.1134    -17.0554    -97.3722
          2     -10.6662    628.9172    -13.0273         -10.6975    636.8308    -12.9223
          3     -32.2013     24.5861    510.1394         -32.0216     24.5808    517.8094
          (     521.4733    241.0370     -0.2765 ) (     529.2512    241.0362     -0.2731 )
   30     1     486.7452   -134.0780      1.5975         494.4953   -134.0606      1.8587
          2     -90.4189    366.7956    -15.1831         -90.4503    374.7093    -15.0781
          3     -24.7709     63.0191    453.2629         -24.5912     63.0138    460.9329
          (     435.6013    260.6387     -0.1648 ) (     443.3791    260.5345     -0.1648 )
   31     1     425.3633    -17.0728    -97.6333         433.1134    -17.0554    -97.3722
          2     -10.6662    628.9172    -13.0273         -10.6975    636.8308    -12.9223
          3     -32.2013     24.5861    510.1394         -32.0216     24.5808    517.8094
          (     521.4733    241.0370     -0.2765 ) (     529.2512    241.0362     -0.2731 )
   32     1     486.7452   -134.0780      1.5975         494.4953   -134.0606      1.8587
          2     -90.4189    366.7956    -15.1831         -90.4503    374.7093    -15.0781
          3     -24.7709     63.0191    453.2629         -24.5912     63.0138    460.9329
          (     435.6013    260.6387     -0.1648 ) (     443.3791    260.5345     -0.1648 )
   33     1    1991.3244     64.5116    -22.6290        1999.0745     64.5290    -22.3678
          2      49.0532   2531.7141    163.7803          49.0218   2539.6277    163.8853
          3     -24.2954    202.7567   1975.9322         -24.1157    202.7514   1983.6021
          (    2166.3236    687.3113      0.7030 ) (    2174.1014    687.4014      0.7038 )
   34     1    2049.4224     71.6426    201.6727        2057.1725     71.6600    201.9338
          2     107.8087   1973.7280    244.4007         107.7773   1981.6416    244.5057
          3     248.8481    142.6412   2263.8286         249.0278    142.6359   2271.4986
          (    2095.6597    622.5861      0.8250 ) (    2103.4376    622.8076      0.8250 )
   35     1    1708.1905    -23.6361     56.2573        1715.9406    -23.6187     56.5184
          2     -72.8941   1684.0421   -190.7961         -72.9254   1691.9557   -190.6911
          3      69.2767   -109.8678   2114.8892          69.4564   -109.8731   2122.5592
          (    1835.7073    547.6509      0.7070 ) (    1843.4852    547.4504      0.7078 )
   36     1    1851.3480    128.2739     50.2452        1859.0981    128.2913     50.5063
          2     105.0908   2463.5359    196.7466         105.0594   2471.4495    196.8515
          3      27.2660    142.4928   1854.6691          27.4457    142.4875   1862.3391
          (    2056.5177    722.1837      0.9320 ) (    2064.2956    722.5886      0.9311 )
   37     1    2049.4224     71.6426    201.6727        2057.1725     71.6600    201.9338
          2     107.8087   1973.7280    244.4007         107.7773   1981.6416    244.5057
          3     248.8481    142.6412   2263.8286         249.0278    142.6359   2271.4986
          (    2095.6597    622.5861      0.8250 ) (    2103.4376    622.8076      0.8250 )
   38     1    1991.3244     64.5116    -22.6290        1999.0745     64.5290    -22.3678
          2      49.0532   2531.7141    163.7803          49.0218   2539.6277    163.8853
          3     -24.2954    202.7567   1975.9322         -24.1157    202.7514   1983.6021
          (    2166.3236    687.3113      0.7030 ) (    2174.1014    687.4014      0.7038 )
   39     1    1851.3480    128.2739     50.2452        1859.0981    128.2913     50.5063
          2     105.0908   2463.5359    196.7466         105.0594   2471.4495    196.8515
          3      27.2660    142.4928   1854.6691          27.4457    142.4875   1862.3391
          (    2056.5177    722.1837      0.9320 ) (    2064.2956    722.5886      0.9311 )
   40     1    1708.1905    -23.6361     56.2573        1715.9406    -23.6187     56.5184
          2     -72.8941   1684.0421   -190.7961         -72.9254   1691.9557   -190.6911
          3      69.2767   -109.8678   2114.8892          69.4564   -109.8731   2122.5592
          (    1835.7073    547.6509      0.7070 ) (    1843.4852    547.4504      0.7078 )
```

The susceptibility's mean is -307.0. For a cell of 646.2 Å³ that is -0.789×10⁻⁶ by volume, so the sample's own field adds −(8π/3) × (-0.789) = 6.61 ppm. Atom 1's tensor without that term has the diagonal 115.05, 149.29, 16.52, whose mean is 93.62. With the term, and averaged over like atoms, O1 has 100.23 ppm. Like atoms differ by at most 0.00 ppm before they are averaged.

| Site | σ₁₁ | σ₂₂ | σ₃₃ | Isotropic |
| --- | --- | --- | --- | --- |
| O1 | 14.7 | 123.9 | 162.0 | 100.2 |
| O2 | 23.3 | 67.4 | 99.2 | 63.3 |
| O3 | 28.0 | 97.1 | 181.0 | 102.1 |
| O4 | 46.1 | 100.7 | 171.9 | 106.2 |
| O5 | 46.4 | 93.3 | 164.4 | 101.4 |
| O6 | 149.9 | 187.0 | 209.6 | 182.1 |
| O7 | 68.6 | 80.5 | 138.1 | 95.7 |
| O8 | 44.2 | 103.8 | 162.6 | 103.5 |
| O9 | 103.7 | 151.8 | 179.1 | 144.8 |
| Mg1 | 547.9 | 564.5 | 573.5 | 562.0 |
| Mg2 | 535.2 | 546.7 | 556.9 | 546.3 |
| Mg3 | 517.9 | 563.7 | 572.7 | 551.4 |
| Mg4 | 530.9 | 551.4 | 571.0 | 551.1 |
| Mg5 | 528.5 | 554.1 | 558.3 | 547.0 |
| Mg6 | 495.2 | 532.0 | 561.7 | 529.6 |
| S1 | 396.6 | 550.1 | 637.6 | 528.1 |
| S2 | 304.8 | 456.5 | 565.3 | 442.2 |
| Sb1 | 1909.9 | 2011.7 | 2597.2 | 2172.9 |
| Sb2 | 1876.5 | 1931.0 | 2499.3 | 2102.3 |
| Sb3 | 1633.1 | 1713.2 | 2180.6 | 1842.3 |
| Sb4 | 1814.0 | 1838.8 | 2536.5 | 2063.1 |

The coarser mesh makes the crystal repeat after at least 10.9 Å, with 4 k-points. On it r²SCAN-L's least direct gap is 2.78 eV. VASP's susceptibility, in 10⁻⁶ cm³ per mole of cells, and its tensors, in ppm, are:

```
Approximate magnetic susceptibility, vGv (10^-6 cm^3/mole)
     1       -301.938242          7.176559         -7.640796
     2          6.823317       -311.776856         -1.855450
     3         -9.090970         -0.848308       -308.548891

CSA tensor (J. Mason, Solid State Nucl. Magn. Reson. 2, 285 (1993))
  for chemical shielding  (including the isotropic core contribution)
  BDIR labels direction of applied magnetic field (i.e. B0)
  For BDIR==1, B0 along x-axis, etc.
  Induced field listed along cartesian directions for each BDIR
 ------------------------------------------------------------------------------------------
                 EXCLUDING G=0 CONTRIBUTION              INCLUDING G=0 CONTRIBUTION
 ------------------------------------------------------------------------------------------
  ion  BDIR            X           Y           Z                X           Y           Z
          (   iso_shield        span        skew ) (   iso_shield        span        skew )
 ------------------------------------------------------------------------------------------
    1     1      84.3526      9.2965     26.1534          92.0103      9.1438     26.3731
          2      30.0422    139.4606    -33.1315          29.9060    147.3627    -33.0837
          3      17.8548    -14.5934     19.4975          18.0883    -14.6108     27.2632
          (      81.1036    141.4386     -0.1642 ) (      88.8787    141.5812     -0.1662 )
    2     1      39.9831     45.5993      0.5854          47.6408     45.4466      0.8051
          2      36.4387     43.7083     34.3997          36.3025     51.6104     34.4476
          3       3.8380     26.2373     70.1259           4.0714     26.2199     77.8916
          (      51.2724    106.9231     -0.1397 ) (      59.0476    106.7836     -0.1313 )
    3     1      70.0385     44.8351     25.6182          77.6962     44.6825     25.8379
          2      73.0860    140.2101    -23.0937          72.9498    148.1122    -23.0458
          3      10.6668    -13.7342     78.3048          10.9003    -13.7517     86.0705
          (      96.1845    149.4115      0.1360 ) (     103.9596    149.4262      0.1329 )
    4     1      52.8183    -57.7391     -4.7717          60.4760    -57.8918     -4.5520
          2     -47.7879    133.3822     26.6059         -47.9241    141.2843     26.6538
          3     -13.6372     24.9030    105.0403         -13.4037     24.8855    112.8060
          (      97.0803    144.1489      0.0655 ) (     104.8554    144.4556      0.0634 )
    5     1      75.8031     -3.3654     -8.0610          83.4608     -3.5180     -7.8413
          2      -5.6085     96.9836     67.0313          -5.7447    104.8857     67.0792
          3      -8.1102     45.7911     92.8074          -7.8767     45.7736    100.5731
          (      88.5314    114.1206      0.3562 ) (      96.3065    114.1057      0.3599 )
    6     1     165.2071     22.4783     -5.4818         172.8647     22.3257     -5.2621
          2      34.2082    168.8879    -12.8365          34.0719    176.7900    -12.7887
          3     -34.7835     17.5993    180.3669         -34.5501     17.5818    188.1326
          (     171.4873     70.4246     -0.2990 ) (     179.2624     69.9210     -0.3046 )
    7     1     113.1515     27.2068     -2.5722         120.8092     27.0541     -2.3525
          2      10.6711    126.0317     18.4212          10.5349    133.9337     18.4690
          3      25.6247    -25.4176     71.8338          25.8582    -25.4350     79.5994
          (     103.6723     72.2639      0.0018 ) (     111.4474     72.3121     -0.0068 )
    8     1      82.5688    -23.6424     -8.3299          90.2265    -23.7950     -8.1102
          2     -24.1075    148.0611    -21.0815         -24.2437    155.9631    -21.0337
          3     -16.5285    -16.7661     59.2405         -16.2950    -16.7835     67.0061
          (      96.6235    111.5455      0.2986 ) (     104.3986    111.6151      0.3070 )
    9     1     118.2161     -3.2835    -35.6299         125.8738     -3.4362    -35.4102
          2      11.3482    150.1231     31.3977          11.2120    158.0252     31.4456
          3     -36.9954      4.3639    138.9882         -36.7620      4.3464    146.7539
          (     135.7758     85.5518     -0.3778 ) (     143.5510     85.2887     -0.3748 )
   10     1      82.5688    -23.6424     -8.3299          90.2265    -23.7950     -8.1102
          2     -24.1075    148.0611    -21.0815         -24.2437    155.9631    -21.0337
          3     -16.5285    -16.7661     59.2405         -16.2950    -16.7835     67.0061
          (      96.6235    111.5455      0.2986 ) (     104.3986    111.6151      0.3070 )
   11     1     118.2161     -3.2835    -35.6299         125.8738     -3.4362    -35.4102
          2      11.3482    150.1231     31.3977          11.2120    158.0252     31.4456
          3     -36.9954      4.3639    138.9882         -36.7620      4.3464    146.7539
          (     135.7758     85.5518     -0.3778 ) (     143.5510     85.2887     -0.3748 )
   12     1     165.2071     22.4783     -5.4818         172.8647     22.3257     -5.2621
          2      34.2082    168.8879    -12.8365          34.0719    176.7900    -12.7887
          3     -34.7835     17.5993    180.3669         -34.5501     17.5818    188.1326
          (     171.4873     70.4246     -0.2990 ) (     179.2624     69.9210     -0.3046 )
   13     1     113.1515     27.2068     -2.5722         120.8092     27.0541     -2.3525
          2      10.6711    126.0317     18.4212          10.5349    133.9337     18.4690
          3      25.6247    -25.4176     71.8338          25.8582    -25.4350     79.5994
          (     103.6723     72.2639      0.0018 ) (     111.4474     72.3121     -0.0068 )
   14     1      84.3526      9.2965     26.1534          92.0103      9.1438     26.3731
          2      30.0422    139.4606    -33.1315          29.9060    147.3627    -33.0837
          3      17.8548    -14.5934     19.4975          18.0883    -14.6108     27.2632
          (      81.1036    141.4386     -0.1642 ) (      88.8787    141.5812     -0.1662 )
   15     1      52.8183    -57.7391     -4.7717          60.4760    -57.8918     -4.5520
          2     -47.7879    133.3822     26.6059         -47.9241    141.2843     26.6538
          3     -13.6372     24.9030    105.0403         -13.4037     24.8855    112.8060
          (      97.0803    144.1489      0.0655 ) (     104.8554    144.4556      0.0634 )
   16     1      75.8031     -3.3654     -8.0610          83.4608     -3.5180     -7.8413
          2      -5.6085     96.9836     67.0313          -5.7447    104.8857     67.0792
          3      -8.1102     45.7911     92.8074          -7.8767     45.7736    100.5731
          (      88.5314    114.1206      0.3562 ) (      96.3065    114.1057      0.3599 )
   17     1      39.9831     45.5993      0.5854          47.6408     45.4466      0.8051
          2      36.4387     43.7083     34.3997          36.3025     51.6104     34.4476
          3       3.8380     26.2373     70.1259           4.0714     26.2199     77.8916
          (      51.2724    106.9231     -0.1397 ) (      59.0476    106.7836     -0.1313 )
   18     1      70.0385     44.8351     25.6182          77.6962     44.6825     25.8379
          2      73.0860    140.2101    -23.0937          72.9498    148.1122    -23.0458
          3      10.6668    -13.7342     78.3048          10.9003    -13.7517     86.0705
          (      96.1845    149.4115      0.1360 ) (     103.9596    149.4262      0.1329 )
   19     1     562.2950     -0.8608      5.1215         569.9527     -1.0135      5.3412
          2       0.1508    543.2439      5.8790           0.0145    551.1459      5.9269
          3       5.3548      6.7121    560.4988           5.5883      6.6947    568.2644
          (     555.3459     26.3666     -0.2644 ) (     563.1210     26.4409     -0.2424 )
   20     1     542.8831      7.4719      2.5650         550.5408      7.3192      2.7847
          2       3.0752    535.6939     -9.5870           2.9390    543.5960     -9.5392
          3      -3.8363     -9.2806    540.7062          -3.6029     -9.2980    548.4719
          (     539.7611     22.6151     -0.2627 ) (     547.5362     22.3174     -0.2855 )
   21     1     561.6505      3.7656     -6.6983         569.3082      3.6129     -6.4786
          2       1.0673    513.5909     -7.7147           0.9311    521.4930     -7.6669
          3      -2.0109     -8.5588    560.9441          -1.7774     -8.5762    568.7097
          (     545.3952     54.5300     -0.6552 ) (     553.1703     54.0856     -0.6703 )
   22     1     553.2849    -18.6164     -9.9057         560.9426    -18.7691     -9.6860
          2     -12.4006    541.5824     -3.1377         -12.5368    549.4845     -3.0899
          3      -9.2747     -7.9057    538.9897          -9.0412     -7.9232    546.7553
          (     544.6190     41.0323     -0.0218 ) (     552.3941     40.9704     -0.0168 )
   23     1     545.8179     10.7112     -5.5010         553.4756     10.5586     -5.2813
          2       5.8669    520.9552     -3.2402           5.7307    528.8573     -3.1924
          3       3.3603     -3.4376    550.5111           3.5938     -3.4550    558.2767
          (     539.0947     33.6914     -0.7235 ) (     546.8699     33.2915     -0.7366 )
   24     1     533.6005    -15.2204     -5.9793         541.2581    -15.3731     -5.7596
          2     -13.1714    500.9892     12.4579         -13.3076    508.8913     12.5058
          3      -8.3845     32.4172    538.1567          -8.1510     32.3998    545.9224
          (     524.2488     67.9601     -0.1827 ) (     532.0239     67.8622     -0.1883 )
   25     1     553.2849    -18.6164     -9.9057         560.9426    -18.7691     -9.6860
          2     -12.4006    541.5824     -3.1377         -12.5368    549.4845     -3.0899
          3      -9.2747     -7.9057    538.9897          -9.0412     -7.9232    546.7553
          (     544.6190     41.0323     -0.0218 ) (     552.3941     40.9704     -0.0168 )
   26     1     545.8179     10.7112     -5.5010         553.4756     10.5586     -5.2813
          2       5.8669    520.9552     -3.2402           5.7307    528.8573     -3.1924
          3       3.3603     -3.4376    550.5111           3.5938     -3.4550    558.2767
          (     539.0947     33.6914     -0.7235 ) (     546.8699     33.2915     -0.7366 )
   27     1     542.8831      7.4719      2.5650         550.5408      7.3192      2.7847
          2       3.0752    535.6939     -9.5870           2.9390    543.5960     -9.5392
          3      -3.8363     -9.2806    540.7062          -3.6029     -9.2980    548.4719
          (     539.7611     22.6151     -0.2627 ) (     547.5362     22.3174     -0.2855 )
   28     1     561.6505      3.7656     -6.6983         569.3082      3.6129     -6.4786
          2       1.0673    513.5909     -7.7147           0.9311    521.4930     -7.6669
          3      -2.0109     -8.5588    560.9441          -1.7774     -8.5762    568.7097
          (     545.3952     54.5300     -0.6552 ) (     553.1703     54.0856     -0.6703 )
   29     1     384.1412     -5.0180   -107.2285         391.7989     -5.1707   -107.0088
          2       4.2077    626.5159    -25.4348           4.0715    634.4179    -25.3869
          3     -44.5134     13.8934    505.6609         -44.2799     13.8759    513.4266
          (     505.4393    279.1734     -0.3908 ) (     513.2145    279.2161     -0.3886 )
   30     1     464.7230   -133.2872     -9.5597         472.3807   -133.4399     -9.3400
          2    -121.4683    319.2899    -34.7725        -121.6045    327.1920    -34.7246
          3     -38.9714     51.5705    441.1530         -38.7380     51.5531    448.9187
          (     408.3886    299.6019     -0.2679 ) (     416.1638    299.6341     -0.2687 )
   31     1     384.1412     -5.0180   -107.2285         391.7989     -5.1707   -107.0088
          2       4.2077    626.5159    -25.4348           4.0715    634.4179    -25.3869
          3     -44.5134     13.8934    505.6609         -44.2799     13.8759    513.4266
          (     505.4393    279.1734     -0.3908 ) (     513.2145    279.2161     -0.3886 )
   32     1     464.7230   -133.2872     -9.5597         472.3807   -133.4399     -9.3400
          2    -121.4683    319.2899    -34.7725        -121.6045    327.1920    -34.7246
          3     -38.9714     51.5705    441.1530         -38.7380     51.5531    448.9187
          (     408.3886    299.6019     -0.2679 ) (     416.1638    299.6341     -0.2687 )
   33     1    1947.2467     69.8820    -50.8671        1954.9044     69.7293    -50.6474
          2      38.5398   2524.3781    164.0497          38.4036   2532.2802    164.0976
          3     -50.5596    191.2033   1958.6771         -50.3261    191.1858   1966.4428
          (    2143.4340    717.9335      0.6305 ) (    2151.2091    717.8435      0.6319 )
   34     1    2063.3074     84.4244    198.7970        2070.9651     84.2717    199.0167
          2     113.7202   1984.3517    245.0750         113.5840   1992.2538    245.1229
          3     232.8761    139.0220   2270.9052         233.1096    139.0045   2278.6708
          (    2106.1881    610.2403      0.8437 ) (    2113.9632    610.3451      0.8442 )
   35     1    1745.1078    -16.7523     68.5696        1752.7655    -16.9050     68.7893
          2     -68.6357   1669.0131   -191.6502         -68.7719   1676.9152   -191.6023
          3      70.1968   -114.8848   2117.7137          70.4302   -114.9023   2125.4794
          (    1843.9449    561.3340      0.5859 ) (    1851.7200    561.3252      0.5868 )
   36     1    1848.5163    134.7252     64.0029        1856.1739    134.5725     64.2226
          2     105.5940   2462.1383    206.9710         105.4578   2470.0404    207.0189
          3      22.2399    142.3629   1852.3679          22.4734    142.3454   1860.1336
          (    2054.3408    731.1497      0.9222 ) (    2062.1160    731.4500      0.9213 )
   37     1    2063.3074     84.4244    198.7970        2070.9651     84.2717    199.0167
          2     113.7202   1984.3517    245.0750         113.5840   1992.2538    245.1229
          3     232.8761    139.0220   2270.9052         233.1096    139.0045   2278.6708
          (    2106.1881    610.2403      0.8437 ) (    2113.9632    610.3451      0.8442 )
   38     1    1947.2467     69.8820    -50.8671        1954.9044     69.7293    -50.6474
          2      38.5398   2524.3781    164.0497          38.4036   2532.2802    164.0976
          3     -50.5596    191.2033   1958.6771         -50.3261    191.1858   1966.4428
          (    2143.4340    717.9335      0.6305 ) (    2151.2091    717.8435      0.6319 )
   39     1    1848.5163    134.7252     64.0029        1856.1739    134.5725     64.2226
          2     105.5940   2462.1383    206.9710         105.4578   2470.0404    207.0189
          3      22.2399    142.3629   1852.3679          22.4734    142.3454   1860.1336
          (    2054.3408    731.1497      0.9222 ) (    2062.1160    731.4500      0.9213 )
   40     1    1745.1078    -16.7523     68.5696        1752.7655    -16.9050     68.7893
          2     -68.6357   1669.0131   -191.6502         -68.7719   1676.9152   -191.6023
          3      70.1968   -114.8848   2117.7137          70.4302   -114.9023   2125.4794
          (    1843.9449    561.3340      0.5859 ) (    1851.7200    561.3252      0.5868 )
```

The susceptibility's mean is -307.4. For a cell of 646.2 Å³ that is -0.790×10⁻⁶ by volume, so the sample's own field adds −(8π/3) × (-0.790) = 6.62 ppm. Atom 1's tensor without that term has the diagonal 84.35, 139.46, 19.50, whose mean is 81.10. With the term, and averaged over like atoms, O1 has 87.72 ppm. Like atoms differ by at most 0.00 ppm before they are averaged.

| Site | σ₁₁ | σ₂₂ | σ₃₃ | Isotropic |
| --- | --- | --- | --- | --- |
| O1 | 13.1 | 95.5 | 154.6 | 87.7 |
| O2 | 2.1 | 62.6 | 108.9 | 57.9 |
| O3 | 31.4 | 96.2 | 180.8 | 102.8 |
| O4 | 33.0 | 100.6 | 177.5 | 103.7 |
| O5 | 44.9 | 81.5 | 159.1 | 95.1 |
| O6 | 139.6 | 185.2 | 209.5 | 178.1 |
| O7 | 74.1 | 110.4 | 146.3 | 110.3 |
| O8 | 53.1 | 91.9 | 164.7 | 103.2 |
| O9 | 94.4 | 153.0 | 179.8 | 142.4 |
| Mg1 | 547.6 | 564.2 | 574.1 | 562.0 |
| Mg2 | 534.2 | 548.5 | 556.5 | 546.4 |
| Mg3 | 518.9 | 564.1 | 573.1 | 552.0 |
| Mg4 | 530.6 | 551.5 | 571.6 | 551.2 |
| Mg5 | 525.0 | 553.9 | 558.3 | 545.7 |
| Mg6 | 494.8 | 535.1 | 562.7 | 530.9 |
| S1 | 354.3 | 548.3 | 633.5 | 512.1 |
| S2 | 251.7 | 441.9 | 551.4 | 415.0 |
| Sb1 | 1866.7 | 1998.9 | 2584.6 | 2150.1 |
| Sb2 | 1893.5 | 1941.1 | 2503.8 | 2112.8 |
| Sb3 | 1624.8 | 1740.8 | 2186.1 | 1850.6 |
| Sb4 | 1807.6 | 1836.3 | 2539.0 | 2061.0 |

| Site | Atoms | Isotropic shielding (ppm) | Span (ppm) | Skew |
| --- | --- | --- | --- | --- |
| O1 | 2 | 100.2 ± 12.5 | 147.3 ± 5.8 | -0.48 |
| O2 | 2 | 63.3 ± 5.4 | 75.9 ± 30.9 | -0.16 |
| O3 | 2 | 102.1 ± 0.7 | 153.1 ± 3.7 | +0.10 |
| O4 | 2 | 106.2 ± 2.5 | 125.8 ± 18.6 | +0.13 |
| O5 | 2 | 101.4 ± 6.2 | 118.0 ± 3.9 | +0.21 |
| O6 | 2 | 182.1 ± 4.0 | 59.7 ± 10.3 | -0.24 |
| O7 | 2 | 95.7 ± 14.6 | 69.5 ± 2.7 | +0.66 |
| O8 | 2 | 103.5 ± 0.3 | 118.4 ± 6.8 | -0.01 |
| O9 | 2 | 144.8 ± 2.4 | 75.4 ± 10.0 | -0.28 |
| Mg1 | 1 | 562.0 ± <0.1 | 25.6 ± 0.8 | -0.30 |
| Mg2 | 2 | 546.3 ± 0.1 | 21.8 ± 0.5 | -0.06 |
| Mg3 | 2 | 551.4 ± 0.6 | 54.8 ± 0.7 | -0.67 |
| Mg4 | 2 | 551.1 ± 0.2 | 40.1 ± 0.9 | -0.02 |
| Mg5 | 2 | 547.0 ± 1.3 | 29.8 ± 3.5 | -0.72 |
| Mg6 | 1 | 529.6 ± 1.2 | 66.5 ± 1.5 | -0.11 |
| S1 | 2 | 528.1 ± 16.0 | 241.0 ± 38.2 | -0.27 |
| S2 | 2 | 442.2 ± 27.2 | 260.6 ± 39.1 | -0.16 |
| Sb1 | 2 | 2172.9 ± 22.9 | 687.4 ± 30.5 | +0.70 |
| Sb2 | 2 | 2102.3 ± 10.5 | 622.8 ± 12.4 | +0.82 |
| Sb3 | 2 | 1842.3 ± 8.2 | 547.5 ± 13.9 | +0.71 |
| Sb4 | 2 | 2063.1 ± 2.2 | 722.5 ± 8.9 | +0.93 |

### MgSb2O4, a competing phase

Within 0.02 Å its space group is P42/mbc, and its cell of 28 atoms has these vectors in Å, which fix x, y and z: a₁ = (0.0000, 0.0000, 5.9389); a₂ = (8.4412, 0.0000, 0.0000); a₃ = (0.0000, 8.4412, 0.0000). Each atom's number in VASP's tables for this cell (a supercell has its own), its site and its fractional coordinates are:

```
  1 O1    0.50000 0.36365 0.09841
  2 O1    0.00000 0.09841 0.63635
  3 O1    0.00000 0.90159 0.36365
  4 O1    0.50000 0.13635 0.59841
  5 O1    0.50000 0.86365 0.40159
  6 O1    0.50000 0.63635 0.90159
  7 O1    0.00000 0.59841 0.86365
  8 O1    0.00000 0.40159 0.13635
  9 O2    0.75000 0.67610 0.17610
 10 O2    0.25000 0.17610 0.32390
 11 O2    0.25000 0.82390 0.67610
 12 O2    0.75000 0.32390 0.82390
 13 O2    0.25000 0.32390 0.82390
 14 O2    0.75000 0.82390 0.67610
 15 O2    0.75000 0.17610 0.32390
 16 O2    0.25000 0.67610 0.17610
 17 Mg1   0.75000 0.50000 0.00000
 18 Mg1   0.25000 0.00000 0.50000
 19 Mg1   0.25000 0.50000 0.00000
 20 Mg1   0.75000 0.00000 0.50000
 21 Sb1   0.50000 0.33553 0.32631
 22 Sb1   0.00000 0.32631 0.66447
 23 Sb1   0.00000 0.67369 0.33553
 24 Sb1   0.50000 0.16447 0.82631
 25 Sb1   0.50000 0.83553 0.17369
 26 Sb1   0.50000 0.66447 0.67369
 27 Sb1   0.00000 0.82631 0.83553
 28 Sb1   0.00000 0.17369 0.16447
```

| Site | Atoms in the cell | Neighbours (within 1.2 times either atom's nearest, as they are or scaled by covalent radii, with no atom but hydrogen between; a cation among anions lists only those) |
| --- | --- | --- |
| O1 | 8 | 1 Sb at 1.94 Å; 2 Mg at 2.05 Å |
| O2 | 8 | 2 Sb at 2.00 Å; 1 Mg at 2.10 Å |
| Mg1 | 4 | 6 O at 2.05–2.10 Å |
| Sb1 | 8 | 3 O at 1.94–2.00 Å |

The main mesh makes the crystal repeat after at least 33.8 Å, with 96 k-points. On it r²SCAN-L's least direct gap is 2.70 eV. VASP's susceptibility, in 10⁻⁶ cm³ per mole of cells, and its tensors, in ppm, are:

```
Approximate magnetic susceptibility, vGv (10^-6 cm^3/mole)
     1       -198.958025          0.000000          0.000000
     2          0.000000       -198.958025          0.000000
     3          0.000000          0.000000       -190.379289

CSA tensor (J. Mason, Solid State Nucl. Magn. Reson. 2, 285 (1993))
  for chemical shielding  (including the isotropic core contribution)
  BDIR labels direction of applied magnetic field (i.e. B0)
  For BDIR==1, B0 along x-axis, etc.
  Induced field listed along cartesian directions for each BDIR
 ------------------------------------------------------------------------------------------
                 EXCLUDING G=0 CONTRIBUTION              INCLUDING G=0 CONTRIBUTION
 ------------------------------------------------------------------------------------------
  ion  BDIR            X           Y           Z                X           Y           Z
          (   iso_shield        span        skew ) (   iso_shield        span        skew )
 ------------------------------------------------------------------------------------------
    1     1      27.8075     45.8942     -0.0000          35.6096     45.8942     -0.0000
          2      69.5054     99.7180     -0.0000          69.5054    107.5201     -0.0000
          3       0.0000     -0.0000     62.6107           0.0000     -0.0000     70.2634
          (      63.3787    135.9713      0.0169 ) (      71.1310    135.9713      0.0191 )
    2     1      99.7180    -69.5054     -0.0000         107.5201    -69.5054     -0.0000
          2     -45.8942     27.8075      0.0000         -45.8942     35.6096      0.0000
          3       0.0000     -0.0000     62.6107           0.0000     -0.0000     70.2634
          (      63.3787    135.9713      0.0169 ) (      71.1310    135.9713      0.0191 )
    3     1      99.7180    -69.5054     -0.0000         107.5201    -69.5054     -0.0000
          2     -45.8942     27.8075      0.0000         -45.8942     35.6096      0.0000
          3       0.0000     -0.0000     62.6107           0.0000     -0.0000     70.2634
          (      63.3787    135.9713      0.0169 ) (      71.1310    135.9713      0.0191 )
    4     1      27.8075    -45.8942      0.0000          35.6096    -45.8942      0.0000
          2     -69.5054     99.7180     -0.0000         -69.5054    107.5201     -0.0000
          3      -0.0000      0.0000     62.6107          -0.0000      0.0000     70.2634
          (      63.3787    135.9713      0.0169 ) (      71.1310    135.9713      0.0191 )
    5     1      27.8075    -45.8942      0.0000          35.6096    -45.8942      0.0000
          2     -69.5054     99.7180     -0.0000         -69.5054    107.5201     -0.0000
          3      -0.0000      0.0000     62.6107          -0.0000      0.0000     70.2634
          (      63.3787    135.9713      0.0169 ) (      71.1310    135.9713      0.0191 )
    6     1      27.8075     45.8942     -0.0000          35.6096     45.8942     -0.0000
          2      69.5054     99.7180     -0.0000          69.5054    107.5201     -0.0000
          3      -0.0000     -0.0000     62.6107          -0.0000     -0.0000     70.2634
          (      63.3787    135.9713      0.0169 ) (      71.1310    135.9713      0.0191 )
    7     1      99.7180     69.5054     -0.0000         107.5201     69.5054     -0.0000
          2      45.8942     27.8075      0.0000          45.8942     35.6096      0.0000
          3      -0.0000     -0.0000     62.6107          -0.0000     -0.0000     70.2634
          (      63.3787    135.9713      0.0169 ) (      71.1310    135.9713      0.0191 )
    8     1      99.7180     69.5054     -0.0000         107.5201     69.5054     -0.0000
          2      45.8942     27.8075      0.0000          45.8942     35.6096      0.0000
          3      -0.0000     -0.0000     62.6107          -0.0000     -0.0000     70.2634
          (      63.3787    135.9713      0.0169 ) (      71.1310    135.9713      0.0191 )
    9     1      88.4097      2.6038    -42.0468          96.2117      2.6038    -42.0468
          2       2.6038     88.4097     42.0468           2.6038     96.2117     42.0468
          3     -49.1971     49.1971     78.6258         -49.1971     49.1971     86.2785
          (      85.1484    129.2380     -0.1361 ) (      92.9007    129.2463     -0.1373 )
   10     1      88.4097     -2.6038     42.0468          96.2117     -2.6038     42.0468
          2      -2.6038     88.4097     42.0468          -2.6038     96.2117     42.0468
          3      49.1971     49.1971     78.6258          49.1971     49.1971     86.2785
          (      85.1484    129.2380     -0.1361 ) (      92.9007    129.2463     -0.1373 )
   11     1      88.4097     -2.6038    -42.0468          96.2117     -2.6038    -42.0468
          2      -2.6038     88.4097    -42.0468          -2.6038     96.2117    -42.0468
          3     -49.1971    -49.1971     78.6258         -49.1971    -49.1971     86.2785
          (      85.1484    129.2380     -0.1361 ) (      92.9007    129.2463     -0.1373 )
   12     1      88.4097      2.6038     42.0468          96.2117      2.6038     42.0468
          2       2.6038     88.4097    -42.0468           2.6038     96.2117    -42.0468
          3      49.1971    -49.1971     78.6258          49.1971    -49.1971     86.2785
          (      85.1484    129.2380     -0.1361 ) (      92.9007    129.2463     -0.1373 )
   13     1      88.4097      2.6038    -42.0468          96.2117      2.6038    -42.0468
          2       2.6038     88.4097     42.0468           2.6038     96.2117     42.0468
          3     -49.1971     49.1971     78.6258         -49.1971     49.1971     86.2785
          (      85.1484    129.2380     -0.1361 ) (      92.9007    129.2463     -0.1373 )
   14     1      88.4097     -2.6038     42.0468          96.2117     -2.6038     42.0468
          2      -2.6038     88.4097     42.0468          -2.6038     96.2117     42.0468
          3      49.1971     49.1971     78.6258          49.1971     49.1971     86.2785
          (      85.1484    129.2380     -0.1361 ) (      92.9007    129.2463     -0.1373 )
   15     1      88.4097     -2.6038    -42.0468          96.2117     -2.6038    -42.0468
          2      -2.6038     88.4097    -42.0468          -2.6038     96.2117    -42.0468
          3     -49.1971    -49.1971     78.6258         -49.1971    -49.1971     86.2785
          (      85.1484    129.2380     -0.1361 ) (      92.9007    129.2463     -0.1373 )
   16     1      88.4097      2.6038     42.0468          96.2117      2.6038     42.0468
          2       2.6038     88.4097    -42.0468           2.6038     96.2117    -42.0468
          3      49.1971    -49.1971     78.6258          49.1971    -49.1971     86.2785
          (      85.1484    129.2380     -0.1361 ) (      92.9007    129.2463     -0.1373 )
   17     1     545.1867     -2.0910      0.0000         552.9887     -2.0910      0.0000
          2      -2.0910    545.1867      0.0000          -2.0910    552.9887      0.0000
          3       0.0000      0.0000    554.2027           0.0000      0.0000    561.8554
          (     548.1920     11.1070      0.2470 ) (     555.9443     10.9576      0.2367 )
   18     1     545.1867      2.0910      0.0000         552.9887      2.0910      0.0000
          2       2.0910    545.1867     -0.0000           2.0910    552.9887     -0.0000
          3       0.0000      0.0000    554.2027           0.0000      0.0000    561.8554
          (     548.1920     11.1070      0.2470 ) (     555.9443     10.9576      0.2367 )
   19     1     545.1867     -2.0910      0.0000         552.9887     -2.0910      0.0000
          2      -2.0910    545.1867      0.0000          -2.0910    552.9887      0.0000
          3      -0.0000      0.0000    554.2027          -0.0000      0.0000    561.8554
          (     548.1920     11.1070      0.2470 ) (     555.9443     10.9576      0.2367 )
   20     1     545.1867      2.0910      0.0000         552.9887      2.0910      0.0000
          2       2.0910    545.1867     -0.0000           2.0910    552.9887     -0.0000
          3       0.0000     -0.0000    554.2027           0.0000     -0.0000    561.8554
          (     548.1920     11.1070      0.2470 ) (     555.9443     10.9576      0.2367 )
   21     1    2221.5402    283.5070      0.0000        2229.3423    283.5070      0.0000
          2     358.5767   2485.3629      0.0000         358.5767   2493.1650      0.0000
          3      -0.0000      0.0000   2024.9579          -0.0000      0.0000   2032.6106
          (    2243.9537    694.1714      0.9464 ) (    2251.7060    694.1714      0.9469 )
   22     1    2485.3629   -358.5767      0.0000        2493.1650   -358.5767     -0.0000
          2    -283.5070   2221.5402      0.0000        -283.5070   2229.3423      0.0000
          3       0.0000     -0.0000   2024.9579           0.0000     -0.0000   2032.6106
          (    2243.9537    694.1714      0.9464 ) (    2251.7060    694.1714      0.9469 )
   23     1    2485.3629   -358.5767      0.0000        2493.1650   -358.5767     -0.0000
          2    -283.5070   2221.5402      0.0000        -283.5070   2229.3423      0.0000
          3       0.0000     -0.0000   2024.9579           0.0000     -0.0000   2032.6106
          (    2243.9537    694.1714      0.9464 ) (    2251.7060    694.1714      0.9469 )
   24     1    2221.5402   -283.5070      0.0000        2229.3423   -283.5070     -0.0000
          2    -358.5767   2485.3629      0.0000        -358.5767   2493.1650      0.0000
          3      -0.0000     -0.0000   2024.9579          -0.0000     -0.0000   2032.6106
          (    2243.9537    694.1714      0.9464 ) (    2251.7060    694.1714      0.9469 )
   25     1    2221.5402   -283.5070      0.0000        2229.3423   -283.5070      0.0000
          2    -358.5767   2485.3629      0.0000        -358.5767   2493.1650      0.0000
          3      -0.0000     -0.0000   2024.9579          -0.0000     -0.0000   2032.6106
          (    2243.9537    694.1714      0.9464 ) (    2251.7060    694.1714      0.9469 )
   26     1    2221.5402    283.5070      0.0000        2229.3423    283.5070      0.0000
          2     358.5767   2485.3629      0.0000         358.5767   2493.1650      0.0000
          3      -0.0000      0.0000   2024.9579          -0.0000      0.0000   2032.6106
          (    2243.9537    694.1714      0.9464 ) (    2251.7060    694.1714      0.9469 )
   27     1    2485.3629    358.5767      0.0000        2493.1650    358.5767     -0.0000
          2     283.5070   2221.5402      0.0000         283.5070   2229.3423      0.0000
          3       0.0000      0.0000   2024.9579           0.0000      0.0000   2032.6106
          (    2243.9537    694.1714      0.9464 ) (    2251.7060    694.1714      0.9469 )
   28     1    2485.3629    358.5767      0.0000        2493.1650    358.5767     -0.0000
          2     283.5070   2221.5402      0.0000         283.5070   2229.3423      0.0000
          3       0.0000      0.0000   2024.9579           0.0000      0.0000   2032.6106
          (    2243.9537    694.1714      0.9464 ) (    2251.7060    694.1714      0.9469 )
```

The susceptibility's mean is -196.1. For a cell of 423.2 Å³ that is -0.769×10⁻⁶ by volume, so the sample's own field adds −(8π/3) × (-0.769) = 6.45 ppm. Atom 1's tensor without that term has the diagonal 27.81, 99.72, 62.61, whose mean is 63.38. With the term, and averaged over like atoms, O1 has 69.83 ppm. Like atoms differ by at most 0.00 ppm before they are averaged.

| Site | σ₁₁ | σ₂₂ | σ₃₃ | Isotropic |
| --- | --- | --- | --- | --- |
| O1 | 2.3 | 68.9 | 138.3 | 69.8 |
| O2 | 24.0 | 97.6 | 153.2 | 91.6 |
| Mg1 | 549.6 | 553.8 | 560.5 | 554.6 |
| Sb1 | 2012.9 | 2031.2 | 2707.1 | 2250.4 |

The coarser mesh makes the crystal repeat after at least 23.8 Å, with 36 k-points. On it r²SCAN-L's least direct gap is 2.81 eV. VASP's susceptibility, in 10⁻⁶ cm³ per mole of cells, and its tensors, in ppm, are:

```
Approximate magnetic susceptibility, vGv (10^-6 cm^3/mole)
     1       -199.436216          0.000000          0.000000
     2          0.000000       -199.436216          0.000000
     3          0.000000          0.000000       -193.968726

CSA tensor (J. Mason, Solid State Nucl. Magn. Reson. 2, 285 (1993))
  for chemical shielding  (including the isotropic core contribution)
  BDIR labels direction of applied magnetic field (i.e. B0)
  For BDIR==1, B0 along x-axis, etc.
  Induced field listed along cartesian directions for each BDIR
 ------------------------------------------------------------------------------------------
                 EXCLUDING G=0 CONTRIBUTION              INCLUDING G=0 CONTRIBUTION
 ------------------------------------------------------------------------------------------
  ion  BDIR            X           Y           Z                X           Y           Z
          (   iso_shield        span        skew ) (   iso_shield        span        skew )
 ------------------------------------------------------------------------------------------
    1     1      27.9647     45.7829     -0.0000          35.7855     45.7829     -0.0000
          2      69.5932     99.6248     -0.0000          69.5932    107.4456     -0.0000
          3       0.0000      0.0000     63.3109           0.0000      0.0000     71.1017
          (      63.6335    135.8190      0.0071 ) (      71.4443    135.8190      0.0076 )
    2     1      99.6248    -69.5932     -0.0000         107.4456    -69.5932     -0.0000
          2     -45.7829     27.9647      0.0000         -45.7829     35.7855      0.0000
          3       0.0000      0.0000     63.3109           0.0000      0.0000     71.1017
          (      63.6335    135.8190      0.0071 ) (      71.4443    135.8190      0.0076 )
    3     1      99.6248    -69.5932     -0.0000         107.4456    -69.5932     -0.0000
          2     -45.7829     27.9647      0.0000         -45.7829     35.7855      0.0000
          3       0.0000      0.0000     63.3109           0.0000      0.0000     71.1017
          (      63.6335    135.8190      0.0071 ) (      71.4443    135.8190      0.0076 )
    4     1      27.9647    -45.7829     -0.0000          35.7855    -45.7829     -0.0000
          2     -69.5932     99.6248     -0.0000         -69.5932    107.4456     -0.0000
          3       0.0000      0.0000     63.3109           0.0000      0.0000     71.1017
          (      63.6335    135.8190      0.0071 ) (      71.4443    135.8190      0.0076 )
    5     1      27.9647    -45.7829     -0.0000          35.7855    -45.7829     -0.0000
          2     -69.5932     99.6248     -0.0000         -69.5932    107.4456     -0.0000
          3       0.0000      0.0000     63.3109           0.0000      0.0000     71.1017
          (      63.6335    135.8190      0.0071 ) (      71.4443    135.8190      0.0076 )
    6     1      27.9647     45.7829     -0.0000          35.7855     45.7829     -0.0000
          2      69.5932     99.6248     -0.0000          69.5932    107.4456     -0.0000
          3       0.0000      0.0000     63.3109           0.0000      0.0000     71.1017
          (      63.6335    135.8190      0.0071 ) (      71.4443    135.8190      0.0076 )
    7     1      99.6248     69.5932      0.0000         107.4456     69.5932      0.0000
          2      45.7829     27.9647      0.0000          45.7829     35.7855      0.0000
          3      -0.0000     -0.0000     63.3109          -0.0000     -0.0000     71.1017
          (      63.6335    135.8190      0.0071 ) (      71.4443    135.8190      0.0076 )
    8     1      99.6248     69.5932      0.0000         107.4456     69.5932      0.0000
          2      45.7829     27.9647     -0.0000          45.7829     35.7855     -0.0000
          3      -0.0000      0.0000     63.3109          -0.0000      0.0000     71.1017
          (      63.6335    135.8190      0.0071 ) (      71.4443    135.8190      0.0076 )
    9     1      88.7685      2.4746    -41.8179          96.5893      2.4746    -41.8179
          2       2.4746     88.7685     41.8179           2.4746     96.5893     41.8179
          3     -49.1060     49.1060     79.1639         -49.1060     49.1060     86.9547
          (      85.5670    128.7834     -0.1322 ) (      93.3778    128.7851     -0.1325 )
   10     1      88.7685     -2.4746     41.8179          96.5893     -2.4746     41.8179
          2      -2.4746     88.7685     41.8179          -2.4746     96.5893     41.8179
          3      49.1060     49.1060     79.1639          49.1060     49.1060     86.9547
          (      85.5670    128.7834     -0.1322 ) (      93.3778    128.7851     -0.1325 )
   11     1      88.7685     -2.4746    -41.8179          96.5893     -2.4746    -41.8179
          2      -2.4746     88.7685    -41.8179          -2.4746     96.5893    -41.8179
          3     -49.1060    -49.1060     79.1639         -49.1060    -49.1060     86.9547
          (      85.5670    128.7834     -0.1322 ) (      93.3778    128.7851     -0.1325 )
   12     1      88.7685      2.4746     41.8179          96.5893      2.4746     41.8179
          2       2.4746     88.7685    -41.8179           2.4746     96.5893    -41.8179
          3      49.1060    -49.1060     79.1639          49.1060    -49.1060     86.9547
          (      85.5670    128.7834     -0.1322 ) (      93.3778    128.7851     -0.1325 )
   13     1      88.7685      2.4746    -41.8179          96.5893      2.4746    -41.8179
          2       2.4746     88.7685     41.8179           2.4746     96.5893     41.8179
          3     -49.1060     49.1060     79.1639         -49.1060     49.1060     86.9547
          (      85.5670    128.7834     -0.1322 ) (      93.3778    128.7851     -0.1325 )
   14     1      88.7685     -2.4746     41.8179          96.5893     -2.4746     41.8179
          2      -2.4746     88.7685     41.8179          -2.4746     96.5893     41.8179
          3      49.1060     49.1060     79.1639          49.1060     49.1060     86.9547
          (      85.5670    128.7834     -0.1322 ) (      93.3778    128.7851     -0.1325 )
   15     1      88.7685     -2.4746    -41.8179          96.5893     -2.4746    -41.8179
          2      -2.4746     88.7685    -41.8179          -2.4746     96.5893    -41.8179
          3     -49.1060    -49.1060     79.1639         -49.1060    -49.1060     86.9547
          (      85.5670    128.7834     -0.1322 ) (      93.3778    128.7851     -0.1325 )
   16     1      88.7685      2.4746     41.8179          96.5893      2.4746     41.8179
          2       2.4746     88.7685    -41.8179           2.4746     96.5893    -41.8179
          3      49.1060    -49.1060     79.1639          49.1060    -49.1060     86.9547
          (      85.5670    128.7834     -0.1322 ) (      93.3778    128.7851     -0.1325 )
   17     1     545.1638     -2.0899     -0.0000         552.9846     -2.0899     -0.0000
          2      -2.0899    545.1638     -0.0000          -2.0899    552.9846     -0.0000
          3       0.0000      0.0000    554.1602           0.0000      0.0000    561.9510
          (     548.1626     11.0862      0.2460 ) (     555.9734     11.0562      0.2439 )
   18     1     545.1638      2.0899      0.0000         552.9846      2.0899      0.0000
          2       2.0899    545.1638     -0.0000           2.0899    552.9846     -0.0000
          3       0.0000     -0.0000    554.1602           0.0000     -0.0000    561.9510
          (     548.1626     11.0862      0.2460 ) (     555.9734     11.0562      0.2439 )
   19     1     545.1638     -2.0899     -0.0000         552.9846     -2.0899     -0.0000
          2      -2.0899    545.1638     -0.0000          -2.0899    552.9846     -0.0000
          3       0.0000      0.0000    554.1602           0.0000      0.0000    561.9510
          (     548.1626     11.0862      0.2460 ) (     555.9734     11.0562      0.2439 )
   20     1     545.1638      2.0899      0.0000         552.9846      2.0899      0.0000
          2       2.0899    545.1638     -0.0000           2.0899    552.9846     -0.0000
          3       0.0000     -0.0000    554.1602           0.0000     -0.0000    561.9510
          (     548.1626     11.0862      0.2460 ) (     555.9734     11.0562      0.2439 )
   21     1    2220.9577    285.2249     -0.0000        2228.7785    285.2249     -0.0000
          2     357.7653   2485.8433     -0.0000         357.7653   2493.6641     -0.0000
          3      -0.0000     -0.0000   2026.0993          -0.0000     -0.0000   2033.8901
          (    2244.3001    695.4141      0.9413 ) (    2252.1109    695.4141      0.9414 )
   22     1    2485.8433   -357.7653      0.0000        2493.6641   -357.7653      0.0000
          2    -285.2249   2220.9577      0.0000        -285.2249   2228.7785      0.0000
          3       0.0000     -0.0000   2026.0993           0.0000     -0.0000   2033.8901
          (    2244.3001    695.4141      0.9413 ) (    2252.1109    695.4141      0.9414 )
   23     1    2485.8433   -357.7653      0.0000        2493.6641   -357.7653      0.0000
          2    -285.2249   2220.9577      0.0000        -285.2249   2228.7785      0.0000
          3       0.0000     -0.0000   2026.0993           0.0000     -0.0000   2033.8901
          (    2244.3001    695.4141      0.9413 ) (    2252.1109    695.4141      0.9414 )
   24     1    2220.9577   -285.2249      0.0000        2228.7785   -285.2249      0.0000
          2    -357.7653   2485.8433      0.0000        -357.7653   2493.6641      0.0000
          3      -0.0000      0.0000   2026.0993          -0.0000      0.0000   2033.8901
          (    2244.3001    695.4141      0.9413 ) (    2252.1109    695.4141      0.9414 )
   25     1    2220.9577   -285.2249      0.0000        2228.7785   -285.2249      0.0000
          2    -357.7653   2485.8433      0.0000        -357.7653   2493.6641      0.0000
          3      -0.0000      0.0000   2026.0993          -0.0000      0.0000   2033.8901
          (    2244.3001    695.4141      0.9413 ) (    2252.1109    695.4141      0.9414 )
   26     1    2220.9577    285.2249     -0.0000        2228.7785    285.2249     -0.0000
          2     357.7653   2485.8433      0.0000         357.7653   2493.6641      0.0000
          3      -0.0000     -0.0000   2026.0993          -0.0000     -0.0000   2033.8901
          (    2244.3001    695.4141      0.9413 ) (    2252.1109    695.4141      0.9414 )
   27     1    2485.8433    357.7653      0.0000        2493.6641    357.7653      0.0000
          2     285.2249   2220.9577      0.0000         285.2249   2228.7785      0.0000
          3      -0.0000      0.0000   2026.0993          -0.0000      0.0000   2033.8901
          (    2244.3001    695.4141      0.9413 ) (    2252.1109    695.4141      0.9414 )
   28     1    2485.8433    357.7653      0.0000        2493.6641    357.7653      0.0000
          2     285.2249   2220.9577      0.0000         285.2249   2228.7785      0.0000
          3      -0.0000      0.0000   2026.0993          -0.0000      0.0000   2033.8901
          (    2244.3001    695.4141      0.9413 ) (    2252.1109    695.4141      0.9414 )
```

The susceptibility's mean is -197.6. For a cell of 423.2 Å³ that is -0.775×10⁻⁶ by volume, so the sample's own field adds −(8π/3) × (-0.775) = 6.50 ppm. Atom 1's tensor without that term has the diagonal 27.96, 99.62, 63.31, whose mean is 63.63. With the term, and averaged over like atoms, O1 has 70.13 ppm. Like atoms differ by at most 0.00 ppm before they are averaged.

| Site | σ₁₁ | σ₂₂ | σ₃₃ | Isotropic |
| --- | --- | --- | --- | --- |
| O1 | 2.4 | 69.7 | 138.3 | 70.1 |
| O2 | 24.8 | 97.8 | 153.6 | 92.1 |
| Mg1 | 549.6 | 553.8 | 560.5 | 554.7 |
| Sb1 | 2012.2 | 2032.5 | 2707.7 | 2250.8 |

| Site | Atoms | Isotropic shielding (ppm) | Span (ppm) | Skew |
| --- | --- | --- | --- | --- |
| O1 | 8 | 69.8 ± 0.3 | 136.0 ± 0.2 | +0.02 |
| O2 | 8 | 91.6 ± 0.5 | 129.3 ± 0.5 | -0.14 |
| Mg1 | 4 | 554.6 ± <0.1 | 10.8 ± 0.1 | +0.23 |
| Sb1 | 8 | 2250.4 ± 0.4 | 694.2 ± 1.2 | +0.95 |

### MgO, a competing phase

Within 0.02 Å its space group is Fm-3m, and its cell of 2 atoms has these vectors in Å, which fix x, y and z: a₁ = (0.0000, 2.0935, 2.0935); a₂ = (2.0935, 0.0000, 2.0935); a₃ = (2.0935, 2.0935, 0.0000). Each atom's number in VASP's tables for this cell (a supercell has its own), its site and its fractional coordinates are:

```
  1 O1    0.50000 0.50000 0.50000
  2 Mg1   0.00000 0.00000 0.00000
```

| Site | Atoms in the cell | Neighbours (within 1.2 times either atom's nearest, as they are or scaled by covalent radii, with no atom but hydrogen between; a cation among anions lists only those) |
| --- | --- | --- |
| O1 | 1 | 6 Mg at 2.09 Å |
| Mg1 | 1 | 6 O at 2.09 Å |

The main mesh makes the crystal repeat after at least 29.3 Å, with 1372 k-points. On it r²SCAN-L's least direct gap is 5.85 eV. VASP's susceptibility, in 10⁻⁶ cm³ per mole of cells, and its tensors, in ppm, are:

```
Approximate magnetic susceptibility, vGv (10^-6 cm^3/mole)
     1        -12.507429         -0.000000         -0.000000
     2         -0.000000        -12.507429          0.000000
     3         -0.000000          0.000000        -12.507429

CSA tensor (J. Mason, Solid State Nucl. Magn. Reson. 2, 285 (1993))
  for chemical shielding  (including the isotropic core contribution)
  BDIR labels direction of applied magnetic field (i.e. B0)
  For BDIR==1, B0 along x-axis, etc.
  Induced field listed along cartesian directions for each BDIR
 ------------------------------------------------------------------------------------------
                 EXCLUDING G=0 CONTRIBUTION              INCLUDING G=0 CONTRIBUTION
 ------------------------------------------------------------------------------------------
  ion  BDIR            X           Y           Z                X           Y           Z
          (   iso_shield        span        skew ) (   iso_shield        span        skew )
 ------------------------------------------------------------------------------------------
    1     1     216.7774      0.0000     -0.0000         226.1017      0.0000     -0.0000
          2       0.0000    216.7774     -0.0000           0.0000    226.1017     -0.0000
          3       0.0000      0.0000    216.7774           0.0000      0.0000    226.1017
          (     216.7774      0.0000      0.0000 ) (     226.1017      0.0000      0.0000 )
    2     1     534.7034      0.0000      0.0000         544.0277      0.0000      0.0000
          2       0.0000    534.7034      0.0000           0.0000    544.0277     -0.0000
          3       0.0000     -0.0000    534.7034           0.0000     -0.0000    544.0277
          (     534.7034      0.0000      0.0000 ) (     544.0277      0.0000      0.0000 )
```

The susceptibility's mean is -12.5. For a cell of 18.3 Å³ that is -1.132×10⁻⁶ by volume, so the sample's own field adds −(8π/3) × (-1.132) = 9.48 ppm. Atom 1's tensor without that term has the diagonal 216.78, 216.78, 216.78, whose mean is 216.78. With the term, and averaged over like atoms, O1 has 226.26 ppm. Like atoms differ by at most 0.00 ppm before they are averaged.

| Site | σ₁₁ | σ₂₂ | σ₃₃ | Isotropic |
| --- | --- | --- | --- | --- |
| O1 | 226.3 | 226.3 | 226.3 | 226.3 |
| Mg1 | 544.2 | 544.2 | 544.2 | 544.2 |

The coarser mesh makes the crystal repeat after at least 20.9 Å, with 500 k-points. On it r²SCAN-L's least direct gap is 6.15 eV. VASP's susceptibility, in 10⁻⁶ cm³ per mole of cells, and its tensors, in ppm, are:

```
Approximate magnetic susceptibility, vGv (10^-6 cm^3/mole)
     1        -12.287734          0.000000          0.000000
     2          0.000000        -12.287734         -0.000000
     3          0.000000          0.000000        -12.287734

CSA tensor (J. Mason, Solid State Nucl. Magn. Reson. 2, 285 (1993))
  for chemical shielding  (including the isotropic core contribution)
  BDIR labels direction of applied magnetic field (i.e. B0)
  For BDIR==1, B0 along x-axis, etc.
  Induced field listed along cartesian directions for each BDIR
 ------------------------------------------------------------------------------------------
                 EXCLUDING G=0 CONTRIBUTION              INCLUDING G=0 CONTRIBUTION
 ------------------------------------------------------------------------------------------
  ion  BDIR            X           Y           Z                X           Y           Z
          (   iso_shield        span        skew ) (   iso_shield        span        skew )
 ------------------------------------------------------------------------------------------
    1     1     216.9615     -0.0000      0.0000         226.0536     -0.0000      0.0000
          2       0.0000    216.9615      0.0000           0.0000    226.0536      0.0000
          3      -0.0000     -0.0000    216.9615          -0.0000     -0.0000    226.0536
          (     216.9615      0.0000      0.0000 ) (     226.0536      0.0000      0.0000 )
    2     1     534.7547     -0.0000     -0.0000         543.8468     -0.0000     -0.0000
          2      -0.0000    534.7547      0.0000          -0.0000    543.8468      0.0000
          3       0.0000     -0.0000    534.7547           0.0000     -0.0000    543.8468
          (     534.7547      0.0000      0.0000 ) (     543.8468      0.0000      0.0000 )
```

The susceptibility's mean is -12.3. For a cell of 18.3 Å³ that is -1.112×10⁻⁶ by volume, so the sample's own field adds −(8π/3) × (-1.112) = 9.32 ppm. Atom 1's tensor without that term has the diagonal 216.96, 216.96, 216.96, whose mean is 216.96. With the term, and averaged over like atoms, O1 has 226.28 ppm. Like atoms differ by at most 0.00 ppm before they are averaged.

| Site | σ₁₁ | σ₂₂ | σ₃₃ | Isotropic |
| --- | --- | --- | --- | --- |
| O1 | 226.3 | 226.3 | 226.3 | 226.3 |
| Mg1 | 544.1 | 544.1 | 544.1 | 544.1 |

| Site | Atoms | Isotropic shielding (ppm) | Span (ppm) | Skew |
| --- | --- | --- | --- | --- |
| O1 | 1 | 226.3 ± <0.1 | 0.0 ± <0.1 | none |
| Mg1 | 1 | 544.2 ± 0.1 | 0.0 ± <0.1 | none |

### Sb2S3, a competing phase

Within 0.02 Å its space group is Pnma, and its cell of 20 atoms has these vectors in Å, which fix x, y and z: a₁ = (0.0000, 3.8454, 0.0000); a₂ = (0.0000, 0.0000, 11.2001); a₃ = (11.4748, 0.0000, 0.0000). Each atom's number in VASP's tables for this cell (a supercell has its own), its site and its fractional coordinates are:

```
  1 S1    0.75000 0.93902 0.12400
  2 S1    0.25000 0.43902 0.37600
  3 S2    0.25000 0.69081 0.20492
  4 S2    0.75000 0.19081 0.29508
  5 S3    0.75000 0.62274 0.95063
  6 S3    0.25000 0.12274 0.54937
  7 S1    0.25000 0.06098 0.87600
  8 S1    0.75000 0.56098 0.62400
  9 S2    0.75000 0.30919 0.79508
 10 S2    0.25000 0.80919 0.70492
 11 S3    0.25000 0.37726 0.04937
 12 S3    0.75000 0.87726 0.45063
 13 Sb1   0.25000 0.82659 0.02875
 14 Sb1   0.75000 0.32659 0.47125
 15 Sb2   0.75000 0.53466 0.14778
 16 Sb2   0.25000 0.03466 0.35222
 17 Sb1   0.75000 0.17341 0.97125
 18 Sb1   0.25000 0.67341 0.52875
 19 Sb2   0.25000 0.46534 0.85222
 20 Sb2   0.75000 0.96534 0.64778
```

| Site | Atoms in the cell | Neighbours (within 1.2 times either atom's nearest, as they are or scaled by covalent radii, with no atom but hydrogen between; a cation among anions lists only those) |
| --- | --- | --- |
| S1 | 4 | 2 Sb at 2.54 Å |
| S2 | 4 | 3 Sb at 2.53–2.68 Å |
| S3 | 4 | 1 Sb at 2.47 Å; 2 Sb at 2.84 Å |
| Sb1 | 4 | 3 S at 2.53–2.54 Å |
| Sb2 | 4 | 5 S at 2.47–2.84 Å |

The main mesh makes the crystal repeat after at least 38.5 Å, with 160 k-points. On it r²SCAN-L's least direct gap is 1.70 eV. VASP's susceptibility, in 10⁻⁶ cm³ per mole of cells, and its tensors, in ppm, are:

```
Approximate magnetic susceptibility, vGv (10^-6 cm^3/mole)
     1       -247.169337          0.000000          0.000000
     2          0.000000       -275.835184          0.000000
     3          0.000000          0.000000       -267.410750

CSA tensor (J. Mason, Solid State Nucl. Magn. Reson. 2, 285 (1993))
  for chemical shielding  (including the isotropic core contribution)
  BDIR labels direction of applied magnetic field (i.e. B0)
  For BDIR==1, B0 along x-axis, etc.
  Induced field listed along cartesian directions for each BDIR
 ------------------------------------------------------------------------------------------
                 EXCLUDING G=0 CONTRIBUTION              INCLUDING G=0 CONTRIBUTION
 ------------------------------------------------------------------------------------------
  ion  BDIR            X           Y           Z                X           Y           Z
          (   iso_shield        span        skew ) (   iso_shield        span        skew )
 ------------------------------------------------------------------------------------------
    1     1     429.6506      0.0000    -44.3198         438.9803      0.0000    -44.3198
          2      -0.0000    461.8831     -0.0000          -0.0000    472.1757     -0.0000
          3     -10.0280      0.0000    391.8742         -10.0280      0.0000    401.9228
          (     427.8026     84.2143     -0.5719 ) (     437.6929     84.6138     -0.5548 )
    2     1     429.6506      0.0000     44.3198         438.9803      0.0000     44.3198
          2       0.0000    461.8831     -0.0000           0.0000    472.1757     -0.0000
          3      10.0280     -0.0000    391.8742          10.0280     -0.0000    401.9228
          (     427.8026     84.2143     -0.5719 ) (     437.6929     84.6138     -0.5548 )
    3     1     427.9973      0.0000    -15.4440         437.3270      0.0000    -15.4440
          2       0.0000    368.2096      0.0000           0.0000    378.5022      0.0000
          3     -41.5458      0.0000    441.6960         -41.5458      0.0000    451.7446
          (     412.6343     95.9436      0.2218 ) (     422.5246     95.4262      0.2321 )
    4     1     427.9973     -0.0000     15.4440         437.3270     -0.0000     15.4440
          2       0.0000    368.2096     -0.0000           0.0000    378.5022     -0.0000
          3      41.5458      0.0000    441.6960          41.5458      0.0000    451.7446
          (     412.6343     95.9436      0.2218 ) (     422.5246     95.4262      0.2321 )
    5     1     635.5858      0.0000    -48.8136         644.9155      0.0000    -48.8136
          2      -0.0000    542.4299     -0.0000          -0.0000    552.7224     -0.0000
          3     -31.1554      0.0000    532.6770         -31.1554      0.0000    542.7256
          (     570.2309    130.3275      0.6399 ) (     580.1212    129.7606      0.6334 )
    6     1     635.5858      0.0000     48.8136         644.9155      0.0000     48.8136
          2       0.0000    542.4299      0.0000           0.0000    552.7224      0.0000
          3      31.1554     -0.0000    532.6770          31.1554     -0.0000    542.7256
          (     570.2309    130.3275      0.6399 ) (     580.1212    129.7606      0.6334 )
    7     1     429.6506      0.0000    -44.3198         438.9803      0.0000    -44.3198
          2      -0.0000    461.8831     -0.0000          -0.0000    472.1757     -0.0000
          3     -10.0280     -0.0000    391.8742         -10.0280     -0.0000    401.9228
          (     427.8026     84.2143     -0.5719 ) (     437.6929     84.6138     -0.5548 )
    8     1     429.6506     -0.0000     44.3198         438.9803     -0.0000     44.3198
          2       0.0000    461.8831     -0.0000           0.0000    472.1757     -0.0000
          3      10.0280     -0.0000    391.8742          10.0280     -0.0000    401.9228
          (     427.8026     84.2143     -0.5719 ) (     437.6929     84.6138     -0.5548 )
    9     1     427.9973      0.0000    -15.4440         437.3270      0.0000    -15.4440
          2       0.0000    368.2096      0.0000           0.0000    378.5022      0.0000
          3     -41.5458      0.0000    441.6960         -41.5458      0.0000    451.7446
          (     412.6343     95.9436      0.2218 ) (     422.5246     95.4262      0.2321 )
   10     1     427.9973     -0.0000     15.4440         437.3270     -0.0000     15.4440
          2       0.0000    368.2096     -0.0000           0.0000    378.5022     -0.0000
          3      41.5458      0.0000    441.6960          41.5458      0.0000    451.7446
          (     412.6343     95.9436      0.2218 ) (     422.5246     95.4262      0.2321 )
   11     1     635.5858      0.0000    -48.8136         644.9155      0.0000    -48.8136
          2      -0.0000    542.4299      0.0000          -0.0000    552.7224      0.0000
          3     -31.1554      0.0000    532.6770         -31.1554      0.0000    542.7256
          (     570.2309    130.3275      0.6399 ) (     580.1212    129.7606      0.6334 )
   12     1     635.5858      0.0000     48.8136         644.9155      0.0000     48.8136
          2       0.0000    542.4299      0.0000           0.0000    552.7224      0.0000
          3      31.1554     -0.0000    532.6770          31.1554     -0.0000    542.7256
          (     570.2309    130.3275      0.6399 ) (     580.1212    129.7606      0.6334 )
   13     1    2416.7298      0.0000    264.1370        2426.0595      0.0000    264.1370
          2       0.0000   2381.5196     -0.0000           0.0000   2391.8122     -0.0000
          3     365.2537      0.0000   2102.1032         365.2537      0.0000   2112.1518
          (    2300.1175    703.6495     -0.3471 ) (    2310.0078    703.3283     -0.3489 )
   14     1    2416.7298     -0.0000   -264.1370        2426.0595     -0.0000   -264.1370
          2       0.0000   2381.5196      0.0000           0.0000   2391.8122      0.0000
          3    -365.2537     -0.0000   2102.1032        -365.2537     -0.0000   2112.1518
          (    2300.1175    703.6495     -0.3471 ) (    2310.0078    703.3283     -0.3489 )
   15     1    2428.8771     -0.0000     31.5263        2438.2069     -0.0000     31.5263
          2      -0.0000   2649.1992      0.0000          -0.0000   2659.4918      0.0000
          3      79.6679     -0.0000   2672.9747          79.6679     -0.0000   2683.0234
          (    2583.6837    268.2309     -0.7328 ) (    2593.5740    268.8852     -0.7355 )
   16     1    2428.8771     -0.0000    -31.5263        2438.2069     -0.0000    -31.5263
          2       0.0000   2649.1992     -0.0000           0.0000   2659.4918     -0.0000
          3     -79.6679     -0.0000   2672.9747         -79.6679     -0.0000   2683.0234
          (    2583.6837    268.2309     -0.7328 ) (    2593.5740    268.8852     -0.7355 )
   17     1    2416.7298      0.0000    264.1370        2426.0595      0.0000    264.1370
          2       0.0000   2381.5196     -0.0000           0.0000   2391.8122     -0.0000
          3     365.2537      0.0000   2102.1032         365.2537      0.0000   2112.1518
          (    2300.1175    703.6495     -0.3471 ) (    2310.0078    703.3283     -0.3489 )
   18     1    2416.7298     -0.0000   -264.1370        2426.0595     -0.0000   -264.1370
          2       0.0000   2381.5196      0.0000           0.0000   2391.8122      0.0000
          3    -365.2537     -0.0000   2102.1032        -365.2537     -0.0000   2112.1518
          (    2300.1175    703.6495     -0.3471 ) (    2310.0078    703.3283     -0.3489 )
   19     1    2428.8771      0.0000     31.5263        2438.2069      0.0000     31.5263
          2      -0.0000   2649.1992      0.0000          -0.0000   2659.4918      0.0000
          3      79.6679     -0.0000   2672.9747          79.6679     -0.0000   2683.0234
          (    2583.6837    268.2309     -0.7328 ) (    2593.5740    268.8852     -0.7355 )
   20     1    2428.8771      0.0000    -31.5263        2438.2069      0.0000    -31.5263
          2       0.0000   2649.1992      0.0000           0.0000   2659.4918      0.0000
          3     -79.6679     -0.0000   2672.9747         -79.6679     -0.0000   2683.0234
          (    2583.6837    268.2309     -0.7328 ) (    2593.5740    268.8852     -0.7355 )
```

The susceptibility's mean is -263.5. For a cell of 494.2 Å³ that is -0.885×10⁻⁶ by volume, so the sample's own field adds −(8π/3) × (-0.885) = 7.42 ppm. Atom 1's tensor without that term has the diagonal 429.65, 461.88, 391.87, whose mean is 427.80. With the term, and averaged over like atoms, S1 has 435.22 ppm. Like atoms differ by at most 0.00 ppm before they are averaged.

| Site | σ₁₁ | σ₂₂ | σ₃₃ | Isotropic |
| --- | --- | --- | --- | --- |
| S1 | 385.1 | 450.9 | 469.6 | 435.2 |
| S2 | 376.0 | 412.7 | 471.5 | 420.1 |
| S3 | 526.4 | 550.2 | 656.3 | 577.6 |
| Sb1 | 1915.0 | 2389.3 | 2618.4 | 2307.5 |
| Sb2 | 2423.8 | 2657.0 | 2692.5 | 2591.1 |

The coarser mesh makes the crystal repeat after at least 30.8 Å, with 72 k-points. On it r²SCAN-L's least direct gap is 1.76 eV. VASP's susceptibility, in 10⁻⁶ cm³ per mole of cells, and its tensors, in ppm, are:

```
Approximate magnetic susceptibility, vGv (10^-6 cm^3/mole)
     1       -208.307846          0.000000          0.000000
     2          0.000000       -277.579825          0.000000
     3          0.000000          0.000000       -252.928246

CSA tensor (J. Mason, Solid State Nucl. Magn. Reson. 2, 285 (1993))
  for chemical shielding  (including the isotropic core contribution)
  BDIR labels direction of applied magnetic field (i.e. B0)
  For BDIR==1, B0 along x-axis, etc.
  Induced field listed along cartesian directions for each BDIR
 ------------------------------------------------------------------------------------------
                 EXCLUDING G=0 CONTRIBUTION              INCLUDING G=0 CONTRIBUTION
 ------------------------------------------------------------------------------------------
  ion  BDIR            X           Y           Z                X           Y           Z
          (   iso_shield        span        skew ) (   iso_shield        span        skew )
 ------------------------------------------------------------------------------------------
    1     1     522.3525     -0.0000    -93.5232         530.3399     -0.0000    -93.5232
          2       0.0000    464.4662      0.0000           0.0000    474.8195      0.0000
          3     -34.0424     -0.0000    417.1166         -34.0424     -0.0000    426.6741
          (     467.9784    165.3710      0.0637 ) (     477.2778    164.3763      0.0449 )
    2     1     522.3525     -0.0000     93.5232         530.3399     -0.0000     93.5232
          2      -0.0000    464.4662      0.0000          -0.0000    474.8195      0.0000
          3      34.0424     -0.0000    417.1166          34.0424     -0.0000    426.6741
          (     467.9784    165.3710      0.0637 ) (     477.2778    164.3763      0.0449 )
    3     1     446.2827     -0.0000    -23.3817         454.2701     -0.0000    -23.3817
          2       0.0000    370.0159      0.0000           0.0000    380.3691      0.0000
          3     -65.8617      0.0000    446.0210         -65.8617      0.0000    455.5786
          (     420.7732    120.7579      0.4781 ) (     430.0726    119.1817      0.4978 )
    4     1     446.2827     -0.0000     23.3817         454.2701     -0.0000     23.3817
          2      -0.0000    370.0159      0.0000          -0.0000    380.3691      0.0000
          3      65.8617     -0.0000    446.0210          65.8617     -0.0000    455.5786
          (     420.7732    120.7579      0.4781 ) (     430.0726    119.1817      0.4978 )
    5     1     665.0374      0.0000    -61.0890         673.0248      0.0000    -61.0890
          2      -0.0000    542.6149      0.0000          -0.0000    552.9681      0.0000
          3     -32.9690     -0.0000    536.2480         -32.9690     -0.0000    545.8055
          (     581.3001    159.4792      0.7277 ) (     590.5995    158.2140      0.7136 )
    6     1     665.0374      0.0000     61.0890         673.0248      0.0000     61.0890
          2       0.0000    542.6149      0.0000           0.0000    552.9681      0.0000
          3      32.9690     -0.0000    536.2480          32.9690     -0.0000    545.8055
          (     581.3001    159.4792      0.7277 ) (     590.5995    158.2140      0.7136 )
    7     1     522.3525     -0.0000    -93.5232         530.3399     -0.0000    -93.5232
          2       0.0000    464.4662     -0.0000           0.0000    474.8195     -0.0000
          3     -34.0424     -0.0000    417.1166         -34.0424     -0.0000    426.6741
          (     467.9784    165.3710      0.0637 ) (     477.2778    164.3763      0.0449 )
    8     1     522.3525     -0.0000     93.5232         530.3399     -0.0000     93.5232
          2      -0.0000    464.4662      0.0000          -0.0000    474.8195      0.0000
          3      34.0424     -0.0000    417.1166          34.0424     -0.0000    426.6741
          (     467.9784    165.3710      0.0637 ) (     477.2778    164.3763      0.0449 )
    9     1     446.2827     -0.0000    -23.3817         454.2701     -0.0000    -23.3817
          2       0.0000    370.0159      0.0000           0.0000    380.3691      0.0000
          3     -65.8617      0.0000    446.0210         -65.8617      0.0000    455.5786
          (     420.7732    120.7579      0.4781 ) (     430.0726    119.1817      0.4978 )
   10     1     446.2827     -0.0000     23.3817         454.2701     -0.0000     23.3817
          2      -0.0000    370.0159      0.0000          -0.0000    380.3691      0.0000
          3      65.8617     -0.0000    446.0210          65.8617     -0.0000    455.5786
          (     420.7732    120.7579      0.4781 ) (     430.0726    119.1817      0.4978 )
   11     1     665.0374      0.0000    -61.0890         673.0248      0.0000    -61.0890
          2      -0.0000    542.6149     -0.0000          -0.0000    552.9681     -0.0000
          3     -32.9690     -0.0000    536.2480         -32.9690     -0.0000    545.8055
          (     581.3001    159.4792      0.7277 ) (     590.5995    158.2140      0.7136 )
   12     1     665.0374      0.0000     61.0890         673.0248      0.0000     61.0890
          2       0.0000    542.6149      0.0000           0.0000    552.9681      0.0000
          3      32.9690     -0.0000    536.2480          32.9690     -0.0000    545.8055
          (     581.3001    159.4792      0.7277 ) (     590.5995    158.2140      0.7136 )
   13     1    2423.2778      0.0000    266.0780        2431.2652      0.0000    266.0780
          2       0.0000   2381.4470      0.0000           0.0000   2391.8003      0.0000
          3     356.3679      0.0000   2111.2464         356.3679      0.0000   2120.8039
          (    2305.3238    696.2776     -0.3280 ) (    2314.6231    695.5754     -0.3329 )
   14     1    2423.2778      0.0000   -266.0780        2431.2652      0.0000   -266.0780
          2       0.0000   2381.4470      0.0000           0.0000   2391.8003      0.0000
          3    -356.3679     -0.0000   2111.2464        -356.3679     -0.0000   2120.8039
          (    2305.3238    696.2776     -0.3280 ) (    2314.6231    695.5754     -0.3329 )
   15     1    2433.6978      0.0000     31.4356        2441.6853      0.0000     31.4356
          2      -0.0000   2649.1006     -0.0000          -0.0000   2659.4538     -0.0000
          3      75.7485      0.0000   2669.2730          75.7485      0.0000   2678.8305
          (    2584.0238    258.8128     -0.7543 ) (    2593.3232    260.2427     -0.7623 )
   16     1    2433.6978      0.0000    -31.4356        2441.6853      0.0000    -31.4356
          2       0.0000   2649.1006     -0.0000           0.0000   2659.4538     -0.0000
          3     -75.7485     -0.0000   2669.2730         -75.7485     -0.0000   2678.8305
          (    2584.0238    258.8128     -0.7543 ) (    2593.3232    260.2427     -0.7623 )
   17     1    2423.2778      0.0000    266.0780        2431.2652      0.0000    266.0780
          2       0.0000   2381.4470      0.0000           0.0000   2391.8003      0.0000
          3     356.3679      0.0000   2111.2464         356.3679      0.0000   2120.8039
          (    2305.3238    696.2776     -0.3280 ) (    2314.6231    695.5754     -0.3329 )
   18     1    2423.2778      0.0000   -266.0780        2431.2652      0.0000   -266.0780
          2       0.0000   2381.4470      0.0000           0.0000   2391.8003      0.0000
          3    -356.3679     -0.0000   2111.2464        -356.3679     -0.0000   2120.8039
          (    2305.3238    696.2776     -0.3280 ) (    2314.6231    695.5754     -0.3329 )
   19     1    2433.6978     -0.0000     31.4356        2441.6853     -0.0000     31.4356
          2       0.0000   2649.1006      0.0000           0.0000   2659.4538      0.0000
          3      75.7485      0.0000   2669.2730          75.7485      0.0000   2678.8305
          (    2584.0238    258.8128     -0.7543 ) (    2593.3232    260.2427     -0.7623 )
   20     1    2433.6978      0.0000    -31.4356        2441.6853      0.0000    -31.4356
          2       0.0000   2649.1006      0.0000           0.0000   2659.4538      0.0000
          3     -75.7485     -0.0000   2669.2730         -75.7485     -0.0000   2678.8305
          (    2584.0238    258.8128     -0.7543 ) (    2593.3232    260.2427     -0.7623 )
```

The susceptibility's mean is -246.3. For a cell of 494.2 Å³ that is -0.827×10⁻⁶ by volume, so the sample's own field adds −(8π/3) × (-0.827) = 6.93 ppm. Atom 1's tensor without that term has the diagonal 522.35, 464.47, 417.12, whose mean is 467.98. With the term, and averaged over like atoms, S1 has 474.91 ppm. Like atoms differ by at most 0.00 ppm before they are averaged.

| Site | σ₁₁ | σ₂₂ | σ₃₃ | Isotropic |
| --- | --- | --- | --- | --- |
| S1 | 393.9 | 472.3 | 558.5 | 474.9 |
| S2 | 377.8 | 408.0 | 497.3 | 427.7 |
| S3 | 527.9 | 550.4 | 686.4 | 588.2 |
| Sb1 | 1925.9 | 2389.3 | 2621.6 | 2312.3 |
| Sb2 | 2428.0 | 2656.9 | 2688.0 | 2591.0 |

| Site | Atoms | Isotropic shielding (ppm) | Span (ppm) | Skew |
| --- | --- | --- | --- | --- |
| S1 | 4 | 435.2 ± 39.7 | 84.6 ± 80.0 | -0.56 |
| S2 | 4 | 420.1 ± 7.7 | 95.5 ± 23.9 | +0.23 |
| S3 | 4 | 577.6 ± 10.6 | 129.9 ± 28.6 | +0.63 |
| Sb1 | 4 | 2307.5 ± 4.7 | 703.4 ± 7.7 | -0.35 |
| Sb2 | 4 | 2591.1 ± 0.1 | 268.7 ± 8.8 | -0.74 |

### Shifts

O's mean shielding in MgSb2O4 is 80.7 ppm, so O1 has a shift of 80.7 − (100.2) = -19.5 ppm. The others follow in the same way.

| Element | Reference | Its mean shielding (ppm) |
| --- | --- | --- |
| O | MgSb2O4 | 80.7 |
| Mg | MgSb2O4 | 554.6 |
| S | Sb2S3 | 477.6 |
| Sb | MgSb2O4 | 2250.4 |

| Phase | Site | Reference | Shift (ppm) |
| --- | --- | --- | --- |
| S1 | O1 | MgSb2O4 | -19.5 ± 12.9 |
| S1 | O2 | MgSb2O4 | +17.4 ± 5.8 |
| S1 | O3 | MgSb2O4 | -21.3 ± 0.4 |
| S1 | O4 | MgSb2O4 | -25.5 ± 2.9 |
| S1 | O5 | MgSb2O4 | -20.7 ± 6.6 |
| S1 | O6 | MgSb2O4 | -101.4 ± 4.4 |
| S1 | O7 | MgSb2O4 | -15.0 ± 14.2 |
| S1 | O8 | MgSb2O4 | -22.8 ± 0.7 |
| S1 | O9 | MgSb2O4 | -64.1 ± 2.8 |
| MgSb2O4 | O1 | MgSb2O4 | +10.9 ± 0.1 |
| MgSb2O4 | O2 | MgSb2O4 | -10.9 ± 0.1 |
| MgO | O1 | MgSb2O4 | -145.5 ± 0.4 |
| S1 | Mg1 | MgSb2O4 | -7.3 ± <0.1 |
| S1 | Mg2 | MgSb2O4 | +8.4 ± 0.1 |
| S1 | Mg3 | MgSb2O4 | +3.2 ± 0.6 |
| S1 | Mg4 | MgSb2O4 | +3.6 ± 0.1 |
| S1 | Mg5 | MgSb2O4 | +7.7 ± 1.3 |
| S1 | Mg6 | MgSb2O4 | +25.0 ± 1.2 |
| MgO | Mg1 | MgSb2O4 | +10.5 ± 0.1 |
| S1 | S1 | Sb2S3 | -50.4 ± 35.3 |
| S1 | S2 | Sb2S3 | +35.4 ± 46.5 |
| Sb2S3 | S1 | Sb2S3 | +42.4 ± 20.4 |
| Sb2S3 | S2 | Sb2S3 | +57.6 ± 11.7 |
| Sb2S3 | S3 | Sb2S3 | -100.0 ± 8.7 |
| S1 | Sb1 | MgSb2O4 | +77.5 ± 23.3 |
| S1 | Sb2 | MgSb2O4 | +148.1 ± 10.1 |
| S1 | Sb3 | MgSb2O4 | +408.1 ± 7.9 |
| S1 | Sb4 | MgSb2O4 | +187.3 ± 2.6 |
| Sb2S3 | Sb1 | MgSb2O4 | -57.1 ± 4.3 |
| Sb2S3 | Sb2 | MgSb2O4 | -340.7 ± 0.5 |

### Pictures

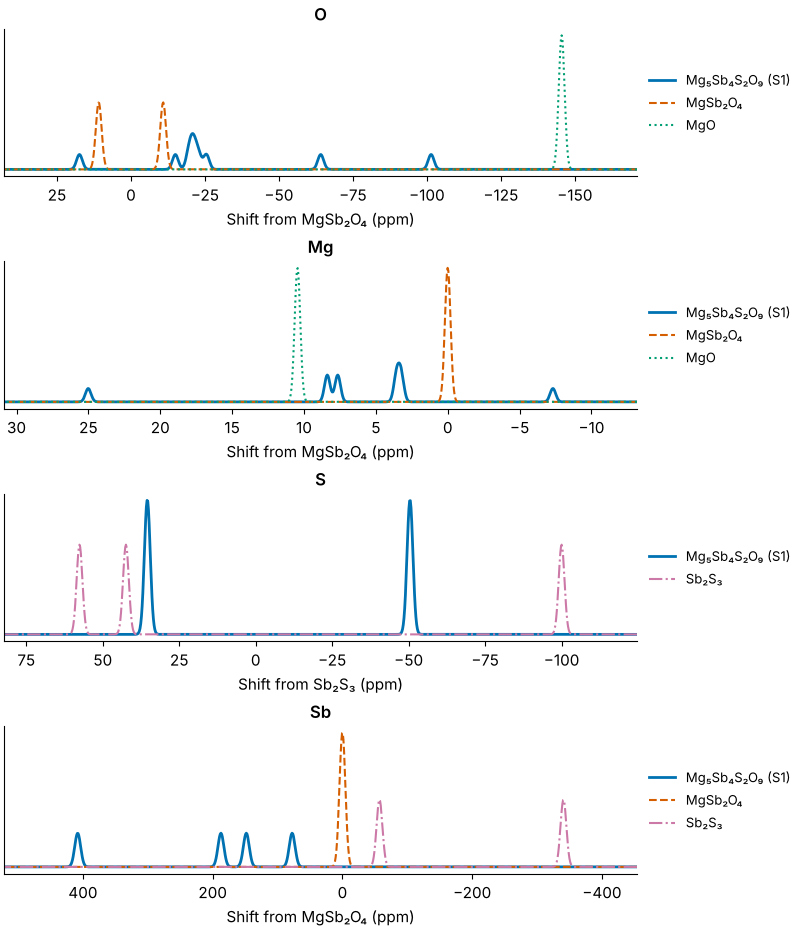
The isotropic NMR lines of Mg5Sb4S2O9 (S1) and of its competing phases, as fast spinning would leave them, in r²SCAN-L. Areas follow the numbers of atoms. The widths are only for drawing, and quadrupolar shifts and broadening are left out.

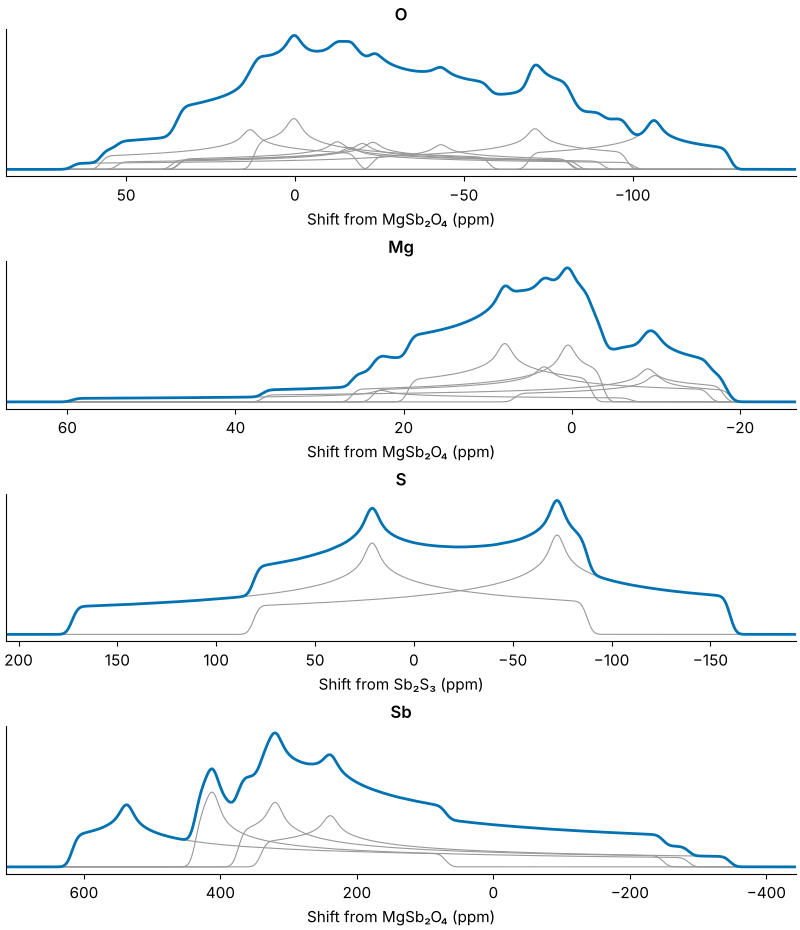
The lines of a powder of Mg5Sb4S2O9 (S1) at rest, from the shieldings' anisotropy alone. Thick lines are the sums, and thin ones single sites. Quadrupolar and dipolar broadening are left out.

Each is the whole time from the start to the converged result. Like runs can differ several times over from one machine to another.

```
```

## Core-level photoemission of Mg5Sb4S2O9, polymorph S1

A core electron's binding energy is the cost of taking it out, and has two parts. The first is the depth of its level in the ground state, which follows the electrostatic potential at the atom. The second is the energy that the other electrons gain as they screen the hole. The second's change between crystals can outweigh the first's, so both are calculated. What the hole adds to the depth is E(hole) − E(ground) + the level in that supercell + the images' correction, or in a metal less the Fermi level in place of that correction. Softer PAW files move the zero of all levels, so a supercell's level differs from that in the crystal's own cell.

The depths come from the crystal's own cell, in r²SCAN at a cutoff of 500 eV, on the structure that r²SCAN+rVV10 relaxed. They are repeated in LAK, a meta-GGA of another design, for an error bar. A level includes exchange and correlation, and feels the potential over its own shell, so its shifts differ from shell to shell, and from those of the electrostatic potential at the core. The holes are made one at a time in supercells, in the same functional at 450 eV with the atoms held, and with softer PAW files for the atoms that only screen. They are made on sites that are picked to differ in depth and in neighbours, and each other site takes the screening of the one that is most like it in both.

Every energy with a hole holds a constant of that atom's PAW file, so the sums below aren't binding energies, and only their differences between crystals or sites have meaning. Each crystal's energies are counted from its own valence top, or from its Fermi level if it has no gap. A spectrometer counts from the Fermi level, whose place in a gap depends on the sample, so a measurement would shift all of one insulator's lines together, and their spacings are the safer test. Spin–orbit partners, multiplets and satellites aren't calculated.

Ordering of polymorph S1: S1, P-1, 40 atoms, standing for orderings with 100% of the polymorph's weight at 300 K.

For reference, MgSb2O4, MgO and Sb2S3 are relaxed in the same way and put through the same calculation. They made up the lowest mixture of competing phases at 0 K in the learned potential of the structure search. DFT may favour another mixture, so a sample that split could hold other phases, with other spectra.

### Mg5Sb4S2O9, polymorph S1

Within 0.02 Å its space group is P-1, and its cell of 40 atoms has these vectors in Å, which fix x, y and z: a₁ = (7.9734, 0.0061, -0.0009); a₂ = (-1.4169, 7.9659, 0.0006); a₃ = (-3.1183, -2.1530, 10.1729). Each atom's number in VASP's tables for this cell (a supercell has its own), its site and its fractional coordinates are:

```
  1 O1    0.04722 0.60957 0.84176
  2 O2    0.87780 0.64044 0.59618
  3 O3    0.45025 0.63579 0.93948
  4 O4    0.22533 0.60643 0.65807
  5 O5    0.65301 0.64247 0.78045
  6 O6    0.78756 0.33940 0.85076
  7 O7    0.37267 0.30762 0.75912
  8 O8    0.18883 0.36933 0.96445
  9 O9    0.53208 0.37532 0.56811
 10 O8    0.81117 0.63067 0.03555
 11 O9    0.46792 0.62468 0.43189
 12 O6    0.21244 0.66060 0.14924
 13 O7    0.62733 0.69238 0.24088
 14 O1    0.95278 0.39043 0.15824
 15 O4    0.77467 0.39357 0.34193
 16 O5    0.34699 0.35754 0.21955
 17 O2    0.12220 0.35956 0.40382
 18 O3    0.54975 0.36421 0.06053
 19 Mg1   0.00000 0.50000 0.00000
 20 Mg2   0.78701 0.48557 0.70811
 21 Mg3   0.45478 0.61502 0.61365
 22 Mg4   0.22128 0.45975 0.80442
 23 Mg5   0.59306 0.42276 0.90085
 24 Mg6   0.00000 0.50000 0.50000
 25 Mg4   0.77872 0.54025 0.19558
 26 Mg5   0.40694 0.57724 0.09915
 27 Mg2   0.21299 0.51443 0.29189
 28 Mg3   0.54522 0.38498 0.38635
 29 S1    0.93096 0.23083 0.61643
 30 S2    0.52992 0.97199 0.67602
 31 S1    0.06904 0.76917 0.38357
 32 S2    0.47008 0.02801 0.32398
 33 Sb1   0.67475 0.78711 0.94753
 34 Sb2   0.34582 0.18610 0.58434
 35 Sb3   0.84497 0.12236 0.78857
 36 Sb4   0.10204 0.77239 0.73376
 37 Sb2   0.65418 0.81390 0.41566
 38 Sb1   0.32525 0.21289 0.05247
 39 Sb4   0.89796 0.22761 0.26624
 40 Sb3   0.15503 0.87764 0.21143
```

(This table is printed above, under “NMR shieldings of Mg5Sb4S2O9, polymorph S1”.)

The ground state in r²SCAN, on a 3×3×3 mesh, where the highest filled level is at 2.9493 and the lowest empty one at 5.7379 eV. Its core levels, by atom, are:

```
       N       E                     dE             d eps       ncg     rms          rms(c)
DAV:  10    -0.466692375597E+03   -0.95249E-06   -0.83061E-06  3920   0.624E-02
   1 F= -.46669238E+03 E0= -.46669238E+03  d E =-.345551E-19

the core state eigenenergies are
   1-  1s   -514.5177
   2-  1s   -514.5665
   3-  1s   -514.4826
   4-  1s   -514.8527
   5-  1s   -514.4777
   6-  1s   -514.8845
   7-  1s   -514.2519
   8-  1s   -514.6025
   9-  1s   -514.7468
  10-  1s   -514.6025
  11-  1s   -514.7468
  12-  1s   -514.8845
  13-  1s   -514.2519
  14-  1s   -514.5177
  15-  1s   -514.8527
  16-  1s   -514.4777
  17-  1s   -514.5665
  18-  1s   -514.4826
  19-  1s  -1272.2265  2s    -76.5717  2p    -42.6964
  20-  1s  -1272.2756  2s    -76.6745  2p    -42.7995
  21-  1s  -1272.8207  2s    -77.1555  2p    -43.2798
  22-  1s  -1272.1144  2s    -76.5236  2p    -42.6487
  23-  1s  -1272.0636  2s    -76.5525  2p    -42.6784
  24-  1s  -1272.3741  2s    -76.8670  2p    -42.9928
  25-  1s  -1272.1144  2s    -76.5236  2p    -42.6487
  26-  1s  -1272.0636  2s    -76.5525  2p    -42.6785
  27-  1s  -1272.2756  2s    -76.6745  2p    -42.7995
  28-  1s  -1272.8207  2s    -77.1555  2p    -43.2798
  29-  1s  -2425.9730  2s   -210.1479  2p   -154.7537
  30-  1s  -2426.5165  2s   -210.6692  2p   -155.2771
  31-  1s  -2425.9730  2s   -210.1479  2p   -154.7537
  32-  1s  -2426.5165  2s   -210.6692  2p   -155.2771
  33-  1s -30411.6062  2s  -4647.0073  2p  -4177.3282  3s   -915.9437  3p   -761.6328
       3d   -526.2793  4s   -149.0268  4p   -101.2775
  34-  1s -30411.5302  2s  -4646.9349  2p  -4177.2571  3s   -915.8528  3p   -761.5420
       3d   -526.1904  4s   -148.9079  4p   -101.1574
  35-  1s -30411.8999  2s  -4647.3168  2p  -4177.6379  3s   -916.2363  3p   -761.9256
       3d   -526.5748  4s   -149.2828  4p   -101.5296
  36-  1s -30411.7665  2s  -4647.1685  2p  -4177.4897  3s   -916.0994  3p   -761.7886
       3d   -526.4357  4s   -149.1732  4p   -101.4233
  37-  1s -30411.5302  2s  -4646.9349  2p  -4177.2571  3s   -915.8528  3p   -761.5420
       3d   -526.1904  4s   -148.9079  4p   -101.1574
  38-  1s -30411.6062  2s  -4647.0073  2p  -4177.3282  3s   -915.9437  3p   -761.6328
       3d   -526.2793  4s   -149.0268  4p   -101.2775
  39-  1s -30411.7665  2s  -4647.1685  2p  -4177.4897  3s   -916.0994  3p   -761.7886
       3d   -526.4357  4s   -149.1732  4p   -101.4233
  40-  1s -30411.8999  2s  -4647.3168  2p  -4177.6379  3s   -916.2363  3p   -761.9256
       3d   -526.5748  4s   -149.2828  4p   -101.5296
```

The ground state in LAK, on a 3×3×3 mesh, where the highest filled level is at 3.1081 and the lowest empty one at 6.0408 eV. Its core levels, by atom, are:

```
       N       E                     dE             d eps       ncg     rms          rms(c)
DAV:  10     0.472432251448E+02   -0.11944E-05   -0.12885E-05  4048   0.645E-02
   1 F= 0.47243225E+02 E0= 0.47243225E+02  d E =-.342882E-28

the core state eigenenergies are
   1-  1s   -515.0183
   2-  1s   -515.0465
   3-  1s   -514.9861
   4-  1s   -515.3602
   5-  1s   -514.9753
   6-  1s   -515.3905
   7-  1s   -514.7460
   8-  1s   -515.0801
   9-  1s   -515.2303
  10-  1s   -515.0801
  11-  1s   -515.2303
  12-  1s   -515.3905
  13-  1s   -514.7460
  14-  1s   -515.0183
  15-  1s   -515.3602
  16-  1s   -514.9753
  17-  1s   -515.0465
  18-  1s   -514.9861
  19-  1s  -1273.9494  2s    -78.1983  2p    -43.8886
  20-  1s  -1274.0238  2s    -78.3217  2p    -44.0132
  21-  1s  -1274.5321  2s    -78.7806  2p    -44.4701
  22-  1s  -1273.8637  2s    -78.1712  2p    -43.8629
  23-  1s  -1273.7992  2s    -78.1816  2p    -43.8756
  24-  1s  -1274.1437  2s    -78.5280  2p    -44.2215
  25-  1s  -1273.8637  2s    -78.1712  2p    -43.8629
  26-  1s  -1273.7992  2s    -78.1816  2p    -43.8757
  27-  1s  -1274.0238  2s    -78.3217  2p    -44.0132
  28-  1s  -1274.5321  2s    -78.7806  2p    -44.4701
  29-  1s  -2430.0400  2s   -212.5125  2p   -156.8907
  30-  1s  -2430.5813  2s   -213.0377  2p   -157.4172
  31-  1s  -2430.0400  2s   -212.5125  2p   -156.8907
  32-  1s  -2430.5813  2s   -213.0377  2p   -157.4172
  33-  1s -30434.2355  2s  -4659.4315  2p  -4190.8808  3s   -920.6793  3p   -766.4904
       3d   -531.6760  4s   -151.1510  4p   -103.3004
  34-  1s -30434.1461  2s  -4659.3493  2p  -4190.7999  3s   -920.5787  3p   -766.3897
       3d   -531.5769  4s   -151.0160  4p   -103.1665
  35-  1s -30434.5175  2s  -4659.7311  2p  -4191.1806  3s   -920.9670  3p   -766.7781
       3d   -531.9655  4s   -151.4098  4p   -103.5580
  36-  1s -30434.3951  2s  -4659.5921  2p  -4191.0417  3s   -920.8344  3p   -766.6455
       3d   -531.8317  4s   -151.2958  4p   -103.4449
  37-  1s -30434.1461  2s  -4659.3493  2p  -4190.7999  3s   -920.5787  3p   -766.3897
       3d   -531.5769  4s   -151.0160  4p   -103.1665
  38-  1s -30434.2355  2s  -4659.4315  2p  -4190.8808  3s   -920.6793  3p   -766.4904
       3d   -531.6760  4s   -151.1510  4p   -103.3004
  39-  1s -30434.3951  2s  -4659.5921  2p  -4191.0417  3s   -920.8344  3p   -766.6455
       3d   -531.8317  4s   -151.2958  4p   -103.4449
  40-  1s -30434.5175  2s  -4659.7311  2p  -4191.1806  3s   -920.9670  3p   -766.7781
       3d   -531.9655  4s   -151.4098  4p   -103.5580
```

A level's depth is the highest filled level less its own energy:

| Site | Shell | Depth in r²SCAN (eV) | Depth in LAK (eV) |
| --- | --- | --- | --- |
| O1 | 1s | 517.467 | 518.126 |
| O2 | 1s | 517.516 | 518.155 |
| O3 | 1s | 517.432 | 518.094 |
| O4 | 1s | 517.802 | 518.468 |
| O5 | 1s | 517.427 | 518.083 |
| O6 | 1s | 517.834 | 518.499 |
| O7 | 1s | 517.201 | 517.854 |
| O8 | 1s | 517.552 | 518.188 |
| O9 | 1s | 517.696 | 518.338 |
| Mg1 | 2p | 45.646 | 46.997 |
| Mg2 | 2p | 45.749 | 47.121 |
| Mg3 | 2p | 46.229 | 47.578 |
| Mg4 | 2p | 45.598 | 46.971 |
| Mg5 | 2p | 45.628 | 46.984 |
| Mg6 | 2p | 45.942 | 47.330 |
| S1 | 2p | 157.703 | 159.999 |
| S2 | 2p | 158.226 | 160.525 |
| Sb1 | 3d | 529.229 | 534.784 |
| Sb2 | 3d | 529.140 | 534.685 |
| Sb3 | 3d | 529.524 | 535.074 |
| Sb4 | 3d | 529.385 | 534.940 |

Its holes are made in a supercell of 80 atoms, in which a hole's images lie at least 10.3 Å away. The electron leaves the cell, whose charge a uniform background cancels.

The charge's images are screened by the electrons' permittivity, which r²SCAN gives, for independent particles and at zero frequency, as:

```
  frequency dependent      REAL DIELECTRIC FUNCTION (independent particle, no local field effects) density-density
     E(ev)        X           Y           Z          XY          YZ          ZX
  --------------------------------------------------------------------------------------------------------------
    0.000000    4.703849    4.538183    4.489228    0.046619   -0.290835    0.030923
```

With it, Ewald's sum for a point charge in this supercell gives 0.412 eV, which the images have taken off the hole's energy and is added back.

A hole in O2's 1s shell, on a 2×2×2 mesh. The settings with the hole are below, and then the last cycles without it and with it.

```
ENCUT = 450
LREAL = Auto
NBANDS = 204
ISMEAR = 0
SIGMA = 0.03
METAGGA = R2SCAN
ICORELEVEL = 2
CLNT = 1
CLN = 1
CLL = 0
CLZ = 1
NELECT = 384.0

       N       E                     dE             d eps       ncg     rms          rms(c)
DAV:   7    -0.933228160320E+03    0.13115E-03   -0.75904E-04  3660   0.751E-02    0.456E-02
DAV:   8    -0.933228149283E+03    0.11037E-04   -0.72700E-05  2040   0.297E-02
   1 F= -.93322815E+03 E0= -.93322815E+03  d E =-.400527E-13
the core state eigenenergies are
   1-  1s   -514.3540

       N       E                     dE             d eps       ncg     rms          rms(c)
DAV:  14    -0.106433668173E+04   -0.11000E-03   -0.87689E-04  3720   0.797E-02    0.654E-02
DAV:  15    -0.106433662550E+04    0.56233E-04   -0.11280E-04  2160   0.466E-02
   1 F= -.10643366E+04 E0= -.10643366E+04  d E =-.598149E-19
```

VASP's list of core levels for the supercell without the hole has it at -514.3540 eV. So the hole adds (-1064.337) − (-933.228) + (-514.354) + 0.412 = -645.050 eV to the level's depth.

A hole in O3's 1s shell, on a 2×2×2 mesh. The settings with the hole are below, and then the last cycles without it and with it.

```
ENCUT = 450
LREAL = Auto
NBANDS = 204
ISMEAR = 0
SIGMA = 0.03
METAGGA = R2SCAN
ICORELEVEL = 2
CLNT = 1
CLN = 1
CLL = 0
CLZ = 1
NELECT = 384.0

       N       E                     dE             d eps       ncg     rms          rms(c)
DAV:   7    -0.933220236871E+03    0.11565E-03   -0.91984E-04  4485   0.964E-02    0.486E-02
DAV:   8    -0.933220210492E+03    0.26380E-04   -0.59901E-05  2040   0.321E-02
   1 F= -.93322021E+03 E0= -.93322021E+03  d E =-.698381E-14
the core state eigenenergies are
   1-  1s   -514.2692

       N       E                     dE             d eps       ncg     rms          rms(c)
DAV:  14    -0.106419481474E+04    0.53982E-03   -0.29349E-03  4695   0.167E-01    0.708E-02
DAV:  15    -0.106419482195E+04   -0.72127E-05   -0.58971E-04  3480   0.603E-02
   1 F= -.10641948E+04 E0= -.10641948E+04  d E =-.442624E-26
```

VASP's list of core levels for the supercell without the hole has it at -514.2692 eV. So the hole adds (-1064.195) − (-933.220) + (-514.269) + 0.412 = -644.832 eV to the level's depth.

A hole in O6's 1s shell, on a 2×2×2 mesh. The settings with the hole are below, and then the last cycles without it and with it.

```
ENCUT = 450
LREAL = Auto
NBANDS = 204
ISMEAR = 0
SIGMA = 0.03
METAGGA = R2SCAN
ICORELEVEL = 2
CLNT = 1
CLN = 1
CLL = 0
CLZ = 1
NELECT = 384.0

       N       E                     dE             d eps       ncg     rms          rms(c)
DAV:   7    -0.933220255797E+03    0.14152E-03   -0.94644E-04  4470   0.104E-01    0.463E-02
DAV:   8    -0.933220241766E+03    0.14031E-04   -0.89389E-05  2205   0.324E-02
   1 F= -.93322024E+03 E0= -.93322024E+03  d E =-.783096E-14
the core state eigenenergies are
   1-  1s   -514.6639

       N       E                     dE             d eps       ncg     rms          rms(c)
DAV:  14    -0.106383118620E+04    0.12145E-03   -0.12196E-03  3840   0.885E-02    0.695E-02
DAV:  15    -0.106383117718E+04    0.90212E-05   -0.30607E-04  3585   0.680E-02
   1 F= -.10638312E+04 E0= -.10638312E+04  d E =-.220596E-17
```

VASP's list of core levels for the supercell without the hole has it at -514.6639 eV. So the hole adds (-1063.831) − (-933.220) + (-514.664) + 0.412 = -644.863 eV to the level's depth.

A hole in O7's 1s shell, on a 2×2×2 mesh. The settings with the hole are below, and then the last cycles without it and with it.

```
ENCUT = 450
LREAL = Auto
NBANDS = 204
ISMEAR = 0
SIGMA = 0.03
METAGGA = R2SCAN
ICORELEVEL = 2
CLNT = 1
CLN = 1
CLL = 0
CLZ = 1
NELECT = 384.0

       N       E                     dE             d eps       ncg     rms          rms(c)
DAV:   7    -0.933221907770E+03    0.13670E-03   -0.11083E-03  4605   0.114E-01    0.476E-02
DAV:   8    -0.933221879856E+03    0.27914E-04   -0.88752E-05  2340   0.328E-02
   1 F= -.93322188E+03 E0= -.93322188E+03  d E =-.255082E-15
the core state eigenenergies are
   1-  1s   -514.0416

       N       E                     dE             d eps       ncg     rms          rms(c)
DAV:  13    -0.106451793269E+04    0.11675E-04   -0.16027E-03  4110   0.131E-01    0.744E-02
DAV:  14    -0.106451788385E+04    0.48847E-04   -0.34643E-04  3420   0.646E-02
   1 F= -.10645179E+04 E0= -.10645179E+04  d E =-.250963E-11
```

VASP's list of core levels for the supercell without the hole has it at -514.0416 eV. So the hole adds (-1064.518) − (-933.222) + (-514.042) + 0.412 = -644.925 eV to the level's depth.

A hole in Mg1's 2p shell, on a 2×2×2 mesh. The settings with the hole are below, and then the last cycles without it and with it.

```
ENCUT = 450
LREAL = Auto
NBANDS = 204
ISMEAR = 0
SIGMA = 0.03
METAGGA = R2SCAN
ICORELEVEL = 2
CLNT = 2
CLN = 2
CLL = 1
CLZ = 1
NELECT = 384.0

       N       E                     dE             d eps       ncg     rms          rms(c)
DAV:   7    -0.933239739960E+03    0.15154E-03   -0.90140E-04  3416   0.811E-02    0.473E-02
DAV:   8    -0.933239722513E+03    0.17446E-04   -0.10320E-04  1920   0.300E-02
   1 F= -.93323972E+03 E0= -.93323972E+03  d E =-.116978E-14
the core state eigenenergies are
  37-  1s  -1271.8833  2s    -76.2290  2p    -42.3537

       N       E                     dE             d eps       ncg     rms          rms(c)
DAV:  34    -0.928266740757E+03   -0.31574E-03   -0.31921E-04  2744   0.350E-02    0.291E-02
DAV:  35    -0.928266695870E+03    0.44887E-04   -0.89619E-06  1688   0.666E-03
   1 F= -.92826670E+03 E0= -.92826670E+03  d E =-.101862E-12
```

VASP's list of core levels for the supercell without the hole has it at -42.3537 eV. So the hole adds (-928.267) − (-933.240) + (-42.354) + 0.412 = -36.968 eV to the level's depth.

A hole in Mg2's 2p shell, on a 2×2×2 mesh. The settings with the hole are below, and then the last cycles without it and with it.

```
ENCUT = 450
LREAL = Auto
NBANDS = 204
ISMEAR = 0
SIGMA = 0.03
METAGGA = R2SCAN
ICORELEVEL = 2
CLNT = 2
CLN = 2
CLL = 1
CLZ = 1
NELECT = 384.0

       N       E                     dE             d eps       ncg     rms          rms(c)
DAV:   7    -0.933238994321E+03    0.16347E-03   -0.99739E-04  3584   0.868E-02    0.547E-02
DAV:   8    -0.933238980487E+03    0.13834E-04   -0.11243E-04  1920   0.311E-02
   1 F= -.93323898E+03 E0= -.93323898E+03  d E =-.190192E-15
the core state eigenenergies are
  37-  1s  -1271.9421  2s    -76.3419  2p    -42.4670

       N       E                     dE             d eps       ncg     rms          rms(c)
DAV:  16    -0.928251192320E+03    0.26944E-03   -0.85678E-03  3592   0.207E-01    0.607E-02
DAV:  17    -0.928251179153E+03    0.13167E-04   -0.14178E-04  2352   0.374E-02
   1 F= -.92825118E+03 E0= -.92825118E+03  d E =-.176299E-16
```

VASP's list of core levels for the supercell without the hole has it at -42.4670 eV. So the hole adds (-928.251) − (-933.239) + (-42.467) + 0.412 = -37.067 eV to the level's depth.

A hole in Mg3's 2p shell, on a 2×2×2 mesh. The settings with the hole are below, and then the last cycles without it and with it.

```
ENCUT = 450
LREAL = Auto
NBANDS = 204
ISMEAR = 0
SIGMA = 0.03
METAGGA = R2SCAN
ICORELEVEL = 2
CLNT = 2
CLN = 2
CLL = 1
CLZ = 1
NELECT = 384.0

       N       E                     dE             d eps       ncg     rms          rms(c)
DAV:   7    -0.933237246506E+03    0.16025E-03   -0.94323E-04  3496   0.845E-02    0.542E-02
DAV:   8    -0.933237234514E+03    0.11992E-04   -0.10678E-04  1920   0.305E-02
   1 F= -.93323723E+03 E0= -.93323723E+03  d E =-.100384E-12
the core state eigenenergies are
  37-  1s  -1272.4921  2s    -76.8273  2p    -42.9516

       N       E                     dE             d eps       ncg     rms          rms(c)
DAV:  25    -0.927672234758E+03    0.34610E-03   -0.35264E-03  3176   0.133E-01    0.963E-03
DAV:  26    -0.927672176987E+03    0.57771E-04   -0.62180E-04  2800   0.566E-02
   1 F= -.92767218E+03 E0= -.92767218E+03  d E =-.250797E-12
```

VASP's list of core levels for the supercell without the hole has it at -42.9516 eV. So the hole adds (-927.672) − (-933.237) + (-42.952) + 0.412 = -36.974 eV to the level's depth.

A hole in Mg4's 2p shell, on a 2×2×2 mesh. The settings with the hole are below, and then the last cycles without it and with it.

```
ENCUT = 450
LREAL = Auto
NBANDS = 204
ISMEAR = 0
SIGMA = 0.03
METAGGA = R2SCAN
ICORELEVEL = 2
CLNT = 2
CLN = 2
CLL = 1
CLZ = 1
NELECT = 384.0

       N       E                     dE             d eps       ncg     rms          rms(c)
DAV:   7    -0.933239466981E+03    0.14910E-03   -0.97088E-04  3576   0.836E-02    0.537E-02
DAV:   8    -0.933239449004E+03    0.17977E-04   -0.93756E-05  1920   0.296E-02
   1 F= -.93323945E+03 E0= -.93323945E+03  d E =-.149766E-13
the core state eigenenergies are
  37-  1s  -1271.7819  2s    -76.1919  2p    -42.3170

       N       E                     dE             d eps       ncg     rms          rms(c)
DAV:  31    -0.928387514299E+03    0.24734E-03   -0.43723E-05  1840   0.143E-02    0.613E-02
DAV:  32    -0.928387572235E+03   -0.57936E-04   -0.45253E-06  1692   0.433E-03
   1 F= -.92838757E+03 E0= -.92838757E+03  d E =-.258350E-12
```

VASP's list of core levels for the supercell without the hole has it at -42.3170 eV. So the hole adds (-928.388) − (-933.239) + (-42.317) + 0.412 = -37.053 eV to the level's depth.

A hole in Mg5's 2p shell, on a 2×2×2 mesh. The settings with the hole are below, and then the last cycles without it and with it.

```
ENCUT = 450
LREAL = Auto
NBANDS = 204
ISMEAR = 0
SIGMA = 0.03
METAGGA = R2SCAN
ICORELEVEL = 2
CLNT = 2
CLN = 2
CLL = 1
CLZ = 1
NELECT = 384.0

       N       E                     dE             d eps       ncg     rms          rms(c)
DAV:   7    -0.933240987796E+03    0.16032E-03   -0.97894E-04  3624   0.855E-02    0.531E-02
DAV:   8    -0.933240973904E+03    0.13892E-04   -0.10797E-04  1920   0.305E-02
   1 F= -.93324097E+03 E0= -.93324097E+03  d E =-.574226E-14
the core state eigenenergies are
  37-  1s  -1271.7268  2s    -76.2173  2p    -42.3432

       N       E                     dE             d eps       ncg     rms          rms(c)
DAV:  22    -0.928341620607E+03    0.38704E-02   -0.45082E-02  3408   0.461E-01    0.278E-02
DAV:  23    -0.928341624672E+03   -0.40655E-05   -0.58960E-04  2992   0.522E-02
   1 F= -.92834162E+03 E0= -.92834162E+03  d E =-.768852E-12
```

VASP's list of core levels for the supercell without the hole has it at -42.3432 eV. So the hole adds (-928.342) − (-933.241) + (-42.343) + 0.412 = -37.032 eV to the level's depth.

A hole in Mg6's 2p shell, on a 2×2×2 mesh. The settings with the hole are below, and then the last cycles without it and with it.

```
ENCUT = 450
LREAL = Auto
NBANDS = 204
ISMEAR = 0
SIGMA = 0.03
METAGGA = R2SCAN
ICORELEVEL = 2
CLNT = 2
CLN = 2
CLL = 1
CLZ = 1
NELECT = 384.0

       N       E                     dE             d eps       ncg     rms          rms(c)
DAV:   7    -0.933239738682E+03    0.16326E-03   -0.96919E-04  3496   0.857E-02    0.522E-02
DAV:   8    -0.933239723876E+03    0.14805E-04   -0.11129E-04  1920   0.308E-02
   1 F= -.93323972E+03 E0= -.93323972E+03  d E =-.409277E-14
the core state eigenenergies are
  37-  1s  -1272.0489  2s    -76.5434  2p    -42.6692

       N       E                     dE             d eps       ncg     rms          rms(c)
DAV:  21    -0.928114860422E+03    0.14534E-02   -0.20881E-02  3352   0.257E-01    0.150E-02
DAV:  22    -0.928114888629E+03   -0.28208E-04   -0.10807E-04  2232   0.177E-02
   1 F= -.92811489E+03 E0= -.92811489E+03  d E =-.391285E-13
```

VASP's list of core levels for the supercell without the hole has it at -42.6692 eV. So the hole adds (-928.115) − (-933.240) + (-42.669) + 0.412 = -37.132 eV to the level's depth.

A hole in S1's 2p shell, on a 2×2×2 mesh. The settings with the hole are below, and then the last cycles without it and with it.

```
ENCUT = 450
LREAL = Auto
NBANDS = 204
ISMEAR = 0
SIGMA = 0.03
METAGGA = R2SCAN
ICORELEVEL = 2
CLNT = 3
CLN = 2
CLL = 1
CLZ = 1
NELECT = 384.0

       N       E                     dE             d eps       ncg     rms          rms(c)
DAV:   7    -0.933221076486E+03    0.18973E-03   -0.12844E-03  4016   0.955E-02    0.633E-02
DAV:   8    -0.933221070297E+03    0.61891E-05   -0.12001E-04  1920   0.319E-02
   1 F= -.93322107E+03 E0= -.93322107E+03  d E =-.162913E-14
the core state eigenenergies are
  57-  1s  -2425.6360  2s   -209.8160  2p   -154.4212

       N       E                     dE             d eps       ncg     rms          rms(c)
DAV:  14    -0.997564082616E+03   -0.57413E-04   -0.24278E-03  3456   0.125E-01    0.115E-01
DAV:  15    -0.997564067301E+03    0.15315E-04   -0.22297E-04  2272   0.494E-02
   1 F= -.99756407E+03 E0= -.99756407E+03  d E =-.695442E-12
```

VASP's list of core levels for the supercell without the hole has it at -154.4212 eV. So the hole adds (-997.564) − (-933.221) + (-154.421) + 0.412 = -218.352 eV to the level's depth.

A hole in S2's 2p shell, on a 2×2×2 mesh. The settings with the hole are below, and then the last cycles without it and with it.

```
ENCUT = 450
LREAL = Auto
NBANDS = 204
ISMEAR = 0
SIGMA = 0.03
METAGGA = R2SCAN
ICORELEVEL = 2
CLNT = 3
CLN = 2
CLL = 1
CLZ = 1
NELECT = 384.0

       N       E                     dE             d eps       ncg     rms          rms(c)
DAV:   7    -0.933224882541E+03    0.18750E-03   -0.13672E-03  4032   0.961E-02    0.627E-02
DAV:   8    -0.933224867738E+03    0.14802E-04   -0.11198E-04  1920   0.321E-02
   1 F= -.93322487E+03 E0= -.93322487E+03  d E =-.166017E-14
the core state eigenenergies are
  57-  1s  -2426.1811  2s   -210.3387  2p   -154.9460

       N       E                     dE             d eps       ncg     rms          rms(c)
DAV:  13    -0.997285327030E+03   -0.15356E-03   -0.43329E-03  3456   0.163E-01    0.953E-02
DAV:  14    -0.997285346937E+03   -0.19907E-04   -0.71390E-04  3456   0.850E-02
   1 F= -.99728535E+03 E0= -.99728535E+03  d E =-.869407E-23
```

VASP's list of core levels for the supercell without the hole has it at -154.9460 eV. So the hole adds (-997.285) − (-933.225) + (-154.946) + 0.412 = -218.594 eV to the level's depth.

A hole in Sb1's 3d shell, on a 2×2×2 mesh. The settings with the hole are below, and then the last cycles without it and with it.

```
ENCUT = 450
LREAL = Auto
NBANDS = 209
ISMEAR = 0
SIGMA = 0.03
NELECT = 394.0
METAGGA = R2SCAN
ICORELEVEL = 2
CLNT = 4
CLN = 3
CLL = 2
CLZ = 1

       N       E                     dE             d eps       ncg     rms          rms(c)
DAV:   7    -0.933194458147E+03    0.19921E-03   -0.17706E-03  5240   0.126E-01    0.578E-02
DAV:   8    -0.933194392411E+03    0.65736E-04   -0.20181E-04  2344   0.478E-02
   1 F= -.93319439E+03 E0= -.93319439E+03  d E =-.835726E-19
the core state eigenenergies are
  65-  1s -30411.3234  2s  -4646.7252  2p  -4177.0460  3s   -915.6631  3p   -761.3522
       3d   -525.9985  4s   -148.7484  4p   -100.9994

       N       E                     dE             d eps       ncg     rms          rms(c)
DAV:  13    -0.121393729592E+04    0.27612E-03   -0.73321E-04  3760   0.124E-01    0.488E-02
DAV:  14    -0.121393723816E+04    0.57767E-04   -0.22997E-04  2544   0.131E-01
   1 F= -.12139372E+04 E0= -.12139372E+04  d E =-.166759E-12
```

VASP's list of core levels for the supercell without the hole has it at -525.9985 eV. So the hole adds (-1213.937) − (-933.194) + (-525.999) + 0.412 = -806.329 eV to the level's depth.

A hole in Sb2's 3d shell, on a 2×2×2 mesh. The settings with the hole are below, and then the last cycles without it and with it.

```
ENCUT = 450
LREAL = Auto
NBANDS = 209
ISMEAR = 0
SIGMA = 0.03
NELECT = 394.0
METAGGA = R2SCAN
ICORELEVEL = 2
CLNT = 4
CLN = 3
CLL = 2
CLZ = 1

       N       E                     dE             d eps       ncg     rms          rms(c)
DAV:   8    -0.933222168366E+03    0.12138E-03   -0.28406E-04  2568   0.555E-02    0.473E-02
DAV:   9    -0.933222160777E+03    0.75885E-05   -0.59021E-05  2040   0.991E-02
   1 F= -.93322216E+03 E0= -.93322216E+03  d E =-.137160E-14
the core state eigenenergies are
  65-  1s -30411.2496  2s  -4646.6550  2p  -4176.9771  3s   -915.5744  3p   -761.2636
       3d   -525.9118  4s   -148.6319  4p   -100.8817

       N       E                     dE             d eps       ncg     rms          rms(c)
DAV:  13    -0.121427856609E+04   -0.53226E-04   -0.13459E-03  4928   0.125E-01    0.745E-02
DAV:  14    -0.121427850558E+04    0.60507E-04   -0.15887E-04  2160   0.814E-02
   1 F= -.12142785E+04 E0= -.12142785E+04  d E =-.903733E-36
```

VASP's list of core levels for the supercell without the hole has it at -525.9118 eV. So the hole adds (-1214.279) − (-933.222) + (-525.912) + 0.412 = -806.556 eV to the level's depth.

A hole in Sb3's 3d shell, on a 2×2×2 mesh. The settings with the hole are below, and then the last cycles without it and with it.

```
ENCUT = 450
LREAL = Auto
NBANDS = 209
ISMEAR = 0
SIGMA = 0.03
NELECT = 394.0
METAGGA = R2SCAN
ICORELEVEL = 2
CLNT = 4
CLN = 3
CLL = 2
CLZ = 1

       N       E                     dE             d eps       ncg     rms          rms(c)
DAV:   8    -0.933242079557E+03    0.80019E-04   -0.20091E-04  2280   0.458E-02    0.322E-02
DAV:   9    -0.933242081258E+03   -0.17012E-05   -0.40427E-05  2008   0.105E-01
   1 F= -.93324208E+03 E0= -.93324208E+03  d E =-.175597E-16
the core state eigenenergies are
  65-  1s -30411.6068  2s  -4647.0244  2p  -4177.3454  3s   -915.9455  3p   -761.6348
       3d   -526.2838  4s   -148.9942  4p   -101.2413

       N       E                     dE             d eps       ncg     rms          rms(c)
DAV:  13    -0.121414725330E+04    0.12152E-03   -0.40488E-04  3192   0.738E-02    0.496E-02
DAV:  14    -0.121414726995E+04   -0.16648E-04   -0.53864E-04  4080   0.755E-02
   1 F= -.12141473E+04 E0= -.12141473E+04  d E =-.253762E-21
```

VASP's list of core levels for the supercell without the hole has it at -526.2838 eV. So the hole adds (-1214.147) − (-933.242) + (-526.284) + 0.412 = -806.777 eV to the level's depth.

A hole in Sb4's 3d shell, on a 2×2×2 mesh. The settings with the hole are below, and then the last cycles without it and with it.

```
ENCUT = 450
LREAL = Auto
NBANDS = 209
ISMEAR = 0
SIGMA = 0.03
NELECT = 394.0
METAGGA = R2SCAN
ICORELEVEL = 2
CLNT = 4
CLN = 3
CLL = 2
CLZ = 1

       N       E                     dE             d eps       ncg     rms          rms(c)
DAV:   7    -0.933191521217E+03    0.15879E-03   -0.15595E-03  4944   0.115E-01    0.516E-02
DAV:   8    -0.933191456383E+03    0.64834E-04   -0.21206E-04  2312   0.601E-02
   1 F= -.93319146E+03 E0= -.93319146E+03  d E =-.260403E-14
the core state eigenenergies are
  65-  1s -30411.4892  2s  -4646.8921  2p  -4177.2132  3s   -915.8246  3p   -761.5138
       3d   -526.1608  4s   -148.9009  4p   -101.1512

       N       E                     dE             d eps       ncg     rms          rms(c)
DAV:  12    -0.121377845099E+04    0.17591E-03   -0.19124E-03  5152   0.168E-01    0.117E-01
DAV:  13    -0.121377839078E+04    0.60211E-04   -0.20521E-04  2440   0.827E-02
   1 F= -.12137784E+04 E0= -.12137784E+04  d E =-.114511E-11
```

VASP's list of core levels for the supercell without the hole has it at -526.1608 eV. So the hole adds (-1213.778) − (-933.191) + (-526.161) + 0.412 = -806.336 eV to the level's depth.

| Site | Depth (eV) | Hole taken from | What it adds (eV) | Sum (eV) |
| --- | --- | --- | --- | --- |
| O1 | 517.467 | O3 | -644.832 | -127.365 |
| O2 | 517.516 | O2 | -645.050 | -127.534 |
| O3 | 517.432 | O3 | -644.832 | -127.400 |
| O4 | 517.802 | O6 | -644.863 | -127.061 |
| O5 | 517.427 | O2 | -645.050 | -127.623 |
| O6 | 517.834 | O6 | -644.863 | -127.029 |
| O7 | 517.201 | O7 | -644.925 | -127.724 |
| O8 | 517.552 | O3 | -644.832 | -127.280 |
| O9 | 517.696 | O6 | -644.863 | -127.167 |
| Mg1 | 45.646 | Mg1 | -36.968 | 8.677 |
| Mg2 | 45.749 | Mg2 | -37.067 | 8.682 |
| Mg3 | 46.229 | Mg3 | -36.974 | 9.255 |
| Mg4 | 45.598 | Mg4 | -37.053 | 8.545 |
| Mg5 | 45.628 | Mg5 | -37.032 | 8.596 |
| Mg6 | 45.942 | Mg6 | -37.132 | 8.810 |
| S1 | 157.703 | S1 | -218.352 | -60.649 |
| S2 | 158.226 | S2 | -218.594 | -60.368 |
| Sb1 | 529.229 | Sb1 | -806.329 | -277.101 |
| Sb2 | 529.140 | Sb2 | -806.556 | -277.416 |
| Sb3 | 529.524 | Sb3 | -806.777 | -277.253 |
| Sb4 | 529.385 | Sb4 | -806.336 | -276.951 |

### MgSb2O4, a competing phase

Within 0.02 Å its space group is P42/mbc, and its cell of 28 atoms has these vectors in Å, which fix x, y and z: a₁ = (0.0000, 0.0000, 5.9389); a₂ = (8.4412, 0.0000, 0.0000); a₃ = (0.0000, 8.4412, 0.0000). Each atom's number in VASP's tables for this cell (a supercell has its own), its site and its fractional coordinates are:

(This output is printed above, under “NMR shieldings of Mg5Sb4S2O9, polymorph S1”.)

(This table is printed above, under “NMR shieldings of Mg5Sb4S2O9, polymorph S1”.)

The ground state in r²SCAN, on a 4×3×3 mesh, where the highest filled level is at 3.3716 and the lowest empty one at 6.1210 eV. Its core levels, by atom, are:

```
       N       E                     dE             d eps       ncg     rms          rms(c)
DAV:   8    -0.372371411416E+03   -0.14778E-06   -0.34136E-05  2632   0.980E-02
   1 F= -.37237141E+03 E0= -.37237141E+03  d E =-.170985E-23

the core state eigenenergies are
   1-  1s   -513.7709
   2-  1s   -513.7709
   3-  1s   -513.7709
   4-  1s   -513.7709
   5-  1s   -513.7709
   6-  1s   -513.7709
   7-  1s   -513.7709
   8-  1s   -513.7709
   9-  1s   -514.7961
  10-  1s   -514.7961
  11-  1s   -514.7961
  12-  1s   -514.7961
  13-  1s   -514.7961
  14-  1s   -514.7961
  15-  1s   -514.7961
  16-  1s   -514.7961
  17-  1s  -1271.1043  2s    -75.5226  2p    -41.6479
  18-  1s  -1271.1043  2s    -75.5226  2p    -41.6479
  19-  1s  -1271.1043  2s    -75.5226  2p    -41.6479
  20-  1s  -1271.1043  2s    -75.5226  2p    -41.6479
  21-  1s -30411.1288  2s  -4646.5246  2p  -4176.8463  3s   -915.4542  3p   -761.1434
       3d   -525.7902  4s   -148.5286  4p   -100.7787
  22-  1s -30411.1288  2s  -4646.5246  2p  -4176.8463  3s   -915.4542  3p   -761.1434
       3d   -525.7902  4s   -148.5286  4p   -100.7787
  23-  1s -30411.1288  2s  -4646.5246  2p  -4176.8463  3s   -915.4542  3p   -761.1434
       3d   -525.7902  4s   -148.5286  4p   -100.7787
  24-  1s -30411.1288  2s  -4646.5246  2p  -4176.8463  3s   -915.4542  3p   -761.1434
       3d   -525.7902  4s   -148.5286  4p   -100.7787
  25-  1s -30411.1288  2s  -4646.5246  2p  -4176.8463  3s   -915.4542  3p   -761.1434
       3d   -525.7902  4s   -148.5286  4p   -100.7787
  26-  1s -30411.1288  2s  -4646.5246  2p  -4176.8463  3s   -915.4542  3p   -761.1434
       3d   -525.7902  4s   -148.5286  4p   -100.7787
  27-  1s -30411.1288  2s  -4646.5246  2p  -4176.8463  3s   -915.4542  3p   -761.1434
       3d   -525.7902  4s   -148.5286  4p   -100.7787
  28-  1s -30411.1288  2s  -4646.5246  2p  -4176.8463  3s   -915.4542  3p   -761.1434
       3d   -525.7902  4s   -148.5286  4p   -100.7787
```

The ground state in LAK, on a 4×3×3 mesh, where the highest filled level is at 3.6171 and the lowest empty one at 6.4530 eV. Its core levels, by atom, are:

```
       N       E                     dE             d eps       ncg     rms          rms(c)
DAV:  11     0.953259395710E+02   -0.49471E-05   -0.37654E-06  1968   0.460E-02
   1 F= 0.95325940E+02 E0= 0.95325940E+02  d E =-.860393E-22

the core state eigenenergies are
   1-  1s   -514.1961
   2-  1s   -514.1961
   3-  1s   -514.1961
   4-  1s   -514.1961
   5-  1s   -514.1961
   6-  1s   -514.1961
   7-  1s   -514.1961
   8-  1s   -514.1961
   9-  1s   -515.2391
  10-  1s   -515.2391
  11-  1s   -515.2391
  12-  1s   -515.2391
  13-  1s   -515.2391
  14-  1s   -515.2391
  15-  1s   -515.2391
  16-  1s   -515.2391
  17-  1s  -1272.7945  2s    -77.1097  2p    -42.8021
  18-  1s  -1272.7945  2s    -77.1097  2p    -42.8021
  19-  1s  -1272.7945  2s    -77.1097  2p    -42.8021
  20-  1s  -1272.7945  2s    -77.1097  2p    -42.8021
  21-  1s -30433.7077  2s  -4658.9006  2p  -4190.3505  3s   -920.1420  3p   -765.9531
       3d   -531.1390  4s   -150.6034  4p   -102.7528
  22-  1s -30433.7077  2s  -4658.9006  2p  -4190.3505  3s   -920.1420  3p   -765.9531
       3d   -531.1390  4s   -150.6034  4p   -102.7528
  23-  1s -30433.7077  2s  -4658.9006  2p  -4190.3505  3s   -920.1420  3p   -765.9531
       3d   -531.1390  4s   -150.6034  4p   -102.7528
  24-  1s -30433.7077  2s  -4658.9006  2p  -4190.3505  3s   -920.1420  3p   -765.9531
       3d   -531.1390  4s   -150.6034  4p   -102.7528
  25-  1s -30433.7077  2s  -4658.9006  2p  -4190.3505  3s   -920.1420  3p   -765.9531
       3d   -531.1390  4s   -150.6034  4p   -102.7528
  26-  1s -30433.7077  2s  -4658.9006  2p  -4190.3505  3s   -920.1420  3p   -765.9531
       3d   -531.1390  4s   -150.6034  4p   -102.7528
  27-  1s -30433.7077  2s  -4658.9006  2p  -4190.3505  3s   -920.1420  3p   -765.9531
       3d   -531.1390  4s   -150.6034  4p   -102.7528
  28-  1s -30433.7077  2s  -4658.9006  2p  -4190.3505  3s   -920.1420  3p   -765.9531
       3d   -531.1390  4s   -150.6034  4p   -102.7528
```

A level's depth is the highest filled level less its own energy:

| Site | Shell | Depth in r²SCAN (eV) | Depth in LAK (eV) |
| --- | --- | --- | --- |
| O1 | 1s | 517.142 | 517.813 |
| O2 | 1s | 518.168 | 518.856 |
| Mg1 | 2p | 45.020 | 46.419 |
| Sb1 | 3d | 529.162 | 534.756 |

Its holes are made in a supercell of 56 atoms, in which a hole's images lie at least 10.3 Å away. The electron leaves the cell, whose charge a uniform background cancels.

The charge's images are screened by the electrons' permittivity, which r²SCAN gives, for independent particles and at zero frequency, as:

```
  frequency dependent      REAL DIELECTRIC FUNCTION (independent particle, no local field effects) density-density
     E(ev)        X           Y           Z          XY          YZ          ZX
  --------------------------------------------------------------------------------------------------------------
    0.000000    4.377413    4.377413    4.571290   -0.000000   -0.000000   -0.000000
```

With it, Ewald's sum for a point charge in this supercell gives 0.495 eV, which the images have taken off the hole's energy and is added back.

A hole in O1's 1s shell, on a 2×2×2 mesh. The settings with the hole are below, and then the last cycles without it and with it.

```
ENCUT = 450
LREAL = Auto
NBANDS = 153
ISMEAR = 0
SIGMA = 0.03
METAGGA = R2SCAN
ICORELEVEL = 2
CLNT = 1
CLN = 1
CLL = 0
CLZ = 1
NELECT = 288.0

       N       E                     dE             d eps       ncg     rms          rms(c)
DAV:   8    -0.744838846277E+03    0.70954E-04   -0.21695E-04  1600   0.459E-02    0.212E-02
DAV:   9    -0.744838875725E+03   -0.29448E-04   -0.28585E-05  1080   0.313E-02
   1 F= -.74483888E+03 E0= -.74483888E+03  d E =-.116348E-21
the core state eigenenergies are
   1-  1s   -513.2099

       N       E                     dE             d eps       ncg     rms          rms(c)
DAV:  14    -0.877118771228E+03   -0.10927E-03   -0.68503E-04  1632   0.575E-02    0.242E-02
DAV:  15    -0.877118772723E+03   -0.14954E-05   -0.58815E-05  1240   0.376E-02
   1 F= -.87711877E+03 E0= -.87711877E+03  d E =-.162316E-15
```

VASP's list of core levels for the supercell without the hole has it at -513.2099 eV. So the hole adds (-877.119) − (-744.839) + (-513.210) + 0.495 = -644.995 eV to the level's depth.

A hole in O2's 1s shell, on a 2×2×2 mesh. The settings with the hole are below, and then the last cycles without it and with it.

```
ENCUT = 450
LREAL = Auto
NBANDS = 153
ISMEAR = 0
SIGMA = 0.03
METAGGA = R2SCAN
ICORELEVEL = 2
CLNT = 1
CLN = 1
CLL = 0
CLZ = 1
NELECT = 288.0

       N       E                     dE             d eps       ncg     rms          rms(c)
DAV:   8    -0.744836209083E+03    0.65419E-04   -0.26474E-04  1800   0.637E-02    0.274E-02
DAV:   9    -0.744836226096E+03   -0.17013E-04   -0.17987E-04  1272   0.461E-02
   1 F= -.74483623E+03 E0= -.74483623E+03  d E =-.139587E-12
the core state eigenenergies are
   1-  1s   -514.2417

       N       E                     dE             d eps       ncg     rms          rms(c)
DAV:  13    -0.876232235214E+03   -0.61162E-04   -0.32049E-03  2592   0.215E-01    0.689E-02
DAV:  14    -0.876232183550E+03    0.51664E-04   -0.40576E-04  1904   0.791E-02
   1 F= -.87623218E+03 E0= -.87623218E+03  d E =-.418924E-11
```

VASP's list of core levels for the supercell without the hole has it at -514.2417 eV. So the hole adds (-876.232) − (-744.836) + (-514.242) + 0.495 = -645.143 eV to the level's depth.

A hole in Mg1's 2p shell, on a 2×2×2 mesh. The settings with the hole are below, and then the last cycles without it and with it.

```
ENCUT = 450
LREAL = Auto
NBANDS = 153
ISMEAR = 0
SIGMA = 0.03
METAGGA = R2SCAN
ICORELEVEL = 2
CLNT = 2
CLN = 2
CLL = 1
CLZ = 1
NELECT = 288.0

       N       E                     dE             d eps       ncg     rms          rms(c)
DAV:   7    -0.744858867139E+03    0.11581E-03   -0.10086E-03  1896   0.947E-02    0.347E-02
DAV:   8    -0.744858855823E+03    0.11316E-04   -0.28709E-04  1480   0.483E-02
   1 F= -.74485886E+03 E0= -.74485886E+03  d E =-.322918E-14
the core state eigenenergies are
  33-  1s  -1270.4281  2s    -74.8467  2p    -40.9719

       N       E                     dE             d eps       ncg     rms          rms(c)
DAV:  24    -0.741376424836E+03    0.85352E-04   -0.70755E-06   840   0.802E-03    0.141E-03
DAV:  25    -0.741376392695E+03    0.32141E-04   -0.23435E-06   840   0.433E-03
   1 F= -.74137639E+03 E0= -.74137639E+03  d E =-.158383E-19
```

VASP's list of core levels for the supercell without the hole has it at -40.9719 eV. So the hole adds (-741.376) − (-744.859) + (-40.972) + 0.495 = -36.994 eV to the level's depth.

A hole in Sb1's 3d shell, on a 2×2×2 mesh. The settings with the hole are below, and then the last cycles without it and with it.

```
ENCUT = 450
LREAL = Auto
NBANDS = 158
ISMEAR = 0
SIGMA = 0.03
NELECT = 298.0
METAGGA = R2SCAN
ICORELEVEL = 2
CLNT = 3
CLN = 3
CLL = 2
CLZ = 1

       N       E                     dE             d eps       ncg     rms          rms(c)
DAV:   7    -0.744814245299E+03    0.39382E-03   -0.36574E-03  3136   0.205E-01    0.421E-02
DAV:   8    -0.744814200236E+03    0.45063E-04   -0.40195E-04  2378   0.718E-02
   1 F= -.74481420E+03 E0= -.74481420E+03  d E =-.311335E-13
the core state eigenenergies are
  41-  1s -30410.5326  2s  -4645.9290  2p  -4176.2506  3s   -914.8602  3p   -760.5494
       3d   -525.1960  4s   -147.9371  4p   -100.1874

       N       E                     dE             d eps       ncg     rms          rms(c)
DAV:  10    -0.102649451526E+04    0.39567E-04   -0.15494E-03  3248   0.233E-01    0.770E-02
DAV:  11    -0.102649450821E+04    0.70510E-05   -0.41048E-04  1974   0.221E-01
   1 F= -.10264945E+04 E0= -.10264945E+04  d E =-.721294E-38
```

VASP's list of core levels for the supercell without the hole has it at -525.1960 eV. So the hole adds (-1026.495) − (-744.814) + (-525.196) + 0.495 = -806.381 eV to the level's depth.

| Site | Depth (eV) | Hole taken from | What it adds (eV) | Sum (eV) |
| --- | --- | --- | --- | --- |
| O1 | 517.142 | O1 | -644.995 | -127.852 |
| O2 | 518.168 | O2 | -645.143 | -126.975 |
| Mg1 | 45.020 | Mg1 | -36.994 | 8.025 |
| Sb1 | 529.162 | Sb1 | -806.381 | -277.219 |

### MgO, a competing phase

Within 0.02 Å its space group is Fm-3m, and its cell of 2 atoms has these vectors in Å, which fix x, y and z: a₁ = (0.0000, 2.0935, 2.0935); a₂ = (2.0935, 0.0000, 2.0935); a₃ = (2.0935, 2.0935, 0.0000). Each atom's number in VASP's tables for this cell (a supercell has its own), its site and its fractional coordinates are:

```
  1 O1    0.50000 0.50000 0.50000
  2 Mg1   0.00000 0.00000 0.00000
```

| Site | Atoms in the cell | Neighbours (within 1.2 times either atom's nearest, as they are or scaled by covalent radii, with no atom but hydrogen between; a cation among anions lists only those) |
| --- | --- | --- |
| O1 | 1 | 6 Mg at 2.09 Å |
| Mg1 | 1 | 6 O at 2.09 Å |

The ground state in r²SCAN, on a 10×10×10 mesh, where the highest filled level is at 3.5416 and the lowest empty one at 9.3277 eV. Its core levels, by atom, are:

```
       N       E                     dE             d eps       ncg     rms          rms(c)
DAV:   8    -0.161828540088E+02    0.97803E-07   -0.45105E-09  1088   0.605E-04
   1 F= -.16182854E+02 E0= -.16182854E+02  d E =-.587696E-49

the core state eigenenergies are
   1-  1s   -512.4794
   2-  1s  -1270.3066  2s    -74.8086  2p    -40.9342
```

The ground state in LAK, on a 10×10×10 mesh, where the highest filled level is at 3.6550 and the lowest empty one at 9.7100 eV. Its core levels, by atom, are:

```
       N       E                     dE             d eps       ncg     rms          rms(c)
DAV:  10    -0.115933824860E+02    0.14876E-06   -0.17906E-09   912   0.323E-04
   1 F= -.11593382E+02 E0= -.11593382E+02  d E =-.540084E-13

the core state eigenenergies are
   1-  1s   -512.9854
   2-  1s  -1272.1199  2s    -76.5052  2p    -42.1994
```

A level's depth is the highest filled level less its own energy:

| Site | Shell | Depth in r²SCAN (eV) | Depth in LAK (eV) |
| --- | --- | --- | --- |
| O1 | 1s | 516.021 | 516.640 |
| Mg1 | 2p | 44.476 | 45.854 |

Its holes are made in a supercell of 54 atoms, in which a hole's images lie at least 8.9 Å away. The electron leaves the cell, whose charge a uniform background cancels.

The charge's images are screened by the electrons' permittivity, which r²SCAN gives, for independent particles and at zero frequency, as:

```
  frequency dependent      REAL DIELECTRIC FUNCTION (independent particle, no local field effects) density-density
     E(ev)        X           Y           Z          XY          YZ          ZX
  --------------------------------------------------------------------------------------------------------------
    0.000000    2.880063    2.880063    2.880063    0.000000    0.000000   -0.000000
```

With it, Ewald's sum for a point charge in this supercell gives 0.912 eV, which the images have taken off the hole's energy and is added back.

A hole in O1's 1s shell, on a 3×3×3 mesh. The settings with the hole are below, and then the last cycles without it and with it.

```
ENCUT = 450
LREAL = Auto
NBANDS = 117
ISMEAR = 0
SIGMA = 0.03
METAGGA = R2SCAN
ICORELEVEL = 2
CLNT = 1
CLN = 1
CLL = 0
CLZ = 1
NELECT = 216.0

       N       E                     dE             d eps       ncg     rms          rms(c)
DAV:   5    -0.436473393269E+03    0.38820E-03   -0.17384E-03  1552   0.192E-01    0.427E-02
DAV:   6    -0.436473413502E+03   -0.20234E-04   -0.36210E-05  1008   0.392E-02
   1 F= -.43647341E+03 E0= -.43647341E+03  d E =-.279414E-13
the core state eigenenergies are
   1-  1s   -513.2146

       N       E                     dE             d eps       ncg     rms          rms(c)
DAV:  13    -0.568146832054E+03   -0.14664E-04   -0.60954E-04  1552   0.100E-01    0.380E-02
DAV:  14    -0.568146811928E+03    0.20126E-04   -0.77946E-05  1008   0.396E-02
   1 F= -.56814681E+03 E0= -.56814681E+03  d E =-.228790E-11
```

VASP's list of core levels for the supercell without the hole has it at -513.2146 eV. So the hole adds (-568.147) − (-436.473) + (-513.215) + 0.912 = -643.976 eV to the level's depth.

A hole in Mg1's 2p shell, on a 3×3×3 mesh. The settings with the hole are below, and then the last cycles without it and with it.

```
ENCUT = 450
LREAL = Auto
NBANDS = 117
ISMEAR = 0
SIGMA = 0.03
METAGGA = R2SCAN
ICORELEVEL = 2
CLNT = 2
CLN = 2
CLL = 1
CLZ = 1
NELECT = 216.0

       N       E                     dE             d eps       ncg     rms          rms(c)
DAV:   6    -0.436500917665E+03    0.47599E-03   -0.29687E-03  2000   0.166E-01    0.677E-02
DAV:   7    -0.436500877789E+03    0.39876E-04   -0.46776E-04  1528   0.604E-02
   1 F= -.43650088E+03 E0= -.43650088E+03  d E =-.538399E-13
the core state eigenenergies are
  28-  1s  -1270.9389  2s    -75.4418  2p    -41.5674

       N       E                     dE             d eps       ncg     rms          rms(c)
DAV:  14    -0.432520457608E+03   -0.81559E-04   -0.13559E-03  1664   0.121E-01    0.789E-02
DAV:  15    -0.432520435239E+03    0.22369E-04   -0.56967E-05  1008   0.312E-02
   1 F= -.43252044E+03 E0= -.43252044E+03  d E =-.657191E-25
```

VASP's list of core levels for the supercell without the hole has it at -41.5674 eV. So the hole adds (-432.520) − (-436.501) + (-41.567) + 0.912 = -36.674 eV to the level's depth.

| Site | Depth (eV) | Hole taken from | What it adds (eV) | Sum (eV) |
| --- | --- | --- | --- | --- |
| O1 | 516.021 | O1 | -643.976 | -127.955 |
| Mg1 | 44.476 | Mg1 | -36.674 | 7.801 |

### Sb2S3, a competing phase

Within 0.02 Å its space group is Pnma, and its cell of 20 atoms has these vectors in Å, which fix x, y and z: a₁ = (0.0000, 3.8454, 0.0000); a₂ = (0.0000, 0.0000, 11.2001); a₃ = (11.4748, 0.0000, 0.0000). Each atom's number in VASP's tables for this cell (a supercell has its own), its site and its fractional coordinates are:

(This output is printed above, under “NMR shieldings of Mg5Sb4S2O9, polymorph S1”.)

(This table is printed above, under “NMR shieldings of Mg5Sb4S2O9, polymorph S1”.)

The ground state in r²SCAN, on a 6×2×2 mesh, where the highest filled level is at 4.3007 and the lowest empty one at 5.7988 eV. Its core levels, by atom, are:

```
       N       E                     dE             d eps       ncg     rms          rms(c)
DAV:  10    -0.307846798303E+03   -0.29878E-05   -0.31988E-06  2688   0.493E-02
   1 F= -.30784680E+03 E0= -.30784680E+03  d E =-.104452E-13

the core state eigenenergies are
   1-  1s  -2425.9494  2s   -210.0402  2p   -154.6536
   2-  1s  -2425.9494  2s   -210.0402  2p   -154.6536
   3-  1s  -2426.0757  2s   -210.1589  2p   -154.7731
   4-  1s  -2426.0757  2s   -210.1589  2p   -154.7731
   5-  1s  -2425.9993  2s   -210.0946  2p   -154.7077
   6-  1s  -2425.9993  2s   -210.0946  2p   -154.7078
   7-  1s  -2425.9494  2s   -210.0402  2p   -154.6536
   8-  1s  -2425.9494  2s   -210.0402  2p   -154.6536
   9-  1s  -2426.0757  2s   -210.1589  2p   -154.7731
  10-  1s  -2426.0757  2s   -210.1589  2p   -154.7731
  11-  1s  -2425.9993  2s   -210.0946  2p   -154.7078
  12-  1s  -2425.9993  2s   -210.0946  2p   -154.7077
  13-  1s -30411.0955  2s  -4646.5160  2p  -4176.8389  3s   -915.4129  3p   -761.1023
       3d   -525.7537  4s   -148.4264  4p   -100.6727
  14-  1s -30411.0955  2s  -4646.5160  2p  -4176.8389  3s   -915.4129  3p   -761.1023
       3d   -525.7537  4s   -148.4264  4p   -100.6727
  15-  1s -30411.0661  2s  -4646.4850  2p  -4176.8079  3s   -915.3834  3p   -761.0728
       3d   -525.7239  4s   -148.4018  4p   -100.6487
  16-  1s -30411.0661  2s  -4646.4850  2p  -4176.8079  3s   -915.3834  3p   -761.0728
       3d   -525.7239  4s   -148.4018  4p   -100.6487
  17-  1s -30411.0955  2s  -4646.5160  2p  -4176.8389  3s   -915.4129  3p   -761.1023
       3d   -525.7537  4s   -148.4264  4p   -100.6727
  18-  1s -30411.0955  2s  -4646.5160  2p  -4176.8389  3s   -915.4129  3p   -761.1023
       3d   -525.7537  4s   -148.4264  4p   -100.6727
  19-  1s -30411.0661  2s  -4646.4850  2p  -4176.8079  3s   -915.3834  3p   -761.0728
       3d   -525.7239  4s   -148.4018  4p   -100.6487
  20-  1s -30411.0661  2s  -4646.4850  2p  -4176.8079  3s   -915.3834  3p   -761.0728
       3d   -525.7239  4s   -148.4018  4p   -100.6487
```

The ground state in LAK, on a 6×2×2 mesh, where the highest filled level is at 4.5373 and the lowest empty one at 6.2222 eV. Its core levels, by atom, are:

```
       N       E                     dE             d eps       ncg     rms          rms(c)
DAV:  13     0.199039903320E+03   -0.11148E-05   -0.31037E-06  2688   0.330E-02
   1 F= 0.19903990E+03 E0= 0.19903990E+03  d E =-.310450E-21

the core state eigenenergies are
   1-  1s  -2429.9192  2s   -212.3303  2p   -156.7129
   2-  1s  -2429.9192  2s   -212.3303  2p   -156.7129
   3-  1s  -2430.0932  2s   -212.4904  2p   -156.8740
   4-  1s  -2430.0932  2s   -212.4904  2p   -156.8740
   5-  1s  -2429.9439  2s   -212.3629  2p   -156.7451
   6-  1s  -2429.9439  2s   -212.3629  2p   -156.7451
   7-  1s  -2429.9192  2s   -212.3303  2p   -156.7129
   8-  1s  -2429.9192  2s   -212.3303  2p   -156.7129
   9-  1s  -2430.0932  2s   -212.4904  2p   -156.8740
  10-  1s  -2430.0932  2s   -212.4904  2p   -156.8740
  11-  1s  -2429.9439  2s   -212.3629  2p   -156.7451
  12-  1s  -2429.9439  2s   -212.3629  2p   -156.7451
  13-  1s -30433.7077  2s  -4658.9295  2p  -4190.3809  3s   -920.1401  3p   -765.9512
       3d   -531.1407  4s   -150.5366  4p   -102.6867
  14-  1s -30433.7077  2s  -4658.9295  2p  -4190.3809  3s   -920.1401  3p   -765.9512
       3d   -531.1407  4s   -150.5366  4p   -102.6867
  15-  1s -30433.6646  2s  -4658.8845  2p  -4190.3360  3s   -920.0970  3p   -765.9081
       3d   -531.0972  4s   -150.4977  4p   -102.6477
  16-  1s -30433.6646  2s  -4658.8845  2p  -4190.3360  3s   -920.0970  3p   -765.9081
       3d   -531.0972  4s   -150.4977  4p   -102.6477
  17-  1s -30433.7077  2s  -4658.9295  2p  -4190.3809  3s   -920.1401  3p   -765.9512
       3d   -531.1407  4s   -150.5366  4p   -102.6867
  18-  1s -30433.7077  2s  -4658.9295  2p  -4190.3809  3s   -920.1401  3p   -765.9512
       3d   -531.1407  4s   -150.5366  4p   -102.6867
  19-  1s -30433.6646  2s  -4658.8845  2p  -4190.3360  3s   -920.0970  3p   -765.9081
       3d   -531.0972  4s   -150.4977  4p   -102.6477
  20-  1s -30433.6646  2s  -4658.8845  2p  -4190.3360  3s   -920.0970  3p   -765.9081
       3d   -531.0972  4s   -150.4977  4p   -102.6477
```

A level's depth is the highest filled level less its own energy:

| Site | Shell | Depth in r²SCAN (eV) | Depth in LAK (eV) |
| --- | --- | --- | --- |
| S1 | 2p | 158.954 | 161.250 |
| S2 | 2p | 159.074 | 161.411 |
| S3 | 2p | 159.008 | 161.282 |
| Sb1 | 3d | 530.054 | 535.678 |
| Sb2 | 3d | 530.025 | 535.635 |

Its holes are made in a supercell of 60 atoms, in which a hole's images lie at least 11.5 Å away. The electron leaves the cell, whose charge a uniform background cancels.

The charge's images are screened by the electrons' permittivity, which r²SCAN gives, for independent particles and at zero frequency, as:

```
  frequency dependent      REAL DIELECTRIC FUNCTION (independent particle, no local field effects) density-density
     E(ev)        X           Y           Z          XY          YZ          ZX
  --------------------------------------------------------------------------------------------------------------
    0.000000    9.795671   13.848466   13.367984    0.000000    0.000000    0.000000
```

With it, Ewald's sum for a point charge in this supercell gives 0.146 eV, which the images have taken off the hole's energy and is added back.

A hole in S1's 2p shell, on a 2×2×2 mesh. The settings with the hole are below, and then the last cycles without it and with it.

```
ENCUT = 450
LREAL = Auto
NBANDS = 177
ISMEAR = 0
SIGMA = 0.03
METAGGA = R2SCAN
ICORELEVEL = 2
CLNT = 1
CLN = 2
CLL = 1
CLZ = 1
NELECT = 336.0

       N       E                     dE             d eps       ncg     rms          rms(c)
DAV:   6    -0.923178063496E+03   -0.46544E-04   -0.11944E-03  3736   0.685E-02    0.716E-02
DAV:   7    -0.923178079534E+03   -0.16038E-04   -0.11655E-04  1656   0.253E-02
   1 F= -.92317808E+03 E0= -.92317808E+03  d E =-.805347E-15
the core state eigenenergies are
   1-  1s  -2425.2946  2s   -209.3879  2p   -154.0009

       N       E                     dE             d eps       ncg     rms          rms(c)
DAV:  17    -0.988516565955E+03   -0.13399E-03   -0.11604E-03  2984   0.680E-02    0.154E-01
DAV:  18    -0.988516541576E+03    0.24379E-04   -0.60436E-05  1632   0.183E-02
   1 F= -.98851654E+03 E0= -.98851654E+03  d E =-.819691E-20
```

VASP's list of core levels for the supercell without the hole has it at -154.0009 eV. So the hole adds (-988.517) − (-923.178) + (-154.001) + 0.146 = -219.193 eV to the level's depth.

A hole in S3's 2p shell, on a 2×2×2 mesh. The settings with the hole are below, and then the last cycles without it and with it.

```
ENCUT = 450
LREAL = Auto
NBANDS = 177
ISMEAR = 0
SIGMA = 0.03
METAGGA = R2SCAN
ICORELEVEL = 2
CLNT = 1
CLN = 2
CLL = 1
CLZ = 1
NELECT = 336.0

       N       E                     dE             d eps       ncg     rms          rms(c)
DAV:   6    -0.923179452667E+03   -0.43779E-04   -0.12722E-03  3728   0.707E-02    0.715E-02
DAV:   7    -0.923179468825E+03   -0.16159E-04   -0.12101E-04  1704   0.261E-02
   1 F= -.92317947E+03 E0= -.92317947E+03  d E =-.371520E-15
the core state eigenenergies are
   1-  1s  -2425.3442  2s   -209.4415  2p   -154.0543

       N       E                     dE             d eps       ncg     rms          rms(c)
DAV:  21    -0.988475185019E+03   -0.13356E-04   -0.91597E-04  2832   0.595E-02    0.890E-02
DAV:  22    -0.988475165707E+03    0.19312E-04   -0.14839E-04  1992   0.241E-02
   1 F= -.98847517E+03 E0= -.98847517E+03  d E =-.525579E-19
```

VASP's list of core levels for the supercell without the hole has it at -154.0543 eV. So the hole adds (-988.475) − (-923.179) + (-154.054) + 0.146 = -219.204 eV to the level's depth.

A hole in Sb1's 3d shell, on a 2×2×2 mesh. The settings with the hole are below, and then the last cycles without it and with it.

```
ENCUT = 450
LREAL = Auto
NBANDS = 182
ISMEAR = 0
SIGMA = 0.03
NELECT = 346.0
METAGGA = R2SCAN
ICORELEVEL = 2
CLNT = 2
CLN = 3
CLL = 2
CLZ = 1

       N       E                     dE             d eps       ncg     rms          rms(c)
DAV:   6    -0.923211886846E+03   -0.13576E-03   -0.49154E-04  3500   0.696E-02    0.856E-02
DAV:   7    -0.923211892378E+03   -0.55325E-05   -0.20621E-04  2316   0.646E-02
   1 F= -.92321189E+03 E0= -.92321189E+03  d E =-.378145E-16
the core state eigenenergies are
  37-  1s -30410.4802  2s  -4645.9009  2p  -4176.2236  3s   -914.7985  3p   -760.4879
       3d   -525.1393  4s   -147.8132  4p   -100.0595

       N       E                     dE             d eps       ncg     rms          rms(c)
DAV:  12    -0.120563149612E+04   -0.28744E-03   -0.73576E-03  4516   0.206E-01    0.586E-01
DAV:  13    -0.120563144786E+04    0.48259E-04   -0.51122E-04  3262   0.553E-02
   1 F= -.12056314E+04 E0= -.12056314E+04  d E =-.546730E-21
```

VASP's list of core levels for the supercell without the hole has it at -525.1393 eV. So the hole adds (-1205.631) − (-923.212) + (-525.139) + 0.146 = -807.413 eV to the level's depth.

A hole in Sb2's 3d shell, on a 2×2×2 mesh. The settings with the hole are below, and then the last cycles without it and with it.

```
ENCUT = 450
LREAL = Auto
NBANDS = 182
ISMEAR = 0
SIGMA = 0.03
NELECT = 346.0
METAGGA = R2SCAN
ICORELEVEL = 2
CLNT = 2
CLN = 3
CLL = 2
CLZ = 1

       N       E                     dE             d eps       ncg     rms          rms(c)
DAV:   6    -0.923207844804E+03   -0.12813E-03   -0.45721E-04  3286   0.606E-02    0.960E-02
DAV:   7    -0.923207842419E+03    0.23843E-05   -0.23566E-04  2360   0.679E-02
   1 F= -.92320784E+03 E0= -.92320784E+03  d E =-.265714E-13
the core state eigenenergies are
  37-  1s -30410.4500  2s  -4645.8691  2p  -4176.1919  3s   -914.7685  3p   -760.4579
       3d   -525.1089  4s   -147.7883  4p   -100.0353

       N       E                     dE             d eps       ncg     rms          rms(c)
DAV:  19    -0.120565768635E+04   -0.35132E-03   -0.31005E-03  3620   0.114E-01    0.226E-01
DAV:  20    -0.120565771382E+04   -0.27473E-04   -0.70227E-05  1924   0.726E-02
   1 F= -.12056577E+04 E0= -.12056577E+04  d E =-.129670E-19
```

VASP's list of core levels for the supercell without the hole has it at -525.1089 eV. So the hole adds (-1205.658) − (-923.208) + (-525.109) + 0.146 = -807.413 eV to the level's depth.

| Site | Depth (eV) | Hole taken from | What it adds (eV) | Sum (eV) |
| --- | --- | --- | --- | --- |
| S1 | 158.954 | S1 | -219.193 | -60.239 |
| S2 | 159.074 | S3 | -219.204 | -60.130 |
| S3 | 159.008 | S3 | -219.204 | -60.195 |
| Sb1 | 530.054 | Sb1 | -807.413 | -277.358 |
| Sb2 | 530.025 | Sb2 | -807.413 | -277.388 |

### Shifts

The mean of O's sums in MgSb2O4, weighted by atoms, is -127.414 eV. So O1's line lies at -127.365 − (-127.414) = +0.05 eV from it. The column without the hole is the same difference of the depths alone, and the error bar is how much that changes in LAK.

| Element | Reference | Mean of its sums (eV) |
| --- | --- | --- |
| O | MgSb2O4 | -127.414 |
| Mg | MgSb2O4 | 8.025 |
| S | Sb2S3 | -60.188 |
| Sb | MgSb2O4 | -277.219 |

| Line | Phase | Site | Atoms | Reference | Shift (eV) | That shell's level, without the hole (eV) | Own hole |
| --- | --- | --- | --- | --- | --- | --- | --- |
| O 1s | S1 | O1 | 2 | MgSb2O4 | +0.05 ± 0.02 | -0.19 | no |
| O 1s | S1 | O2 | 2 | MgSb2O4 | -0.12 ± 0.04 | -0.14 | yes |
| O 1s | S1 | O3 | 2 | MgSb2O4 | +0.01 ± 0.02 | -0.22 | yes |
| O 1s | S1 | O4 | 2 | MgSb2O4 | +0.35 ± 0.01 | +0.15 | no |
| O 1s | S1 | O5 | 2 | MgSb2O4 | -0.21 ± 0.02 | -0.23 | no |
| O 1s | S1 | O6 | 2 | MgSb2O4 | +0.38 ± 0.01 | +0.18 | yes |
| O 1s | S1 | O7 | 2 | MgSb2O4 | -0.31 ± 0.03 | -0.45 | yes |
| O 1s | S1 | O8 | 2 | MgSb2O4 | +0.13 ± 0.04 | -0.10 | no |
| O 1s | S1 | O9 | 2 | MgSb2O4 | +0.25 ± 0.04 | +0.04 | no |
| O 1s | MgSb2O4 | O1 | 8 | MgSb2O4 | -0.44 ± 0.01 | -0.51 | yes |
| O 1s | MgSb2O4 | O2 | 8 | MgSb2O4 | +0.44 ± 0.01 | +0.51 | yes |
| O 1s | MgO | O1 | 1 | MgSb2O4 | -0.54 ± 0.06 | -1.63 | yes |
| Mg 2p | S1 | Mg1 | 1 | MgSb2O4 | +0.65 ± 0.05 | +0.63 | yes |
| Mg 2p | S1 | Mg2 | 2 | MgSb2O4 | +0.66 ± 0.03 | +0.73 | yes |
| Mg 2p | S1 | Mg3 | 2 | MgSb2O4 | +1.23 ± 0.05 | +1.21 | yes |
| Mg 2p | S1 | Mg4 | 2 | MgSb2O4 | +0.52 ± 0.03 | +0.58 | yes |
| Mg 2p | S1 | Mg5 | 2 | MgSb2O4 | +0.57 ± 0.04 | +0.61 | yes |
| Mg 2p | S1 | Mg6 | 1 | MgSb2O4 | +0.78 ± 0.01 | +0.92 | yes |
| Mg 2p | MgO | Mg1 | 1 | MgSb2O4 | -0.22 ± 0.02 | -0.54 | yes |
| S 2p | S1 | S1 | 2 | Sb2S3 | -0.46 ± 0.01 | -1.31 | yes |
| S 2p | S1 | S2 | 2 | Sb2S3 | -0.18 ± <0.01 | -0.79 | yes |
| S 2p | Sb2S3 | S1 | 4 | Sb2S3 | -0.05 ± 0.01 | -0.06 | yes |
| S 2p | Sb2S3 | S2 | 4 | Sb2S3 | +0.06 ± 0.04 | +0.06 | no |
| S 2p | Sb2S3 | S3 | 4 | Sb2S3 | -0.01 ± 0.03 | +0.00 | yes |
| Sb 3d | S1 | Sb1 | 2 | MgSb2O4 | +0.12 ± 0.04 | +0.07 | yes |
| Sb 3d | S1 | Sb2 | 2 | MgSb2O4 | -0.20 ± 0.05 | -0.02 | yes |
| Sb 3d | S1 | Sb3 | 2 | MgSb2O4 | -0.03 ± 0.04 | +0.36 | yes |
| Sb 3d | S1 | Sb4 | 2 | MgSb2O4 | +0.27 ± 0.04 | +0.22 | yes |
| Sb 3d | Sb2S3 | Sb1 | 4 | MgSb2O4 | -0.14 ± 0.03 | +0.89 | yes |
| Sb 3d | Sb2S3 | Sb2 | 4 | MgSb2O4 | -0.17 ± 0.02 | +0.86 | yes |

The spacing of two elements' lines needs no valence top, and no correction for images while both holes stay compact, so its change from a competing phase is the surer mark. Its error bar is how much the same change, taken from the depths alone, differs in LAK.

| Lines | Phase | Competing phase | Difference of the mean sums (eV) | The same in the competing phase (eV) | Change (eV) |
| --- | --- | --- | --- | --- | --- |
| Mg 2p − O 1s | S1 | MgSb2O4 | 136.118 | 135.439 | +0.68 ± 0.01 |
| Mg 2p − O 1s | S1 | MgO | 136.118 | 135.756 | +0.36 ± 0.05 |
| Sb 3d − O 1s | S1 | MgSb2O4 | -149.826 | -149.806 | -0.02 ± 0.02 |
| Sb 3d − Mg 2p | S1 | MgSb2O4 | -285.944 | -285.245 | -0.70 ± 0.01 |
| Sb 3d − S 2p | S1 | Sb2S3 | -216.672 | -217.185 | +0.51 ± 0.06 |

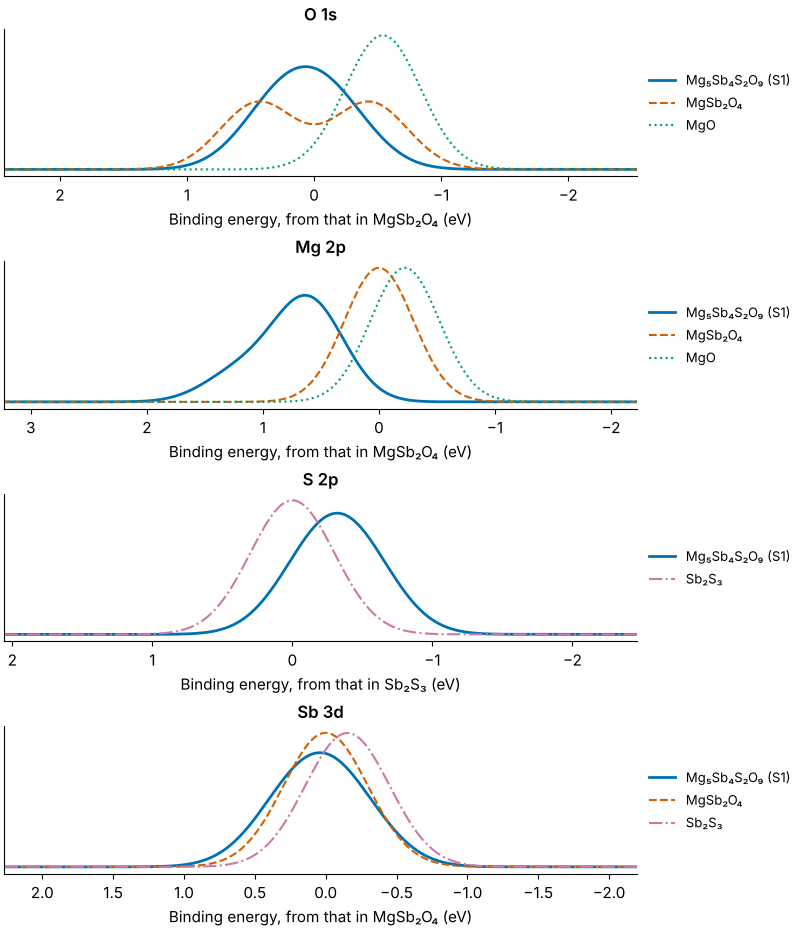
The core-level photoemission lines of Mg5Sb4S2O9 (S1) and of its competing phases, with a core hole, in r²SCAN. Each crystal's energies are counted from its own valence top, or Fermi level if it has no gap, so unless both are metals, an offset between two crystals' lines includes the difference between those zeros. Each panel's zero is the mean line of the phase that its axis names. Lines are drawn 0.7 eV wide, without spin–orbit partners or satellites.

Each is the whole time from the start to the converged result. Like runs can differ several times over from one machine to another.

```
```

Further known sources of error: a numerical error that none of the above covers.

## Valence photoemission of Mg5Sb4S2O9, polymorph S1

An X-ray ejects a valence electron from close to a nucleus, where its orbital is much as in the free atom. So the spectrum is the density of filled states, with each element's s, p, d and f parts weighted by that atomic shell's cross-section: I(E) = Σ (σ/s) × D(E), with s the share that is explained below. The weights fall at different rates as the photons harden, so two photon energies tell the orbitals apart.

The states are from r²SCAN, at a cutoff of 500 eV, on the structure that r²SCAN+rVV10 relaxed, and are repeated in LAK, a meta-GGA of another design, for an error bar. Their energies are Kohn–Sham levels, which put localised bands at too small a binding energy. Spin–orbit splitting, satellites, lifetimes and the angle of emission are left out. Spectra are broadened to 0.6 eV at half height.

A cross-section is for a whole electron, while D(E) counts only the part of each state that lies inside the atoms' spheres. So each cross-section is divided by the share of the free atom's orbital that lies inside the same sphere. That is rough where the share is small, as for a cation's empty outer shells.

Nothing bound by more than 34 eV is shown.

Ordering of polymorph S1: S1, P-1, 40 atoms, standing for orderings with 100% of the polymorph's weight at 300 K.

For reference, MgSb2O4, MgO and Sb2S3 are relaxed in the same way and put through the same calculation. They made up the lowest mixture of competing phases at 0 K in the learned potential of the structure search. DFT may favour another mixture, so a sample that split could hold other phases, with other spectra.

The cross-sections are calculated for free atoms in their ground configurations, in the Hartree–Fock–Slater model, without relativity. For each electron of a shell l they are σ = (4π²αω/3)[l R(l − 1)² + (l + 1) R(l + 1)²]/(2l + 1), with R the radial dipole integral to the continuum. Each orbital is given the cross-section of the element's outermost shell of that kind. Where the filled s or p shell beneath is in the valence too, states within 6 eV of that deep band's peak are given the deep shell's cross-section instead. A d or f part with no such shell in the valence is mostly the neighbours' tails, and gets no weight.

| Shell | Level in the free atom (eV) | Barns per electron at 1.5 keV | Barns per electron at 6 keV | Radius set for the sphere (Å) | Share inside it |
| --- | --- | --- | --- | --- | --- |
| O 2s | -29.2 | 934 | 18.3 | 0.85 | 0.85 |
| O 2p | -14.2 | 63.5 | 0.31 | 0.85 | 0.778 |
| Mg 3s | -6.9 | 190 | 5.1 | 1.41 | 0.42 |
| Mg 3p | -3.6 | 13.9 | 0.0991 | 1.41 | 0.15 |
| S 3s | -20.8 | 975 | 33.4 | 1.1 | 0.783 |
| S 3p | -10.3 | 255 | 2.46 | 1.1 | 0.62 |
| Sb 5s | -14.9 | 737 | 50.7 | 1.39 | 0.737 |
| Sb 5p | -7.3 | 516 | 23.3 | 1.39 | 0.503 |
| Sb 4d | -43.0 | 4230 | 58.2 | 1.39 | 0.998 |

### Mg5Sb4S2O9, polymorph S1

In r²SCAN, on a 4×4×3 mesh, the highest filled level is at 2.9614 eV. The settings and the last cycles are below, and then, as a sample of VASP's projections, those of the highest filled band at the first k-point. The atoms are 18 O, 10 Mg, 4 S, 8 Sb, in that order.

```
ENCUT = 500
ISMEAR = 0
SIGMA = 0.03
METAGGA = R2SCAN
LORBIT = 1
RWIGS = 0.85 1.41 1.1 1.39

       N       E                     dE             d eps       ncg     rms          rms(c)
DAV:   7    -0.466586798454E+03   -0.18872E-05   -0.12113E-03 13864   0.286E-01    0.390E-02
DAV:   8    -0.466586760527E+03    0.37927E-04   -0.70473E-05  7464   0.156E-01
   1 F= -.46658676E+03 E0= -.46658676E+03  d E =-.359096E-15

band   136 # energy    2.64877765 # occ.  2.00000000
ion      s     py     pz     px    dxy    dyz    dz2    dxz  x2-y2  fy3x2   fxyz   fyz2    fz3   fxz2   fzx2    fx3    tot
    1  0.000  0.006  0.002  0.001  0.000  0.000  0.000  0.000  0.000  0.000  0.000  0.000  0.000  0.000  0.000  0.000  0.009
    2  0.000  0.000  0.007  0.003  0.000  0.000  0.000  0.000  0.000  0.000  0.000  0.000  0.000  0.000  0.000  0.000  0.010
    3  0.000  0.002  0.002  0.004  0.000  0.000  0.000  0.000  0.000  0.000  0.000  0.000  0.000  0.000  0.000  0.000  0.008
    4  0.000  0.011  0.000  0.000  0.000  0.000  0.000  0.000  0.000  0.000  0.000  0.000  0.000  0.000  0.000  0.000  0.011
    5  0.000  0.007  0.001  0.000  0.000  0.000  0.000  0.000  0.000  0.000  0.000  0.000  0.000  0.000  0.000  0.000  0.008
    6  0.000  0.014  0.000  0.003  0.000  0.000  0.000  0.000  0.000  0.000  0.000  0.000  0.000  0.000  0.000  0.000  0.017
    7  0.000  0.001  0.020  0.011  0.000  0.000  0.000  0.000  0.000  0.000  0.000  0.000  0.000  0.000  0.000  0.000  0.032
    8  0.000  0.015  0.001  0.002  0.000  0.000  0.000  0.000  0.000  0.000  0.000  0.000  0.000  0.000  0.000  0.000  0.018
    9  0.000  0.000  0.000  0.007  0.000  0.000  0.000  0.000  0.000  0.000  0.000  0.000  0.000  0.000  0.000  0.000  0.008
   10  0.000  0.015  0.001  0.002  0.000  0.000  0.000  0.000  0.000  0.000  0.000  0.000  0.000  0.000  0.000  0.000  0.018
   11  0.000  0.000  0.000  0.007  0.000  0.000  0.000  0.000  0.000  0.000  0.000  0.000  0.000  0.000  0.000  0.000  0.008
   12  0.000  0.014  0.000  0.003  0.000  0.000  0.000  0.000  0.000  0.000  0.000  0.000  0.000  0.000  0.000  0.000  0.017
   13  0.000  0.001  0.020  0.011  0.000  0.000  0.000  0.000  0.000  0.000  0.000  0.000  0.000  0.000  0.000  0.000  0.032
   14  0.000  0.006  0.002  0.001  0.000  0.000  0.000  0.000  0.000  0.000  0.000  0.000  0.000  0.000  0.000  0.000  0.009
   15  0.000  0.011  0.000  0.000  0.000  0.000  0.000  0.000  0.000  0.000  0.000  0.000  0.000  0.000  0.000  0.000  0.011
   16  0.000  0.007  0.001  0.000  0.000  0.000  0.000  0.000  0.000  0.000  0.000  0.000  0.000  0.000  0.000  0.000  0.008
   17  0.000  0.000  0.007  0.003  0.000  0.000  0.000  0.000  0.000  0.000  0.000  0.000  0.000  0.000  0.000  0.000  0.010
   18  0.000  0.002  0.002  0.004  0.000  0.000  0.000  0.000  0.000  0.000  0.000  0.000  0.000  0.000  0.000  0.000  0.008
   19  0.000  0.000  0.000  0.000  0.000  0.000  0.000  0.000  0.000  0.000  0.000  0.000  0.000  0.000  0.000  0.000  0.001
   20  0.000  0.000  0.000  0.000  0.000  0.000  0.000  0.001  0.000  0.000  0.000  0.000  0.000  0.000  0.000  0.000  0.003
   21  0.000  0.000  0.000  0.000  0.000  0.000  0.000  0.000  0.000  0.000  0.000  0.000  0.000  0.000  0.000  0.000  0.001
   22  0.000  0.000  0.000  0.000  0.000  0.000  0.000  0.000  0.000  0.000  0.000  0.000  0.000  0.000  0.000  0.000  0.002
   23  0.001  0.000  0.001  0.001  0.001  0.001  0.000  0.002  0.000  0.000  0.000  0.000  0.000  0.000  0.000  0.000  0.007
   24  0.000  0.001  0.000  0.000  0.000  0.000  0.000  0.000  0.000  0.000  0.000  0.000  0.000  0.000  0.000  0.000  0.003
   25  0.000  0.000  0.000  0.000  0.000  0.000  0.000  0.000  0.000  0.000  0.000  0.000  0.000  0.000  0.000  0.000  0.002
   26  0.001  0.000  0.001  0.001  0.001  0.001  0.000  0.002  0.000  0.000  0.000  0.000  0.000  0.000  0.000  0.000  0.007
   27  0.000  0.000  0.000  0.000  0.000  0.000  0.000  0.001  0.000  0.000  0.000  0.000  0.000  0.000  0.000  0.000  0.003
   28  0.000  0.000  0.000  0.000  0.000  0.000  0.000  0.000  0.000  0.000  0.000  0.000  0.000  0.000  0.000  0.000  0.001
   29  0.000  0.014  0.003  0.001  0.000  0.000  0.000  0.000  0.000  0.000  0.000  0.000  0.000  0.000  0.000  0.000  0.019
   30  0.000  0.014  0.000  0.057  0.000  0.000  0.000  0.000  0.000  0.000  0.000  0.000  0.000  0.000  0.000  0.000  0.072
   31  0.000  0.014  0.003  0.001  0.000  0.000  0.000  0.000  0.000  0.000  0.000  0.000  0.000  0.000  0.000  0.000  0.019
   32  0.000  0.014  0.000  0.057  0.000  0.000  0.000  0.000  0.000  0.000  0.000  0.000  0.000  0.000  0.000  0.000  0.072
   33  0.003  0.003  0.000  0.000  0.000  0.000  0.000  0.000  0.000  0.000  0.000  0.000  0.000  0.000  0.000  0.000  0.008
   34  0.023  0.000  0.014  0.012  0.001  0.000  0.000  0.000  0.000  0.000  0.001  0.000  0.000  0.000  0.000  0.000  0.052
   35  0.013  0.006  0.016  0.009  0.000  0.001  0.000  0.000  0.000  0.000  0.001  0.000  0.000  0.000  0.000  0.000  0.046
   36  0.005  0.007  0.000  0.000  0.000  0.000  0.000  0.000  0.000  0.000  0.000  0.000  0.000  0.000  0.000  0.000  0.014
   37  0.023  0.000  0.014  0.012  0.001  0.000  0.000  0.000  0.000  0.000  0.001  0.000  0.000  0.000  0.000  0.000  0.052
   38  0.003  0.003  0.000  0.000  0.000  0.000  0.000  0.000  0.000  0.000  0.000  0.000  0.000  0.000  0.000  0.000  0.008
   39  0.005  0.007  0.000  0.000  0.000  0.000  0.000  0.000  0.000  0.000  0.000  0.000  0.000  0.000  0.000  0.000  0.014
   40  0.013  0.006  0.016  0.009  0.000  0.001  0.000  0.000  0.000  0.000  0.001  0.000  0.000  0.000  0.000  0.000  0.046
tot    0.092  0.205  0.135  0.224  0.004  0.005  0.001  0.008  0.003  0.001  0.004  0.001  0.001  0.002  0.002  0.002  0.690
```

In LAK, on a 4×4×3 mesh, the highest filled level is at 3.1196 eV. The settings and the last cycles are below, and then, as a sample of VASP's projections, those of the highest filled band at the first k-point. The atoms are 18 O, 10 Mg, 4 S, 8 Sb, in that order.

```
ENCUT = 500
ISMEAR = 0
SIGMA = 0.03
METAGGA = LAK
LORBIT = 1
RWIGS = 0.85 1.41 1.1 1.39

       N       E                     dE             d eps       ncg     rms          rms(c)
DAV:   8     0.473592358965E+02   -0.25450E-03   -0.46695E-04 10768   0.172E-01    0.183E-02
DAV:   9     0.473592022440E+02   -0.33653E-04   -0.82560E-05  6976   0.157E-01
   1 F= 0.47359202E+02 E0= 0.47359202E+02  d E =-.398673E-17

band   136 # energy    2.82296372 # occ.  2.00000000
ion      s     py     pz     px    dxy    dyz    dz2    dxz  x2-y2  fy3x2   fxyz   fyz2    fz3   fxz2   fzx2    fx3    tot
    1  0.000  0.005  0.002  0.001  0.000  0.000  0.000  0.000  0.000  0.000  0.000  0.000  0.000  0.000  0.000  0.000  0.009
    2  0.000  0.000  0.007  0.004  0.000  0.000  0.000  0.000  0.000  0.000  0.000  0.000  0.000  0.000  0.000  0.000  0.012
    3  0.000  0.001  0.002  0.004  0.000  0.000  0.000  0.000  0.000  0.000  0.000  0.000  0.000  0.000  0.000  0.000  0.008
    4  0.000  0.011  0.000  0.000  0.000  0.000  0.000  0.000  0.000  0.000  0.000  0.000  0.000  0.000  0.000  0.000  0.011
    5  0.000  0.006  0.001  0.000  0.000  0.000  0.000  0.000  0.000  0.000  0.000  0.000  0.000  0.000  0.000  0.000  0.007
    6  0.000  0.013  0.001  0.003  0.000  0.000  0.000  0.000  0.000  0.000  0.000  0.000  0.000  0.000  0.000  0.000  0.016
    7  0.000  0.001  0.020  0.009  0.000  0.000  0.000  0.000  0.000  0.000  0.000  0.000  0.000  0.000  0.000  0.000  0.031
    8  0.000  0.013  0.001  0.002  0.000  0.000  0.000  0.000  0.000  0.000  0.000  0.000  0.000  0.000  0.000  0.000  0.016
    9  0.000  0.001  0.000  0.007  0.000  0.000  0.000  0.000  0.000  0.000  0.000  0.000  0.000  0.000  0.000  0.000  0.008
   10  0.000  0.013  0.001  0.002  0.000  0.000  0.000  0.000  0.000  0.000  0.000  0.000  0.000  0.000  0.000  0.000  0.016
   11  0.000  0.001  0.000  0.007  0.000  0.000  0.000  0.000  0.000  0.000  0.000  0.000  0.000  0.000  0.000  0.000  0.008
   12  0.000  0.013  0.001  0.003  0.000  0.000  0.000  0.000  0.000  0.000  0.000  0.000  0.000  0.000  0.000  0.000  0.016
   13  0.000  0.001  0.020  0.009  0.000  0.000  0.000  0.000  0.000  0.000  0.000  0.000  0.000  0.000  0.000  0.000  0.031
   14  0.000  0.005  0.002  0.001  0.000  0.000  0.000  0.000  0.000  0.000  0.000  0.000  0.000  0.000  0.000  0.000  0.009
   15  0.000  0.011  0.000  0.000  0.000  0.000  0.000  0.000  0.000  0.000  0.000  0.000  0.000  0.000  0.000  0.000  0.011
   16  0.000  0.006  0.001  0.000  0.000  0.000  0.000  0.000  0.000  0.000  0.000  0.000  0.000  0.000  0.000  0.000  0.007
   17  0.000  0.000  0.007  0.004  0.000  0.000  0.000  0.000  0.000  0.000  0.000  0.000  0.000  0.000  0.000  0.000  0.012
   18  0.000  0.001  0.002  0.004  0.000  0.000  0.000  0.000  0.000  0.000  0.000  0.000  0.000  0.000  0.000  0.000  0.008
   19  0.000  0.000  0.000  0.000  0.000  0.000  0.000  0.000  0.000  0.000  0.000  0.000  0.000  0.000  0.000  0.000  0.001
   20  0.000  0.000  0.000  0.000  0.000  0.000  0.000  0.001  0.000  0.000  0.000  0.000  0.000  0.000  0.000  0.000  0.003
   21  0.000  0.000  0.000  0.000  0.000  0.000  0.000  0.000  0.000  0.000  0.000  0.000  0.000  0.000  0.000  0.000  0.001
   22  0.000  0.000  0.000  0.000  0.000  0.000  0.000  0.000  0.000  0.000  0.000  0.000  0.000  0.000  0.000  0.000  0.002
   23  0.001  0.000  0.001  0.001  0.001  0.001  0.000  0.002  0.000  0.000  0.000  0.000  0.000  0.000  0.000  0.000  0.007
   24  0.000  0.001  0.001  0.001  0.000  0.000  0.000  0.000  0.000  0.000  0.000  0.000  0.000  0.000  0.000  0.000  0.003
   25  0.000  0.000  0.000  0.000  0.000  0.000  0.000  0.000  0.000  0.000  0.000  0.000  0.000  0.000  0.000  0.000  0.002
   26  0.001  0.000  0.001  0.001  0.001  0.001  0.000  0.002  0.000  0.000  0.000  0.000  0.000  0.000  0.000  0.000  0.007
   27  0.000  0.000  0.000  0.000  0.000  0.000  0.000  0.001  0.000  0.000  0.000  0.000  0.000  0.000  0.000  0.000  0.003
   28  0.000  0.000  0.000  0.000  0.000  0.000  0.000  0.000  0.000  0.000  0.000  0.000  0.000  0.000  0.000  0.000  0.001
   29  0.000  0.014  0.003  0.000  0.000  0.000  0.000  0.000  0.000  0.000  0.000  0.000  0.000  0.000  0.000  0.000  0.017
   30  0.000  0.016  0.000  0.052  0.000  0.000  0.000  0.000  0.000  0.000  0.000  0.000  0.000  0.000  0.000  0.000  0.068
   31  0.000  0.014  0.003  0.000  0.000  0.000  0.000  0.000  0.000  0.000  0.000  0.000  0.000  0.000  0.000  0.000  0.017
   32  0.000  0.016  0.000  0.052  0.000  0.000  0.000  0.000  0.000  0.000  0.000  0.000  0.000  0.000  0.000  0.000  0.068
   33  0.002  0.003  0.000  0.000  0.000  0.000  0.000  0.000  0.000  0.000  0.000  0.000  0.000  0.000  0.000  0.000  0.006
   34  0.027  0.000  0.016  0.013  0.001  0.000  0.000  0.000  0.000  0.000  0.001  0.000  0.000  0.000  0.000  0.000  0.060
   35  0.013  0.006  0.016  0.010  0.000  0.001  0.000  0.000  0.000  0.000  0.001  0.000  0.000  0.000  0.000  0.000  0.047
   36  0.005  0.007  0.000  0.000  0.000  0.000  0.000  0.000  0.000  0.000  0.000  0.000  0.000  0.000  0.000  0.000  0.014
   37  0.027  0.000  0.016  0.013  0.001  0.000  0.000  0.000  0.000  0.000  0.001  0.000  0.000  0.000  0.000  0.000  0.060
   38  0.002  0.003  0.000  0.000  0.000  0.000  0.000  0.000  0.000  0.000  0.000  0.000  0.000  0.000  0.000  0.000  0.006
   39  0.005  0.007  0.000  0.000  0.000  0.000  0.000  0.000  0.000  0.000  0.000  0.000  0.000  0.000  0.000  0.000  0.014
   40  0.013  0.006  0.016  0.010  0.000  0.001  0.000  0.000  0.000  0.000  0.001  0.000  0.000  0.000  0.000  0.000  0.047
tot    0.100  0.200  0.142  0.214  0.003  0.005  0.001  0.008  0.002  0.001  0.004  0.001  0.001  0.002  0.002  0.002  0.689
```

The filled states of r²SCAN, per eV and atom, summed from VASP's projections with a Gaussian of standard deviation 0.15 eV, and the two spectra in barns per eV and atom, are below. Rows with next to no filled states are left out.

| Binding energy (eV) | O s | O p | Mg s | Mg p | Mg d | Mg f | S s | S p | Sb s | Sb p | Sb d | Sb f | At 1.5 keV | At 6 keV |
| --- | --- | --- | --- | --- | --- | --- | --- | --- | --- | --- | --- | --- | --- | --- |
| -0.2 | 0.000 | 0.003 | 0.000 | 0.000 | 0.000 | 0.000 | 0.000 | 0.004 | 0.002 | 0.002 | 0.000 | 0.000 | 15.3 | 0.551 |
| 0.0 | 0.000 | 0.018 | 0.000 | 0.001 | 0.001 | 0.000 | 0.000 | 0.024 | 0.009 | 0.009 | 0.001 | 0.001 | 39.5 | 1.38 |
| 0.2 | 0.001 | 0.042 | 0.001 | 0.003 | 0.003 | 0.001 | 0.000 | 0.056 | 0.020 | 0.021 | 0.002 | 0.002 | 70.8 | 2.32 |
| 0.4 | 0.001 | 0.062 | 0.001 | 0.004 | 0.004 | 0.002 | 0.000 | 0.099 | 0.022 | 0.023 | 0.003 | 0.002 | 96.5 | 2.86 |
| 0.6 | 0.001 | 0.077 | 0.001 | 0.004 | 0.005 | 0.002 | 0.000 | 0.138 | 0.017 | 0.020 | 0.003 | 0.003 | 109 | 2.91 |
| 0.8 | 0.001 | 0.101 | 0.001 | 0.005 | 0.005 | 0.003 | 0.000 | 0.126 | 0.014 | 0.021 | 0.003 | 0.003 | 111 | 2.83 |
| 1.0 | 0.001 | 0.144 | 0.001 | 0.005 | 0.007 | 0.004 | 0.000 | 0.093 | 0.014 | 0.026 | 0.004 | 0.003 | 111 | 2.84 |
| 1.2 | 0.001 | 0.215 | 0.001 | 0.007 | 0.009 | 0.005 | 0.000 | 0.073 | 0.014 | 0.027 | 0.004 | 0.004 | 115 | 2.92 |
| 1.4 | 0.001 | 0.330 | 0.002 | 0.010 | 0.014 | 0.007 | 0.001 | 0.060 | 0.013 | 0.029 | 0.006 | 0.006 | 124 | 3.01 |
| 1.6 | 0.001 | 0.451 | 0.003 | 0.017 | 0.022 | 0.008 | 0.001 | 0.055 | 0.011 | 0.031 | 0.007 | 0.008 | 134 | 3.04 |
| 1.8 | 0.001 | 0.531 | 0.005 | 0.025 | 0.028 | 0.009 | 0.001 | 0.052 | 0.009 | 0.029 | 0.008 | 0.009 | 139 | 2.93 |
| 2.0 | 0.001 | 0.544 | 0.005 | 0.030 | 0.030 | 0.009 | 0.001 | 0.042 | 0.007 | 0.025 | 0.008 | 0.008 | 137 | 2.74 |
| 2.2 | 0.002 | 0.511 | 0.006 | 0.034 | 0.026 | 0.009 | 0.001 | 0.033 | 0.007 | 0.023 | 0.008 | 0.008 | 128 | 2.56 |
| 2.4 | 0.002 | 0.410 | 0.007 | 0.030 | 0.019 | 0.008 | 0.001 | 0.028 | 0.007 | 0.023 | 0.008 | 0.006 | 118 | 2.46 |
| 2.6 | 0.002 | 0.302 | 0.008 | 0.023 | 0.014 | 0.005 | 0.001 | 0.022 | 0.007 | 0.023 | 0.007 | 0.005 | 112 | 2.51 |
| 2.8 | 0.003 | 0.290 | 0.010 | 0.023 | 0.013 | 0.005 | 0.001 | 0.021 | 0.007 | 0.028 | 0.008 | 0.004 | 116 | 2.79 |
| 3.0 | 0.003 | 0.306 | 0.014 | 0.024 | 0.013 | 0.005 | 0.002 | 0.025 | 0.008 | 0.036 | 0.008 | 0.004 | 126 | 3.19 |
| 3.2 | 0.004 | 0.298 | 0.017 | 0.022 | 0.012 | 0.005 | 0.002 | 0.025 | 0.009 | 0.041 | 0.008 | 0.004 | 135 | 3.58 |
| 3.4 | 0.005 | 0.293 | 0.017 | 0.021 | 0.013 | 0.005 | 0.003 | 0.022 | 0.009 | 0.048 | 0.008 | 0.003 | 142 | 3.9 |
| 3.6 | 0.005 | 0.290 | 0.017 | 0.021 | 0.013 | 0.005 | 0.003 | 0.020 | 0.009 | 0.055 | 0.008 | 0.003 | 146 | 4.15 |
| 3.8 | 0.005 | 0.268 | 0.016 | 0.020 | 0.012 | 0.004 | 0.003 | 0.020 | 0.008 | 0.057 | 0.007 | 0.002 | 150 | 4.33 |
| 4.0 | 0.005 | 0.286 | 0.017 | 0.023 | 0.013 | 0.004 | 0.003 | 0.022 | 0.007 | 0.066 | 0.008 | 0.002 | 153 | 4.43 |
| 4.2 | 0.005 | 0.275 | 0.019 | 0.024 | 0.013 | 0.003 | 0.002 | 0.023 | 0.006 | 0.065 | 0.008 | 0.002 | 151 | 4.34 |
| 4.4 | 0.004 | 0.231 | 0.019 | 0.023 | 0.010 | 0.002 | 0.002 | 0.022 | 0.005 | 0.055 | 0.007 | 0.001 | 146 | 4.19 |
| 4.6 | 0.004 | 0.248 | 0.023 | 0.026 | 0.009 | 0.002 | 0.002 | 0.023 | 0.005 | 0.061 | 0.007 | 0.002 | 147 | 4.24 |
| 4.8 | 0.003 | 0.259 | 0.029 | 0.026 | 0.009 | 0.002 | 0.002 | 0.020 | 0.005 | 0.066 | 0.008 | 0.002 | 150 | 4.37 |
| 5.0 | 0.003 | 0.248 | 0.031 | 0.024 | 0.008 | 0.002 | 0.001 | 0.016 | 0.005 | 0.066 | 0.008 | 0.001 | 142 | 4.16 |
| 5.2 | 0.002 | 0.213 | 0.031 | 0.019 | 0.007 | 0.002 | 0.001 | 0.011 | 0.004 | 0.057 | 0.007 | 0.001 | 112 | 3.29 |
| 5.4 | 0.001 | 0.094 | 0.016 | 0.007 | 0.003 | 0.001 | 0.000 | 0.004 | 0.001 | 0.024 | 0.003 | 0.000 | 65.3 | 1.92 |
| 5.6 | 0.000 | 0.013 | 0.002 | 0.001 | 0.000 | 0.000 | 0.000 | 0.000 | 0.000 | 0.003 | 0.000 | 0.000 | 25.2 | 0.739 |
| 5.8 | 0.000 | 0.000 | 0.000 | 0.000 | 0.000 | 0.000 | 0.000 | 0.000 | 0.000 | 0.000 | 0.000 | 0.000 | 5.98 | 0.175 |
| 7.2 | 0.000 | 0.000 | 0.000 | 0.000 | 0.000 | 0.000 | 0.000 | 0.000 | 0.001 | 0.000 | 0.000 | 0.000 | 14.8 | 0.812 |
| 7.4 | 0.002 | 0.008 | 0.001 | 0.000 | 0.000 | 0.000 | 0.004 | 0.001 | 0.019 | 0.000 | 0.000 | 0.000 | 46.9 | 2.59 |
| 7.6 | 0.008 | 0.033 | 0.003 | 0.002 | 0.002 | 0.001 | 0.016 | 0.004 | 0.076 | 0.002 | 0.000 | 0.000 | 91.4 | 5.07 |
| 7.8 | 0.010 | 0.038 | 0.003 | 0.002 | 0.002 | 0.001 | 0.016 | 0.005 | 0.089 | 0.002 | 0.000 | 0.000 | 128 | 7.18 |
| 8.0 | 0.015 | 0.048 | 0.003 | 0.004 | 0.003 | 0.001 | 0.007 | 0.003 | 0.107 | 0.001 | 0.000 | 0.000 | 162 | 9.31 |
| 8.2 | 0.024 | 0.078 | 0.004 | 0.007 | 0.005 | 0.002 | 0.007 | 0.005 | 0.176 | 0.002 | 0.000 | 0.000 | 199 | 11.5 |
| 8.4 | 0.023 | 0.078 | 0.006 | 0.007 | 0.005 | 0.002 | 0.010 | 0.008 | 0.190 | 0.002 | 0.000 | 0.000 | 203 | 11.9 |
| 8.6 | 0.015 | 0.053 | 0.005 | 0.005 | 0.003 | 0.001 | 0.008 | 0.007 | 0.137 | 0.001 | 0.000 | 0.000 | 153 | 8.99 |
| 8.8 | 0.004 | 0.016 | 0.002 | 0.001 | 0.001 | 0.000 | 0.003 | 0.002 | 0.041 | 0.000 | 0.000 | 0.000 | 79.3 | 4.66 |
| 9.0 | 0.000 | 0.001 | 0.000 | 0.000 | 0.000 | 0.000 | 0.000 | 0.000 | 0.004 | 0.000 | 0.000 | 0.000 | 26.3 | 1.54 |
| 11.6 | 0.000 | 0.000 | 0.000 | 0.000 | 0.000 | 0.000 | 0.007 | 0.000 | 0.000 | 0.000 | 0.000 | 0.000 | 43.2 | 1.5 |
| 11.8 | 0.001 | 0.000 | 0.000 | 0.001 | 0.000 | 0.000 | 0.078 | 0.001 | 0.003 | 0.003 | 0.001 | 0.000 | 102 | 3.51 |
| 12.0 | 0.001 | 0.001 | 0.001 | 0.001 | 0.001 | 0.000 | 0.154 | 0.001 | 0.006 | 0.007 | 0.002 | 0.000 | 131 | 4.52 |
| 12.2 | 0.000 | 0.000 | 0.000 | 0.000 | 0.000 | 0.000 | 0.054 | 0.000 | 0.002 | 0.002 | 0.001 | 0.000 | 100 | 3.5 |
| 12.4 | 0.000 | 0.000 | 0.000 | 0.000 | 0.000 | 0.000 | 0.014 | 0.000 | 0.002 | 0.001 | 0.000 | 0.000 | 75.3 | 2.75 |
| 12.6 | 0.002 | 0.001 | 0.000 | 0.000 | 0.000 | 0.000 | 0.066 | 0.001 | 0.014 | 0.002 | 0.001 | 0.000 | 96.8 | 3.66 |
| 12.8 | 0.003 | 0.001 | 0.000 | 0.001 | 0.000 | 0.000 | 0.105 | 0.002 | 0.022 | 0.004 | 0.001 | 0.000 | 115 | 4.35 |
| 13.0 | 0.002 | 0.001 | 0.000 | 0.000 | 0.000 | 0.000 | 0.059 | 0.001 | 0.012 | 0.002 | 0.001 | 0.000 | 85.6 | 3.25 |
| 13.2 | 0.000 | 0.000 | 0.000 | 0.000 | 0.000 | 0.000 | 0.008 | 0.000 | 0.002 | 0.000 | 0.000 | 0.000 | 38 | 1.44 |
| 17.6 | 0.021 | 0.000 | 0.000 | 0.001 | 0.001 | 0.000 | 0.000 | 0.000 | 0.000 | 0.001 | 0.001 | 0.000 | 134 | 2.64 |
| 17.8 | 0.237 | 0.001 | 0.002 | 0.006 | 0.007 | 0.002 | 0.000 | 0.000 | 0.000 | 0.008 | 0.008 | 0.002 | 360 | 7.06 |
| 18.0 | 0.609 | 0.001 | 0.005 | 0.016 | 0.016 | 0.005 | 0.000 | 0.000 | 0.001 | 0.020 | 0.021 | 0.004 | 581 | 11.4 |
| 18.2 | 0.574 | 0.001 | 0.008 | 0.016 | 0.013 | 0.005 | 0.000 | 0.000 | 0.002 | 0.018 | 0.019 | 0.004 | 598 | 11.8 |
| 18.4 | 0.309 | 0.001 | 0.005 | 0.010 | 0.006 | 0.003 | 0.000 | 0.000 | 0.002 | 0.009 | 0.010 | 0.002 | 428 | 8.55 |
| 18.6 | 0.107 | 0.000 | 0.001 | 0.004 | 0.002 | 0.001 | 0.000 | 0.000 | 0.004 | 0.003 | 0.002 | 0.001 | 278 | 5.79 |
| 18.8 | 0.188 | 0.001 | 0.002 | 0.007 | 0.004 | 0.002 | 0.000 | 0.000 | 0.013 | 0.006 | 0.003 | 0.001 | 263 | 5.81 |
| 19.0 | 0.295 | 0.002 | 0.005 | 0.011 | 0.006 | 0.003 | 0.000 | 0.000 | 0.019 | 0.009 | 0.005 | 0.002 | 305 | 6.91 |
| 19.2 | 0.231 | 0.002 | 0.004 | 0.008 | 0.004 | 0.002 | 0.000 | 0.000 | 0.019 | 0.008 | 0.003 | 0.001 | 312 | 7.24 |
| 19.4 | 0.245 | 0.003 | 0.007 | 0.008 | 0.003 | 0.002 | 0.000 | 0.000 | 0.026 | 0.008 | 0.001 | 0.001 | 285 | 6.8 |
| 19.6 | 0.205 | 0.003 | 0.010 | 0.005 | 0.002 | 0.001 | 0.000 | 0.000 | 0.022 | 0.007 | 0.000 | 0.001 | 223 | 5.4 |
| 19.8 | 0.085 | 0.001 | 0.005 | 0.001 | 0.001 | 0.000 | 0.000 | 0.000 | 0.009 | 0.003 | 0.000 | 0.000 | 129 | 3.13 |
| 20.0 | 0.012 | 0.000 | 0.001 | 0.000 | 0.000 | 0.000 | 0.000 | 0.000 | 0.001 | 0.000 | 0.000 | 0.000 | 49.2 | 1.2 |
| 28.6 | 0.000 | 0.000 | 0.000 | 0.000 | 0.000 | 0.000 | 0.000 | 0.000 | 0.000 | 0.000 | 0.022 | 0.000 | 837 | 11.5 |
| 28.8 | 0.000 | 0.000 | 0.000 | 0.000 | 0.000 | 0.000 | 0.000 | 0.000 | 0.000 | 0.000 | 0.337 | 0.000 | 2970 | 40.9 |
| 29.0 | 0.002 | 0.001 | 0.000 | 0.000 | 0.000 | 0.000 | 0.000 | 0.000 | 0.000 | 0.000 | 1.531 | 0.000 | 6770 | 93.3 |
| 29.2 | 0.006 | 0.003 | 0.000 | 0.000 | 0.000 | 0.000 | 0.000 | 0.000 | 0.000 | 0.000 | 2.994 | 0.000 | 10300 | 141 |
| 29.4 | 0.009 | 0.004 | 0.000 | 0.000 | 0.000 | 0.000 | 0.000 | 0.000 | 0.000 | 0.000 | 3.220 | 0.000 | 10400 | 143 |
| 29.6 | 0.005 | 0.002 | 0.000 | 0.000 | 0.000 | 0.000 | 0.000 | 0.000 | 0.000 | 0.000 | 1.530 | 0.000 | 6820 | 94 |
| 29.8 | 0.001 | 0.000 | 0.000 | 0.000 | 0.000 | 0.000 | 0.000 | 0.000 | 0.000 | 0.000 | 0.210 | 0.000 | 2790 | 38.5 |
| 30.0 | 0.000 | 0.000 | 0.000 | 0.000 | 0.000 | 0.000 | 0.000 | 0.000 | 0.000 | 0.000 | 0.006 | 0.000 | 686 | 9.46 |

The peaks at 1.5 keV are below. A peak's place in LAK is the energy that has the same share of the electrons above it.

| Phase | Binding energy (eV) | In LAK (eV) | Height (b/eV per atom) | Made of |
| --- | --- | --- | --- | --- |
| S1 | 1.8 ± <0.1 | 1.8 | 139 | O p 29%, Sb d 24%, Sb p 21%, S p 15% |
| S1 | 4.0 ± <0.1 | 4.0 | 153 | Sb p 41%, Sb d 21%, O p 15% |
| S1 | 8.3 ± 0.1 | 8.2 | 207 | Sb s 78%, O s 11% |
| S1 | 12.0 ± 0.3 | 12.3 | 131 | S s 89% |
| S1 | 12.8 ± 0.2 | 13.0 | 115 | S s 79%, Sb s 13% |
| S1 | 18.1 ± 0.5 | 18.6 | 621 | O s 86%, Sb d 11% |
| S1 | 19.1 ± 0.5 | 19.6 | 314 | O s 86% |
| S1 | 29.3 ± 0.3 | 29.6 | 10900 | Sb d 100% |

### MgSb2O4, a competing phase

In r²SCAN, on a 5×3×3 mesh, the highest filled level is at 3.3719 eV. The settings and the last cycles are below, and then, as a sample of VASP's projections, those of the highest filled band at the first k-point. The atoms are 16 O, 4 Mg, 8 Sb, in that order.

```
ENCUT = 500
ISMEAR = 0
SIGMA = 0.03
METAGGA = R2SCAN
LORBIT = 1
RWIGS = 0.85 1.41 1.39

       N       E                     dE             d eps       ncg     rms          rms(c)
DAV:   6    -0.372323222733E+03   -0.22943E-03   -0.22635E-03  4128   0.976E-01    0.781E-02
DAV:   7    -0.372323221064E+03    0.16690E-05   -0.25168E-04  2824   0.230E-01
   1 F= -.37232322E+03 E0= -.37232322E+03  d E =-.102050E-29

band   112 # energy    3.37194027 # occ.  2.00000000
ion      s     py     pz     px    dxy    dyz    dz2    dxz  x2-y2  fy3x2   fxyz   fyz2    fz3   fxz2   fzx2    fx3    tot
    1  0.000  0.035  0.000  0.012  0.000  0.000  0.000  0.000  0.000  0.000  0.000  0.000  0.000  0.000  0.000  0.000  0.047
    2  0.000  0.019  0.000  0.008  0.000  0.000  0.000  0.000  0.000  0.000  0.000  0.000  0.000  0.000  0.000  0.000  0.027
    3  0.000  0.019  0.000  0.008  0.000  0.000  0.000  0.000  0.000  0.000  0.000  0.000  0.000  0.000  0.000  0.000  0.027
    4  0.000  0.002  0.000  0.006  0.000  0.000  0.000  0.000  0.000  0.000  0.000  0.000  0.000  0.000  0.000  0.000  0.008
    5  0.000  0.002  0.000  0.006  0.000  0.000  0.000  0.000  0.000  0.000  0.000  0.000  0.000  0.000  0.000  0.000  0.008
    6  0.000  0.035  0.000  0.012  0.000  0.000  0.000  0.000  0.000  0.000  0.000  0.000  0.000  0.000  0.000  0.000  0.047
    7  0.000  0.025  0.000  0.042  0.000  0.000  0.000  0.000  0.000  0.000  0.000  0.000  0.000  0.000  0.000  0.000  0.066
    8  0.000  0.025  0.000  0.042  0.000  0.000  0.000  0.000  0.000  0.000  0.000  0.000  0.000  0.000  0.000  0.000  0.066
    9  0.000  0.010  0.000  0.003  0.000  0.000  0.000  0.000  0.000  0.000  0.000  0.000  0.000  0.000  0.000  0.000  0.013
   10  0.000  0.015  0.003  0.008  0.000  0.000  0.000  0.000  0.000  0.000  0.000  0.000  0.000  0.000  0.000  0.000  0.026
   11  0.000  0.015  0.003  0.008  0.000  0.000  0.000  0.000  0.000  0.000  0.000  0.000  0.000  0.000  0.000  0.000  0.026
   12  0.000  0.010  0.000  0.003  0.000  0.000  0.000  0.000  0.000  0.000  0.000  0.000  0.000  0.000  0.000  0.000  0.013
   13  0.000  0.010  0.000  0.003  0.000  0.000  0.000  0.000  0.000  0.000  0.000  0.000  0.000  0.000  0.000  0.000  0.013
   14  0.000  0.015  0.003  0.008  0.000  0.000  0.000  0.000  0.000  0.000  0.000  0.000  0.000  0.000  0.000  0.000  0.026
   15  0.000  0.015  0.003  0.008  0.000  0.000  0.000  0.000  0.000  0.000  0.000  0.000  0.000  0.000  0.000  0.000  0.026
   16  0.000  0.010  0.000  0.003  0.000  0.000  0.000  0.000  0.000  0.000  0.000  0.000  0.000  0.000  0.000  0.000  0.013
   17  0.000  0.000  0.000  0.000  0.000  0.000  0.000  0.000  0.000  0.001  0.000  0.001  0.000  0.001  0.000  0.000  0.003
   18  0.000  0.000  0.000  0.000  0.000  0.000  0.000  0.000  0.000  0.000  0.000  0.000  0.000  0.001  0.000  0.000  0.002
   19  0.000  0.000  0.000  0.000  0.000  0.000  0.000  0.000  0.000  0.001  0.000  0.001  0.000  0.001  0.000  0.000  0.003
   20  0.000  0.000  0.000  0.000  0.000  0.000  0.000  0.000  0.000  0.000  0.000  0.000  0.000  0.001  0.000  0.000  0.002
   21  0.022  0.010  0.000  0.012  0.002  0.000  0.000  0.000  0.001  0.001  0.000  0.001  0.000  0.001  0.000  0.001  0.050
   22  0.008  0.007  0.000  0.003  0.001  0.000  0.000  0.000  0.000  0.000  0.000  0.001  0.000  0.000  0.000  0.000  0.019
   23  0.008  0.007  0.000  0.003  0.001  0.000  0.000  0.000  0.000  0.000  0.000  0.001  0.000  0.000  0.000  0.000  0.019
   24  0.001  0.000  0.000  0.001  0.000  0.000  0.000  0.000  0.000  0.000  0.000  0.000  0.000  0.000  0.000  0.000  0.003
   25  0.001  0.000  0.000  0.001  0.000  0.000  0.000  0.000  0.000  0.000  0.000  0.000  0.000  0.000  0.000  0.000  0.003
   26  0.022  0.010  0.000  0.012  0.002  0.000  0.000  0.000  0.001  0.001  0.000  0.001  0.000  0.001  0.000  0.001  0.050
   27  0.029  0.018  0.000  0.012  0.002  0.000  0.000  0.000  0.001  0.001  0.000  0.001  0.000  0.000  0.000  0.001  0.066
   28  0.029  0.018  0.000  0.012  0.002  0.000  0.000  0.000  0.001  0.001  0.000  0.001  0.000  0.000  0.000  0.001  0.066
tot    0.121  0.330  0.012  0.237  0.010  0.001  0.000  0.001  0.003  0.006  0.000  0.007  0.000  0.006  0.000  0.004  0.739
```

In LAK, on a 5×3×3 mesh, the highest filled level is at 3.6166 eV. The settings and the last cycles are below, and then, as a sample of VASP's projections, those of the highest filled band at the first k-point. The atoms are 16 O, 4 Mg, 8 Sb, in that order.

```
ENCUT = 500
ISMEAR = 0
SIGMA = 0.03
METAGGA = LAK
LORBIT = 1
RWIGS = 0.85 1.41 1.39

       N       E                     dE             d eps       ncg     rms          rms(c)
DAV:  10     0.953787598154E+02    0.40688E-04   -0.16657E-05  1728   0.834E-02    0.777E-03
DAV:  11     0.953787670233E+02    0.72079E-05   -0.14518E-05  1728   0.899E-02
   1 F= 0.95378767E+02 E0= 0.95378767E+02  d E =-.882868E-27

band   112 # energy    3.61658727 # occ.  2.00000000
ion      s     py     pz     px    dxy    dyz    dz2    dxz  x2-y2  fy3x2   fxyz   fyz2    fz3   fxz2   fzx2    fx3    tot
    1  0.000  0.022  0.000  0.024  0.000  0.000  0.000  0.000  0.000  0.000  0.000  0.000  0.000  0.000  0.000  0.000  0.046
    2  0.000  0.006  0.000  0.020  0.000  0.000  0.000  0.000  0.000  0.000  0.000  0.000  0.000  0.000  0.000  0.000  0.026
    3  0.000  0.006  0.000  0.020  0.000  0.000  0.000  0.000  0.000  0.000  0.000  0.000  0.000  0.000  0.000  0.000  0.026
    4  0.000  0.030  0.000  0.025  0.000  0.000  0.000  0.000  0.000  0.000  0.000  0.000  0.000  0.000  0.000  0.000  0.056
    5  0.000  0.030  0.000  0.025  0.000  0.000  0.000  0.000  0.000  0.000  0.000  0.000  0.000  0.000  0.000  0.000  0.056
    6  0.000  0.022  0.000  0.024  0.000  0.000  0.000  0.000  0.000  0.000  0.000  0.000  0.000  0.000  0.000  0.000  0.046
    7  0.000  0.004  0.000  0.012  0.000  0.000  0.000  0.000  0.000  0.000  0.000  0.000  0.000  0.000  0.000  0.000  0.016
    8  0.000  0.004  0.000  0.012  0.000  0.000  0.000  0.000  0.000  0.000  0.000  0.000  0.000  0.000  0.000  0.000  0.016
    9  0.000  0.004  0.002  0.015  0.000  0.000  0.000  0.000  0.000  0.000  0.000  0.000  0.000  0.000  0.000  0.000  0.021
   10  0.000  0.003  0.001  0.014  0.000  0.000  0.000  0.000  0.000  0.000  0.000  0.000  0.000  0.000  0.000  0.000  0.017
   11  0.000  0.003  0.001  0.014  0.000  0.000  0.000  0.000  0.000  0.000  0.000  0.000  0.000  0.000  0.000  0.000  0.017
   12  0.000  0.004  0.002  0.015  0.000  0.000  0.000  0.000  0.000  0.000  0.000  0.000  0.000  0.000  0.000  0.000  0.021
   13  0.000  0.004  0.002  0.015  0.000  0.000  0.000  0.000  0.000  0.000  0.000  0.000  0.000  0.000  0.000  0.000  0.021
   14  0.000  0.003  0.001  0.014  0.000  0.000  0.000  0.000  0.000  0.000  0.000  0.000  0.000  0.000  0.000  0.000  0.017
   15  0.000  0.003  0.001  0.014  0.000  0.000  0.000  0.000  0.000  0.000  0.000  0.000  0.000  0.000  0.000  0.000  0.017
   16  0.000  0.004  0.002  0.015  0.000  0.000  0.000  0.000  0.000  0.000  0.000  0.000  0.000  0.000  0.000  0.000  0.021
   17  0.000  0.000  0.000  0.000  0.000  0.000  0.000  0.000  0.000  0.000  0.000  0.001  0.000  0.000  0.000  0.001  0.002
   18  0.000  0.000  0.000  0.000  0.000  0.000  0.000  0.000  0.000  0.000  0.000  0.001  0.000  0.000  0.000  0.001  0.002
   19  0.000  0.000  0.000  0.000  0.000  0.000  0.000  0.000  0.000  0.000  0.000  0.001  0.000  0.000  0.000  0.001  0.002
   20  0.000  0.000  0.000  0.000  0.000  0.000  0.000  0.000  0.000  0.000  0.000  0.001  0.000  0.000  0.000  0.001  0.002
   21  0.018  0.007  0.000  0.013  0.002  0.000  0.000  0.000  0.000  0.000  0.000  0.000  0.000  0.001  0.000  0.001  0.042
   22  0.013  0.007  0.000  0.006  0.001  0.000  0.000  0.000  0.000  0.000  0.000  0.001  0.000  0.001  0.000  0.000  0.028
   23  0.013  0.007  0.000  0.006  0.001  0.000  0.000  0.000  0.000  0.000  0.000  0.001  0.000  0.001  0.000  0.000  0.028
   24  0.023  0.010  0.000  0.016  0.002  0.000  0.000  0.000  0.000  0.000  0.000  0.000  0.000  0.001  0.000  0.001  0.054
   25  0.023  0.010  0.000  0.016  0.002  0.000  0.000  0.000  0.000  0.000  0.000  0.000  0.000  0.001  0.000  0.001  0.054
   26  0.018  0.007  0.000  0.013  0.002  0.000  0.000  0.000  0.000  0.000  0.000  0.000  0.000  0.001  0.000  0.001  0.042
   27  0.008  0.004  0.000  0.003  0.001  0.000  0.000  0.000  0.000  0.000  0.000  0.000  0.000  0.000  0.000  0.000  0.017
   28  0.008  0.004  0.000  0.003  0.001  0.000  0.000  0.000  0.000  0.000  0.000  0.000  0.000  0.000  0.000  0.000  0.017
tot    0.124  0.209  0.013  0.351  0.010  0.001  0.000  0.001  0.003  0.003  0.000  0.006  0.000  0.007  0.000  0.007  0.735
```

The filled states of r²SCAN, per eV and atom, summed from VASP's projections with a Gaussian of standard deviation 0.15 eV, and the two spectra in barns per eV and atom, are below. Rows with next to no filled states are left out.

| Binding energy (eV) | O s | O p | Mg s | Mg p | Mg d | Mg f | Sb s | Sb p | Sb d | Sb f | At 1.5 keV | At 6 keV |
| --- | --- | --- | --- | --- | --- | --- | --- | --- | --- | --- | --- | --- |
| -0.4 | 0.000 | 0.000 | 0.000 | 0.000 | 0.000 | 0.000 | 0.000 | 0.000 | 0.000 | 0.000 | 4.94 | 0.22 |
| -0.2 | 0.000 | 0.009 | 0.000 | 0.000 | 0.000 | 0.000 | 0.003 | 0.003 | 0.000 | 0.000 | 19.5 | 0.865 |
| 0.0 | 0.000 | 0.056 | 0.000 | 0.000 | 0.000 | 0.001 | 0.015 | 0.017 | 0.001 | 0.002 | 48.2 | 2.13 |
| 0.2 | 0.001 | 0.120 | 0.000 | 0.000 | 0.001 | 0.001 | 0.032 | 0.035 | 0.003 | 0.004 | 80.9 | 3.55 |
| 0.4 | 0.001 | 0.145 | 0.000 | 0.001 | 0.002 | 0.002 | 0.037 | 0.042 | 0.004 | 0.005 | 102 | 4.39 |
| 0.6 | 0.002 | 0.152 | 0.000 | 0.001 | 0.002 | 0.002 | 0.036 | 0.043 | 0.004 | 0.004 | 107 | 4.5 |
| 0.8 | 0.002 | 0.147 | 0.000 | 0.001 | 0.002 | 0.002 | 0.027 | 0.035 | 0.004 | 0.004 | 109 | 4.32 |
| 1.0 | 0.002 | 0.267 | 0.000 | 0.004 | 0.006 | 0.004 | 0.030 | 0.043 | 0.006 | 0.006 | 118 | 4.24 |
| 1.2 | 0.002 | 0.394 | 0.001 | 0.008 | 0.014 | 0.006 | 0.026 | 0.040 | 0.007 | 0.007 | 126 | 3.97 |
| 1.4 | 0.002 | 0.457 | 0.002 | 0.011 | 0.019 | 0.007 | 0.016 | 0.028 | 0.008 | 0.008 | 131 | 3.55 |
| 1.6 | 0.003 | 0.539 | 0.002 | 0.014 | 0.020 | 0.007 | 0.013 | 0.029 | 0.011 | 0.010 | 143 | 3.45 |
| 1.8 | 0.004 | 0.662 | 0.004 | 0.019 | 0.023 | 0.007 | 0.015 | 0.037 | 0.013 | 0.012 | 157 | 3.58 |
| 2.0 | 0.003 | 0.645 | 0.004 | 0.022 | 0.020 | 0.006 | 0.013 | 0.031 | 0.013 | 0.012 | 159 | 3.58 |
| 2.2 | 0.003 | 0.563 | 0.004 | 0.020 | 0.015 | 0.005 | 0.013 | 0.031 | 0.013 | 0.011 | 153 | 3.54 |
| 2.4 | 0.003 | 0.451 | 0.005 | 0.019 | 0.013 | 0.004 | 0.013 | 0.039 | 0.011 | 0.009 | 146 | 3.61 |
| 2.6 | 0.004 | 0.386 | 0.005 | 0.018 | 0.009 | 0.003 | 0.012 | 0.041 | 0.010 | 0.008 | 144 | 3.75 |
| 2.8 | 0.004 | 0.385 | 0.004 | 0.019 | 0.006 | 0.003 | 0.012 | 0.048 | 0.012 | 0.007 | 146 | 3.89 |
| 3.0 | 0.004 | 0.348 | 0.004 | 0.017 | 0.005 | 0.003 | 0.011 | 0.050 | 0.012 | 0.006 | 143 | 3.89 |
| 3.2 | 0.003 | 0.286 | 0.006 | 0.012 | 0.005 | 0.002 | 0.009 | 0.045 | 0.011 | 0.005 | 138 | 3.81 |
| 3.4 | 0.003 | 0.255 | 0.009 | 0.009 | 0.004 | 0.002 | 0.010 | 0.043 | 0.010 | 0.004 | 143 | 4.07 |
| 3.6 | 0.006 | 0.315 | 0.018 | 0.011 | 0.004 | 0.002 | 0.016 | 0.058 | 0.012 | 0.006 | 160 | 4.68 |
| 3.8 | 0.007 | 0.345 | 0.023 | 0.012 | 0.005 | 0.002 | 0.018 | 0.068 | 0.013 | 0.006 | 167 | 4.94 |
| 4.0 | 0.005 | 0.271 | 0.017 | 0.010 | 0.004 | 0.002 | 0.011 | 0.058 | 0.010 | 0.004 | 149 | 4.43 |
| 4.2 | 0.004 | 0.211 | 0.010 | 0.008 | 0.003 | 0.001 | 0.005 | 0.052 | 0.007 | 0.003 | 119 | 3.58 |
| 4.4 | 0.002 | 0.143 | 0.004 | 0.006 | 0.002 | 0.001 | 0.003 | 0.039 | 0.005 | 0.002 | 102 | 3.1 |
| 4.6 | 0.003 | 0.137 | 0.003 | 0.004 | 0.002 | 0.001 | 0.004 | 0.042 | 0.005 | 0.002 | 118 | 3.69 |
| 4.8 | 0.008 | 0.264 | 0.007 | 0.008 | 0.005 | 0.001 | 0.010 | 0.082 | 0.011 | 0.003 | 170 | 5.33 |
| 5.0 | 0.011 | 0.396 | 0.015 | 0.015 | 0.007 | 0.002 | 0.014 | 0.121 | 0.016 | 0.004 | 214 | 6.69 |
| 5.2 | 0.008 | 0.362 | 0.016 | 0.016 | 0.006 | 0.001 | 0.011 | 0.112 | 0.015 | 0.003 | 206 | 6.41 |
| 5.4 | 0.004 | 0.227 | 0.009 | 0.010 | 0.004 | 0.001 | 0.006 | 0.074 | 0.010 | 0.002 | 149 | 4.62 |
| 5.6 | 0.001 | 0.097 | 0.003 | 0.004 | 0.002 | 0.000 | 0.002 | 0.033 | 0.004 | 0.001 | 80.7 | 2.49 |
| 5.8 | 0.000 | 0.020 | 0.001 | 0.001 | 0.000 | 0.000 | 0.000 | 0.007 | 0.001 | 0.000 | 31.5 | 0.973 |
| 6.0 | 0.000 | 0.001 | 0.000 | 0.000 | 0.000 | 0.000 | 0.000 | 0.000 | 0.000 | 0.000 | 8.35 | 0.257 |
| 6.6 | 0.000 | 0.001 | 0.000 | 0.000 | 0.000 | 0.000 | 0.001 | 0.000 | 0.000 | 0.000 | 10.4 | 0.574 |
| 6.8 | 0.003 | 0.008 | 0.000 | 0.000 | 0.000 | 0.000 | 0.014 | 0.001 | 0.000 | 0.000 | 34.1 | 1.89 |
| 7.0 | 0.012 | 0.029 | 0.001 | 0.002 | 0.001 | 0.001 | 0.052 | 0.002 | 0.000 | 0.000 | 74.2 | 4.1 |
| 7.2 | 0.021 | 0.055 | 0.002 | 0.003 | 0.002 | 0.001 | 0.097 | 0.004 | 0.001 | 0.000 | 113 | 6.21 |
| 7.4 | 0.020 | 0.059 | 0.004 | 0.002 | 0.002 | 0.001 | 0.100 | 0.004 | 0.001 | 0.000 | 130 | 7.2 |
| 7.6 | 0.017 | 0.055 | 0.005 | 0.002 | 0.001 | 0.001 | 0.092 | 0.004 | 0.001 | 0.000 | 131 | 7.26 |
| 7.8 | 0.017 | 0.059 | 0.004 | 0.002 | 0.001 | 0.001 | 0.103 | 0.004 | 0.002 | 0.001 | 121 | 6.74 |
| 8.0 | 0.011 | 0.040 | 0.002 | 0.001 | 0.001 | 0.000 | 0.070 | 0.003 | 0.001 | 0.001 | 100 | 5.61 |
| 8.2 | 0.007 | 0.028 | 0.001 | 0.001 | 0.001 | 0.000 | 0.049 | 0.003 | 0.001 | 0.000 | 83.9 | 4.73 |
| 8.4 | 0.008 | 0.035 | 0.001 | 0.001 | 0.001 | 0.000 | 0.062 | 0.004 | 0.001 | 0.001 | 85.9 | 4.89 |
| 8.6 | 0.009 | 0.045 | 0.000 | 0.001 | 0.001 | 0.000 | 0.078 | 0.005 | 0.002 | 0.001 | 97.8 | 5.61 |
| 8.8 | 0.008 | 0.047 | 0.000 | 0.001 | 0.001 | 0.000 | 0.081 | 0.005 | 0.001 | 0.001 | 109 | 6.34 |
| 9.0 | 0.009 | 0.056 | 0.000 | 0.001 | 0.001 | 0.000 | 0.098 | 0.006 | 0.001 | 0.001 | 118 | 6.89 |
| 9.2 | 0.008 | 0.058 | 0.000 | 0.001 | 0.001 | 0.000 | 0.101 | 0.007 | 0.001 | 0.001 | 115 | 6.79 |
| 9.4 | 0.005 | 0.046 | 0.000 | 0.001 | 0.001 | 0.000 | 0.081 | 0.005 | 0.001 | 0.001 | 96.5 | 5.78 |
| 9.6 | 0.003 | 0.032 | 0.000 | 0.001 | 0.001 | 0.000 | 0.059 | 0.003 | 0.001 | 0.000 | 69.6 | 4.22 |
| 9.8 | 0.001 | 0.018 | 0.000 | 0.000 | 0.000 | 0.000 | 0.033 | 0.002 | 0.000 | 0.000 | 42.1 | 2.58 |
| 10.0 | 0.000 | 0.006 | 0.000 | 0.000 | 0.000 | 0.000 | 0.012 | 0.001 | 0.000 | 0.000 | 20.1 | 1.24 |
| 10.2 | 0.000 | 0.001 | 0.000 | 0.000 | 0.000 | 0.000 | 0.002 | 0.000 | 0.000 | 0.000 | 6.98 | 0.437 |
| 17.4 | 0.007 | 0.000 | 0.000 | 0.000 | 0.000 | 0.000 | 0.000 | 0.000 | 0.000 | 0.000 | 102 | 2.07 |
| 17.6 | 0.140 | 0.001 | 0.000 | 0.002 | 0.003 | 0.001 | 0.003 | 0.005 | 0.005 | 0.001 | 331 | 6.76 |
| 17.8 | 0.609 | 0.003 | 0.002 | 0.011 | 0.012 | 0.003 | 0.013 | 0.024 | 0.023 | 0.005 | 631 | 12.9 |
| 18.0 | 0.757 | 0.004 | 0.006 | 0.017 | 0.011 | 0.005 | 0.017 | 0.031 | 0.027 | 0.006 | 728 | 14.9 |
| 18.2 | 0.388 | 0.002 | 0.007 | 0.009 | 0.004 | 0.002 | 0.009 | 0.016 | 0.013 | 0.003 | 535 | 11 |
| 18.4 | 0.110 | 0.001 | 0.003 | 0.002 | 0.001 | 0.000 | 0.002 | 0.005 | 0.004 | 0.001 | 304 | 6.21 |
| 18.6 | 0.108 | 0.000 | 0.001 | 0.001 | 0.001 | 0.000 | 0.001 | 0.006 | 0.006 | 0.001 | 241 | 4.89 |
| 18.8 | 0.263 | 0.001 | 0.001 | 0.002 | 0.001 | 0.001 | 0.004 | 0.014 | 0.014 | 0.002 | 295 | 6.05 |
| 19.0 | 0.256 | 0.001 | 0.001 | 0.002 | 0.001 | 0.001 | 0.008 | 0.013 | 0.012 | 0.002 | 328 | 6.9 |
| 19.2 | 0.219 | 0.002 | 0.001 | 0.002 | 0.001 | 0.000 | 0.014 | 0.011 | 0.008 | 0.002 | 319 | 7 |
| 19.4 | 0.219 | 0.002 | 0.001 | 0.002 | 0.001 | 0.000 | 0.019 | 0.010 | 0.006 | 0.002 | 319 | 7.37 |
| 19.6 | 0.261 | 0.002 | 0.002 | 0.002 | 0.001 | 0.001 | 0.029 | 0.011 | 0.005 | 0.003 | 340 | 8.14 |
| 19.8 | 0.302 | 0.002 | 0.002 | 0.003 | 0.001 | 0.001 | 0.038 | 0.012 | 0.004 | 0.004 | 330 | 8.09 |
| 20.0 | 0.207 | 0.002 | 0.003 | 0.002 | 0.000 | 0.000 | 0.028 | 0.008 | 0.002 | 0.002 | 247 | 6.16 |
| 20.2 | 0.069 | 0.000 | 0.001 | 0.000 | 0.000 | 0.000 | 0.010 | 0.002 | 0.000 | 0.001 | 130 | 3.26 |
| 20.4 | 0.008 | 0.000 | 0.000 | 0.000 | 0.000 | 0.000 | 0.001 | 0.000 | 0.000 | 0.000 | 44.8 | 1.13 |
| 28.6 | 0.000 | 0.000 | 0.000 | 0.000 | 0.000 | 0.000 | 0.000 | 0.000 | 0.049 | 0.000 | 2370 | 32.7 |
| 28.8 | 0.000 | 0.000 | 0.000 | 0.000 | 0.000 | 0.000 | 0.000 | 0.000 | 1.009 | 0.000 | 7790 | 107 |
| 29.0 | 0.006 | 0.003 | 0.000 | 0.000 | 0.000 | 0.000 | 0.000 | 0.000 | 4.503 | 0.000 | 14900 | 205 |
| 29.2 | 0.020 | 0.008 | 0.000 | 0.000 | 0.000 | 0.000 | 0.000 | 0.000 | 5.670 | 0.000 | 16800 | 232 |
| 29.4 | 0.017 | 0.005 | 0.000 | 0.000 | 0.000 | 0.000 | 0.000 | 0.000 | 2.494 | 0.000 | 11400 | 157 |
| 29.6 | 0.003 | 0.001 | 0.000 | 0.000 | 0.000 | 0.000 | 0.000 | 0.000 | 0.323 | 0.000 | 4620 | 63.7 |
| 29.8 | 0.000 | 0.000 | 0.000 | 0.000 | 0.000 | 0.000 | 0.000 | 0.000 | 0.009 | 0.000 | 1110 | 15.3 |

The peaks at 1.5 keV are below. A peak's place in LAK is the energy that has the same share of the electrons above it.

| Phase | Binding energy (eV) | In LAK (eV) | Height (b/eV per atom) | Made of |
| --- | --- | --- | --- | --- |
| MgSb2O4 | 1.9 ± 0.1 | 2.0 | 159 | Sb d 34%, O p 32%, Sb p 21% |
| MgSb2O4 | 3.8 ± <0.1 | 3.8 | 167 | Sb p 37%, Sb d 30%, O p 15% |
| MgSb2O4 | 5.1 ± <0.1 | 5.1 | 218 | Sb p 48%, Sb d 27%, O p 12% |
| MgSb2O4 | 7.5 ± <0.1 | 7.5 | 132 | Sb s 72%, O s 15% |
| MgSb2O4 | 9.1 ± <0.1 | 9.1 | 118 | Sb s 79% |
| MgSb2O4 | 18.0 ± 0.6 | 18.6 | 728 | O s 83%, Sb d 12% |
| MgSb2O4 | 19.7 ± 0.5 | 20.2 | 342 | O s 83% |
| MgSb2O4 | 29.1 ± 0.3 | 29.4 | 16900 | Sb d 100% |

### MgO, a competing phase

In r²SCAN, on a 11×11×11 mesh, the highest filled level is at 3.5399 eV. The settings and the last cycles are below, and then, as a sample of VASP's projections, those of the highest filled band at the first k-point. The atoms are 1 O, 1 Mg, in that order.

```
ENCUT = 500
ISMEAR = 0
SIGMA = 0.03
METAGGA = R2SCAN
LORBIT = 1
RWIGS = 0.85 1.41

       N       E                     dE             d eps       ncg     rms          rms(c)
DAV:   6    -0.161709442674E+02   -0.99241E-05   -0.12207E-05  2504   0.343E-02    0.434E-04
DAV:   7    -0.161709426401E+02    0.16273E-05   -0.11636E-07  1056   0.289E-03
   1 F= -.16170943E+02 E0= -.16170943E+02  d E =-.136808E-28

band     4 # energy    3.53985272 # occ.  2.00000000
ion      s     py     pz     px    dxy    dyz    dz2    dxz  x2-y2    tot
    1  0.000  0.363  0.000  0.363  0.000  0.000  0.000  0.000  0.000  0.726
    2  0.000  0.024  0.000  0.024  0.000  0.000  0.000  0.000  0.000  0.048
tot    0.000  0.387  0.000  0.387  0.000  0.000  0.000  0.000  0.000  0.774
```

In LAK, on a 11×11×11 mesh, the highest filled level is at 3.6531 eV. The settings and the last cycles are below, and then, as a sample of VASP's projections, those of the highest filled band at the first k-point. The atoms are 1 O, 1 Mg, in that order.

```
ENCUT = 500
ISMEAR = 0
SIGMA = 0.03
METAGGA = LAK
LORBIT = 1
RWIGS = 0.85 1.41

       N       E                     dE             d eps       ncg     rms          rms(c)
DAV:   7    -0.115806024118E+02   -0.82527E-05   -0.23564E-06  2120   0.116E-02    0.808E-04
DAV:   8    -0.115806043954E+02   -0.19835E-05   -0.28951E-08  1120   0.152E-03
   1 F= -.11580604E+02 E0= -.11580604E+02  d E =-.135836E-29

band     4 # energy    3.65311648 # occ.  2.00000000
ion      s     py     pz     px    dxy    dyz    dz2    dxz  x2-y2    tot
    1  0.000  0.120  0.483  0.120  0.000  0.000  0.000  0.000  0.000  0.723
    2  0.000  0.008  0.032  0.008  0.000  0.000  0.000  0.000  0.000  0.048
tot    0.000  0.128  0.515  0.128  0.000  0.000  0.000  0.000  0.000  0.771
```

The filled states of r²SCAN, per eV and atom, summed from VASP's projections with a Gaussian of standard deviation 0.15 eV, and the two spectra in barns per eV and atom, are below. Rows with next to no filled states are left out.

| Binding energy (eV) | O s | O p | Mg s | Mg p | Mg d | At 1.5 keV | At 6 keV |
| --- | --- | --- | --- | --- | --- | --- | --- |
| -0.2 | 0.000 | 0.012 | 0.000 | 0.001 | 0.000 | 3.61 | 0.0183 |
| 0.0 | 0.000 | 0.084 | 0.000 | 0.005 | 0.003 | 10.7 | 0.0549 |
| 0.2 | 0.000 | 0.239 | 0.000 | 0.012 | 0.015 | 23.1 | 0.121 |
| 0.4 | 0.000 | 0.432 | 0.001 | 0.020 | 0.041 | 39.8 | 0.215 |
| 0.6 | 0.001 | 0.689 | 0.002 | 0.033 | 0.083 | 57.8 | 0.319 |
| 0.8 | 0.001 | 0.855 | 0.003 | 0.050 | 0.111 | 71.9 | 0.415 |
| 1.0 | 0.001 | 0.885 | 0.007 | 0.076 | 0.102 | 78.6 | 0.495 |
| 1.2 | 0.002 | 0.779 | 0.014 | 0.089 | 0.071 | 77.9 | 0.555 |
| 1.4 | 0.003 | 0.677 | 0.020 | 0.090 | 0.057 | 70.8 | 0.566 |
| 1.6 | 0.002 | 0.515 | 0.020 | 0.077 | 0.041 | 57.7 | 0.501 |
| 1.8 | 0.002 | 0.287 | 0.012 | 0.048 | 0.024 | 44.2 | 0.41 |
| 2.0 | 0.002 | 0.257 | 0.011 | 0.053 | 0.021 | 38.9 | 0.39 |
| 2.2 | 0.004 | 0.325 | 0.021 | 0.067 | 0.025 | 38.8 | 0.423 |
| 2.4 | 0.003 | 0.216 | 0.017 | 0.046 | 0.017 | 36.5 | 0.432 |
| 2.6 | 0.004 | 0.198 | 0.020 | 0.044 | 0.016 | 34.1 | 0.441 |
| 2.8 | 0.003 | 0.178 | 0.023 | 0.038 | 0.014 | 34.3 | 0.492 |
| 3.0 | 0.006 | 0.167 | 0.033 | 0.028 | 0.014 | 37.7 | 0.594 |
| 3.2 | 0.005 | 0.155 | 0.035 | 0.025 | 0.014 | 47.8 | 0.789 |
| 3.4 | 0.007 | 0.284 | 0.066 | 0.054 | 0.025 | 67.4 | 1.12 |
| 3.6 | 0.009 | 0.442 | 0.100 | 0.097 | 0.037 | 85.9 | 1.42 |
| 3.8 | 0.007 | 0.451 | 0.105 | 0.108 | 0.035 | 86.9 | 1.44 |
| 4.0 | 0.003 | 0.293 | 0.075 | 0.070 | 0.022 | 69.3 | 1.18 |
| 4.2 | 0.001 | 0.160 | 0.057 | 0.025 | 0.015 | 47.1 | 0.847 |
| 4.4 | 0.001 | 0.093 | 0.042 | 0.007 | 0.010 | 29 | 0.557 |
| 4.6 | 0.000 | 0.040 | 0.020 | 0.001 | 0.005 | 15.3 | 0.309 |
| 4.8 | 0.000 | 0.010 | 0.005 | 0.000 | 0.001 | 6.23 | 0.129 |
| 5.0 | 0.000 | 0.001 | 0.000 | 0.000 | 0.000 | 1.74 | 0.0363 |
| 16.2 | 0.001 | 0.000 | 0.000 | 0.000 | 0.000 | 41.8 | 0.816 |
| 16.4 | 0.038 | 0.000 | 0.000 | 0.002 | 0.003 | 188 | 3.68 |
| 16.6 | 0.387 | 0.000 | 0.003 | 0.018 | 0.028 | 495 | 9.67 |
| 16.8 | 0.963 | 0.000 | 0.009 | 0.054 | 0.057 | 791 | 15.4 |
| 17.0 | 0.874 | 0.000 | 0.016 | 0.062 | 0.036 | 822 | 16.1 |
| 17.2 | 0.510 | 0.000 | 0.020 | 0.039 | 0.013 | 622 | 12.2 |
| 17.4 | 0.308 | 0.000 | 0.022 | 0.022 | 0.005 | 405 | 7.96 |
| 17.6 | 0.206 | 0.000 | 0.021 | 0.012 | 0.002 | 263 | 5.19 |
| 17.8 | 0.144 | 0.000 | 0.019 | 0.007 | 0.001 | 176 | 3.48 |
| 18.0 | 0.092 | 0.000 | 0.015 | 0.003 | 0.000 | 112 | 2.23 |
| 18.2 | 0.044 | 0.000 | 0.008 | 0.001 | 0.000 | 60.5 | 1.21 |
| 18.4 | 0.010 | 0.000 | 0.002 | 0.000 | 0.000 | 24.6 | 0.492 |
| 18.6 | 0.001 | 0.000 | 0.000 | 0.000 | 0.000 | 6.74 | 0.135 |

The peaks at 1.5 keV are below. A peak's place in LAK is the energy that has the same share of the electrons above it.

| Phase | Binding energy (eV) | In LAK (eV) | Height (b/eV per atom) | Made of |
| --- | --- | --- | --- | --- |
| MgO | 1.1 ± <0.1 | 1.1 | 79.1 | O p 83% |
| MgO | 3.7 ± 0.1 | 3.6 | 89.2 | Mg s 46%, O p 36% |
| MgO | 16.9 ± 0.5 | 17.4 | 846 | O s 99% |

### Sb2S3, a competing phase

In r²SCAN, on a 7×3×3 mesh, the highest filled level is at 4.3010 eV. The settings and the last cycles are below, and then, as a sample of VASP's projections, those of the highest filled band at the first k-point. The atoms are 12 S, 8 Sb, in that order.

```
ENCUT = 500
ISMEAR = 0
SIGMA = 0.03
METAGGA = R2SCAN
LORBIT = 1
RWIGS = 1.1 1.39

       N       E                     dE             d eps       ncg     rms          rms(c)
DAV:   8    -0.307845638799E+03   -0.25519E-04   -0.14488E-05  2688   0.893E-02    0.765E-03
DAV:   9    -0.307845630559E+03    0.82403E-05   -0.11222E-05  2688   0.791E-02
   1 F= -.30784563E+03 E0= -.30784563E+03  d E =-.828355E-12

band    96 # energy    4.30095263 # occ.  2.00000000
ion      s     py     pz     px    dxy    dyz    dz2    dxz  x2-y2  fy3x2   fxyz   fyz2    fz3   fxz2   fzx2    fx3    tot
    1  0.000  0.000  0.049  0.008  0.000  0.000  0.000  0.000  0.000  0.000  0.000  0.000  0.000  0.000  0.000  0.000  0.057
    2  0.000  0.000  0.049  0.008  0.000  0.000  0.000  0.000  0.000  0.000  0.000  0.000  0.000  0.000  0.000  0.000  0.057
    3  0.000  0.000  0.005  0.000  0.000  0.000  0.000  0.000  0.000  0.000  0.000  0.000  0.000  0.000  0.000  0.000  0.005
    4  0.000  0.000  0.005  0.000  0.000  0.000  0.000  0.000  0.000  0.000  0.000  0.000  0.000  0.000  0.000  0.000  0.005
    5  0.000  0.000  0.022  0.022  0.000  0.000  0.000  0.000  0.000  0.000  0.000  0.000  0.000  0.000  0.000  0.000  0.045
    6  0.000  0.000  0.022  0.022  0.000  0.000  0.000  0.000  0.000  0.000  0.000  0.000  0.000  0.000  0.000  0.000  0.045
    7  0.000  0.000  0.049  0.008  0.000  0.000  0.000  0.000  0.000  0.000  0.000  0.000  0.000  0.000  0.000  0.000  0.057
    8  0.000  0.000  0.049  0.008  0.000  0.000  0.000  0.000  0.000  0.000  0.000  0.000  0.000  0.000  0.000  0.000  0.057
    9  0.000  0.000  0.005  0.000  0.000  0.000  0.000  0.000  0.000  0.000  0.000  0.000  0.000  0.000  0.000  0.000  0.005
   10  0.000  0.000  0.005  0.000  0.000  0.000  0.000  0.000  0.000  0.000  0.000  0.000  0.000  0.000  0.000  0.000  0.005
   11  0.000  0.000  0.022  0.022  0.000  0.000  0.000  0.000  0.000  0.000  0.000  0.000  0.000  0.000  0.000  0.000  0.045
   12  0.000  0.000  0.022  0.022  0.000  0.000  0.000  0.000  0.000  0.000  0.000  0.000  0.000  0.000  0.000  0.000  0.045
   13  0.022  0.000  0.000  0.002  0.000  0.000  0.000  0.000  0.002  0.000  0.000  0.000  0.000  0.000  0.000  0.001  0.028
   14  0.022  0.000  0.000  0.002  0.000  0.000  0.000  0.000  0.002  0.000  0.000  0.000  0.000  0.000  0.000  0.001  0.028
   15  0.022  0.000  0.001  0.001  0.000  0.000  0.000  0.000  0.000  0.000  0.000  0.000  0.000  0.000  0.000  0.000  0.025
   16  0.022  0.000  0.001  0.001  0.000  0.000  0.000  0.000  0.000  0.000  0.000  0.000  0.000  0.000  0.000  0.000  0.025
   17  0.022  0.000  0.000  0.002  0.000  0.000  0.000  0.000  0.002  0.000  0.000  0.000  0.000  0.000  0.000  0.001  0.028
   18  0.022  0.000  0.000  0.002  0.000  0.000  0.000  0.000  0.002  0.000  0.000  0.000  0.000  0.000  0.000  0.001  0.028
   19  0.022  0.000  0.001  0.001  0.000  0.000  0.000  0.000  0.000  0.000  0.000  0.000  0.000  0.000  0.000  0.000  0.025
   20  0.022  0.000  0.001  0.001  0.000  0.000  0.000  0.000  0.000  0.000  0.000  0.000  0.000  0.000  0.000  0.000  0.025
tot    0.177  0.000  0.308  0.134  0.000  0.000  0.003  0.002  0.012  0.000  0.000  0.000  0.001  0.001  0.001  0.002  0.641
```

In LAK, on a 7×3×3 mesh, the highest filled level is at 4.5375 eV. The settings and the last cycles are below, and then, as a sample of VASP's projections, those of the highest filled band at the first k-point. The atoms are 12 S, 8 Sb, in that order.

```
ENCUT = 500
ISMEAR = 0
SIGMA = 0.03
METAGGA = LAK
LORBIT = 1
RWIGS = 1.1 1.39

       N       E                     dE             d eps       ncg     rms          rms(c)
DAV:  10     0.199040712783E+03   -0.20981E-04   -0.18813E-05  2688   0.103E-01    0.863E-03
DAV:  11     0.199040702481E+03   -0.10301E-04   -0.13627E-05  2688   0.101E-01
   1 F= 0.19904070E+03 E0= 0.19904070E+03  d E =-.100206E-26

band    96 # energy    4.53752341 # occ.  2.00000000
ion      s     py     pz     px    dxy    dyz    dz2    dxz  x2-y2  fy3x2   fxyz   fyz2    fz3   fxz2   fzx2    fx3    tot
    1  0.000  0.000  0.045  0.009  0.000  0.000  0.000  0.000  0.000  0.000  0.000  0.000  0.000  0.000  0.000  0.000  0.055
    2  0.000  0.000  0.045  0.009  0.000  0.000  0.000  0.000  0.000  0.000  0.000  0.000  0.000  0.000  0.000  0.000  0.055
    3  0.000  0.000  0.005  0.000  0.000  0.000  0.000  0.000  0.000  0.000  0.000  0.000  0.000  0.000  0.000  0.000  0.006
    4  0.000  0.000  0.005  0.000  0.000  0.000  0.000  0.000  0.000  0.000  0.000  0.000  0.000  0.000  0.000  0.000  0.006
    5  0.000  0.000  0.024  0.022  0.000  0.000  0.000  0.000  0.000  0.000  0.000  0.000  0.000  0.000  0.000  0.000  0.046
    6  0.000  0.000  0.024  0.022  0.000  0.000  0.000  0.000  0.000  0.000  0.000  0.000  0.000  0.000  0.000  0.000  0.046
    7  0.000  0.000  0.045  0.009  0.000  0.000  0.000  0.000  0.000  0.000  0.000  0.000  0.000  0.000  0.000  0.000  0.055
    8  0.000  0.000  0.045  0.009  0.000  0.000  0.000  0.000  0.000  0.000  0.000  0.000  0.000  0.000  0.000  0.000  0.055
    9  0.000  0.000  0.005  0.000  0.000  0.000  0.000  0.000  0.000  0.000  0.000  0.000  0.000  0.000  0.000  0.000  0.006
   10  0.000  0.000  0.005  0.000  0.000  0.000  0.000  0.000  0.000  0.000  0.000  0.000  0.000  0.000  0.000  0.000  0.006
   11  0.000  0.000  0.024  0.022  0.000  0.000  0.000  0.000  0.000  0.000  0.000  0.000  0.000  0.000  0.000  0.000  0.046
   12  0.000  0.000  0.024  0.022  0.000  0.000  0.000  0.000  0.000  0.000  0.000  0.000  0.000  0.000  0.000  0.000  0.046
   13  0.022  0.000  0.000  0.003  0.000  0.000  0.000  0.000  0.002  0.000  0.000  0.000  0.000  0.000  0.000  0.000  0.028
   14  0.022  0.000  0.000  0.003  0.000  0.000  0.000  0.000  0.002  0.000  0.000  0.000  0.000  0.000  0.000  0.000  0.028
   15  0.023  0.000  0.001  0.002  0.000  0.000  0.000  0.000  0.001  0.000  0.000  0.000  0.000  0.000  0.000  0.000  0.027
   16  0.023  0.000  0.001  0.002  0.000  0.000  0.000  0.000  0.001  0.000  0.000  0.000  0.000  0.000  0.000  0.000  0.027
   17  0.022  0.000  0.000  0.003  0.000  0.000  0.000  0.000  0.002  0.000  0.000  0.000  0.000  0.000  0.000  0.000  0.028
   18  0.022  0.000  0.000  0.003  0.000  0.000  0.000  0.000  0.002  0.000  0.000  0.000  0.000  0.000  0.000  0.000  0.028
   19  0.023  0.000  0.001  0.002  0.000  0.000  0.000  0.000  0.001  0.000  0.000  0.000  0.000  0.000  0.000  0.000  0.027
   20  0.023  0.000  0.001  0.002  0.000  0.000  0.000  0.000  0.001  0.000  0.000  0.000  0.000  0.000  0.000  0.000  0.027
tot    0.183  0.000  0.303  0.139  0.000  0.000  0.002  0.002  0.012  0.000  0.000  0.000  0.001  0.001  0.001  0.002  0.646
```

The filled states of r²SCAN, per eV and atom, summed from VASP's projections with a Gaussian of standard deviation 0.15 eV, and the two spectra in barns per eV and atom, are below. Rows with next to no filled states are left out.

| Binding energy (eV) | S s | S p | Sb s | Sb p | Sb d | At 1.5 keV | At 6 keV |
| --- | --- | --- | --- | --- | --- | --- | --- |
| -0.2 | 0.000 | 0.005 | 0.001 | 0.000 | 0.000 | 24.4 | 0.777 |
| 0.0 | 0.001 | 0.049 | 0.013 | 0.005 | 0.001 | 80.2 | 2.53 |
| 0.2 | 0.002 | 0.189 | 0.047 | 0.022 | 0.005 | 176 | 5.48 |
| 0.4 | 0.004 | 0.353 | 0.084 | 0.044 | 0.009 | 266 | 8.15 |
| 0.6 | 0.005 | 0.382 | 0.084 | 0.047 | 0.011 | 294 | 8.69 |
| 0.8 | 0.004 | 0.293 | 0.049 | 0.032 | 0.009 | 268 | 7.39 |
| 1.0 | 0.004 | 0.282 | 0.032 | 0.031 | 0.009 | 251 | 6.21 |
| 1.2 | 0.004 | 0.361 | 0.030 | 0.037 | 0.012 | 263 | 5.85 |
| 1.4 | 0.004 | 0.398 | 0.022 | 0.037 | 0.015 | 274 | 5.63 |
| 1.6 | 0.005 | 0.378 | 0.014 | 0.036 | 0.014 | 262 | 5.25 |
| 1.8 | 0.005 | 0.293 | 0.010 | 0.039 | 0.011 | 243 | 5.11 |
| 2.0 | 0.007 | 0.262 | 0.009 | 0.061 | 0.009 | 241 | 5.61 |
| 2.2 | 0.010 | 0.283 | 0.013 | 0.086 | 0.009 | 253 | 6.39 |
| 2.4 | 0.010 | 0.266 | 0.012 | 0.092 | 0.008 | 260 | 6.87 |
| 2.6 | 0.009 | 0.247 | 0.011 | 0.092 | 0.008 | 264 | 7.13 |
| 2.8 | 0.011 | 0.263 | 0.011 | 0.104 | 0.009 | 272 | 7.45 |
| 3.0 | 0.012 | 0.274 | 0.011 | 0.113 | 0.009 | 272 | 7.57 |
| 3.2 | 0.009 | 0.232 | 0.009 | 0.102 | 0.007 | 262 | 7.39 |
| 3.4 | 0.008 | 0.229 | 0.008 | 0.109 | 0.006 | 254 | 7.26 |
| 3.6 | 0.008 | 0.231 | 0.008 | 0.113 | 0.006 | 249 | 7.2 |
| 3.8 | 0.009 | 0.221 | 0.008 | 0.107 | 0.006 | 239 | 6.91 |
| 4.0 | 0.009 | 0.199 | 0.007 | 0.096 | 0.006 | 222 | 6.42 |
| 4.2 | 0.007 | 0.168 | 0.005 | 0.083 | 0.005 | 214 | 6.18 |
| 4.4 | 0.009 | 0.205 | 0.005 | 0.105 | 0.006 | 219 | 6.36 |
| 4.6 | 0.010 | 0.210 | 0.007 | 0.110 | 0.006 | 207 | 6.09 |
| 4.8 | 0.008 | 0.137 | 0.005 | 0.073 | 0.004 | 164 | 4.86 |
| 5.0 | 0.004 | 0.074 | 0.002 | 0.042 | 0.002 | 121 | 3.61 |
| 5.2 | 0.004 | 0.092 | 0.001 | 0.054 | 0.002 | 104 | 3.12 |
| 5.4 | 0.006 | 0.094 | 0.001 | 0.055 | 0.002 | 89.9 | 2.71 |
| 5.6 | 0.003 | 0.049 | 0.001 | 0.029 | 0.001 | 58.7 | 1.78 |
| 5.8 | 0.001 | 0.008 | 0.000 | 0.005 | 0.000 | 25.6 | 0.789 |
| 6.0 | 0.000 | 0.000 | 0.000 | 0.000 | 0.000 | 9.58 | 0.358 |
| 6.2 | 0.002 | 0.001 | 0.003 | 0.000 | 0.000 | 11.9 | 0.598 |
| 6.4 | 0.007 | 0.002 | 0.011 | 0.000 | 0.000 | 27.6 | 1.45 |
| 6.6 | 0.016 | 0.005 | 0.028 | 0.001 | 0.000 | 52.4 | 2.76 |
| 6.8 | 0.027 | 0.009 | 0.050 | 0.001 | 0.000 | 73.9 | 3.91 |
| 7.0 | 0.028 | 0.009 | 0.054 | 0.002 | 0.000 | 75.4 | 4 |
| 7.2 | 0.014 | 0.004 | 0.026 | 0.001 | 0.000 | 63.7 | 3.4 |
| 7.4 | 0.009 | 0.003 | 0.021 | 0.001 | 0.000 | 74.4 | 4.02 |
| 7.6 | 0.036 | 0.014 | 0.083 | 0.002 | 0.000 | 114 | 6.16 |
| 7.8 | 0.044 | 0.017 | 0.101 | 0.003 | 0.000 | 140 | 7.64 |
| 8.0 | 0.031 | 0.013 | 0.077 | 0.002 | 0.000 | 146 | 8 |
| 8.2 | 0.035 | 0.016 | 0.096 | 0.002 | 0.000 | 162 | 9.01 |
| 8.4 | 0.037 | 0.020 | 0.127 | 0.002 | 0.001 | 203 | 11.5 |
| 8.6 | 0.050 | 0.030 | 0.196 | 0.003 | 0.001 | 255 | 14.6 |
| 8.8 | 0.052 | 0.035 | 0.213 | 0.004 | 0.001 | 294 | 17 |
| 9.0 | 0.050 | 0.039 | 0.237 | 0.004 | 0.001 | 311 | 18.2 |
| 9.2 | 0.041 | 0.042 | 0.259 | 0.004 | 0.001 | 289 | 17.1 |
| 9.4 | 0.021 | 0.030 | 0.193 | 0.002 | 0.000 | 209 | 12.6 |
| 9.6 | 0.004 | 0.008 | 0.051 | 0.001 | 0.000 | 103 | 6.3 |
| 9.8 | 0.000 | 0.001 | 0.003 | 0.000 | 0.000 | 32.2 | 1.98 |
| 12.0 | 0.003 | 0.000 | 0.000 | 0.000 | 0.000 | 69.1 | 2.35 |
| 12.2 | 0.080 | 0.000 | 0.001 | 0.003 | 0.001 | 247 | 8.41 |
| 12.4 | 0.448 | 0.003 | 0.008 | 0.015 | 0.007 | 520 | 17.8 |
| 12.6 | 0.648 | 0.004 | 0.016 | 0.023 | 0.010 | 687 | 23.6 |
| 12.8 | 0.462 | 0.005 | 0.025 | 0.018 | 0.006 | 646 | 22.6 |
| 13.0 | 0.347 | 0.005 | 0.032 | 0.015 | 0.004 | 512 | 18.3 |
| 13.2 | 0.246 | 0.004 | 0.032 | 0.011 | 0.002 | 394 | 14.5 |
| 13.4 | 0.194 | 0.004 | 0.034 | 0.009 | 0.001 | 324 | 12.3 |
| 13.6 | 0.208 | 0.005 | 0.042 | 0.010 | 0.001 | 283 | 10.9 |
| 13.8 | 0.140 | 0.003 | 0.033 | 0.006 | 0.001 | 239 | 9.42 |
| 14.0 | 0.115 | 0.003 | 0.033 | 0.005 | 0.000 | 211 | 8.46 |
| 14.2 | 0.147 | 0.004 | 0.045 | 0.006 | 0.000 | 195 | 7.97 |
| 14.4 | 0.093 | 0.002 | 0.030 | 0.003 | 0.000 | 167 | 6.88 |
| 14.6 | 0.081 | 0.002 | 0.030 | 0.003 | 0.000 | 132 | 5.49 |
| 14.8 | 0.065 | 0.002 | 0.025 | 0.002 | 0.000 | 92.6 | 3.89 |
| 15.0 | 0.018 | 0.000 | 0.007 | 0.000 | 0.000 | 47.7 | 2.01 |
| 15.2 | 0.002 | 0.000 | 0.001 | 0.000 | 0.000 | 15.7 | 0.663 |
| 29.2 | 0.000 | 0.000 | 0.000 | 0.000 | 0.001 | 852 | 11.7 |
| 29.4 | 0.000 | 0.000 | 0.000 | 0.000 | 0.093 | 4810 | 66.3 |
| 29.6 | 0.000 | 0.000 | 0.000 | 0.000 | 2.147 | 14800 | 204 |
| 29.8 | 0.001 | 0.000 | 0.000 | 0.000 | 9.146 | 25000 | 344 |
| 30.0 | 0.001 | 0.000 | 0.000 | 0.000 | 7.273 | 23000 | 317 |
| 30.2 | 0.000 | 0.000 | 0.000 | 0.000 | 1.082 | 11600 | 159 |
| 30.4 | 0.000 | 0.000 | 0.000 | 0.000 | 0.030 | 3190 | 43.9 |

The peaks at 1.5 keV are below. A peak's place in LAK is the energy that has the same share of the electrons above it.

| Phase | Binding energy (eV) | In LAK (eV) | Height (b/eV per atom) | Made of |
| --- | --- | --- | --- | --- |
| Sb2S3 | 0.6 ± <0.1 | 0.6 | 294 | S p 47%, Sb s 24%, Sb p 14%, Sb d 14% |
| Sb2S3 | 1.4 ± 0.1 | 1.5 | 274 | S p 56%, Sb d 21%, Sb p 14% |
| Sb2S3 | 2.9 ± 0.1 | 3.0 | 274 | Sb p 39%, S p 39%, Sb d 13% |
| Sb2S3 | 9.0 ± <0.1 | 9.0 | 311 | Sb s 74%, S s 18% |
| Sb2S3 | 12.7 ± 0.3 | 13.0 | 688 | S s 90% |
| Sb2S3 | 29.9 ± 0.3 | 30.2 | 25800 | Sb d 100% |

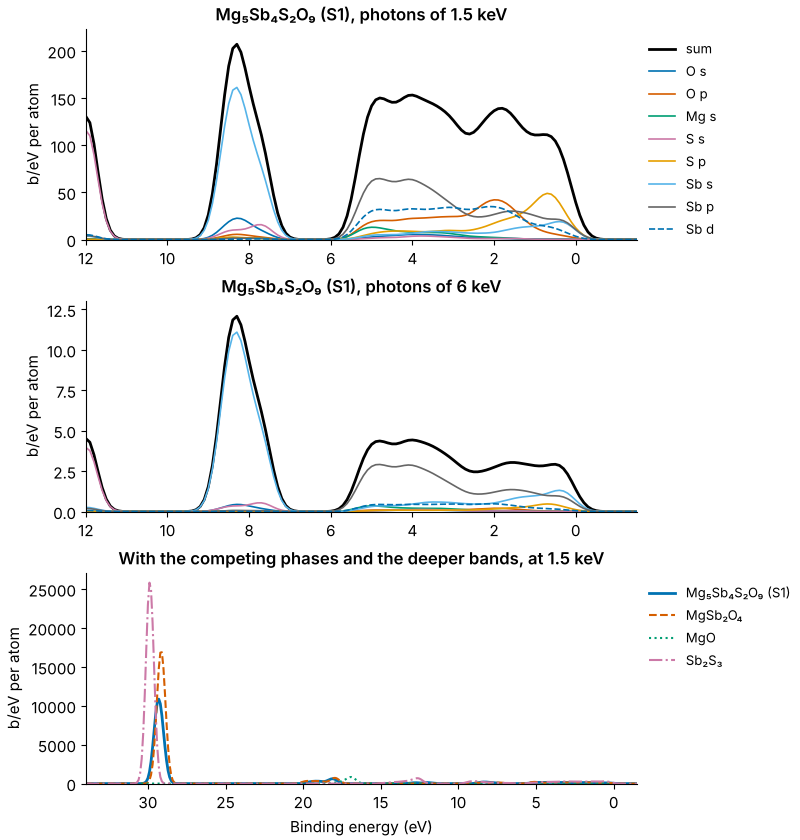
The valence photoemission of Mg5Sb4S2O9 (S1) in r²SCAN without spin–orbit coupling, by orbital at two photon energies, and beside its competing phases. Each crystal's energies are counted from its own valence top, or Fermi level if it has no gap, and lines are drawn 0.6 eV wide. The first two panels are scaled to the upper band, so a deeper peak may run off them.

Each is the whole time from the start to the converged result. Like runs can differ several times over from one machine to another.

```
```

## X-ray absorption at the K edges of Mg5Sb4S2O9, polymorph S1

At a K edge an X-ray lifts a 1s electron into the empty states that have p character at the same atom. The edge's place follows the atom's charge, and its shape the neighbours' arrangement, so it is a fingerprint of the site that needs no long-range order. An electron-loss spectrum at small angles has the same shape.

The hole pulls those states down, so it is put in. For each absorbing site a supercell is converged in r²SCAN at a cutoff of 450 eV, with the atoms held and one electron taken from that atom's 1s shell. With that density held, many more bands are found on a mesh at least as fine, and VASP sums the dipole transitions into the imaginary permittivity ε₂. It prints that multiplied by the factor CH_AMPLIFICATION, and the cross-section is σ = ωε₂V/c, with V the supercell's volume.

A transition's energy is the cost of making the hole, plus the empty level's own energy, which in a metal is counted from the Fermi level. That holds a constant of the absorber's PAW file, so only differences between crystals have meaning. The absorbing atom can have a fuller PAW file than the others, with its hole or without, so one supercell's energy and count of electrons can differ from one absorbing element to the next. The holes are made on sites that are picked to differ in the ground state's core levels and in neighbours, and each stands for the sites that are most like it in both. Quadrupole transitions, spin–orbit coupling, vibrations, multiplets and the hole's lifetime are left out.

Ordering of polymorph S1: S1, P-1, 40 atoms, standing for orderings with 100% of the polymorph's weight at 300 K.

For reference, MgSb2O4, MgO and Sb2S3 are relaxed in the same way and put through the same calculation. They made up the lowest mixture of competing phases at 0 K in the learned potential of the structure search. DFT may favour another mixture, so a sample that split could hold other phases, with other spectra.

### Mg5Sb4S2O9, polymorph S1

Within 0.02 Å its space group is P-1, and its cell of 40 atoms has these vectors in Å, which fix x, y and z: a₁ = (7.9734, 0.0061, -0.0009); a₂ = (-1.4169, 7.9659, 0.0006); a₃ = (-3.1183, -2.1530, 10.1729). Each atom's number in VASP's tables for this cell (a supercell has its own), its site and its fractional coordinates are:

(This output is printed above, under “Core-level photoemission of Mg5Sb4S2O9, polymorph S1”.)

(This table is printed above, under “NMR shieldings of Mg5Sb4S2O9, polymorph S1”.)

Its holes are made in a supercell of 80 atoms, in which a hole's images lie at least 10.3 Å away. The electron leaves the cell, whose charge a uniform background cancels.

With this electronic permittivity, from r²SCAN for independent particles, the images' energy is 0.412 eV.

(This output is printed above, under “Core-level photoemission of Mg5Sb4S2O9, polymorph S1”.)

A hole in O2's 1s shell, on a 2×2×2 mesh. The settings with the hole are below, and then the last cycles without it and with it.

(This output is printed above, under “Core-level photoemission of Mg5Sb4S2O9, polymorph S1”.)

The transitions use 960 bands on a 3×3×3 mesh, and are amplified 10000 times. These are VASP's rows round the strongest, with the energy in eV on its own scale and ε₂ along xx, yy and zz, cut of the off-diagonal columns, which aren't used:

```
    520.132429039999      0.007528449405      0.033777334471      0.019176639800
    520.153217809934      0.034418358731      0.153571931400      0.087403509329
    520.174006579869      0.112646870844      0.500529609595      0.285965493509
    520.194795349804      0.265159433015      1.175737772026      0.676306063426
    520.215584119738      0.453605499302      2.013881922653      1.173491409350
    520.236372889673      0.576706094747      2.576941062892      1.538724618893
    520.257161659608      0.568517922969      2.572679322264      1.601141299599
    520.277950429543      0.461595401572      2.122041949116      1.396587108826
    520.298739199478      0.322996237662      1.501008804004      1.043237324984
    520.319527969413      0.192485881461      0.894978731331      0.646118410055
    520.340316739347      0.092319797959      0.426119941669      0.313909268124
    520.361105509282      0.033724231350      0.154075429629      0.114511109193
    520.381894279217      0.009069888679      0.041023685266      0.030587580607
```

In the strongest row the mean of xx, yy and zz is 1.58, so before any further broadening σ = 520.3 eV × (1.58/10000) × 1292 Å³/(ħc = 1973.3 eV Å) = 5.39 Mb, as 1 Å² is 100 Mb. The table's scale differs from the bands' by a constant, and on theirs that row is at 5.55 eV.

With the PAW file's arbitrary constant, the hole changes the energy by (-1064.337) − (-933.228) = -131.108 eV, and the lowest empty level is at 5.521 eV. So on the scale with that constant, which isn't the photon's energy, the transitions begin at -125.587 eV. This site stands for O2, O5.

A hole in O3's 1s shell, on a 2×2×2 mesh. The settings with the hole are below, and then the last cycles without it and with it.

(This output is printed above, under “Core-level photoemission of Mg5Sb4S2O9, polymorph S1”.)

The transitions use 960 bands on a 3×3×3 mesh, and are amplified 10000 times. These are VASP's rows round the strongest, with the energy in eV on its own scale and ε₂ along xx, yy and zz, cut of the off-diagonal columns, which aren't used:

```
    520.122776130234      0.001530456522      0.005619172339      0.000266031205
    520.143637593528      0.010864357933      0.039901641856      0.001884572340
    520.164499056822      0.055037125783      0.202194245367      0.009526023188
    520.185360520115      0.199066284370      0.731519244010      0.034376539104
    520.206221983409      0.514260169447      1.890219783269      0.088599574233
    520.227083446703      0.949044386206      3.489005214467      0.163121702611
    520.247944909996      1.251130508375      4.600298435016      0.214542755501
    520.268806373290      1.178002477752      4.331908960189      0.201544103741
    520.289667836584      0.791883200931      2.912223945369      0.135188561890
    520.310529299877      0.379867371808      1.397033746812      0.064717428514
    520.331390763171      0.129956694939      0.477931946940      0.022098568223
    520.352252226465      0.031686297216      0.116523514651      0.005378807531
    520.373113689758      0.005502318592      0.020232334274      0.000932579825
```

In the strongest row the mean of xx, yy and zz is 2.02, so before any further broadening σ = 520.2 eV × (2.02/10000) × 1292 Å³/(ħc = 1973.3 eV Å) = 6.89 Mb, as 1 Å² is 100 Mb. The table's scale differs from the bands' by a constant, and on theirs that row is at 5.54 eV.

With the PAW file's arbitrary constant, the hole changes the energy by (-1064.195) − (-933.220) = -130.975 eV, and the lowest empty level is at 5.540 eV. So on the scale with that constant, which isn't the photon's energy, the transitions begin at -125.434 eV. This site stands for O1, O3, O8.

A hole in O6's 1s shell, on a 2×2×2 mesh. The settings with the hole are below, and then the last cycles without it and with it.

(This output is printed above, under “Core-level photoemission of Mg5Sb4S2O9, polymorph S1”.)

The transitions use 960 bands on a 3×3×3 mesh, and are amplified 10000 times. These are VASP's rows round the strongest, with the energy in eV on its own scale and ε₂ along xx, yy and zz, cut of the off-diagonal columns, which aren't used:

```
    519.980631671137      0.009304781581      0.034124414194      0.000737747132
    520.001563823827      0.047364193254      0.175069500016      0.003868710613
    520.022495976517      0.177932018536      0.662194420434      0.014901782187
    520.043428129207      0.489574076825      1.832362229090      0.041838916377
    520.064360281897      0.979229976184      3.681688745130      0.085035064606
    520.085292434587      1.414700905762      5.337917125961      0.124415313359
    520.106224587277      1.468814555801      5.557436739361      0.130487481125
    520.127156739967      1.091806262634      4.139827489751      0.097795568699
    520.148088892657      0.579403789374      2.200571280206      0.052253130844
    520.169021045348      0.219059763637      0.833045348326      0.019869237398
    520.189953198038      0.058910117957      0.224242267953      0.005369403152
    520.210885350728      0.011254027187      0.042870021168      0.001030057046
    520.231817503418      0.001525672134      0.005814906144      0.000140146360
```

In the strongest row the mean of xx, yy and zz is 2.39, so before any further broadening σ = 520.1 eV × (2.39/10000) × 1292 Å³/(ħc = 1973.3 eV Å) = 8.13 Mb, as 1 Å² is 100 Mb. The table's scale differs from the bands' by a constant, and on theirs that row is at 5.40 eV.

With the PAW file's arbitrary constant, the hole changes the energy by (-1063.831) − (-933.220) = -130.611 eV, and the lowest empty level is at 5.364 eV. So on the scale with that constant, which isn't the photon's energy, the transitions begin at -125.247 eV. This site stands for O4, O6, O9.

A hole in O7's 1s shell, on a 2×2×2 mesh. The settings with the hole are below, and then the last cycles without it and with it.

(This output is printed above, under “Core-level photoemission of Mg5Sb4S2O9, polymorph S1”.)

The transitions use 960 bands on a 3×3×3 mesh, and are amplified 10000 times. These are VASP's rows round the strongest, with the energy in eV on its own scale and ε₂ along xx, yy and zz, cut of the off-diagonal columns, which aren't used:

```
    520.805773512455      0.016867453741      0.584457930716      0.208925115313
    520.826572720470      0.018369362010      0.454116225544      0.324454806561
    520.847371928484      0.023556102667      0.346867412937      0.527536745331
    520.868171136499      0.033114540280      0.284978833683      0.790444134816
    520.888970344513      0.045377630522      0.244779957777      1.071154370959
    520.909769552528      0.057402065498      0.209760627143      1.322618112734
    520.930568760542      0.063979269265      0.175045654870      1.442443477541
    520.951367968557      0.060112229947      0.136542710309      1.316590991937
    520.972167176571      0.048494043374      0.098720198970      0.968860161480
    520.992966384586      0.039837719278      0.077350779193      0.581768851750
    521.013765592600      0.041490416722      0.082014132589      0.327660673429
    521.034564800615      0.049792135351      0.101047477240      0.239636184497
    521.055364008629      0.057414737254      0.112609432704      0.259247899443
```

In the strongest row the mean of xx, yy and zz is 0.56, so before any further broadening σ = 520.9 eV × (0.56/10000) × 1292 Å³/(ħc = 1973.3 eV Å) = 1.91 Mb, as 1 Å² is 100 Mb. The table's scale differs from the bands' by a constant, and on theirs that row is at 6.23 eV.

With the PAW file's arbitrary constant, the hole changes the energy by (-1064.518) − (-933.222) = -131.296 eV, and the lowest empty level is at 5.960 eV. So on the scale with that constant, which isn't the photon's energy, the transitions begin at -125.336 eV. This site stands for O7.

A hole in Mg1's 1s shell, on a 2×2×2 mesh. The settings with the hole are below, and then the last cycles without it and with it.

```
ENCUT = 450
LREAL = Auto
NBANDS = 208
ISMEAR = 0
SIGMA = 0.03
NELECT = 392.0
METAGGA = R2SCAN
ICORELEVEL = 2
CLNT = 2
CLN = 1
CLL = 0
CLZ = 1

       N       E                     dE             d eps       ncg     rms          rms(c)
DAV:   8    -0.947347215187E+03    0.33597E-04   -0.19017E-03  4140   0.145E-01    0.592E-02
DAV:   9    -0.947347175072E+03    0.40116E-04   -0.32956E-04  3090   0.582E-02
   1 F= -.94734718E+03 E0= -.94734718E+03  d E =-.952066E-18
the core state eigenenergies are
  37-  1s  -1271.0728

       N       E                     dE             d eps       ncg     rms          rms(c)
DAV:  11    -0.128264188199E+04    0.50603E-03   -0.28144E-03  4785   0.154E-01    0.126E+00
DAV:  12    -0.128264194373E+04   -0.61733E-04   -0.55297E-04  3300   0.533E-02
   1 F= -.12826419E+04 E0= -.12826419E+04  d E =-.524378E-76
```

The transitions use 960 bands on a 3×3×3 mesh, and are amplified 60000 times. These are VASP's rows round the strongest, with the energy in eV on its own scale and ε₂ along xx, yy and zz, cut of the off-diagonal columns, which aren't used:

```
   1287.249424733865      0.303605357977      0.205991700457      0.583936544741
   1287.281698363984      0.230429102930      0.148796793281      0.644626053572
   1287.313971994104      0.219986587046      0.143247916787      0.740279155114
   1287.346245624223      0.211007684156      0.158079239465      0.772204274733
   1287.378519254343      0.226027000914      0.207424126357      0.753779020385
   1287.410792884463      0.298098518319      0.313149470617      0.750333981111
   1287.443066514582      0.341759258041      0.391299255554      0.860178779465
   1287.475340144702      0.296424060560      0.346183012934      0.937613720063
   1287.507613774821      0.271401082886      0.258113032020      0.861518025062
   1287.539887404941      0.312385305153      0.227463433298      0.765854605349
   1287.572161035060      0.367645155414      0.227944201493      0.603279803749
   1287.604434665180      0.436022985088      0.243033531341      0.443188593419
   1287.636708295299      0.447192194312      0.249996477897      0.405381638008
```

In the strongest row the mean of xx, yy and zz is 0.531, so before any further broadening σ = 1287.4 eV × (0.531/60000) × 1292 Å³/(ħc = 1973.3 eV Å) = 0.746 Mb, as 1 Å² is 100 Mb. The table's scale differs from the bands' by a constant, and on theirs that row is at 14.80 eV.

With the PAW file's arbitrary constant, the hole changes the energy by (-1282.642) − (-947.347) = -335.295 eV, and the lowest empty level is at 5.995 eV. So on the scale with that constant, which isn't the photon's energy, the transitions begin at -329.300 eV. This site stands for Mg1.

A hole in Mg2's 1s shell, on a 2×2×2 mesh. The settings with the hole are below, and then the last cycles without it and with it.

```
ENCUT = 450
LREAL = Auto
NBANDS = 208
ISMEAR = 0
SIGMA = 0.03
NELECT = 392.0
METAGGA = R2SCAN
ICORELEVEL = 2
CLNT = 2
CLN = 1
CLL = 0
CLZ = 1

       N       E                     dE             d eps       ncg     rms          rms(c)
DAV:   9    -0.947350974226E+03    0.85720E-04   -0.72403E-04  3600   0.742E-02    0.581E-02
DAV:  10    -0.947350959292E+03    0.14934E-04   -0.63569E-04  3645   0.645E-02
   1 F= -.94735096E+03 E0= -.94735096E+03  d E =-.346084E-14
the core state eigenenergies are
  37-  1s  -1271.1899

       N       E                     dE             d eps       ncg     rms          rms(c)
DAV:  15    -0.128262093411E+04    0.55537E-03   -0.87275E-04  4140   0.976E-02    0.883E-02
DAV:  16    -0.128262093643E+04   -0.23164E-05   -0.51422E-04  3585   0.552E-02
   1 F= -.12826209E+04 E0= -.12826209E+04  d E =-.673021E-16
```

The transitions use 960 bands on a 3×3×3 mesh, and are amplified 60000 times. These are VASP's rows round the strongest, with the energy in eV on its own scale and ε₂ along xx, yy and zz, cut of the off-diagonal columns, which aren't used:

```
   1284.545616905443      0.308559655803      0.253562754562      0.412838782459
   1284.577899686741      0.260211982479      0.222156556039      0.383812602613
   1284.610182468039      0.230984314437      0.190884028445      0.344346526392
   1284.642465249337      0.205461446555      0.188993470597      0.298765853771
   1284.674748030636      0.213821087536      0.229591622167      0.296841185415
   1284.707030811934      0.258055699447      0.305164691026      0.407342894382
   1284.739313593233      0.282077935953      0.371971304281      0.543040582312
   1284.771596374531      0.258944382309      0.381717492545      0.537525176315
   1284.803879155829      0.222080515495      0.351771381404      0.416983707336
   1284.836161937127      0.212133608696      0.353731350480      0.308588559374
   1284.868444718426      0.224813689025      0.389847674234      0.252262092645
   1284.900727499724      0.223617239975      0.378364520638      0.231826198884
   1284.933010281022      0.210037538286      0.343334826189      0.232434005105
```

In the strongest row the mean of xx, yy and zz is 0.399, so before any further broadening σ = 1284.7 eV × (0.399/60000) × 1292 Å³/(ħc = 1973.3 eV Å) = 0.56 Mb, as 1 Å² is 100 Mb. The table's scale differs from the bands' by a constant, and on theirs that row is at 12.10 eV.

With the PAW file's arbitrary constant, the hole changes the energy by (-1282.621) − (-947.351) = -335.270 eV, and the lowest empty level is at 5.970 eV. So on the scale with that constant, which isn't the photon's energy, the transitions begin at -329.300 eV. This site stands for Mg2.

A hole in Mg3's 1s shell, on a 2×2×2 mesh. The settings with the hole are below, and then the last cycles without it and with it.

```
ENCUT = 450
LREAL = Auto
NBANDS = 208
ISMEAR = 0
SIGMA = 0.03
NELECT = 392.0
METAGGA = R2SCAN
ICORELEVEL = 2
CLNT = 2
CLN = 1
CLL = 0
CLZ = 1

       N       E                     dE             d eps       ncg     rms          rms(c)
DAV:   8    -0.947362535617E+03    0.98878E-04   -0.14522E-03  4515   0.129E-01    0.565E-02
DAV:   9    -0.947362487575E+03    0.48042E-04   -0.36158E-04  3375   0.586E-02
   1 F= -.94736249E+03 E0= -.94736249E+03  d E =-.139735E-74
the core state eigenenergies are
  37-  1s  -1271.6664

       N       E                     dE             d eps       ncg     rms          rms(c)
DAV:  16    -0.128207463813E+04    0.29257E-03   -0.88378E-04  3600   0.812E-02    0.117E-01
DAV:  17    -0.128207458749E+04    0.50644E-04   -0.41001E-04  3300   0.636E-02
   1 F= -.12820746E+04 E0= -.12820746E+04  d E =-.247382E-73
```

The transitions use 960 bands on a 3×3×3 mesh, and are amplified 60000 times. These are VASP's rows round the strongest, with the energy in eV on its own scale and ε₂ along xx, yy and zz, cut of the off-diagonal columns, which aren't used:

```
   1283.216908566145      0.250861591763      0.352451125940      0.104311996881
   1283.249265928079      0.198448657040      0.478168959606      0.127678651911
   1283.281623290013      0.177591235020      0.647226057032      0.140085640517
   1283.313980651946      0.195101876618      0.807761588865      0.148883677873
   1283.346338013880      0.255629982933      1.027843067418      0.182945934140
   1283.378695375814      0.287582445937      1.190294268620      0.195059425498
   1283.411052737748      0.267655187352      1.298779039857      0.165990750301
   1283.443410099681      0.205636250265      1.253948014285      0.120330078082
   1283.475767461615      0.127948138201      0.941058783316      0.106903499061
   1283.508124823549      0.094647541057      0.696624491551      0.190479252088
   1283.540482185483      0.123768800819      0.696835904385      0.338764908017
   1283.572839547416      0.178304220226      0.777294932829      0.489224681956
   1283.605196909350      0.212524684950      0.772206461854      0.539810349161
```

In the strongest row the mean of xx, yy and zz is 0.577, so before any further broadening σ = 1283.4 eV × (0.577/60000) × 1292 Å³/(ħc = 1973.3 eV Å) = 0.809 Mb, as 1 Å² is 100 Mb. The table's scale differs from the bands' by a constant, and on theirs that row is at 10.77 eV.

With the PAW file's arbitrary constant, the hole changes the energy by (-1282.075) − (-947.362) = -334.712 eV, and the lowest empty level is at 6.016 eV. So on the scale with that constant, which isn't the photon's energy, the transitions begin at -328.696 eV. This site stands for Mg3, Mg6.

A hole in Mg4's 1s shell, on a 2×2×2 mesh. The settings with the hole are below, and then the last cycles without it and with it.

```
ENCUT = 450
LREAL = Auto
NBANDS = 208
ISMEAR = 0
SIGMA = 0.03
NELECT = 392.0
METAGGA = R2SCAN
ICORELEVEL = 2
CLNT = 2
CLN = 1
CLL = 0
CLZ = 1

       N       E                     dE             d eps       ncg     rms          rms(c)
DAV:   9    -0.947349773085E+03    0.96302E-04   -0.74956E-04  3600   0.751E-02    0.600E-02
DAV:  10    -0.947349737884E+03    0.35201E-04   -0.63290E-04  3615   0.653E-02
   1 F= -.94734974E+03 E0= -.94734974E+03  d E =-.188326E-13
the core state eigenenergies are
  37-  1s  -1271.0354

       N       E                     dE             d eps       ncg     rms          rms(c)
DAV:  15    -0.128275168408E+04    0.16700E-03   -0.42465E-04  3390   0.599E-02    0.157E-01
DAV:  16    -0.128275168407E+04    0.94151E-08   -0.82809E-05  2055   0.310E-02
   1 F= -.12827517E+04 E0= -.12827517E+04  d E =-.574558E-84
```

The transitions use 960 bands on a 3×3×3 mesh, and are amplified 60000 times. These are VASP's rows round the strongest, with the energy in eV on its own scale and ε₂ along xx, yy and zz, cut of the off-diagonal columns, which aren't used:

```
   1289.695885868062      0.279121148673      0.190756950043      0.201763505612
   1289.728150866752      0.278943399282      0.225282026597      0.181823663791
   1289.760415865442      0.327183842463      0.288706840559      0.217245705932
   1289.792680864132      0.400012712901      0.342502257089      0.291677910953
   1289.824945862822      0.461722302373      0.340174814564      0.336783210870
   1289.857210861511      0.491346449966      0.319922037212      0.356382186210
   1289.889475860201      0.468225331194      0.295909961601      0.429798347685
   1289.921740858891      0.430718947151      0.241660122524      0.496918825492
   1289.954005857581      0.405017903578      0.193909421981      0.445940498639
   1289.986270856271      0.399425161177      0.179974536162      0.331625132813
   1290.018535854961      0.405706977976      0.173569089743      0.239691054930
   1290.050800853651      0.409129275159      0.173330644221      0.224450639392
   1290.083065852340      0.410456944073      0.184148729232      0.271927048535
```

In the strongest row the mean of xx, yy and zz is 0.398, so before any further broadening σ = 1289.9 eV × (0.398/60000) × 1292 Å³/(ħc = 1973.3 eV Å) = 0.56 Mb, as 1 Å² is 100 Mb. The table's scale differs from the bands' by a constant, and on theirs that row is at 17.25 eV.

With the PAW file's arbitrary constant, the hole changes the energy by (-1282.752) − (-947.350) = -335.402 eV, and the lowest empty level is at 5.999 eV. So on the scale with that constant, which isn't the photon's energy, the transitions begin at -329.403 eV. This site stands for Mg4.

A hole in Mg5's 1s shell, on a 2×2×2 mesh. The settings with the hole are below, and then the last cycles without it and with it.

```
ENCUT = 450
LREAL = Auto
NBANDS = 208
ISMEAR = 0
SIGMA = 0.03
NELECT = 392.0
METAGGA = R2SCAN
ICORELEVEL = 2
CLNT = 2
CLN = 1
CLL = 0
CLZ = 1

       N       E                     dE             d eps       ncg     rms          rms(c)
DAV:   8    -0.947345964523E+03    0.68241E-04   -0.15617E-03  4545   0.134E-01    0.565E-02
DAV:   9    -0.947345898682E+03    0.65841E-04   -0.41413E-04  3570   0.657E-02
   1 F= -.94734590E+03 E0= -.94734590E+03  d E =-.372814E-12
the core state eigenenergies are
  37-  1s  -1271.0472

       N       E                     dE             d eps       ncg     rms          rms(c)
DAV:  16    -0.128269946851E+04    0.13526E-03   -0.60080E-04  3825   0.889E-02    0.232E-01
DAV:  17    -0.128269954280E+04   -0.74295E-04   -0.32921E-04  3030   0.529E-02
   1 F= -.12826995E+04 E0= -.12826995E+04  d E =-.180737E-85
```

The transitions use 960 bands on a 3×3×3 mesh, and are amplified 60000 times. These are VASP's rows round the strongest, with the energy in eV on its own scale and ε₂ along xx, yy and zz, cut of the off-diagonal columns, which aren't used:

```
   1284.937038758638      0.487447110279      0.237821817322      0.244886856532
   1284.969329941430      0.595854660395      0.241440614568      0.278861034098
   1285.001621124223      0.582252736014      0.229280229598      0.305741220861
   1285.033912307016      0.489340704524      0.196343733120      0.280765756544
   1285.066203489809      0.481654941683      0.179157689632      0.237464177280
   1285.098494672602      0.598986125937      0.206202615992      0.275289552298
   1285.130785855394      0.653300229694      0.243474720076      0.352816797334
   1285.163077038187      0.561253881267      0.248998072509      0.381961773711
   1285.195368220980      0.421881271921      0.237952446949      0.368845703330
   1285.227659403773      0.320611426620      0.221357088373      0.353770139476
   1285.259950586565      0.288664560382      0.215323530080      0.391780760400
   1285.292241769358      0.308051191605      0.242734391931      0.430615022021
   1285.324532952151      0.343604262406      0.274993284010      0.374185786478
```

In the strongest row the mean of xx, yy and zz is 0.417, so before any further broadening σ = 1285.1 eV × (0.417/60000) × 1292 Å³/(ħc = 1973.3 eV Å) = 0.584 Mb, as 1 Å² is 100 Mb. The table's scale differs from the bands' by a constant, and on theirs that row is at 12.49 eV.

With the PAW file's arbitrary constant, the hole changes the energy by (-1282.700) − (-947.346) = -335.354 eV, and the lowest empty level is at 6.011 eV. So on the scale with that constant, which isn't the photon's energy, the transitions begin at -329.342 eV. This site stands for Mg5.

The K edge of Mg6 gave nothing, since it stopped with an error.

A hole in S1's 1s shell, on a 2×2×2 mesh. The settings with the hole are below, and then the last cycles without it and with it.

```
ENCUT = 450
LREAL = Auto
NBANDS = 204
ISMEAR = 0
SIGMA = 0.03
METAGGA = R2SCAN
ICORELEVEL = 2
CLNT = 3
CLN = 1
CLL = 0
CLZ = 1
NELECT = 384.0

       N       E                     dE             d eps       ncg     rms          rms(c)
DAV:   7    -0.933221077549E+03    0.14144E-03   -0.71546E-04  3435   0.648E-02    0.455E-02
DAV:   8    -0.933221073285E+03    0.42635E-05   -0.64682E-05  2040   0.240E-02
   1 F= -.93322107E+03 E0= -.93322107E+03  d E =-.537051E-13
the core state eigenenergies are
  57-  1s  -2425.6375  2s   -209.8171  2p   -154.4224

       N       E                     dE             d eps       ncg     rms          rms(c)
DAV:  18    -0.887988394448E+03    0.92748E-04   -0.79038E-04  4410   0.118E-01    0.229E-01
DAV:  19    -0.887988447720E+03   -0.53271E-04   -0.48921E-04  3510   0.517E-02
   1 F= -.88798845E+03 E0= -.88798845E+03  d E =-.892748E-11
```

The transitions use 960 bands on a 3×3×3 mesh, and are amplified 200000 times. These are VASP's rows round the strongest, with the energy in eV on its own scale and ε₂ along xx, yy and zz, cut of the off-diagonal columns, which aren't used:

```
   2411.144412361181      0.000448037451      0.001261400469      0.001062563291
   2411.166929658415      0.004426155963      0.012458735020      0.010497669825
   2411.189446955650      0.029509382397      0.083010091254      0.069969487859
   2411.211964252885      0.133015451903      0.373741350145      0.315173829985
   2411.234481550119      0.406153277012      1.139185735929      0.961201545494
   2411.256998847354      0.841725241633      2.355150166835      1.988440241272
   2411.279516144588      1.186154966835      3.308472393131      2.795230927406
   2411.302033441823      1.138367333953      3.163061700995      2.674248406793
   2411.324550739057      0.744870653974      2.060527482636      1.743280794835
   2411.347068036292      0.332485330316      0.915231684784      0.774799220592
   2411.369585333526      0.101229849831      0.277198038718      0.234789055967
   2411.392102630761      0.021006797305      0.057214696384      0.048481491254
   2411.414619927995      0.002967260978      0.008038796151      0.006813772467
```

In the strongest row the mean of xx, yy and zz is 2.43, so before any further broadening σ = 2411.3 eV × (2.43/200000) × 1292 Å³/(ħc = 1973.3 eV Å) = 1.92 Mb, as 1 Å² is 100 Mb. The table's scale differs from the bands' by a constant, and on theirs that row is at 5.42 eV.

With the PAW file's arbitrary constant, the hole changes the energy by (-887.988) − (-933.221) = 45.233 eV, and the lowest empty level is at 5.413 eV. So on the scale with that constant, which isn't the photon's energy, the transitions begin at 50.645 eV. This site stands for S1.

A hole in S2's 1s shell, on a 2×2×2 mesh. The settings with the hole are below, and then the last cycles without it and with it.

```
ENCUT = 450
LREAL = Auto
NBANDS = 204
ISMEAR = 0
SIGMA = 0.03
METAGGA = R2SCAN
ICORELEVEL = 2
CLNT = 3
CLN = 1
CLL = 0
CLZ = 1
NELECT = 384.0

       N       E                     dE             d eps       ncg     rms          rms(c)
DAV:   7    -0.933224883789E+03    0.14256E-03   -0.81932E-04  3570   0.671E-02    0.462E-02
DAV:   8    -0.933224870652E+03    0.13137E-04   -0.60495E-05  2040   0.245E-02
   1 F= -.93322487E+03 E0= -.93322487E+03  d E =-.103676E-13
the core state eigenenergies are
  57-  1s  -2426.1829  2s   -210.3400  2p   -154.9473

       N       E                     dE             d eps       ncg     rms          rms(c)
DAV:  17    -0.887712282954E+03    0.34154E-04   -0.14039E-03  3600   0.945E-02    0.606E-02
DAV:  18    -0.887712323935E+03   -0.40981E-04   -0.15044E-04  2640   0.320E-02
   1 F= -.88771232E+03 E0= -.88771232E+03  d E =-.414688E-17
```

The transitions use 960 bands on a 3×3×3 mesh, and are amplified 200000 times. These are VASP's rows round the strongest, with the energy in eV on its own scale and ε₂ along xx, yy and zz, cut of the off-diagonal columns, which aren't used:

```
   2411.396212973847      0.008965541214      0.003588056150      0.000910696134
   2411.418712120855      0.051333960288      0.020714632292      0.005146156282
   2411.441211267862      0.206607071951      0.084368526076      0.020391769674
   2411.463710414870      0.593956836129      0.246311758701      0.057511639788
   2411.486209561878      1.239359941001      0.523260239985      0.117064511223
   2411.508708708885      1.905219148181      0.819823283221      0.173807076205
   2411.531207855893      2.193016989049      0.961917475644      0.189879607703
   2411.553707002900      1.932097425515      0.863945880500      0.154682199340
   2411.576206149908      1.335614421281      0.608697745366      0.096229250431
   2411.598705296916      0.731990575877      0.339324703631      0.047001745275
   2411.621204443923      0.311806471620      0.146420178010      0.018175278852
   2411.643703590931      0.099044960930      0.046900139782      0.005420971169
   2411.666202737939      0.022515190704      0.010712853914      0.001191906658
```

In the strongest row the mean of xx, yy and zz is 1.11, so before any further broadening σ = 2411.5 eV × (1.11/200000) × 1292 Å³/(ħc = 1973.3 eV Å) = 0.88 Mb, as 1 Å² is 100 Mb. The table's scale differs from the bands' by a constant, and on theirs that row is at 5.67 eV.

With the PAW file's arbitrary constant, the hole changes the energy by (-887.712) − (-933.225) = 45.513 eV, and the lowest empty level is at 5.630 eV. So on the scale with that constant, which isn't the photon's energy, the transitions begin at 51.143 eV. This site stands for S2.

The K edge of Sb1 gave nothing, since it stopped with an error.

A hole in Sb2's 1s shell, on a 2×2×2 mesh. The settings with the hole are below, and then the last cycles without it and with it.

```
ENCUT = 450
LREAL = Auto
NBANDS = 209
ISMEAR = 0
SIGMA = 0.03
NELECT = 394.0
METAGGA = R2SCAN
ICORELEVEL = 2
CLNT = 4
CLN = 1
CLL = 0
CLZ = 1

       N       E                     dE             d eps       ncg     rms          rms(c)
DAV:   7    -0.933222243049E+03    0.34896E-03   -0.28662E-03  5040   0.154E-01    0.466E-02
DAV:   8    -0.933222169350E+03    0.73700E-04   -0.22934E-04  2640   0.424E-02
   1 F= -.93322217E+03 E0= -.93322217E+03  d E =-.313669E-19
the core state eigenenergies are
  65-  1s -30411.2498  2s  -4646.6551  2p  -4176.9772  3s   -915.5745  3p   -761.2637
       3d   -525.9119  4s   -148.6319  4p   -100.8816

       N       E                     dE             d eps       ncg     rms          rms(c)
DAV:  11    -0.700185831595E+03    0.17481E-03   -0.22738E-03  5250   0.366E-01    0.782E-02
DAV:  12    -0.700185818938E+03    0.12657E-04   -0.60695E-04  4635   0.966E-02
   1 F= -.70018582E+03 E0= -.70018582E+03  d E =-.531170E-15
```

The transitions use 960 bands on a 3×3×3 mesh, and are amplified 4e+07 times. These are VASP's rows round the strongest, with the energy in eV on its own scale and ε₂ along xx, yy and zz, cut of the off-diagonal columns, which aren't used:

```
  30303.272475388709      0.008565036028      0.004281392891      0.000299507030
  30303.297343157767      0.104366003518      0.052122133232      0.003641310501
  30303.322210926821      0.782290652430      0.390293294040      0.027228218610
  30303.347078695875      3.609346173229      1.798754589779      0.125312954715
  30303.371946464933     10.256748844530      5.105573575521      0.355218799501
  30303.396814233987     17.962815159041      8.930671108164      0.620618884324
  30303.421682003045     19.398741170384      9.632863843106      0.668774083786
  30303.446549772099     12.925294484678      6.410712496305      0.444771649793
  30303.471417541157      5.315983807803      2.633658462157      0.182661366430
  30303.496285310212      1.350140373940      0.668195345713      0.046346426262
  30303.521153079269      0.211816859886      0.104732860999      0.007267772587
  30303.546020848324      0.020531420240      0.010143869078      0.000704813444
  30303.570888617378      0.001243479453      0.000622120052      0.000055268742
```

In the strongest row the mean of xx, yy and zz is 9.9, so before any further broadening σ = 30303.4 eV × (9.9/4e+07) × 1292 Å³/(ħc = 1973.3 eV Å) = 0.491 Mb, as 1 Å² is 100 Mb. The table's scale differs from the bands' by a constant, and on theirs that row is at 4.99 eV.

With the PAW file's arbitrary constant, the hole changes the energy by (-700.186) − (-933.222) = 233.036 eV, and the lowest empty level is at 4.979 eV. So on the scale with that constant, which isn't the photon's energy, the transitions begin at 238.015 eV. This site stands for Sb1, Sb2, Sb4.

A hole in Sb3's 1s shell, on a 2×2×2 mesh. The settings with the hole are below, and then the last cycles without it and with it.

```
ENCUT = 450
LREAL = Auto
NBANDS = 209
ISMEAR = 0
SIGMA = 0.03
NELECT = 394.0
METAGGA = R2SCAN
ICORELEVEL = 2
CLNT = 4
CLN = 1
CLL = 0
CLZ = 1

       N       E                     dE             d eps       ncg     rms          rms(c)
DAV:   7    -0.933242150898E+03    0.26978E-03   -0.25908E-03  4980   0.140E-01    0.450E-02
DAV:   8    -0.933242072338E+03    0.78559E-04   -0.21155E-04  2640   0.414E-02
   1 F= -.93324207E+03 E0= -.93324207E+03  d E =-.120556E-28
the core state eigenenergies are
  65-  1s -30411.6068  2s  -4647.0243  2p  -4177.3453  3s   -915.9454  3p   -761.6347
       3d   -526.2838  4s   -148.9941  4p   -101.2412

       N       E                     dE             d eps       ncg     rms          rms(c)
DAV:  13    -0.700111120490E+03    0.10938E-03   -0.79565E-04  4980   0.143E-01    0.777E-02
DAV:  14    -0.700111122910E+03   -0.24197E-05   -0.45154E-04  3600   0.707E-02
   1 F= -.70011112E+03 E0= -.70011112E+03  d E =-.351409E-14
```

The transitions use 960 bands on a 3×3×3 mesh, and are amplified 4e+07 times. These are VASP's rows round the strongest, with the energy in eV on its own scale and ε₂ along xx, yy and zz, cut of the off-diagonal columns, which aren't used:

```
  30303.537251471669      0.001523132251      0.000441692768      0.000004190128
  30303.562117946371      0.023814235243      0.006980278949      0.000066154044
  30303.586984421072      0.230635486544      0.068392151843      0.000646913093
  30303.611850895773      1.386920401606      0.416411274912      0.003925085948
  30303.636717370471      5.190798629726      1.578900908325      0.014799958505
  30303.661583845173     12.116218661058      3.734768110325      0.034725657325
  30303.686450319874     17.664455792457      5.517360907658      0.050745964427
  30303.711316794575     16.096878415913      5.091976934470      0.046202914440
  30303.736183269277      9.166540853449      2.934239237275      0.026239258841
  30303.761049743978      3.259496354542      1.056658161433      0.009930454153
  30303.785916218680      0.733279741055      0.262607962911      0.009326163447
  30303.810782693381      0.175917660237      0.210970848142      0.048795961700
  30303.835649168082      0.329009636401      0.750319297660      0.206072212475
```

In the strongest row the mean of xx, yy and zz is 7.74, so before any further broadening σ = 30303.7 eV × (7.74/4e+07) × 1292 Å³/(ħc = 1973.3 eV Å) = 0.384 Mb, as 1 Å² is 100 Mb. The table's scale differs from the bands' by a constant, and on theirs that row is at 5.26 eV.

With the PAW file's arbitrary constant, the hole changes the energy by (-700.111) − (-933.242) = 233.131 eV, and the lowest empty level is at 4.729 eV. So on the scale with that constant, which isn't the photon's energy, the transitions begin at 237.860 eV. This site stands for Sb3.

The K edge of Sb4 gave nothing, since it stopped with an error.

### MgSb2O4, a competing phase

Within 0.02 Å its space group is P42/mbc, and its cell of 28 atoms has these vectors in Å, which fix x, y and z: a₁ = (0.0000, 0.0000, 5.9389); a₂ = (8.4412, 0.0000, 0.0000); a₃ = (0.0000, 8.4412, 0.0000). Each atom's number in VASP's tables for this cell (a supercell has its own), its site and its fractional coordinates are:

(This output is printed above, under “NMR shieldings of Mg5Sb4S2O9, polymorph S1”.)

(This table is printed above, under “NMR shieldings of Mg5Sb4S2O9, polymorph S1”.)

Its holes are made in a supercell of 56 atoms, in which a hole's images lie at least 10.3 Å away. The electron leaves the cell, whose charge a uniform background cancels.

With this electronic permittivity, from r²SCAN for independent particles, the images' energy is 0.495 eV.

(This output is printed above, under “Core-level photoemission of Mg5Sb4S2O9, polymorph S1”.)

A hole in O1's 1s shell, on a 2×2×2 mesh. The settings with the hole are below, and then the last cycles without it and with it.

(This output is printed above, under “Core-level photoemission of Mg5Sb4S2O9, polymorph S1”.)

The transitions use 624 bands on a 3×3×3 mesh, and are amplified 10000 times. These are VASP's rows round the strongest, with the energy in eV on its own scale and ε₂ along xx, yy and zz, cut of the off-diagonal columns, which aren't used:

```
    528.759809733365      1.517200581073      0.684976081965      1.951813697993
    528.780127948560      1.612461397837      0.644552110817      1.553430393171
    528.800446163756      1.646836368507      0.563083715333      1.408351584174
    528.820764378951      1.620657655633      0.496976915401      1.630496623072
    528.841082594146      1.535597437229      0.473713967309      2.082485426606
    528.861400809342      1.439194382912      0.475797204585      2.572104043969
    528.881719024537      1.375260843545      0.473976820611      2.883209228878
    528.902037239732      1.332813207458      0.468610460007      2.795769239915
    528.922355454928      1.273568426082      0.481111373256      2.308877551998
    528.942673670123      1.199770419180      0.510269590384      1.699108244558
    528.962991885318      1.182720916079      0.526732358913      1.227828276920
    528.983310100514      1.275466378991      0.508044496949      0.934725945991
    529.003628315709      1.412945927169      0.458471866264      0.743103141561
```

In the strongest row the mean of xx, yy and zz is 1.58, so before any further broadening σ = 528.9 eV × (1.58/10000) × 846 Å³/(ħc = 1973.3 eV Å) = 3.58 Mb, as 1 Å² is 100 Mb. The table's scale differs from the bands' by a constant, and on theirs that row is at 14.18 eV.

With the PAW file's arbitrary constant, the hole changes the energy by (-877.119) − (-744.839) = -132.280 eV, and the lowest empty level is at 6.773 eV. So on the scale with that constant, which isn't the photon's energy, the transitions begin at -125.507 eV. This site stands for O1.

A hole in O2's 1s shell, on a 2×2×2 mesh. The settings with the hole are below, and then the last cycles without it and with it.

(This output is printed above, under “Core-level photoemission of Mg5Sb4S2O9, polymorph S1”.)

The transitions use 624 bands on a 3×3×3 mesh, and are amplified 10000 times. These are VASP's rows round the strongest, with the energy in eV on its own scale and ε₂ along xx, yy and zz, cut of the off-diagonal columns, which aren't used:

```
    522.613031848033      0.846718452023      0.846718452023      0.944332930651
    522.633514589019      0.948686575887      0.948686575887      1.062665032572
    522.653997330005      0.933876423894      0.933876423894      1.153762235709
    522.674480070992      0.865085567018      0.865085567018      1.270164943919
    522.694962811978      0.826033371070      0.826033371070      1.452616333915
    522.715445552965      0.827934848491      0.827934848491      1.657318952926
    522.735928293951      0.818838256414      0.818838256414      1.771630977607
    522.756411034938      0.741279110349      0.741279110349      1.716530745994
    522.776893775924      0.588640760955      0.588640760955      1.519493642386
    522.797376516910      0.422392087994      0.422392087994      1.276821993629
    522.817859257897      0.319940067806      0.319940067806      1.070276809913
    522.838341998883      0.315851621752      0.315851621752      0.951764907826
    522.858824739870      0.391213968721      0.391213968721      0.951673893096
```

In the strongest row the mean of xx, yy and zz is 1.14, so before any further broadening σ = 522.7 eV × (1.14/10000) × 846 Å³/(ħc = 1973.3 eV Å) = 2.55 Mb, as 1 Å² is 100 Mb. The table's scale differs from the bands' by a constant, and on theirs that row is at 8.03 eV.

With the PAW file's arbitrary constant, the hole changes the energy by (-876.232) − (-744.836) = -131.396 eV, and the lowest empty level is at 6.603 eV. So on the scale with that constant, which isn't the photon's energy, the transitions begin at -124.793 eV. This site stands for O2.

A hole in Mg1's 1s shell, on a 2×2×2 mesh. The settings with the hole are below, and then the last cycles without it and with it.

```
ENCUT = 450
LREAL = Auto
NBANDS = 157
ISMEAR = 0
SIGMA = 0.03
NELECT = 296.0
METAGGA = R2SCAN
ICORELEVEL = 2
CLNT = 2
CLN = 1
CLL = 0
CLZ = 1

       N       E                     dE             d eps       ncg     rms          rms(c)
DAV:   8    -0.758964871659E+03    0.10212E-04   -0.10610E-03  1776   0.103E-01    0.294E-02
DAV:   9    -0.758964900240E+03   -0.28581E-04   -0.90425E-05   968   0.499E-02
   1 F= -.75896490E+03 E0= -.75896490E+03  d E =-.236887E-18
the core state eigenenergies are
  33-  1s  -1269.6774

       N       E                     dE             d eps       ncg     rms          rms(c)
DAV:  14    -0.109574456929E+04    0.14054E-03   -0.73548E-04  1864   0.843E-02    0.441E-02
DAV:  15    -0.109574451462E+04    0.54668E-04   -0.18434E-04  1296   0.507E-02
   1 F= -.10957445E+04 E0= -.10957445E+04  d E =-.153569E-22
```

The transitions use 624 bands on a 3×3×3 mesh, and are amplified 60000 times. These are VASP's rows round the strongest, with the energy in eV on its own scale and ε₂ along xx, yy and zz, cut of the off-diagonal columns, which aren't used:

```
   1286.652287403925      0.868592230349      0.868592230349      0.568055093853
   1286.684221793770      0.601200968732      0.601200968732      0.504330860445
   1286.716156183616      0.520772544818      0.520772544818      0.462715930289
   1286.748090573461      0.801586326845      0.801586326845      0.646168772933
   1286.780024963306      1.285952366337      1.285952366337      0.716711951086
   1286.811959353152      1.899810035048      1.899810035048      0.463858522601
   1286.843893742997      2.483231722232      2.483231722232      0.295107159840
   1286.875828132842      2.306992276949      2.306992276949      0.362967876691
   1286.907762522688      1.485932116599      1.485932116599      0.423827085993
   1286.939696912533      1.178956837616      1.178956837616      0.427119332839
   1286.971631302378      1.387293470096      1.387293470096      0.439679371228
   1287.003565692223      1.290276601653      1.290276601653      0.434079585328
   1287.035500082069      0.947289847952      0.947289847952      0.332837209483
```

In the strongest row the mean of xx, yy and zz is 1.75, so before any further broadening σ = 1286.8 eV × (1.75/60000) × 846 Å³/(ħc = 1973.3 eV Å) = 1.61 Mb, as 1 Å² is 100 Mb. The table's scale differs from the bands' by a constant, and on theirs that row is at 14.21 eV.

With the PAW file's arbitrary constant, the hole changes the energy by (-1095.745) − (-758.965) = -336.780 eV, and the lowest empty level is at 6.887 eV. So on the scale with that constant, which isn't the photon's energy, the transitions begin at -329.892 eV. This site stands for Mg1.

A hole in Sb1's 1s shell, on a 2×2×2 mesh. The settings with the hole are below, and then the last cycles without it and with it.

```
ENCUT = 450
LREAL = Auto
NBANDS = 158
ISMEAR = 0
SIGMA = 0.03
NELECT = 298.0
METAGGA = R2SCAN
ICORELEVEL = 2
CLNT = 3
CLN = 1
CLL = 0
CLZ = 1

       N       E                     dE             d eps       ncg     rms          rms(c)
DAV:   7    -0.744814245299E+03    0.39382E-03   -0.36574E-03  3136   0.205E-01    0.421E-02
DAV:   8    -0.744814200236E+03    0.45063E-04   -0.40195E-04  2378   0.718E-02
   1 F= -.74481420E+03 E0= -.74481420E+03  d E =-.311335E-13
the core state eigenenergies are
  41-  1s -30410.5326  2s  -4645.9290  2p  -4176.2506  3s   -914.8602  3p   -760.5494
       3d   -525.1960  4s   -147.9371  4p   -100.1874

       N       E                     dE             d eps       ncg     rms          rms(c)
DAV:  10    -0.512379423078E+03   -0.26025E-04   -0.16186E-03  2924   0.158E-01    0.669E-02
DAV:  11    -0.512379367677E+03    0.55401E-04   -0.23504E-04  1840   0.765E-02
   1 F= -.51237937E+03 E0= -.51237937E+03  d E =-.104849E-23
```

The transitions use 640 bands on a 3×3×3 mesh, and are amplified 4e+07 times. These are VASP's rows round the strongest, with the energy in eV on its own scale and ε₂ along xx, yy and zz, cut of the off-diagonal columns, which aren't used:

```
  30304.192845398098      0.000075788534      0.000088561826      0.155915978224
  30304.217705226867      0.000731773114      0.000845837583      0.874059222585
  30304.242565055636      0.004539565211      0.005087803622      3.395604318835
  30304.267424884405      0.018632321814      0.019684047261      9.470793630876
  30304.292284713178      0.052081043975      0.050384573239     19.355717979120
  30304.317144541947      0.100473365759      0.087715947326     29.196399323584
  30304.342004370716      0.132362423099      0.105198306342     32.334529850482
  30304.366864199485      0.115992895627      0.086028260139     25.674952363698
  30304.391724028254      0.065814148786      0.046757059878     14.061060774745
  30304.416583857022      0.023702035816      0.016442121487      5.107703941019
  30304.441443685791      0.005368841019      0.003671352903      1.195487854057
  30304.466303514560      0.001145372246      0.000629074953      0.177075796968
  30304.491163343329      0.005233112446      0.001590292426      0.016427970622
```

In the strongest row the mean of xx, yy and zz is 10.9, so before any further broadening σ = 30304.3 eV × (10.9/4e+07) × 846 Å³/(ħc = 1973.3 eV Å) = 0.353 Mb, as 1 Å² is 100 Mb. The table's scale differs from the bands' by a constant, and on theirs that row is at 5.92 eV.

With the PAW file's arbitrary constant, the hole changes the energy by (-512.379) − (-744.814) = 232.435 eV, and the lowest empty level is at 5.855 eV. So on the scale with that constant, which isn't the photon's energy, the transitions begin at 238.290 eV. This site stands for Sb1.

### MgO, a competing phase

Within 0.02 Å its space group is Fm-3m, and its cell of 2 atoms has these vectors in Å, which fix x, y and z: a₁ = (0.0000, 2.0935, 2.0935); a₂ = (2.0935, 0.0000, 2.0935); a₃ = (2.0935, 2.0935, 0.0000). Each atom's number in VASP's tables for this cell (a supercell has its own), its site and its fractional coordinates are:

```
  1 O1    0.50000 0.50000 0.50000
  2 Mg1   0.00000 0.00000 0.00000
```

| Site | Atoms in the cell | Neighbours (within 1.2 times either atom's nearest, as they are or scaled by covalent radii, with no atom but hydrogen between; a cation among anions lists only those) |
| --- | --- | --- |
| O1 | 1 | 6 Mg at 2.09 Å |
| Mg1 | 1 | 6 O at 2.09 Å |

Its holes are made in a supercell of 54 atoms, in which a hole's images lie at least 8.9 Å away. The electron leaves the cell, whose charge a uniform background cancels.

With this electronic permittivity, from r²SCAN for independent particles, the images' energy is 0.912 eV.

(This output is printed above, under “Core-level photoemission of Mg5Sb4S2O9, polymorph S1”.)

A hole in O1's 1s shell, on a 3×3×3 mesh. The settings with the hole are below, and then the last cycles without it and with it.

(This output is printed above, under “Core-level photoemission of Mg5Sb4S2O9, polymorph S1”.)

The transitions use 400 bands on a 4×4×4 mesh, and are amplified 10000 times. These are VASP's rows round the strongest, with the energy in eV on its own scale and ε₂ along xx, yy and zz, cut of the off-diagonal columns, which aren't used:

```
    527.627852556874      0.795964175880      0.795964175880      0.795964175880
    527.648773377806      0.875616172291      0.875616172291      0.875616172291
    527.669694198738      0.999201553503      0.999201553503      0.999201553503
    527.690615019670      1.394274966390      1.394274966390      1.394274966390
    527.711535840602      2.104295042514      2.104295042514      2.104295042514
    527.732456661534      2.824345060927      2.824345060927      2.824345060927
    527.753377482466      3.132545693985      3.132545693985      3.132545693985
    527.774298303397      2.923626384005      2.923626384005      2.923626384005
    527.795219124329      2.464534096416      2.464534096416      2.464534096416
    527.816139945261      2.028026281228      2.028026281228      2.028026281228
    527.837060766193      1.695945266642      1.695945266642      1.695945266642
    527.857981587125      1.439512143618      1.439512143618      1.439512143618
    527.878902408057      1.199365376735      1.199365376735      1.199365376735
```

In the strongest row the mean of xx, yy and zz is 3.13, so before any further broadening σ = 527.8 eV × (3.13/10000) × 495 Å³/(ħc = 1973.3 eV Å) = 4.15 Mb, as 1 Å² is 100 Mb. The table's scale differs from the bands' by a constant, and on theirs that row is at 13.05 eV.

With the PAW file's arbitrary constant, the hole changes the energy by (-568.147) − (-436.473) = -131.673 eV, and the lowest empty level is at 8.463 eV. So on the scale with that constant, which isn't the photon's energy, the transitions begin at -123.211 eV. This site stands for O1.

A hole in Mg1's 1s shell, on a 3×3×3 mesh. The settings with the hole are below, and then the last cycles without it and with it.

```
ENCUT = 450
LREAL = Auto
NBANDS = 121
ISMEAR = 0
SIGMA = 0.03
NELECT = 224.0
METAGGA = R2SCAN
ICORELEVEL = 2
CLNT = 2
CLN = 1
CLL = 0
CLZ = 1

       N       E                     dE             d eps       ncg     rms          rms(c)
DAV:   9    -0.450597639214E+03    0.24915E-03   -0.52669E-04  1464   0.108E-01    0.483E-02
DAV:  10    -0.450597631066E+03    0.81474E-05   -0.32187E-04  1440   0.698E-02
   1 F= -.45059763E+03 E0= -.45059763E+03  d E =-.565831E-19
the core state eigenenergies are
  28-  1s  -1270.2661

       N       E                     dE             d eps       ncg     rms          rms(c)
DAV:  26    -0.786871639606E+03    0.89631E-04   -0.29844E-04  1640   0.697E-02    0.746E-02
DAV:  27    -0.786871606642E+03    0.32964E-04   -0.62460E-05   816   0.310E-02
   1 F= -.78687161E+03 E0= -.78687161E+03  d E =-.322495E-12
```

The transitions use 400 bands on a 4×4×4 mesh, and are amplified 60000 times. These are VASP's rows round the strongest, with the energy in eV on its own scale and ε₂ along xx, yy and zz, cut of the off-diagonal columns, which aren't used:

```
   1291.733625195392      1.201804653622      1.201804653622      1.201804653622
   1291.765884194393      1.009363512612      1.009363512612      1.009363512612
   1291.798143193394      0.902112155170      0.902112155170      0.902112155170
   1291.830402192394      1.030342091948      1.030342091948      1.030342091948
   1291.862661191395      1.488324410105      1.488324410105      1.488324410105
   1291.894920190396      2.142115552344      2.142115552344      2.142115552344
   1291.927179189397      2.494807302931      2.494807302931      2.494807302931
   1291.959438188398      2.207365482095      2.207365482095      2.207365482095
   1291.991697187399      1.396138229448      1.396138229448      1.396138229448
   1292.023956186400      0.721627074648      0.721627074648      0.721627074648
   1292.056215185401      0.594849423980      0.594849423980      0.594849423980
   1292.088474184402      0.941948118657      0.941948118657      0.941948118657
   1292.120733183403      1.183674206509      1.183674206509      1.183674206509
```

In the strongest row the mean of xx, yy and zz is 2.49, so before any further broadening σ = 1291.9 eV × (2.49/60000) × 495 Å³/(ħc = 1973.3 eV Å) = 1.35 Mb, as 1 Å² is 100 Mb. The table's scale differs from the bands' by a constant, and on theirs that row is at 19.29 eV.

With the PAW file's arbitrary constant, the hole changes the energy by (-786.872) − (-450.598) = -336.274 eV, and the lowest empty level is at 8.434 eV. So on the scale with that constant, which isn't the photon's energy, the transitions begin at -327.840 eV. This site stands for Mg1.

### Sb2S3, a competing phase

Within 0.02 Å its space group is Pnma, and its cell of 20 atoms has these vectors in Å, which fix x, y and z: a₁ = (0.0000, 3.8454, 0.0000); a₂ = (0.0000, 0.0000, 11.2001); a₃ = (11.4748, 0.0000, 0.0000). Each atom's number in VASP's tables for this cell (a supercell has its own), its site and its fractional coordinates are:

(This output is printed above, under “NMR shieldings of Mg5Sb4S2O9, polymorph S1”.)

(This table is printed above, under “NMR shieldings of Mg5Sb4S2O9, polymorph S1”.)

Its holes are made in a supercell of 60 atoms, in which a hole's images lie at least 11.5 Å away. The electron leaves the cell, whose charge a uniform background cancels.

With this electronic permittivity, from r²SCAN for independent particles, the images' energy is 0.146 eV.

(This output is printed above, under “Core-level photoemission of Mg5Sb4S2O9, polymorph S1”.)

A hole in S1's 1s shell, on a 2×2×2 mesh. The settings with the hole are below, and then the last cycles without it and with it.

```
ENCUT = 450
LREAL = Auto
NBANDS = 177
ISMEAR = 0
SIGMA = 0.03
METAGGA = R2SCAN
ICORELEVEL = 2
CLNT = 1
CLN = 1
CLL = 0
CLZ = 1
NELECT = 336.0

       N       E                     dE             d eps       ncg     rms          rms(c)
DAV:   6    -0.923178066292E+03   -0.55932E-04   -0.80158E-04  3720   0.576E-02    0.631E-02
DAV:   7    -0.923178080178E+03   -0.13886E-04   -0.89072E-05  1800   0.211E-02
   1 F= -.92317808E+03 E0= -.92317808E+03  d E =-.538547E-14
the core state eigenenergies are
   1-  1s  -2425.2945  2s   -209.3878  2p   -154.0009

       N       E                     dE             d eps       ncg     rms          rms(c)
DAV:  14    -0.878901261298E+03   -0.27250E-04   -0.65723E-04  3030   0.476E-02    0.134E+00
DAV:  15    -0.878901219967E+03    0.41331E-04   -0.44719E-05  1920   0.146E-02
   1 F= -.87890122E+03 E0= -.87890122E+03  d E =-.805584E-20
```

The transitions use 1020 bands on a 3×3×2 mesh, and are amplified 200000 times. These are VASP's rows round the strongest, with the energy in eV on its own scale and ε₂ along xx, yy and zz, cut of the off-diagonal columns, which aren't used:

```
   2412.584886385277      0.194661790851      1.008644044461      0.203746695936
   2412.606884859083      0.165532024702      1.084941458295      0.206972806444
   2412.628883332889      0.136214893679      1.068402933435      0.182374496353
   2412.650881806695      0.131328715160      1.135692658125      0.155563606408
   2412.672880280501      0.161737008919      1.373062356225      0.159627118876
   2412.694878754307      0.203065102275      1.654173962571      0.189175392757
   2412.716877228113      0.218102899426      1.790566649923      0.206824778829
   2412.738875701920      0.197935546193      1.692835467016      0.192579703423
   2412.760874175726      0.166963096029      1.386028488748      0.163829779154
   2412.782872649532      0.155222896347      1.004173634926      0.148118266129
   2412.804871123338      0.169726610384      0.713593128915      0.150205902249
   2412.826869597144      0.186439018194      0.562942448510      0.150467501562
   2412.848868070950      0.178635378178      0.486144894364      0.137354153989
```

In the strongest row the mean of xx, yy and zz is 0.738, so before any further broadening σ = 2412.7 eV × (0.738/200000) × 1483 Å³/(ħc = 1973.3 eV Å) = 0.669 Mb, as 1 Å² is 100 Mb. The table's scale differs from the bands' by a constant, and on theirs that row is at 6.85 eV.

With the PAW file's arbitrary constant, the hole changes the energy by (-878.901) − (-923.178) = 44.277 eV, and the lowest empty level is at 6.208 eV. So on the scale with that constant, which isn't the photon's energy, the transitions begin at 50.485 eV. This site stands for S1.

A hole in S3's 1s shell, on a 2×2×2 mesh. The settings with the hole are below, and then the last cycles without it and with it.

```
ENCUT = 450
LREAL = Auto
NBANDS = 177
ISMEAR = 0
SIGMA = 0.03
METAGGA = R2SCAN
ICORELEVEL = 2
CLNT = 1
CLN = 1
CLL = 0
CLZ = 1
NELECT = 336.0

       N       E                     dE             d eps       ncg     rms          rms(c)
DAV:   6    -0.923179456774E+03   -0.56295E-04   -0.75776E-04  3690   0.563E-02    0.627E-02
DAV:   7    -0.923179469518E+03   -0.12744E-04   -0.95888E-05  1800   0.215E-02
   1 F= -.92317947E+03 E0= -.92317947E+03  d E =-.249373E-14
the core state eigenenergies are
   1-  1s  -2425.3435  2s   -209.4410  2p   -154.0538

       N       E                     dE             d eps       ncg     rms          rms(c)
DAV:  17    -0.878859889103E+03    0.16232E-03   -0.33307E-04  2805   0.444E-02    0.247E-01
DAV:  18    -0.878859912880E+03   -0.23777E-04   -0.17066E-04  2550   0.276E-02
   1 F= -.87885991E+03 E0= -.87885991E+03  d E =-.972841E-19
```

The transitions use 1020 bands on a 3×3×2 mesh, and are amplified 200000 times. These are VASP's rows round the strongest, with the energy in eV on its own scale and ε₂ along xx, yy and zz, cut of the off-diagonal columns, which aren't used:

```
   2412.361238565661      0.410001095608      0.001042606942      0.112373526905
   2412.383242590481      0.643114778369      0.002383260887      0.178456145024
   2412.405246615301      0.904082626309      0.004686975066      0.240873614039
   2412.427250640122      1.186383307956      0.007965938383      0.295155074677
   2412.449254664942      1.486623038720      0.011919317695      0.346278653395
   2412.471258689763      1.720044416797      0.015680869668      0.382218296196
   2412.493262714583      1.786135248878      0.018118206154      0.379068651795
   2412.515266739403      1.695805975217      0.018514736743      0.335443942287
   2412.537270764224      1.488177561040      0.016438237621      0.269243518855
   2412.559274789044      1.147877181618      0.012493651294      0.192236934958
   2412.581278813865      0.732631119790      0.009524404011      0.116348548516
   2412.603282838685      0.400894793784      0.010776025702      0.061475498738
   2412.625286863505      0.242816861158      0.016887318724      0.038026735592
```

In the strongest row the mean of xx, yy and zz is 0.728, so before any further broadening σ = 2412.5 eV × (0.728/200000) × 1483 Å³/(ħc = 1973.3 eV Å) = 0.66 Mb, as 1 Å² is 100 Mb. The table's scale differs from the bands' by a constant, and on theirs that row is at 6.63 eV.

With the PAW file's arbitrary constant, the hole changes the energy by (-878.860) − (-923.179) = 44.320 eV, and the lowest empty level is at 6.356 eV. So on the scale with that constant, which isn't the photon's energy, the transitions begin at 50.675 eV. This site stands for S2, S3.

A hole in Sb1's 1s shell, on a 2×2×2 mesh. The settings with the hole are below, and then the last cycles without it and with it.

```
ENCUT = 450
LREAL = Auto
NBANDS = 182
ISMEAR = 0
SIGMA = 0.03
NELECT = 346.0
METAGGA = R2SCAN
ICORELEVEL = 2
CLNT = 2
CLN = 1
CLL = 0
CLZ = 1

       N       E                     dE             d eps       ncg     rms          rms(c)
DAV:   6    -0.923211896048E+03   -0.91415E-04   -0.61826E-04  4605   0.653E-02    0.576E-02
DAV:   7    -0.923211902758E+03   -0.67103E-05   -0.71108E-05  2235   0.222E-02
   1 F= -.92321190E+03 E0= -.92321190E+03  d E =-.118597E-10
the core state eigenenergies are
  37-  1s -30410.4800  2s  -4645.9007  2p  -4176.2234  3s   -914.7984  3p   -760.4878
       3d   -525.1391  4s   -147.8132  4p   -100.0595

       N       E                     dE             d eps       ncg     rms          rms(c)
DAV:  15    -0.691604841111E+03    0.34252E-03   -0.16376E-03  4770   0.126E-01    0.108E-01
DAV:  16    -0.691604878793E+03   -0.37682E-04   -0.42797E-04  3300   0.431E-02
   1 F= -.69160488E+03 E0= -.69160488E+03  d E =-.427772E-27
```

The transitions use 1020 bands on a 3×3×2 mesh, and are amplified 4e+07 times. These are VASP's rows round the strongest, with the energy in eV on its own scale and ε₂ along xx, yy and zz, cut of the off-diagonal columns, which aren't used:

```
  30304.589635701352      1.505871881177      3.025446338641      6.050549822386
  30304.614473963506      1.347515850183      2.966909153587      4.935948607902
  30304.639312225663      0.896530374215      2.643636378884      2.965841591599
  30304.664150487817      0.646380085381      3.275316745733      1.789691984521
  30304.688988749971      0.753971752691      5.315510958050      2.050613434079
  30304.713827012129      0.934455931030      7.740263226406      3.018755893879
  30304.738665274283      0.914246863904      8.756395879065      3.469184770070
  30304.763503536436      0.831952865625      7.857963089666      3.036147395885
  30304.788341798594      1.137833481605      6.123055339149      2.350159279402
  30304.813180060748      2.186709959680      4.350156660865      1.950505536887
  30304.838018322906      3.849203577737      2.782735555628      1.924038223291
  30304.862856585059      5.409290268508      1.647391001768      2.105183207151
  30304.887694847213      6.085172443752      1.005616160678      2.194567360538
```

In the strongest row the mean of xx, yy and zz is 4.38, so before any further broadening σ = 30304.7 eV × (4.38/4e+07) × 1483 Å³/(ħc = 1973.3 eV Å) = 0.249 Mb, as 1 Å² is 100 Mb. The table's scale differs from the bands' by a constant, and on theirs that row is at 6.31 eV.

With the PAW file's arbitrary constant, the hole changes the energy by (-691.605) − (-923.212) = 231.607 eV, and the lowest empty level is at 5.898 eV. So on the scale with that constant, which isn't the photon's energy, the transitions begin at 237.505 eV. This site stands for Sb1, Sb2.

The K edge of Sb2 gave nothing, since it stopped with an error.

### The spectra

Each is the mean over directions and sites, broadened by a Gaussian of 0.7 eV and a Lorentzian of 0.4 eV. Energies are counted from where the reference's curve first reaches half its greatest height. Two crystals' maxima need not be the same features. So the reference's whole curve is moved, in steps of 0.01 eV up to 4 either way, and scaled, until it fits the other best by least squares, leaving out the last 4 eV. The misfit is the root mean square of what is left, as a share of the curve's own, and the shift is given only where that is under 15%. Transitions are kept up to 20 eV above the lowest empty level, or until bands run out, so an edge with weak low states ends soon after its main peak. A charged cell's images would raise a tightly bound final state by their energy and lower a free one by as much, so they aren't corrected for. The error bar is the largest of the difference between two crystals' image energies, the fit's own uncertainty, taken as half the range of shifts whose misfit is within a tenth of the best, and the spectra's step of 0.05 eV. Mg's curve in S1 rests only on Mg1, Mg2, Mg3, Mg4 and Mg5 (of 6 sites). No edge came from Mg6, which may differ. Sb's curve in S1 rests only on Sb2 and Sb3 (of 4 sites). No edge came from Sb1 and Sb4, which may differ. Sb's curve in Sb2S3 rests only on Sb1 (of 2 sites). No edge came from Sb2, which may differ. In S1 these sites' edges stand in for their element's other sites: O2, O3, O6 and O7 (of 9 sites).

#### O

The curves' zero, the half height of MgSb2O4's, lies at -124.93 eV on the scale with the file's constant. The cross-sections are in Mb per atom.

| Energy (eV) | Mg5Sb4S2O9 (S1) | MgSb2O4 | MgO |
| --- | --- | --- | --- |
| -3.65 | 0.00694 | 0.00696 | 0 |
| -3.40 | 0.00826 | 0.00822 | 0 |
| -3.15 | 0.0099 | 0.00974 | 0 |
| -2.90 | 0.012 | 0.0115 | 0 |
| -2.65 | 0.0148 | 0.0136 | 0 |
| -2.40 | 0.0185 | 0.0162 | 0 |
| -2.15 | 0.0239 | 0.0195 | 0 |
| -1.90 | 0.0326 | 0.0239 | 0 |
| -1.65 | 0.0486 | 0.0301 | 0 |
| -1.40 | 0.0833 | 0.0399 | 0 |
| -1.15 | 0.163 | 0.0576 | 0.00226 |
| -0.90 | 0.314 | 0.0926 | 0.00357 |
| -0.65 | 0.506 | 0.16 | 0.00472 |
| -0.40 | 0.625 | 0.275 | 0.00586 |
| -0.15 | 0.603 | 0.442 | 0.00759 |
| +0.10 | 0.512 | 0.625 | 0.00945 |
| +0.35 | 0.446 | 0.749 | 0.0116 |
| +0.60 | 0.415 | 0.782 | 0.014 |
| +0.85 | 0.394 | 0.783 | 0.0169 |
| +1.10 | 0.377 | 0.824 | 0.0201 |
| +1.35 | 0.364 | 0.894 | 0.0243 |
| +1.60 | 0.36 | 0.919 | 0.0303 |
| +1.85 | 0.367 | 0.868 | 0.0389 |
| +2.10 | 0.387 | 0.795 | 0.0508 |
| +2.35 | 0.41 | 0.749 | 0.0657 |
| +2.60 | 0.426 | 0.715 | 0.0849 |
| +2.85 | 0.428 | 0.671 | 0.112 |
| +3.10 | 0.418 | 0.627 | 0.16 |
| +3.35 | 0.401 | 0.582 | 0.251 |
| +3.60 | 0.4 | 0.525 | 0.39 |
| +3.85 | 0.436 | 0.461 | 0.549 |
| +4.10 | 0.504 | 0.407 | 0.714 |
| +4.35 | 0.569 | 0.364 | 0.921 |
| +4.60 | 0.617 | 0.329 | 1.2 |
| +4.85 | 0.674 | 0.296 | 1.47 |
| +5.10 | 0.754 | 0.263 | 1.59 |
| +5.35 | 0.839 | 0.24 | 1.63 |
| +5.60 | 0.908 | 0.246 | 1.71 |
| +5.85 | 0.957 | 0.296 | 1.8 |
| +6.10 | 0.993 | 0.409 | 1.82 |
| +6.35 | 1.01 | 0.59 | 1.78 |
| +6.60 | 1.03 | 0.805 | 1.67 |
| +6.85 | 1.03 | 0.978 | 1.5 |
| +7.10 | 1.03 | 1.06 | 1.36 |
| +7.35 | 1.01 | 1.09 | 1.28 |
| +7.60 | 0.983 | 1.08 | 1.27 |
| +7.85 | 0.942 | 1.08 | 1.31 |
| +8.10 | 0.892 | 1.06 | 1.34 |
| +8.35 | 0.834 | 1.03 | 1.32 |
| +8.60 | 0.774 | 0.979 | 1.24 |
| +8.85 | 0.721 | 0.92 | 1.08 |
| +9.10 | 0.677 | 0.85 | 0.866 |
| +9.35 | 0.635 | 0.763 | 0.673 |
| +9.60 | 0.59 | 0.671 | 0.543 |
| +9.85 | 0.542 | 0.592 | 0.455 |
| +10.10 | 0.503 | 0.527 | 0.381 |
| +10.35 | 0.479 | 0.474 | 0.321 |
| +10.60 | 0.47 | 0.441 | 0.277 |
| +10.85 | 0.469 | 0.434 | 0.24 |
| +11.10 | 0.471 | 0.446 | 0.207 |
| +11.35 | 0.473 | 0.465 | 0.184 |
| +11.60 | 0.475 | 0.484 | 0.171 |
| +11.85 | 0.471 | 0.496 | 0.165 |
| +12.10 | 0.462 | 0.492 | 0.162 |
| +12.35 | 0.451 | 0.466 | 0.159 |
| +12.60 | 0.443 | 0.428 | 0.163 |
| +12.85 | 0.442 | 0.392 | 0.182 |
| +13.10 | 0.445 | 0.371 | 0.22 |
| +13.35 | 0.453 | 0.368 | 0.277 |
| +13.60 | 0.463 | 0.379 | 0.355 |
| +13.85 | 0.475 | 0.399 | 0.462 |
| +14.10 | 0.489 | 0.412 | 0.597 |
| +14.35 | 0.499 | 0.408 | 0.731 |
| +14.60 | 0.499 | 0.397 | 0.798 |
| +14.85 | 0.487 | 0.396 | 0.768 |
| +15.10 | 0.475 | 0.404 | 0.684 |
| +15.35 | 0.467 | 0.409 | 0.61 |
| +15.60 | 0.463 | 0.406 | 0.57 |
| +15.85 | 0.458 | 0.402 | 0.562 |
| +16.10 | 0.45 | 0.405 | 0.569 |
| +16.35 | 0.441 | 0.411 | 0.556 |
| +16.60 | 0.433 | 0.414 | 0.515 |
| +16.85 | 0.426 | 0.422 | 0.458 |
| +17.10 | 0.417 | 0.437 | 0.387 |
| +17.35 | 0.405 | 0.455 | 0.315 |
| +17.60 | 0.393 | 0.468 | 0.267 |
| +17.85 | 0.385 | 0.469 | 0.253 |
| +18.10 | 0.378 | 0.46 | 0.256 |
| +18.35 |  |  | 0.258 |
| +18.60 |  |  | 0.259 |
| +18.85 |  |  | 0.277 |
| +19.10 |  |  | 0.321 |
| +19.35 |  |  | 0.377 |
| +19.60 |  |  | 0.419 |
| +19.85 |  |  | 0.431 |
| +20.10 |  |  | 0.411 |
| +20.35 |  |  | 0.374 |
| +20.60 |  |  | 0.338 |

#### Mg

The curves' zero, the half height of MgSb2O4's, lies at -323.20 eV on the scale with the file's constant. The cross-sections are in Mb per atom.

| Energy (eV) | Mg5Sb4S2O9 (S1) | MgSb2O4 | MgO |
| --- | --- | --- | --- |
| -9.70 | 0 | 0 | 0 |
| -9.45 | 0 | 0 | 0 |
| -9.20 | 0.000404 | 0 | 0 |
| -8.95 | 0.000512 | 0 | 0 |
| -8.70 | 0.000633 | 0 | 0 |
| -8.45 | 0.000783 | 0 | 0 |
| -8.20 | 0.000986 | 0.000693 | 0 |
| -7.95 | 0.00122 | 0.000867 | 0 |
| -7.70 | 0.00152 | 0.00112 | 0 |
| -7.45 | 0.00191 | 0.00153 | 0.000649 |
| -7.20 | 0.00244 | 0.00232 | 0.00105 |
| -6.95 | 0.00327 | 0.00387 | 0.00142 |
| -6.70 | 0.00479 | 0.00619 | 0.00181 |
| -6.45 | 0.00768 | 0.00849 | 0.00215 |
| -6.20 | 0.0124 | 0.01 | 0.0025 |
| -5.95 | 0.0182 | 0.0115 | 0.00286 |
| -5.70 | 0.024 | 0.0142 | 0.00332 |
| -5.45 | 0.0297 | 0.0188 | 0.0039 |
| -5.20 | 0.0355 | 0.024 | 0.00461 |
| -4.95 | 0.0417 | 0.0278 | 0.00548 |
| -4.70 | 0.0482 | 0.0307 | 0.00663 |
| -4.45 | 0.0551 | 0.0353 | 0.00815 |
| -4.20 | 0.0627 | 0.0416 | 0.0101 |
| -3.95 | 0.0721 | 0.0481 | 0.0127 |
| -3.70 | 0.0841 | 0.0541 | 0.0164 |
| -3.45 | 0.098 | 0.0592 | 0.0222 |
| -3.20 | 0.112 | 0.0622 | 0.0336 |
| -2.95 | 0.126 | 0.0632 | 0.055 |
| -2.70 | 0.141 | 0.0638 | 0.089 |
| -2.45 | 0.158 | 0.0653 | 0.137 |
| -2.20 | 0.175 | 0.0687 | 0.206 |
| -1.95 | 0.19 | 0.0727 | 0.304 |
| -1.70 | 0.204 | 0.0746 | 0.411 |
| -1.45 | 0.223 | 0.0748 | 0.475 |
| -1.20 | 0.252 | 0.0737 | 0.467 |
| -0.95 | 0.288 | 0.0743 | 0.406 |
| -0.70 | 0.322 | 0.0884 | 0.327 |
| -0.45 | 0.341 | 0.134 | 0.26 |
| -0.20 | 0.347 | 0.225 | 0.225 |
| +0.05 | 0.349 | 0.355 | 0.221 |
| +0.30 | 0.346 | 0.497 | 0.231 |
| +0.55 | 0.339 | 0.605 | 0.236 |
| +0.80 | 0.33 | 0.641 | 0.228 |
| +1.05 | 0.321 | 0.625 | 0.211 |
| +1.30 | 0.313 | 0.6 | 0.193 |
| +1.55 | 0.306 | 0.565 | 0.177 |
| +1.80 | 0.301 | 0.498 | 0.175 |
| +2.05 | 0.295 | 0.413 | 0.194 |
| +2.30 | 0.29 | 0.347 | 0.237 |
| +2.55 | 0.285 | 0.324 | 0.291 |
| +2.80 | 0.283 | 0.335 | 0.333 |
| +3.05 | 0.283 | 0.356 | 0.357 |
| +3.30 | 0.283 | 0.375 | 0.377 |
| +3.55 | 0.283 | 0.397 | 0.406 |
| +3.80 | 0.282 | 0.417 | 0.441 |
| +4.05 | 0.279 | 0.417 | 0.461 |
| +4.30 | 0.275 | 0.394 | 0.454 |
| +4.55 | 0.275 | 0.362 | 0.433 |
| +4.80 | 0.281 | 0.321 | 0.416 |
| +5.05 | 0.289 | 0.278 | 0.408 |
| +5.30 | 0.296 | 0.243 | 0.408 |
| +5.55 | 0.3 | 0.217 | 0.413 |
| +5.80 | 0.302 | 0.198 | 0.44 |
| +6.05 | 0.302 | 0.187 | 0.487 |
| +6.30 | 0.302 | 0.187 | 0.511 |
| +6.55 | 0.3 | 0.196 | 0.483 |
| +6.80 | 0.293 | 0.212 | 0.423 |
| +7.05 | 0.282 | 0.232 | 0.361 |
| +7.30 | 0.269 | 0.251 | 0.304 |
| +7.55 | 0.255 | 0.264 | 0.255 |
| +7.80 | 0.243 | 0.261 | 0.212 |
| +8.05 | 0.232 | 0.24 | 0.173 |
| +8.30 | 0.221 | 0.216 | 0.139 |
| +8.55 | 0.212 | 0.204 | 0.112 |
| +8.80 | 0.203 | 0.205 | 0.0969 |
| +9.05 | 0.194 | 0.205 | 0.0918 |
| +9.30 | 0.186 | 0.197 | 0.0953 |
| +9.55 | 0.18 | 0.186 | 0.104 |
| +9.80 | 0.175 | 0.178 | 0.11 |
| +10.05 | 0.17 | 0.173 | 0.111 |
| +10.30 | 0.165 | 0.168 | 0.104 |
| +10.55 | 0.16 | 0.159 | 0.0951 |
| +10.80 | 0.156 | 0.146 | 0.0872 |
| +11.05 | 0.153 | 0.134 | 0.0802 |
| +11.30 | 0.15 | 0.13 | 0.0747 |
| +11.55 | 0.147 | 0.131 | 0.0728 |
| +11.80 | 0.145 | 0.135 | 0.0733 |
| +12.05 | 0.144 | 0.143 | 0.0724 |
| +12.30 | 0.144 |  | 0.0699 |
| +12.55 | 0.143 |  | 0.0693 |
| +12.80 |  |  | 0.0728 |
| +13.05 |  |  | 0.0802 |
| +13.30 |  |  | 0.0888 |
| +13.55 |  |  | 0.0948 |
| +13.80 |  |  | 0.0978 |
| +14.05 |  |  | 0.101 |

#### S

The curves' zero, the half height of Sb2S3's, lies at 50.60 eV on the scale with the file's constant. The cross-sections are in Mb per atom.

| Energy (eV) | Mg5Sb4S2O9 (S1) | Sb2S3 |
| --- | --- | --- |
| -3.10 | 0.00177 | 0.00227 |
| -2.85 | 0.00207 | 0.00266 |
| -2.60 | 0.00246 | 0.00312 |
| -2.35 | 0.00293 | 0.00368 |
| -2.10 | 0.00352 | 0.0044 |
| -1.85 | 0.00431 | 0.00531 |
| -1.60 | 0.00545 | 0.00654 |
| -1.35 | 0.00719 | 0.0083 |
| -1.10 | 0.0102 | 0.0111 |
| -0.85 | 0.0166 | 0.0161 |
| -0.60 | 0.0311 | 0.0264 |
| -0.35 | 0.0592 | 0.0492 |
| -0.10 | 0.0945 | 0.0925 |
| +0.15 | 0.118 | 0.151 |
| +0.40 | 0.127 | 0.197 |
| +0.65 | 0.135 | 0.212 |
| +0.90 | 0.148 | 0.205 |
| +1.15 | 0.159 | 0.199 |
| +1.40 | 0.162 | 0.2 |
| +1.65 | 0.156 | 0.203 |
| +1.90 | 0.143 | 0.202 |
| +2.15 | 0.128 | 0.197 |
| +2.40 | 0.114 | 0.187 |
| +2.65 | 0.105 | 0.173 |
| +2.90 | 0.0999 | 0.157 |
| +3.15 | 0.0938 | 0.138 |
| +3.40 | 0.0846 | 0.122 |
| +3.65 | 0.0736 | 0.106 |
| +3.90 | 0.0655 | 0.0887 |
| +4.15 | 0.0633 | 0.0713 |
| +4.40 | 0.0671 | 0.0603 |
| +4.65 | 0.0761 | 0.0573 |
| +4.90 | 0.0897 | 0.0569 |
| +5.15 | 0.107 | 0.0553 |
| +5.40 | 0.128 | 0.0535 |
| +5.65 | 0.148 | 0.0531 |
| +5.90 | 0.158 | 0.0538 |
| +6.15 | 0.158 | 0.0545 |
| +6.40 | 0.157 | 0.0552 |
| +6.65 | 0.154 | 0.0562 |
| +6.90 | 0.15 | 0.0582 |
| +7.15 | 0.144 | 0.062 |
| +7.40 | 0.137 | 0.0673 |
| +7.65 | 0.13 | 0.0719 |
| +7.90 | 0.124 | 0.0742 |
| +8.15 | 0.12 | 0.0753 |
| +8.40 | 0.118 | 0.0774 |
| +8.65 | 0.117 | 0.0798 |
| +8.90 | 0.115 | 0.0805 |
| +9.15 | 0.114 | 0.0796 |
| +9.40 | 0.112 | 0.079 |
| +9.65 | 0.111 | 0.0792 |
| +9.90 | 0.109 | 0.0794 |
| +10.15 | 0.106 | 0.0792 |
| +10.40 | 0.102 | 0.0792 |
| +10.65 | 0.0995 | 0.0804 |
| +10.90 | 0.0983 | 0.0826 |
| +11.15 | 0.0974 | 0.0852 |
| +11.40 | 0.0958 | 0.0886 |
| +11.65 | 0.0933 | 0.0925 |
| +11.90 | 0.0908 | 0.0954 |
| +12.15 | 0.0894 | 0.0968 |
| +12.40 | 0.0886 | 0.0974 |
| +12.65 | 0.0873 | 0.0982 |
| +12.90 | 0.0857 | 0.0995 |
| +13.15 | 0.0842 | 0.101 |
| +13.40 | 0.083 | 0.102 |
| +13.65 | 0.0825 | 0.103 |
| +13.90 | 0.0834 | 0.102 |
| +14.15 | 0.0852 | 0.102 |
| +14.40 | 0.0865 | 0.103 |
| +14.65 | 0.0869 | 0.105 |
| +14.90 | 0.0864 | 0.107 |
| +15.15 | 0.0858 | 0.107 |
| +15.40 | 0.0854 | 0.103 |
| +15.65 | 0.0851 | 0.101 |
| +15.90 | 0.0847 | 0.101 |
| +16.15 | 0.0848 | 0.104 |
| +16.40 | 0.0853 | 0.105 |
| +16.65 | 0.0854 | 0.105 |
| +16.90 | 0.0842 | 0.103 |
| +17.15 | 0.0822 | 0.1 |
| +17.40 | 0.081 | 0.0977 |
| +17.65 | 0.081 | 0.0957 |
| +17.90 | 0.0818 | 0.094 |
| +18.15 | 0.0832 | 0.0924 |
| +18.40 | 0.0845 | 0.0908 |
| +18.65 | 0.0848 | 0.0892 |
| +18.90 | 0.0834 |  |

#### Sb

The curves' zero, the half height of MgSb2O4's, lies at 238.03 eV on the scale with the file's constant. The cross-sections are in Mb per atom.

| Energy (eV) | Mg5Sb4S2O9 (S1) | MgSb2O4 | Sb2S3 |
| --- | --- | --- | --- |
| -3.55 | 0.000494 | 0.000387 | 0.000582 |
| -3.30 | 0.000572 | 0.000447 | 0.000681 |
| -3.05 | 0.000668 | 0.000516 | 0.000805 |
| -2.80 | 0.000789 | 0.000603 | 0.000965 |
| -2.55 | 0.000943 | 0.000711 | 0.00118 |
| -2.30 | 0.00115 | 0.000847 | 0.00147 |
| -2.05 | 0.00143 | 0.00102 | 0.0019 |
| -1.80 | 0.00183 | 0.00126 | 0.00256 |
| -1.55 | 0.00246 | 0.00159 | 0.00371 |
| -1.30 | 0.00355 | 0.00207 | 0.00602 |
| -1.05 | 0.00576 | 0.00287 | 0.0113 |
| -0.80 | 0.0109 | 0.00435 | 0.0229 |
| -0.55 | 0.0222 | 0.00763 | 0.0425 |
| -0.30 | 0.0404 | 0.0153 | 0.0628 |
| -0.05 | 0.0577 | 0.03 | 0.069 |
| +0.20 | 0.0632 | 0.0486 | 0.0568 |
| +0.45 | 0.0539 | 0.0602 | 0.0394 |
| +0.70 | 0.0389 | 0.0572 | 0.0281 |
| +0.95 | 0.0293 | 0.0431 | 0.023 |
| +1.20 | 0.0276 | 0.0302 | 0.0205 |
| +1.45 | 0.0277 | 0.0262 | 0.0187 |
| +1.70 | 0.0254 | 0.0281 | 0.0171 |
| +1.95 | 0.0213 | 0.029 | 0.0153 |
| +2.20 | 0.0173 | 0.0264 | 0.0135 |
| +2.45 | 0.0143 | 0.022 | 0.012 |
| +2.70 | 0.0123 | 0.0186 | 0.0107 |
| +2.95 | 0.0109 | 0.0171 | 0.00956 |
| +3.20 | 0.0096 | 0.0165 | 0.00849 |
| +3.45 | 0.00814 | 0.0154 | 0.00743 |
| +3.70 | 0.00662 | 0.0138 | 0.00626 |
| +3.95 | 0.00528 | 0.0125 | 0.00502 |
| +4.20 | 0.00431 | 0.0115 | 0.00401 |
| +4.45 | 0.00379 | 0.0106 | 0.00348 |
| +4.70 | 0.00372 | 0.00964 | 0.00328 |
| +4.95 | 0.0039 | 0.00855 | 0.00318 |
| +5.20 | 0.00412 | 0.00751 | 0.00311 |
| +5.45 | 0.00445 | 0.00662 | 0.00311 |
| +5.70 | 0.00509 | 0.00578 | 0.00318 |
| +5.95 | 0.00606 | 0.00492 | 0.00331 |
| +6.20 | 0.00717 | 0.00417 | 0.00355 |
| +6.45 | 0.0081 | 0.00352 | 0.00384 |
| +6.70 | 0.00868 | 0.00293 | 0.00407 |
| +6.95 | 0.00882 | 0.00246 | 0.00428 |
| +7.20 | 0.00861 | 0.00234 | 0.00456 |
| +7.45 | 0.00819 | 0.00284 | 0.00492 |
| +7.70 | 0.0078 | 0.00413 | 0.00525 |
| +7.95 | 0.00771 | 0.00622 | 0.00556 |
| +8.20 | 0.00794 | 0.00902 | 0.006 |
| +8.45 | 0.00837 | 0.012 | 0.00662 |
| +8.70 | 0.00884 | 0.0142 | 0.00726 |
| +8.95 | 0.00934 | 0.0149 | 0.00778 |
| +9.20 | 0.00988 | 0.0145 | 0.00816 |
| +9.45 | 0.0103 | 0.0136 | 0.00843 |
| +9.70 | 0.0105 | 0.0128 | 0.00858 |
| +9.95 | 0.0105 | 0.0122 | 0.00861 |
| +10.20 | 0.0105 | 0.0116 | 0.00852 |
| +10.45 | 0.0104 | 0.0111 | 0.00835 |
| +10.70 | 0.0102 | 0.0105 | 0.00815 |
| +10.95 | 0.0101 | 0.0097 | 0.00792 |
| +11.20 | 0.01 | 0.00867 | 0.00772 |
| +11.45 | 0.00991 | 0.00769 | 0.00756 |
| +11.70 | 0.00961 | 0.00704 | 0.0074 |
| +11.95 | 0.00913 | 0.00684 | 0.00724 |
| +12.20 | 0.00864 | 0.00721 | 0.00724 |
| +12.45 | 0.00829 | 0.0083 | 0.0074 |
| +12.70 | 0.0081 | 0.00973 | 0.00761 |
| +12.95 | 0.008 | 0.0107 | 0.00781 |
| +13.20 | 0.00792 | 0.011 | 0.00791 |
| +13.45 | 0.00786 | 0.011 | 0.00785 |
| +13.70 | 0.00779 | 0.011 | 0.00773 |
| +13.95 | 0.00769 | 0.0108 | 0.00774 |
| +14.20 | 0.00756 | 0.0103 | 0.00799 |
| +14.45 | 0.00748 | 0.00949 | 0.00843 |
| +14.70 | 0.00747 | 0.00888 | 0.00881 |
| +14.95 | 0.00746 | 0.00849 | 0.0088 |
| +15.20 | 0.00745 | 0.00821 | 0.00842 |
| +15.45 | 0.00747 | 0.00804 | 0.00809 |
| +15.70 | 0.00749 | 0.00787 | 0.00802 |
| +15.95 | 0.00746 | 0.00751 | 0.00811 |
| +16.20 | 0.00739 | 0.00701 | 0.00819 |
| +16.45 | 0.00737 | 0.00661 | 0.00823 |
| +16.70 | 0.00742 | 0.00661 | 0.00827 |
| +16.95 | 0.00746 | 0.00704 | 0.00831 |
| +17.20 | 0.00745 | 0.00757 | 0.00839 |
| +17.45 | 0.00741 | 0.0079 | 0.00857 |
| +17.70 | 0.00735 | 0.00809 | 0.00868 |
| +17.95 | 0.00726 | 0.00824 | 0.0085 |
| +18.20 | 0.00715 | 0.00839 | 0.00811 |
| +18.45 | 0.00711 | 0.00866 |  |
| +18.70 | 0.00711 | 0.00903 |  |
| +18.95 |  | 0.00936 |  |

| Element | Phase | Reference | Up to five most prominent maxima, in eV (height in Mb) | Misfit to the reference (%) | Shift that aligns them (eV) |
| --- | --- | --- | --- | --- | --- |
| O | Mg5Sb4S2O9 (S1) | MgSb2O4 | -0.3 (0.632), +2.8 (0.429), +6.9 (1.03), +14.4 (0.501) | 31.3 | shapes differ |
| O | MgSb2O4 | MgSb2O4 | +1.5 (0.92), +7.4 (1.09), +11.9 (0.497) | the reference |  |
| O | MgO | MgSb2O4 | +6.0 (1.82), +8.1 (1.34), +14.6 (0.8), +19.8 (0.431) | 62.8 | shapes differ |
| Mg | Mg5Sb4S2O9 (S1) | MgSb2O4 | +0.0 (0.349), +6.2 (0.302) | 33.4 | shapes differ |
| Mg | MgSb2O4 | MgSb2O4 | +0.8 (0.641), +3.9 (0.42), +7.6 (0.265) | the reference |  |
| Mg | MgO | MgSb2O4 | -1.4 (0.48), +0.5 (0.236), +4.1 (0.461), +6.3 (0.511), +9.9 (0.111) | 50.0 | shapes differ |
| S | Mg5Sb4S2O9 (S1) | Sb2S3 | +1.3 (0.162), +6.0 (0.159) | 41.7 | shapes differ |
| S | Sb2S3 | Sb2S3 | +0.6 (0.212), +15.0 (0.108) | the reference |  |
| Sb | Mg5Sb4S2O9 (S1) | MgSb2O4 | +0.2 (0.0633), +9.9 (0.0105) | 18.2 | shapes differ |
| Sb | MgSb2O4 | MgSb2O4 | +0.5 (0.0609), +1.9 (0.0291), +8.9 (0.0149), +13.2 (0.011) | the reference |  |
| Sb | Sb2S3 | MgSb2O4 | -0.1 (0.0694) | 22.4 | shapes differ |

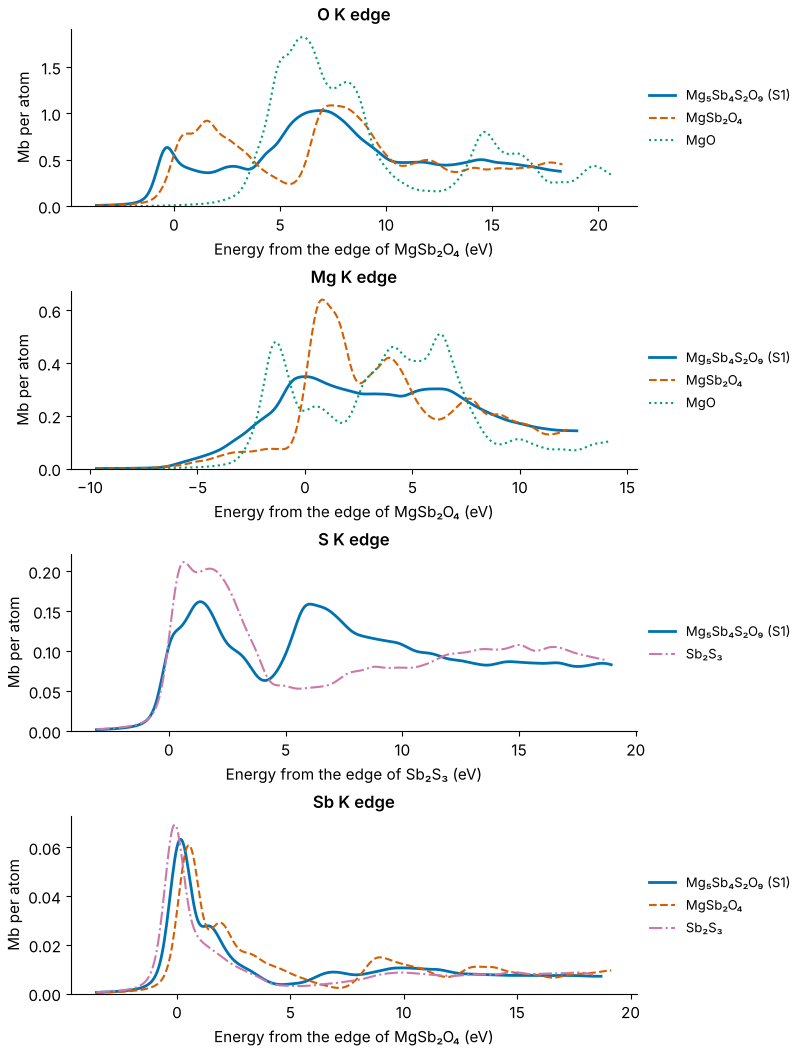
The K edges of a powder of Mg5Sb4S2O9 (S1) and of its competing phases, with a whole core hole, in r²SCAN. Lines are broadened by a Gaussian of 0.7 eV and a Lorentzian of 0.4 eV. The hole's lifetime isn't included, and would blur a heavy element's edge much more.

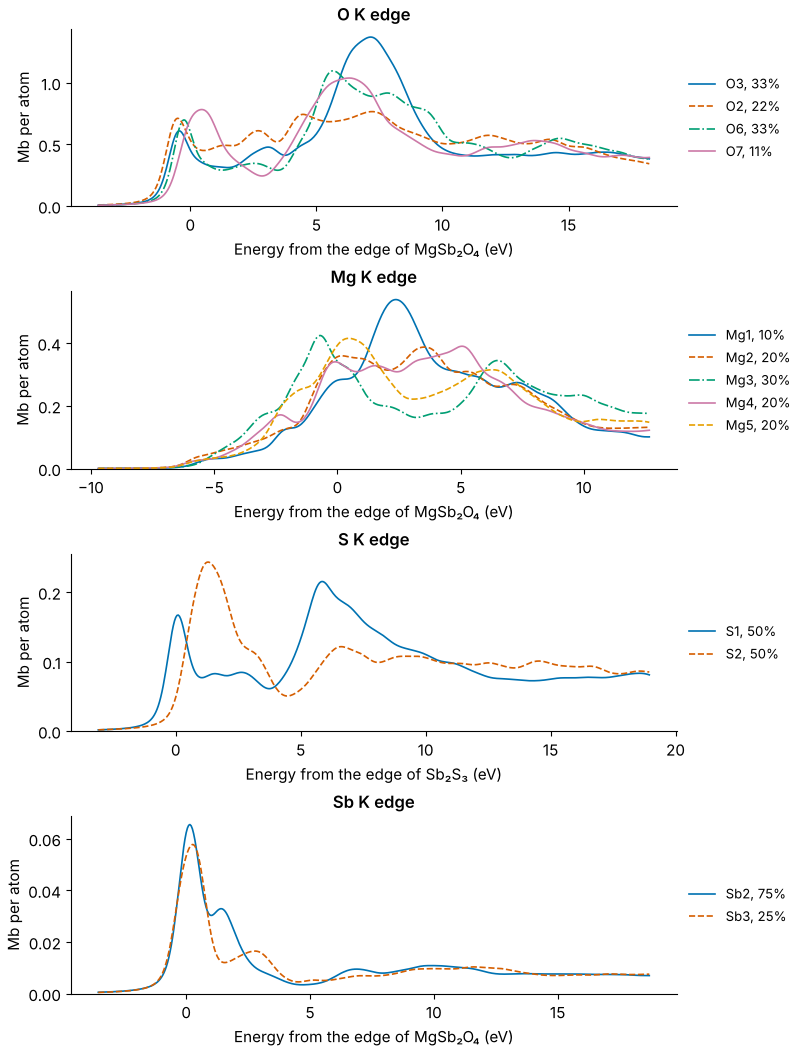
The K edges of single sites of Mg5Sb4S2O9 (S1), each with the share of the element's atoms that it stands for.

Each is the whole time from the start to the converged result. Like runs can differ several times over from one machine to another.

```
```
